# Simulated properties of CuBPbBr7, polymorph S4 (part 1 of 3)

The nominal charges in CuBPbBr7 are Cu +2, B +3, Pb +2 and Br -1. A structure search gave the polymorphs and their orderings their names. “The learned potential” is the interatomic potential of that search. PET-MAD and PET-OMat are open learned potentials, and are named wherever they're used. Our DFT code, like VASP, is a plane-wave DFT code. These logs supplement a report on the compound, whose other calculations supply the inputs that aren't derived here.

S4, an ordered state, as relaxed in r²SCAN+rVV10 with no U, in fractional coordinates:
P1; a 4.273, b 18.612, c 24.183, α 103.8, β 91.2, γ 92.2
Cu 0.630 0.866 0.503
Cu 0.293 0.033 0.503
Cu 0.945 0.199 0.504
Cu 0.625 0.367 0.504
Cu 0.300 0.534 0.503
Cu 0.984 0.702 0.505
B 0.952 0.390 0.263
B 0.184 0.224 0.747
B 0.727 0.720 0.262
B 0.386 0.559 0.747
B 0.704 0.051 0.256
B 0.102 0.891 0.743
Pb 0.807 0.090 0.071
Pb 0.296 0.524 0.936
Pb 0.796 0.422 0.073
Pb 0.294 0.857 0.934
Pb 0.799 0.756 0.072
Pb 0.304 0.189 0.934
Br 0.303 0.284 0.820
Br 0.292 0.124 0.723
Br 0.863 0.939 0.696
Br 0.778 0.459 0.861
Br 0.945 0.114 0.564
Br 0.815 0.153 0.283
Br 0.816 0.329 0.190
Br 0.474 0.000 0.303
Br 0.327 0.157 0.146
Br 0.823 0.231 0.035
Br 0.625 0.950 0.441
Br 0.308 0.951 0.566
Br 0.278 0.117 0.441
Br 0.278 0.383 0.972
Br 0.265 0.618 0.819
Br 0.287 0.456 0.726
Br 0.954 0.269 0.697
Br 0.775 0.791 0.858
Br 0.287 0.449 0.565
Br 0.859 0.491 0.285
Br 0.828 0.661 0.189
Br 0.179 0.345 0.314
Br 0.314 0.487 0.148
Br 0.816 0.564 0.037
Br 0.949 0.282 0.441
Br 0.597 0.281 0.564
Br 0.657 0.454 0.444
Br 0.278 0.716 0.971
Br 0.257 0.949 0.815
Br 0.188 0.790 0.718
Br 0.604 0.606 0.697
Br 0.785 0.123 0.859
Br 0.628 0.782 0.564
Br 0.859 0.821 0.286
Br 0.826 0.996 0.184
Br 0.491 0.674 0.312
Br 0.318 0.821 0.147
Br 0.816 0.897 0.034
Br 0.302 0.617 0.441
Br 0.984 0.620 0.567
Br 0.990 0.787 0.443
Br 0.289 0.048 0.970
Cu has 4 Br at 2.40–2.42 Å; B has 3 Br at 1.89–1.91 Å; Pb has 5 Br at 2.87–3.20 Å.
By those neighbours, the Cu polyhedra share edges with one another and form chains; no two B share an anion; the Pb polyhedra share edges with one another and form chains. All the bonds between cations and anions together form isolated groups and chains.

A calculation below may use another cell or other axes, or relax the structure again.

## Magnetism of CuBPbBr7, polymorph S4

The report has this polymorph's magnetic study, which fixed its Hubbard U as follows.

Our DFT code, linear response in r²SCAN+U, polymorph S4, in a first state, with U in = Cu 4.0 eV, cell repeated 1×1×1
Crystal: 60 atoms, lattice volume = 1865.413 Å³
Cu (atom 6 and its equivalents): n₀ = 9.5422, χ₀ = -0.1276 eV⁻¹, χ = -0.0877 eV⁻¹, U = 3.571 eV
Cu (atom 7 and its equivalents): n₀ = 9.5433, χ₀ = -0.1273 eV⁻¹, χ = -0.0875 eV⁻¹, U = 3.573 eV
Cu (atom 8 and its equivalents): n₀ = 9.5443, χ₀ = -0.1273 eV⁻¹, χ = -0.0873 eV⁻¹, U = 3.593 eV
Cu (atom 9 and its equivalents): n₀ = 9.5412, χ₀ = -0.1260 eV⁻¹, χ = -0.0870 eV⁻¹, U = 3.551 eV
Cu (atom 10 and its equivalents): n₀ = 9.5412, χ₀ = -0.1266 eV⁻¹, χ = -0.0872 eV⁻¹, U = 3.568 eV
Cu (atom 11 and its equivalents): n₀ = 9.5411, χ₀ = -0.1268 eV⁻¹, χ = -0.0873 eV⁻¹, U = 3.560 eV

Our DFT code, linear response in r²SCAN+U, polymorph S4, in the lowest state of that study, with U in = Cu 3.57 eV, cell repeated 1×1×1
Crystal: 60 atoms, lattice volume = 1865.413 Å³
Cu (atom 6 and its equivalents): n₀ = 9.5378, χ₀ = -0.1282 eV⁻¹, χ = -0.0883 eV⁻¹, U = 3.527 eV
Cu (atom 7 and its equivalents): n₀ = 9.5388, χ₀ = -0.1279 eV⁻¹, χ = -0.0881 eV⁻¹, U = 3.537 eV
Cu (atom 8 and its equivalents): n₀ = 9.5398, χ₀ = -0.1278 eV⁻¹, χ = -0.0879 eV⁻¹, U = 3.552 eV
Cu (atom 9 and its equivalents): n₀ = 9.5369, χ₀ = -0.1265 eV⁻¹, χ = -0.0876 eV⁻¹, U = 3.511 eV
Cu (atom 10 and its equivalents): n₀ = 9.5368, χ₀ = -0.1272 eV⁻¹, χ = -0.0878 eV⁻¹, U = 3.528 eV
Cu (atom 11 and its equivalents): n₀ = 9.5367, χ₀ = -0.1273 eV⁻¹, χ = -0.0879 eV⁻¹, U = 3.516 eV

U by element, polymorph S4. The U used comes from the state before the last search, as the mean over that element's sites, and the last column is how far it moves when recalculated in that search's lowest state
element  U used (eV)  from             change (eV)
Cu       3.57         linear response  -0.04

## The Hubbard U of CuBPbBr7, polymorph S4

Semilocal functionals spread the electrons of a partly filled d or f shell too far, because each electron partly repels itself. DFT+U adds a penalty on fractional occupations of that shell, and its strength U has to come from somewhere. Here it is calculated in two ways, in VASP 6.6.1 with r²SCAN.

The structure is polymorph S4. These are its lattice vectors in Å, and its atoms with their fractional coordinates:

```
   4.2729    0.0038    0.0048
  -0.7261   18.5976   -0.0194
  -0.5479   -5.7669   23.4790
1 B 0.9520 0.3898 0.2628
2 B 0.1839 0.2241 0.7468
3 B 0.7267 0.7196 0.2622
4 B 0.3858 0.5591 0.7471
5 B 0.7040 0.0512 0.2564
6 B 0.1017 0.8914 0.7431
7 Cu 0.6298 0.8663 0.5028
8 Cu 0.2928 0.0332 0.5031
9 Cu 0.9451 0.1989 0.5036
10 Cu 0.6255 0.3672 0.5038
11 Cu 0.3000 0.5338 0.5033
12 Cu 0.9835 0.7025 0.5045
13 Br 0.3031 0.2837 0.8204
14 Br 0.2918 0.1241 0.7231
15 Br 0.8627 0.9390 0.6959
16 Br 0.7776 0.4586 0.8609
17 Br 0.9446 0.1137 0.5642
18 Br 0.8145 0.1531 0.2832
19 Br 0.8157 0.3294 0.1905
20 Br 0.4737 0.9996 0.3026
21 Br 0.3272 0.1569 0.1462
22 Br 0.8229 0.2308 0.0346
23 Br 0.6253 0.9496 0.4405
24 Br 0.3076 0.9513 0.5663
25 Br 0.2779 0.1165 0.4410
26 Br 0.2781 0.3827 0.9719
27 Br 0.2651 0.6179 0.8186
28 Br 0.2869 0.4561 0.7259
29 Br 0.9541 0.2688 0.6965
30 Br 0.7752 0.7912 0.8584
31 Br 0.2868 0.4494 0.5646
32 Br 0.8589 0.4911 0.2851
33 Br 0.8280 0.6612 0.1894
34 Br 0.1793 0.3454 0.3135
35 Br 0.3143 0.4875 0.1480
36 Br 0.8157 0.5643 0.0368
37 Br 0.9486 0.2824 0.4414
38 Br 0.5973 0.2810 0.5639
39 Br 0.6571 0.4539 0.4442
40 Br 0.2784 0.7156 0.9708
41 Br 0.2574 0.9490 0.8152
42 Br 0.1884 0.7900 0.7178
43 Br 0.6037 0.6064 0.6967
44 Br 0.7851 0.1226 0.8589
45 Br 0.6283 0.7821 0.5644
46 Br 0.8587 0.8207 0.2861
47 Br 0.8259 0.9962 0.1836
48 Br 0.4913 0.6738 0.3115
49 Br 0.3184 0.8206 0.1475
50 Br 0.8160 0.8966 0.0345
51 Br 0.3024 0.6168 0.4409
52 Br 0.9835 0.6196 0.5668
53 Br 0.9897 0.7870 0.4433
54 Br 0.2892 0.0484 0.9705
55 Pb 0.8074 0.0900 0.0714
56 Pb 0.2962 0.5243 0.9359
57 Pb 0.7960 0.4222 0.0727
58 Pb 0.2940 0.8566 0.9337
59 Pb 0.7995 0.7558 0.0718
60 Pb 0.3041 0.1894 0.9336
```

### The U that matches a hybrid functional

A hybrid functional removes part of the same self-interaction error as a U does, with no parameter for each element. So one way to fix U is to ask at which value r²SCAN+U leaves the same moment on the open shell as HSE06 does. That moment measures how far the shell's electrons are shared with its neighbours. All these runs have the cell of 60 atoms, a 3×1×1 k-mesh and a cutoff of 500 eV, so that they can be compared directly. The U has Dudarev's form, in which it stands for U − J. Every run starts from the orbitals at U = 4 eV, directly or through its neighbours in U, and is restarted if it doesn't settle, sometimes from free atoms. The inputs shown are excerpts, and the cycles shown are the last start's last. HSE06 has PRECFOCK = Fast. In the tables of moments, ion 7 is Cu, ion 8 is Cu, ion 9 is Cu, ion 10 is Cu, ion 11 is Cu, ion 12 is Cu.

#### r²SCAN+U at U = 0 eV

```
DAV:  10    -0.104215905217E+04    0.10675E-03   -0.17248E-04  2040   0.185E-01    0.258E-02
DAV:  11    -0.104215900728E+04    0.44891E-04   -0.12457E-04  1944   0.107E-01
   1 F= -.10421590E+04 E0= -.10421590E+04  d E =-.522630E-12  mag=     6.0000

 magnetization (x)
# of ion       s       p       d       f       tot
    7       -0.007  -0.011   0.517  -0.000   0.499
    8       -0.007  -0.011   0.516  -0.000   0.497
    9       -0.007  -0.011   0.515  -0.000   0.497
   10       -0.007  -0.011   0.517  -0.000   0.498
   11       -0.007  -0.011   0.517  -0.000   0.499
   12       -0.007  -0.011   0.517  -0.000   0.499
```

| Spin | Highest filled level (eV) | Lowest empty level (eV) |
| --- | --- | --- |
| 1 | 0.0224 | 2.7348 |
| 2 | -0.4944 | 0.4437 |

The gap is 0.4437 − (0.0224) = 0.4213 eV.

#### r²SCAN+U at U = 2 eV

```
DAV:  10    -0.103781115912E+04    0.97975E-04   -0.26436E-04  2472   0.141E-01    0.191E-02
DAV:  11    -0.103781110880E+04    0.50323E-04   -0.70450E-05  1856   0.961E-02
   1 F= -.10378111E+04 E0= -.10378111E+04  d E =-.637788E-29  mag=     6.0000

 magnetization (x)
# of ion       s       p       d       f       tot
    7       -0.006  -0.010   0.554  -0.000   0.537
    8       -0.007  -0.010   0.553  -0.000   0.536
    9       -0.006  -0.010   0.552  -0.000   0.535
   10       -0.007  -0.010   0.554  -0.000   0.537
   11       -0.006  -0.010   0.554  -0.000   0.537
   12       -0.006  -0.010   0.554  -0.000   0.538
```

| Spin | Highest filled level (eV) | Lowest empty level (eV) |
| --- | --- | --- |
| 1 | -0.1756 | 2.7429 |
| 2 | -0.4865 | 0.5934 |

The gap is 0.5934 − (-0.1756) = 0.7690 eV.

#### r²SCAN+U at U = 4 eV

```
ENCUT = 500
LASPH = True
LMAXMIX = 6
EDIFF = 5.9999999999999995e-05
ISMEAR = 0
SIGMA = 0.03
ISPIN = 2
LDAU = True
LDAUTYPE = 2
LDAUL = -1 2 -1 -1
LDAUU = 0 4 0 0
LDAUJ = 0 0 0 0
METAGGA = R2SCAN
ISTART = 0
ICHARG = 2
```

```
DAV:  19    -0.103371793759E+04    0.85353E-04   -0.32744E-04  2544   0.168E-01    0.158E-02
DAV:  20    -0.103371792395E+04    0.13643E-04   -0.38863E-04  2672   0.122E-01
   1 F= -.10337179E+04 E0= -.10337179E+04  d E =-.415705-107  mag=     6.0013

 magnetization (x)
# of ion       s       p       d       f       tot
    7       -0.005  -0.009   0.603  -0.000   0.588
    8       -0.006  -0.009   0.601  -0.000   0.586
    9       -0.005  -0.009   0.600  -0.000   0.585
   10       -0.006  -0.009   0.601  -0.000   0.587
   11       -0.005  -0.009   0.602  -0.000   0.588
   12       -0.005  -0.009   0.603  -0.000   0.588
```

| Spin | Highest filled level (eV) | Lowest empty level (eV) |
| --- | --- | --- |
| 1 | -0.3352 | 2.7490 |
| 2 | -0.4796 | 0.8232 |

The gap is 0.8232 − (-0.3352) = 1.1584 eV.

#### r²SCAN+U at U = 6 eV

```
DAV:  10    -0.102992415348E+04    0.75752E-05   -0.89958E-04  3216   0.250E-01    0.326E-02
DAV:  11    -0.102992412952E+04    0.23958E-04   -0.34505E-04  2616   0.108E-01
   1 F= -.10299241E+04 E0= -.10299241E+04  d E =-.606831-142  mag=     6.0000

 magnetization (x)
# of ion       s       p       d       f       tot
    7       -0.004  -0.007   0.666  -0.000   0.654
    8       -0.004  -0.008   0.664  -0.000   0.653
    9       -0.004  -0.008   0.663  -0.000   0.651
   10       -0.004  -0.008   0.664  -0.000   0.652
   11       -0.004  -0.007   0.665  -0.000   0.654
   12       -0.004  -0.007   0.665  -0.000   0.654
```

| Spin | Highest filled level (eV) | Lowest empty level (eV) |
| --- | --- | --- |
| 1 | -0.4657 | 2.7628 |
| 2 | -0.4661 | 1.1729 |

The gap is 1.1729 − (-0.4657) = 1.6386 eV.

#### r²SCAN+U at U = 8 eV

```
DAV:  10    -0.102650015663E+04    0.13154E-03   -0.14348E-03  3392   0.307E-01    0.530E-02
DAV:  11    -0.102650012860E+04    0.28028E-04   -0.51622E-04  2856   0.150E-01
   1 F= -.10265001E+04 E0= -.10265001E+04  d E =-.148872-125  mag=     6.0000

 magnetization (x)
# of ion       s       p       d       f       tot
    7       -0.002  -0.005   0.741  -0.000   0.734
    8       -0.002  -0.005   0.740  -0.000   0.733
    9       -0.002  -0.005   0.738  -0.000   0.731
   10       -0.002  -0.005   0.738  -0.000   0.731
   11       -0.002  -0.005   0.740  -0.000   0.733
   12       -0.002  -0.005   0.740  -0.000   0.733
```

| Spin | Highest filled level (eV) | Lowest empty level (eV) |
| --- | --- | --- |
| 1 | -0.4488 | 2.7797 |
| 2 | -0.4492 | 1.7186 |

The gap is 1.7186 − (-0.4488) = 2.1674 eV.

#### r²SCAN+U at U = 10 eV

```
DAV:  11    -0.102350511714E+04    0.10811E-03   -0.39972E-04  2736   0.123E-01    0.199E-02
DAV:  12    -0.102350510105E+04    0.16094E-04   -0.11591E-04  2144   0.107E-01
   1 F= -.10235051E+04 E0= -.10235051E+04  d E =-.116175-113  mag=     6.0000

 magnetization (x)
# of ion       s       p       d       f       tot
    7        0.000  -0.002   0.813   0.000   0.811
    8        0.000  -0.002   0.812   0.000   0.809
    9        0.000  -0.002   0.810   0.000   0.808
   10       -0.000  -0.002   0.810   0.000   0.807
   11        0.000  -0.002   0.811   0.000   0.809
   12        0.000  -0.002   0.811   0.000   0.809
```

| Spin | Highest filled level (eV) | Lowest empty level (eV) |
| --- | --- | --- |
| 1 | -0.4316 | 2.7974 |
| 2 | -0.4319 | 2.4821 |

The gap is 2.4821 − (-0.4316) = 2.9137 eV.

#### HSE06

```
ENCUT = 500
LASPH = True
LMAXMIX = 6
EDIFF = 0.00023999999999999998
ISMEAR = 0
SIGMA = 0.03
ISPIN = 2
GGA = PE
LHFCALC = True
HFSCREEN = 0.20787
PRECFOCK = Fast
ISTART = 1
ICHARG = 0
```

```
DAV:   9    -0.227373777975E+03    0.30262E-03   -0.57449E-04  2112   0.185E-01    0.173E-01
DAV:  10    -0.227373658935E+03    0.11904E-03   -0.35887E-04  1872   0.120E-01
   1 F= -.22737366E+03 E0= -.22737366E+03  d E =-.312749E-15  mag=     6.0000

 magnetization (x)
# of ion       s       p       d       f       tot
    7       -0.007  -0.011   0.580   0.000   0.562
    8       -0.007  -0.011   0.578   0.000   0.561
    9       -0.007  -0.011   0.578   0.000   0.560
   10       -0.007  -0.011   0.579   0.000   0.561
   11       -0.007  -0.011   0.579   0.000   0.562
   12       -0.007  -0.011   0.580   0.000   0.562
```

| Spin | Highest filled level (eV) | Lowest empty level (eV) |
| --- | --- | --- |
| 1 | -0.6739 | 2.8890 |
| 2 | -0.8634 | 1.0103 |

The gap is 1.0103 − (-0.6739) = 1.6842 eV.

#### Matching

The gap matches HSE06's at U = 6 + 2 × (1.6842 − 1.6386) / (2.1674 − 1.6386) = 6.17 eV. Between those runs, 0.1 eV of gap is worth 0.38 eV of U.

The gap reaches half of HSE06's at U = 2 + 2 × (0.8421 − 0.7690) / (1.1584 − 0.7690) = 2.38 eV. No shell that gets a U is given a lower one, so that the crystal stays clearly an insulator, as it is in HSE06.

Cu's mean moment is 0.5790 μB in HSE06, and 0.5535 and 0.6017 at U = 2 and 4 eV. So U = 2 + 2 × (0.5790 − 0.5535) / (0.6017 − 0.5535) = 3.06 eV. Atom by atom the same working gives 3.06, 3.04, 3.08, 3.06, 3.04, 3.06, and those that match have a standard deviation of 0.01 eV. The moment changes by 0.0241 μB per eV there, so its last printed digit is worth 0.04 eV. In quadrature these give ± 0.04 eV, which is numerical only.

### Linear response

The exact energy is straight between whole numbers of electrons, and a semilocal functional's is curved. DFT+U assumes that the same should hold for one shell. Linear response measures that curvature. The levels of one atom's shell are lowered by a small amount α, and the shell's electrons N are counted. With the density held the answer is χ₀ = dN/dα, which comes from the orbitals mixing anew, and in a metal also from their refilling. Once the density is self-consistent it is χ, which the electrons' repulsion has made smaller. Then U = 1/χ − 1/χ₀. In VASP the shift is LDAUTYPE = 3, whose LDAUU and LDAUJ lower the two spins' levels. It can't be joined with a U, so the state that answers is plain r²SCAN's. A meta-GGA's potential depends on the kinetic-energy density too, so that is held along with the density. The occupation matrices are held with them, which is why the bare count is read from the table of charges. Only the shifted atom's own answer is inverted, and not the matrix over all sites.

#### Cu (atom 7), in a cell of 60 atoms

The cell is the primitive one, which puts the shifted atom's nearest image 4.27 Å away, and the k-mesh is 4×1×1. The shifted atom is made a species of its own, so these outputs number the ions anew, with it as ion 1. Of the other Cu, ion 56 lies 3.47 Å from it, ion 57 lies 6.28 Å from it, ion 58 lies 9.3 Å from it, ion 59 lies 6.3 Å from it, ion 60 lies 3.46 Å from it.

The main lines of the ground state's input and its cycles, both from its last start if it needed several, the shell's occupation matrix for each spin, and the charges and moments:

```
ENCUT = 500
LASPH = True
LMAXMIX = 6
EDIFF = 1.2e-06
ISMEAR = 0
SIGMA = 0.03
ISPIN = 2
METAGGA = R2SCAN
LDAU = True
LDAUTYPE = 3
LDAUL = 2 -1 -1 -1 2
LDAUU = 0 0 0 0 0
LDAUJ = 0 0 0 0 0
ISTART = 0
ICHARG = 2
```

```
       N       E                     dE             d eps       ncg     rms          rms(c)
DAV:   1     0.802936305794E+04    0.80294E+04   -0.22080E+05  4400   0.172E+03
DAV:   2     0.104778188085E+04   -0.69816E+04   -0.66436E+04  3928   0.636E+02
DAV:   3    -0.714681321835E+03   -0.17625E+04   -0.16264E+04  6796   0.461E+02
DAV:   4    -0.109254256490E+04   -0.37786E+03   -0.35503E+03  7632   0.252E+02
DAV:   5    -0.115424437729E+04   -0.61702E+02   -0.59279E+02  7632   0.152E+02
DAV:   6    -0.116384186818E+04   -0.95975E+01   -0.93534E+01  7632   0.597E+01    0.264E+01
DAV:   7    -0.104322502610E+04    0.12062E+03   -0.12049E+02  6480   0.111E+02    0.128E+01
DAV:   8    -0.104265283663E+04    0.57219E+00   -0.12850E+01  7096   0.288E+01    0.977E+00
DAV:   9    -0.104180581208E+04    0.84702E+00   -0.53788E+00  6888   0.155E+01    0.462E+00
DAV:  10    -0.104205745557E+04   -0.25164E+00   -0.17627E+00  7208   0.865E+00    0.252E+00
DAV:  11    -0.104216072333E+04   -0.10327E+00   -0.36272E-01  7224   0.548E+00    0.150E+00
DAV:  12    -0.104218048643E+04   -0.19763E-01   -0.16207E-01  6576   0.619E+00    0.673E-01
DAV:  13    -0.104219159657E+04   -0.11110E-01   -0.42976E-02  7064   0.238E+00    0.359E-01
DAV:  14    -0.104219346376E+04   -0.18672E-02   -0.14594E-02  6936   0.209E+00    0.177E-01
DAV:  15    -0.104219394790E+04   -0.48414E-03   -0.37732E-03  6736   0.778E-01    0.847E-02
DAV:  16    -0.104219397184E+04   -0.23944E-04   -0.86922E-04  7376   0.228E-01    0.542E-02
DAV:  17    -0.104219397971E+04   -0.78688E-05   -0.37865E-04  6704   0.251E-01    0.236E-02
DAV:  18    -0.104219392602E+04    0.53688E-04   -0.10022E-04  6736   0.918E-02    0.175E-02
DAV:  19    -0.104219389660E+04    0.29418E-04   -0.71635E-05  6632   0.133E-01    0.119E-02
DAV:  20    -0.104219389331E+04    0.32935E-05   -0.10190E-04  6408   0.106E-01    0.884E-03
DAV:  21    -0.104219388733E+04    0.59855E-05   -0.18506E-05  5832   0.399E-02    0.528E-03
DAV:  22    -0.104219389340E+04   -0.60786E-05   -0.83767E-06  4328   0.509E-02    0.327E-03
DAV:  23    -0.104219389107E+04    0.23375E-05   -0.27725E-05  5176   0.361E-02    0.262E-03
DAV:  24    -0.104219389328E+04   -0.22124E-05   -0.11261E-05  4800   0.183E-02    0.260E-03
DAV:  25    -0.104219388984E+04    0.34371E-05   -0.48118E-07  2784   0.884E-03    0.168E-03
DAV:  26    -0.104219388954E+04    0.30502E-06   -0.58493E-07  2736   0.607E-03
   1 F= -.10421939E+04 E0= -.10421939E+04  d E =-.645266E-23  mag=     5.9999
```

```
spin component  1
  0.9422 -0.0066 -0.0008  0.0025 -0.0042
 -0.0066  0.9565  0.0001 -0.0088  0.0080
 -0.0008  0.0001  0.9410  0.0008 -0.0008
  0.0025 -0.0088  0.0008  0.9444 -0.0043
 -0.0042  0.0080 -0.0008 -0.0043  0.9452
spin component  2
  0.8949  0.1051 -0.0013 -0.0556  0.0555
  0.1051  0.6562  0.0041  0.1388 -0.1487
 -0.0013  0.0041  0.9380 -0.0020  0.0024
 -0.0556  0.1388 -0.0020  0.8651  0.0729
  0.0555 -0.1487  0.0024  0.0729  0.8585
```

```
 total charge
# of ion       s       p       d       f       tot
    1        2.221   6.320   8.916   0.005  17.462
   56        2.221   6.321   8.917   0.005  17.463
   57        2.222   6.321   8.917   0.005  17.465
   58        2.223   6.323   8.916   0.005  17.466
   59        2.222   6.323   8.916   0.005  17.466
   60        2.222   6.322   8.916   0.005  17.465

 magnetization (x)
# of ion       s       p       d       f       tot
    1       -0.007  -0.011   0.517  -0.000   0.499
   56       -0.007  -0.011   0.516  -0.000   0.498
   57       -0.007  -0.011   0.515  -0.000   0.497
   58       -0.007  -0.011   0.517  -0.000   0.498
   59       -0.007  -0.011   0.517  -0.000   0.499
   60       -0.007  -0.011   0.517  -0.000   0.499
```

The two traces add to 4.7293 + 4.2127 = 8.9420 d electrons. The table of charges is a slightly different projection, and has 8.916. A run with the density held has this input, and a self-consistent one ICHARG = 1 in place of 11:

```
ENCUT = 500
LASPH = True
LMAXMIX = 6
EDIFF = 1.2e-06
ISMEAR = 0
SIGMA = 0.03
ISPIN = 2
METAGGA = R2SCAN
LDAU = True
LDAUTYPE = 3
LDAUL = 2 -1 -1 -1 2
LDAUU = 0.1 0.0 0.0 0.0 0.0
LDAUJ = 0.1 0.0 0.0 0.0 0.0
ISTART = 1
ICHARG = 11
```

With the density held, and LDAUU = 0 and LDAUJ = 0, which should give back the ground state:

```
DAV:   5    -0.104219388987E+04   -0.13853E-07   -0.13612E-07  2496   0.390E-03
DAV:   6    -0.104219388988E+04   -0.99535E-08   -0.10585E-07  2496   0.242E-03
   1 F= -.10421939E+04 E0= -.10421939E+04  d E =-.144876E-11  mag=     5.9999

 total charge
# of ion       s       p       d       f       tot
    1        2.221   6.320   8.916   0.005  17.462
   56        2.221   6.321   8.917   0.005  17.463
   57        2.222   6.321   8.917   0.005  17.465
   58        2.223   6.323   8.916   0.005  17.466
   59        2.222   6.323   8.916   0.005  17.466
   60        2.222   6.322   8.916   0.005  17.465

 magnetization (x)
# of ion       s       p       d       f       tot
    1       -0.007  -0.011   0.517  -0.000   0.499
   56       -0.007  -0.011   0.516  -0.000   0.498
   57       -0.007  -0.011   0.515  -0.000   0.497
   58       -0.007  -0.011   0.517  -0.000   0.498
   59       -0.007  -0.011   0.517  -0.000   0.499
   60       -0.007  -0.011   0.517  -0.000   0.499
```

With the density held, and LDAUU = 0.1 and LDAUJ = 0.1:

```
DAV:   5    -0.104308895513E+04   -0.14942E-06   -0.14924E-06  2496   0.970E-03
DAV:   6    -0.104308895523E+04   -0.10229E-06   -0.10243E-06  2496   0.615E-03
   1 F= -.10430890E+04 E0= -.10430890E+04  d E =-.482817E-12  mag=     5.9999

 total charge
# of ion       s       p       d       f       tot
    1        2.221   6.320   8.934   0.005  17.479
   56        2.221   6.321   8.917   0.005  17.463
   57        2.222   6.321   8.917   0.005  17.465
   58        2.223   6.323   8.916   0.005  17.466
   59        2.222   6.323   8.916   0.005  17.466
   60        2.222   6.322   8.916   0.005  17.465

 magnetization (x)
# of ion       s       p       d       f       tot
    1       -0.007  -0.011   0.505  -0.000   0.487
   56       -0.007  -0.011   0.516  -0.000   0.498
   57       -0.007  -0.011   0.515  -0.000   0.497
   58       -0.007  -0.011   0.517  -0.000   0.498
   59       -0.007  -0.011   0.517  -0.000   0.499
   60       -0.007  -0.011   0.517  -0.000   0.499
```

With the density held, and LDAUU = -0.1 and LDAUJ = -0.1:

```
DAV:   5    -0.104130056796E+04   -0.15815E-06   -0.15808E-06  2496   0.997E-03
DAV:   6    -0.104130056807E+04   -0.10795E-06   -0.10778E-06  2496   0.622E-03
   1 F= -.10413006E+04 E0= -.10413006E+04  d E =-.473669E-11  mag=     5.9999

 total charge
# of ion       s       p       d       f       tot
    1        2.221   6.320   8.899   0.005  17.445
   56        2.221   6.321   8.917   0.005  17.464
   57        2.222   6.321   8.917   0.005  17.465
   58        2.223   6.323   8.916   0.005  17.466
   59        2.222   6.323   8.916   0.005  17.466
   60        2.222   6.322   8.916   0.005  17.465

 magnetization (x)
# of ion       s       p       d       f       tot
    1       -0.007  -0.011   0.528  -0.000   0.510
   56       -0.007  -0.011   0.516  -0.000   0.498
   57       -0.007  -0.011   0.515  -0.000   0.497
   58       -0.007  -0.011   0.517  -0.000   0.498
   59       -0.007  -0.011   0.517  -0.000   0.499
   60       -0.007  -0.011   0.517  -0.000   0.499
```

Self-consistent, with LDAUU = 0.1 and LDAUJ = 0.1:

```
DAV:   9    -0.104308844420E+04   -0.12992E-05   -0.30461E-07  2496   0.458E-03    0.516E-04
DAV:  10    -0.104308844459E+04   -0.38933E-06   -0.26026E-07  2528   0.490E-03
   1 F= -.10430884E+04 E0= -.10430884E+04  d E =-.147864E-22  mag=     6.0000

spin component  1
  0.9424 -0.0065 -0.0008  0.0025 -0.0041
 -0.0065  0.9566  0.0001 -0.0088  0.0080
 -0.0008  0.0001  0.9411  0.0008 -0.0008
  0.0025 -0.0088  0.0008  0.9445 -0.0043
 -0.0041  0.0080 -0.0008 -0.0043  0.9453
spin component  2
  0.8956  0.1040 -0.0014 -0.0550  0.0549
  0.1040  0.6595  0.0041  0.1373 -0.1470
 -0.0014  0.0041  0.9381 -0.0020  0.0023
 -0.0550  0.1373 -0.0020  0.8661  0.0722
  0.0549 -0.1470  0.0023  0.0722  0.8595
```

The traces are 4.7299 + 4.2188 = 8.9487.

Self-consistent, with LDAUU = -0.1 and LDAUJ = -0.1:

```
DAV:   9    -0.104130003197E+04    0.15187E-05   -0.29021E-07  2496   0.451E-03    0.501E-04
DAV:  10    -0.104130003158E+04    0.39019E-06   -0.24785E-07  2496   0.473E-03
   1 F= -.10413000E+04 E0= -.10413000E+04  d E =-.596148E-23  mag=     6.0000

spin component  1
  0.9421 -0.0066 -0.0008  0.0025 -0.0042
 -0.0066  0.9564  0.0001 -0.0089  0.0080
 -0.0008  0.0001  0.9409  0.0008 -0.0007
  0.0025 -0.0089  0.0008  0.9442 -0.0043
 -0.0042  0.0080 -0.0007 -0.0043  0.9450
spin component  2
  0.8942  0.1062 -0.0013 -0.0563  0.0561
  0.1062  0.6529  0.0042  0.1403 -0.1503
 -0.0013  0.0042  0.9378 -0.0021  0.0024
 -0.0563  0.1403 -0.0021  0.8640  0.0737
  0.0561 -0.1503  0.0024  0.0737  0.8574
```

The traces are 4.7286 + 4.2063 = 8.9349.

With the density held, and LDAUU = 0.05 and LDAUJ = 0.05:

```
DAV:   5    -0.104264120470E+04   -0.10122E-06   -0.10116E-06  2496   0.751E-03
DAV:   6    -0.104264120477E+04   -0.71901E-07   -0.73013E-07  2496   0.591E-03
   1 F= -.10426412E+04 E0= -.10426412E+04  d E =-.827636E-12  mag=     5.9999

 total charge
# of ion       s       p       d       f       tot
    1        2.221   6.320   8.925   0.005  17.470
   56        2.221   6.321   8.917   0.005  17.463
   57        2.222   6.321   8.917   0.005  17.465
   58        2.223   6.323   8.916   0.005  17.466
   59        2.222   6.323   8.916   0.005  17.466
   60        2.222   6.322   8.916   0.005  17.465

 magnetization (x)
# of ion       s       p       d       f       tot
    1       -0.007  -0.011   0.511  -0.000   0.493
   56       -0.007  -0.011   0.516  -0.000   0.498
   57       -0.007  -0.011   0.515  -0.000   0.497
   58       -0.007  -0.011   0.517  -0.000   0.498
   59       -0.007  -0.011   0.517  -0.000   0.499
   60       -0.007  -0.011   0.517  -0.000   0.499
```

With the density held, and LDAUU = -0.05 and LDAUJ = -0.05:

```
DAV:   5    -0.104174701048E+04   -0.97891E-07   -0.98344E-07  2496   0.749E-03
DAV:   6    -0.104174701055E+04   -0.70562E-07   -0.70861E-07  2496   0.583E-03
   1 F= -.10417470E+04 E0= -.10417470E+04  d E =-.259078E-11  mag=     5.9999

 total charge
# of ion       s       p       d       f       tot
    1        2.221   6.320   8.908   0.005  17.453
   56        2.221   6.321   8.917   0.005  17.463
   57        2.222   6.321   8.917   0.005  17.465
   58        2.223   6.323   8.916   0.005  17.466
   59        2.222   6.323   8.916   0.005  17.466
   60        2.222   6.322   8.916   0.005  17.465

 magnetization (x)
# of ion       s       p       d       f       tot
    1       -0.007  -0.011   0.523  -0.000   0.505
   56       -0.007  -0.011   0.516  -0.000   0.498
   57       -0.007  -0.011   0.515  -0.000   0.497
   58       -0.007  -0.011   0.517  -0.000   0.498
   59       -0.007  -0.011   0.517  -0.000   0.499
   60       -0.007  -0.011   0.517  -0.000   0.499
```

Self-consistent, with LDAUU = 0.05 and LDAUJ = 0.05:

```
DAV:   9    -0.104264107969E+04   -0.33380E-06   -0.19813E-07  2496   0.441E-03    0.603E-04
DAV:  10    -0.104264108021E+04   -0.51559E-06   -0.18482E-07  2496   0.331E-03
   1 F= -.10426411E+04 E0= -.10426411E+04  d E =-.825388E-23  mag=     6.0000

spin component  1
  0.9423 -0.0066 -0.0008  0.0025 -0.0041
 -0.0066  0.9565  0.0001 -0.0088  0.0080
 -0.0008  0.0001  0.9411  0.0008 -0.0008
  0.0025 -0.0088  0.0008  0.9445 -0.0043
 -0.0041  0.0080 -0.0008 -0.0043  0.9452
spin component  2
  0.8953  0.1046 -0.0014 -0.0553  0.0552
  0.1046  0.6579  0.0041  0.1380 -0.1479
 -0.0014  0.0041  0.9381 -0.0020  0.0024
 -0.0553  0.1380 -0.0020  0.8656  0.0726
  0.0552 -0.1479  0.0024  0.0726  0.8590
```

The traces are 4.7296 + 4.2159 = 8.9455.

Self-consistent, with LDAUU = -0.05 and LDAUJ = -0.05:

```
DAV:   9    -0.104174687430E+04    0.47710E-06   -0.28549E-07  2496   0.463E-03    0.465E-04
DAV:  10    -0.104174687373E+04    0.56961E-06   -0.21079E-07  2496   0.387E-03
   1 F= -.10417469E+04 E0= -.10417469E+04  d E =-.583899E-23  mag=     6.0000

spin component  1
  0.9422 -0.0066 -0.0008  0.0025 -0.0042
 -0.0066  0.9564  0.0001 -0.0089  0.0080
 -0.0008  0.0001  0.9409  0.0008 -0.0008
  0.0025 -0.0089  0.0008  0.9443 -0.0043
 -0.0042  0.0080 -0.0008 -0.0043  0.9451
spin component  2
  0.8946  0.1057 -0.0013 -0.0560  0.0558
  0.1057  0.6546  0.0041  0.1395 -0.1495
 -0.0013  0.0041  0.9379 -0.0021  0.0024
 -0.0560  0.1395 -0.0021  0.8646  0.0733
  0.0558 -0.1495  0.0024  0.0733  0.8579
```

The traces are 4.7289 + 4.2096 = 8.9385.

With the density held, and LDAUU = 0.1 and LDAUJ = -0.1:

```
DAV:   5    -0.104224642033E+04   -0.15479E-06   -0.15526E-06  2496   0.979E-03
DAV:   6    -0.104224642043E+04   -0.10646E-06   -0.10601E-06  2496   0.627E-03
   1 F= -.10422464E+04 E0= -.10422464E+04  d E =-.454580E-12  mag=     5.9999

 total charge
# of ion       s       p       d       f       tot
    1        2.221   6.320   8.905   0.005  17.450
   56        2.221   6.321   8.917   0.005  17.463
   57        2.222   6.321   8.917   0.005  17.465
   58        2.223   6.323   8.916   0.005  17.466
   59        2.222   6.323   8.916   0.005  17.466
   60        2.222   6.322   8.916   0.005  17.465

 magnetization (x)
# of ion       s       p       d       f       tot
    1       -0.007  -0.011   0.534  -0.000   0.516
   56       -0.007  -0.011   0.516  -0.000   0.497
   57       -0.007  -0.011   0.515  -0.000   0.497
   58       -0.007  -0.011   0.517  -0.000   0.498
   59       -0.007  -0.011   0.517  -0.000   0.499
   60       -0.007  -0.011   0.517  -0.000   0.499
```

With the density held, and LDAUU = -0.1 and LDAUJ = 0.1:

```
DAV:   5    -0.104214310276E+04   -0.15247E-06   -0.15205E-06  2496   0.989E-03
DAV:   6    -0.104214310287E+04   -0.10474E-06   -0.10420E-06  2496   0.609E-03
   1 F= -.10421431E+04 E0= -.10421431E+04  d E =-.501454E-11  mag=     5.9999

 total charge
# of ion       s       p       d       f       tot
    1        2.221   6.320   8.928   0.005  17.473
   56        2.221   6.321   8.917   0.005  17.463
   57        2.222   6.321   8.917   0.005  17.465
   58        2.223   6.323   8.916   0.005  17.466
   59        2.222   6.323   8.916   0.005  17.466
   60        2.222   6.322   8.916   0.005  17.465

 magnetization (x)
# of ion       s       p       d       f       tot
    1       -0.007  -0.011   0.499  -0.000   0.482
   56       -0.007  -0.011   0.516  -0.000   0.498
   57       -0.007  -0.011   0.515  -0.000   0.497
   58       -0.007  -0.011   0.517  -0.000   0.498
   59       -0.007  -0.011   0.517  -0.000   0.499
   60       -0.007  -0.011   0.518  -0.000   0.499
```

Self-consistent, with LDAUU = 0.1 and LDAUJ = -0.1:

```
DAV:   9    -0.104224624986E+04    0.23604E-05   -0.19339E-07  2496   0.708E-03    0.475E-04
DAV:  10    -0.104224624968E+04    0.17857E-06   -0.31482E-07  2496   0.360E-03
   1 F= -.10422462E+04 E0= -.10422462E+04  d E =-.512677E-24  mag=     6.0000

spin component  1
  0.9433 -0.0065 -0.0008  0.0025 -0.0041
 -0.0065  0.9573  0.0001 -0.0087  0.0079
 -0.0008  0.0001  0.9420  0.0007 -0.0007
  0.0025 -0.0087  0.0007  0.9454 -0.0042
 -0.0041  0.0079 -0.0007 -0.0042  0.9462
spin component  2
  0.8937  0.1069 -0.0013 -0.0567  0.0564
  0.1069  0.6508  0.0042  0.1412 -0.1513
 -0.0013  0.0042  0.9376 -0.0021  0.0025
 -0.0567  0.1412 -0.0021  0.8633  0.0741
  0.0564 -0.1513  0.0025  0.0741  0.8566
```

The traces are 4.7342 + 4.2020 = 8.9362.

Self-consistent, with LDAUU = -0.1 and LDAUJ = 0.1:

```
DAV:   9    -0.104214310460E+04   -0.20917E-05   -0.21061E-07  2496   0.689E-03    0.545E-04
DAV:  10    -0.104214310525E+04   -0.64878E-06   -0.34648E-07  2512   0.403E-03
   1 F= -.10421431E+04 E0= -.10421431E+04  d E =-.207812E-21  mag=     6.0000

spin component  1
  0.9411 -0.0067 -0.0009  0.0025 -0.0043
 -0.0067  0.9556  0.0002 -0.0090  0.0080
 -0.0009  0.0002  0.9400  0.0008 -0.0008
  0.0025 -0.0090  0.0008  0.9433 -0.0044
 -0.0043  0.0080 -0.0008 -0.0044  0.9442
spin component  2
  0.8961  0.1033 -0.0014 -0.0546  0.0545
  0.1033  0.6617  0.0040  0.1364 -0.1460
 -0.0014  0.0040  0.9384 -0.0020  0.0023
 -0.0546  0.1364 -0.0020  0.8669  0.0717
  0.0545 -0.1460  0.0023  0.0717  0.8603
```

The traces are 4.7242 + 4.2234 = 8.9476.

For shifts of ±0.1 eV, χ₀ = (8.934 − 8.899) / 0.2 = 0.17500 and χ = (8.9487 − 8.9349) / 0.2 = 0.06900 electrons per eV. So U = 1/χ − 1/χ₀ = 14.49 − 5.71 = 8.78 eV, which the rounding of the printed numbers leaves uncertain by 0.15.

The energy falls by Nα + χα²/2, so the last cycles' energies give the same quantities by another road: χ₀ = (2 × (-1042.1938899) − (-1043.0889552) − (-1041.3005681)) / 0.1² = 0.17435, and χ = (2 × (-1042.1938895) − (-1043.0884446) − (-1041.3000316)) / 0.1² = 0.06971. From these U = 8.61 eV.

For shifts of ±0.05 eV, χ₀ = (8.925 − 8.908) / 0.1 = 0.17000 and χ = (8.9455 − 8.9385) / 0.1 = 0.07000 electrons per eV. So U = 1/χ − 1/χ₀ = 14.29 − 5.88 = 8.40 eV, which the rounding of the printed numbers leaves uncertain by 0.30.

The energy falls by Nα + χα²/2, so the last cycles' energies give the same quantities by another road: χ₀ = (2 × (-1042.1938899) − (-1042.6412048) − (-1041.7470105)) / 0.05² = 0.17422, and χ = (2 × (-1042.1938895) − (-1042.6410802) − (-1041.7468737)) / 0.05² = 0.06994. From these U = 8.56 eV.

For Hund's J the two spins are counted apart. With the density held they are half the sum and half the difference of the charge and the moment.

| Run | Lowering of ↑ (eV) | Of ↓ (eV) | ↑ electrons | ↓ electrons |
| --- | --- | --- | --- | --- |
| bare | 0.1 | 0.1 | 4.7195 | 4.2145 |
| bare | -0.1 | -0.1 | 4.7135 | 4.1855 |
| bare | 0.1 | -0.1 | 4.7195 | 4.1855 |
| bare | -0.1 | 0.1 | 4.7135 | 4.2145 |
| screened | 0.1 | 0.1 | 4.7299 | 4.2188 |
| screened | -0.1 | -0.1 | 4.7286 | 4.2063 |
| screened | 0.1 | -0.1 | 4.7342 | 4.2020 |
| screened | -0.1 | 0.1 | 4.7242 | 4.2234 |

Half the sum of the two kinds of shift's slopes is the answer to ↑ alone, and half their difference that to ↓ alone. With a row for each spin that answers and a column for each that is shifted, χ₀ = [[0.0300, 0.0000], [0.0000, 0.1450]] and χ = [[0.0283, -0.0218], [-0.0222, 0.0848]]. Then f = χ⁻¹ − χ₀⁻¹ = [[11.03, 11.39], [11.65, 7.89]] eV, and J = (f↑↓ + f↓↑ − f↑↑ − f↓↓) / 4 = 1.03 eV. With no numerical error f↑↓ and f↓↑ would be equal. That formula weighs the two spins equally. Under opposite shifts they really change by a = 0.0500 and b = -0.1070 per eV, and with those weights J = −((f↑↑ − f↓↑)a + (f↑↓ − f↓↓)b) / (2(a − b)) = 1.29 eV. The latter is the one quoted, and moving the printed numbers at random by their rounding moves it by 0.205 eV.

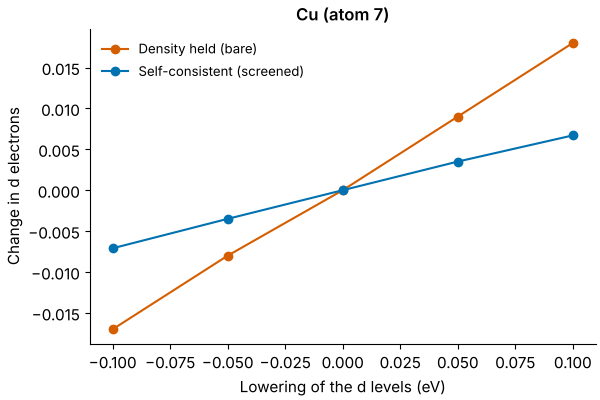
The electrons that one atom's shell gains as its levels are lowered, in the cell of 60 atoms. U is the inverse slope of the screened line less that of the bare one.

#### Results of the linear response

Cu (atom 7) has U = 8.78 eV in the cell of 60 atoms, from the counts. Its errors are 0.15 eV from the printed digits, 0.17 eV from the difference between counts and energies, 0.05 eV from halving the shift (by the energies), or 0.23 eV in quadrature. Its J is 1.29 ± 0.33 eV, with 0.21 from the printed digits, 0.26 from the weighting of the spins.

### The U that is adopted

All of this crystal's polymorphs share one U for each element, so that their results can be compared. It was fixed on polymorph S4, and is rounded to 0.1 eV. Cu takes the U that matches HSE06's moment, since a d shell's sharing of electrons with its neighbours sets bond lengths and magnetic couplings.

| Element | U (eV) | Fixed by |
| --- | --- | --- |
| Cu | 3.1 | HSE06's moment |

```
```

### Limits

The open shells' moments start parallel. That need not be the lowest spin order, so gaps in another order or on another k-mesh will differ. There is no spin–orbit coupling, and the atoms are held where r²SCAN+rVV10 put them. The runs leave out rVV10. A U belongs to the projectors on which it acts, here those of VASP's Cu_sv_GW, and doesn't carry over to another code or another PAW file. The structure was relaxed with Cu_GW. Only the atoms named were shifted. Any other kind of site may answer differently, which the errors leave out. A matched U is a fit to HSE06, and the linear response's is a curvature of r²SCAN's energy, so the two need not agree, and neither's error covers their difference. The response is from one cell only, whose size is untested, for Cu (atom 7).

## Charges and bonding of CuBPbBr7 in polymorph S4

It is one ordered structure, in space group P1.

Bader's analysis divides space at the surfaces across which the electron density has no gradient, so that each nucleus has a basin. The basins were found in the density of all electrons, rebuilt from the projector-augmented waves, with the weights of Yu and Trinkle in critic2. The smooth valence density was then added up in them, since a grid can't resolve the cusps at the nuclei.

The cell has 60 atoms, and these vectors in Å, which fix the axes x, y and z and all fractional coordinates: a₁ = (4.2729, 0.0038, 0.0048); a₂ = (-0.7261, 18.5976, -0.0194); a₃ = (-0.5479, -5.7669, 23.4790). The density is that of r²SCAN+rVV10 in VASP at 600 eV, on a 4×1×1 mesh of k-points, and is tabulated on a grid of 64×270×360 points. A Hubbard U − J of 3.1 eV on the d shell of Cu is added, as calculated in VASP for this composition, chosen within the range tried to match HSE06's moment, and the structure is kept as it was relaxed, without a U and with the relaxation's own spins. The spins are in the lowest collinear order that was found for a cell of 60 atoms, with opposed sublattices.

```
       N       E                     dE             d eps       ncg     rms          rms(c)
DAV:   1     0.871188655732E+04    0.87119E+04   -0.23987E+05  4995   0.196E+03
DAV:   2     0.120881985223E+04   -0.75031E+04   -0.70558E+04  5205   0.736E+02
DAV:   3    -0.715212103105E+03   -0.19240E+04   -0.17804E+04  7230   0.507E+02
DAV:   4    -0.107921471307E+04   -0.36400E+03   -0.34878E+03  7920   0.282E+02
DAV:   5    -0.112843674047E+04   -0.49222E+02   -0.48031E+02  7920   0.152E+02
DAV:   6    -0.113592665562E+04   -0.74899E+01   -0.73600E+01  7920   0.597E+01    0.229E+01
DAV:   7    -0.101979466464E+04    0.11613E+03   -0.91985E+01  6855   0.132E+02    0.128E+01
DAV:   8    -0.101948766773E+04    0.30700E+00   -0.11255E+01  7875   0.225E+01    0.954E+00
DAV:   9    -0.101894324975E+04    0.54442E+00   -0.42152E+00  7635   0.159E+01    0.515E+00
DAV:  10    -0.101921740154E+04   -0.27415E+00   -0.22214E+00  7710   0.190E+01    0.210E+00
DAV:  11    -0.101931749298E+04   -0.10009E+00   -0.49243E-01  7785   0.397E+00    0.173E+00
DAV:  12    -0.101931054107E+04    0.69519E-02   -0.23711E-01  6735   0.105E+01    0.818E-01
DAV:  13    -0.101931890693E+04   -0.83659E-02   -0.79361E-02  7155   0.471E+00    0.403E-01
DAV:  14    -0.101931896247E+04   -0.55542E-04   -0.29022E-02  7425   0.252E+00    0.174E-01
DAV:  15    -0.101931872095E+04    0.24152E-03   -0.36933E-03  7485   0.409E-01    0.870E-02
DAV:  16    -0.101931828181E+04    0.43913E-03   -0.12286E-03  7545   0.242E-01    0.426E-02
DAV:  17    -0.101931820443E+04    0.77385E-04   -0.51986E-04  6645   0.167E-01    0.242E-02
DAV:  18    -0.101931802444E+04    0.17999E-03   -0.36827E-05  3630   0.233E-01    0.151E-02
DAV:  19    -0.101931799655E+04    0.27891E-04   -0.34413E-04  6120   0.143E-01    0.139E-02
DAV:  20    -0.101931797250E+04    0.24044E-04   -0.10423E-04  4455   0.954E-02    0.105E-02
DAV:  21    -0.101931794774E+04    0.24761E-04   -0.63428E-05  3825   0.867E-02    0.628E-03
DAV:  22    -0.101931796178E+04   -0.14038E-04   -0.79466E-05  3990   0.643E-02
   1 F= -.10193180E+04 E0= -.10193180E+04  d E =-.413180-123  mag=     2.0000
```

This is critic2's table, with the atoms in order of atomic number. Volumes are in bohr³, each of 0.14818 Å³. The last column has the valence electrons in each basin, and the columns cp, ncp and mult, which label the sites, aren't used. Nor are Pop and Lap, the sums of the whole density and its Laplacian, which the cusps spoil.

```
* Integrated atomic properties
# Integrable properties 1 to 4
# Id   cp   ncp   Name  Z   mult     Volume            Pop             Lap          electrons
  1    1    1      B    5   --   3.32415932E+01  3.28968678E+00 -5.77539850E-02  1.29278604E+00
  2    2    2      B    5   --   3.32374936E+01  3.28913590E+00  5.47956463E-03  1.29348334E+00
  3    3    3      B    5   --   3.31729540E+01  3.28428274E+00  2.00236061E-02  1.29241253E+00
  4    4    4      B    5   --   3.33897661E+01  3.29728962E+00  1.66262350E-02  1.29037887E+00
  5    5    5      B    5   --   3.32535350E+01  3.29445633E+00 -1.69638333E-02  1.29328992E+00
  6    6    6      B    5   --   3.32145568E+01  3.28586300E+00  1.25968984E-03  1.29518617E+00
  7    7    7      Cu   29  --   8.59104508E+01  2.93371986E+01  1.58428178E+00  1.81358533E+01
  8    8    8      Cu   29  --   8.60469466E+01  3.02172269E+01  2.26887060E+00  1.81373211E+01
  9    9    9      Cu   29  --   8.59454107E+01  2.67641507E+01  2.39348480E-01  1.81353855E+01
  10   10   10     Cu   29  --   8.69428471E+01  2.85779652E+01  3.83272379E-03  1.81386708E+01
  11   11   11     Cu   29  --   8.60987084E+01  3.05875011E+01  3.59641150E+00  1.81380037E+01
  12   12   12     Cu   29  --   8.61101811E+01  2.75786687E+01 -4.03742295E-01  1.81337232E+01
  13   13   13     Br   35  --   2.56026021E+02  3.39728860E+01  1.98656129E-01  7.56553970E+00
  14   14   14     Br   35  --   2.78361892E+02  3.40112073E+01 -5.31286415E-01  7.56322366E+00
  15   15   15     Br   35  --   2.65374794E+02  3.40429982E+01  1.74062264E-01  7.56805547E+00
  16   16   16     Br   35  --   2.61334840E+02  3.76814974E+01  1.72893572E+00  7.56092127E+00
  17   17   17     Br   35  --   2.36790400E+02  3.40282075E+01  3.93780486E-01  7.42769547E+00
  18   18   18     Br   35  --   2.87968352E+02  3.56652406E+01 -7.02103103E-01  7.55867315E+00
  19   19   19     Br   35  --   2.57455695E+02  3.45498025E+01  2.03857686E-01  7.56787307E+00
  20   20   20     Br   35  --   2.70043515E+02  3.61539635E+01  9.75131337E-04  7.56625323E+00
  21   21   21     Br   35  --   2.62014255E+02  3.41592990E+01  6.29043769E-01  7.56195033E+00
  22   22   22     Br   35  --   2.56834187E+02  3.41206896E+01 -3.36581182E+00  7.62571026E+00
  23   23   23     Br   35  --   2.43181982E+02  3.39939859E+01 -6.93817226E-01  7.43805230E+00
  24   24   24     Br   35  --   2.35621665E+02  3.58478117E+01 -1.56614191E-01  7.43720683E+00
  25   25   25     Br   35  --   2.39977213E+02  3.40303127E+01 -1.68691050E+00  7.42437373E+00
  26   26   26     Br   35  --   2.55791685E+02  3.48167308E+01 -2.25877063E-01  7.62569091E+00
  27   27   27     Br   35  --   2.55683747E+02  3.68816745E+01  5.62798604E-02  7.57105910E+00
  28   28   28     Br   35  --   2.84469791E+02  3.44925898E+01 -1.60254821E-01  7.56244700E+00
  29   29   29     Br   35  --   2.70159867E+02  3.46201865E+01 -2.41423748E-02  7.56789927E+00
  30   30   30     Br   35  --   2.63674555E+02  3.41758177E+01 -6.61754111E-01  7.56114986E+00
  31   31   31     Br   35  --   2.40374217E+02  3.41287178E+01 -2.39268344E+00  7.42350128E+00
  32   32   32     Br   35  --   2.77592292E+02  3.44315586E+01  1.01731627E+00  7.56302634E+00
  33   33   33     Br   35  --   2.55840272E+02  3.44208785E+01 -4.83474945E-02  7.56916501E+00
  34   34   34     Br   35  --   2.74217555E+02  3.42193351E+01 -2.36675472E-02  7.56985227E+00
  35   35   35     Br   35  --   2.61273904E+02  3.42406103E+01  1.73813646E-01  7.56140255E+00
  36   36   36     Br   35  --   2.56745817E+02  3.47973492E+01  8.34817139E-01  7.62682358E+00
  37   37   37     Br   35  --   2.42127005E+02  3.49560591E+01 -4.86477326E-01  7.43771373E+00
  38   38   38     Br   35  --   2.41558956E+02  3.86810797E+01  1.56886101E-01  7.44346042E+00
  39   39   39     Br   35  --   2.29421893E+02  3.45691347E+01 -8.46853415E-01  7.42656944E+00
  40   40   40     Br   35  --   2.56513100E+02  3.43148673E+01  8.79688735E-02  7.62636138E+00
  41   41   41     Br   35  --   2.55223269E+02  3.40053023E+01 -2.85182114E-01  7.56784801E+00
  42   42   42     Br   35  --   2.79078631E+02  3.46780970E+01  2.90954094E-01  7.56135308E+00
  43   43   43     Br   35  --   2.73560456E+02  3.45853062E+01  5.83779839E-02  7.57183468E+00
  44   44   44     Br   35  --   2.60703756E+02  3.73490571E+01  1.25886324E-01  7.56151795E+00
  45   45   45     Br   35  --   2.33790730E+02  3.73643816E+01 -1.13953752E+00  7.42880599E+00
  46   46   46     Br   35  --   2.77391010E+02  3.49069617E+01  1.45056488E+00  7.56343135E+00
  47   47   47     Br   35  --   2.52136452E+02  4.56232411E+01 -4.36516018E-01  7.56962777E+00
  48   48   48     Br   35  --   2.68205747E+02  3.45952567E+01  4.09732748E-01  7.56847377E+00
  49   49   49     Br   35  --   2.63419655E+02  3.40769270E+01 -3.06184701E-01  7.56146516E+00
  50   50   50     Br   35  --   2.55845163E+02  3.47131943E+01  3.70735815E+00  7.62572820E+00
  51   51   51     Br   35  --   2.41813451E+02  3.39097340E+01 -2.31530189E+00  7.43851813E+00
  52   52   52     Br   35  --   2.33887900E+02  3.75331338E+01  1.15897943E+00  7.43658257E+00
  53   53   53     Br   35  --   2.29539235E+02  3.38508617E+01 -1.05825569E+00  7.43113215E+00
  54   54   54     Br   35  --   2.57415124E+02  3.41951524E+01 -9.82649331E-03  7.62626400E+00
  55   55   55     Pb   82  --   1.78106708E+02  7.49727652E+01  1.28984186E+00  1.48191576E+01
  56   56   56     Pb   82  --   1.78836758E+02  7.96736225E+01 -6.82295552E-01  1.48187681E+01
  57   57   57     Pb   82  --   1.79146010E+02  1.01983317E+02 -6.37619720E-01  1.48175846E+01
  58   58   58     Pb   82  --   1.79369886E+02  8.30595388E+01  5.27159023E-01  1.48174773E+01
  59   59   59     Pb   82  --   1.79242704E+02  9.08967657E+01 -2.71326940E+00  1.48178105E+01
  60   60   60     Pb   82  --   1.78732268E+02  7.87579195E+01 -3.42331699E-01  1.48184804E+01
------------------------------------------------------------------------------------------------
  Sum                            1.25884388E+04  2.17953845E+03  3.06032977E-12  5.22000006E+02
```

critic2 took 17.7 s, reading the grids included, with 16 threads (AMD EPYC).

The basins hold 522.000 of the cell's 522 valence electrons, and fill 1865.41 of its 1865.41 Å³. An atom's charge is the valence count that the calculation gives it, less the electrons N in its basin. Its radius is that of a sphere of the basin's volume.

The moments are sums of VASP's spin density in soft-edged spheres round the atoms, as large as can be without overlapping (radii Cu 1.09 Å). They miss the spin between the spheres, so they can lie below VASP's projected moments.

| Site | Atoms | Fractional position | Valence | N | Charge (e) | Volume (Å³) | Radius (Å) | Moment in a sphere (μB) |
| --- | --- | --- | --- | --- | --- | --- | --- | --- |
| Cu1 | 1 | 0.630 0.866 0.503 | 19 | 18.136 | +0.864 | 12.73 | 1.45 | +0.56 |
| Cu2 | 1 | 0.293 0.033 0.503 | 19 | 18.137 | +0.863 | 12.75 | 1.45 | +0.56 |
| Cu3 | 1 | 0.945 0.199 0.504 | 19 | 18.135 | +0.865 | 12.74 | 1.45 | +0.56 |
| Cu4 | 1 | 0.625 0.367 0.504 | 19 | 18.139 | +0.861 | 12.88 | 1.45 | -0.55 |
| Cu5 | 1 | 0.300 0.534 0.503 | 19 | 18.138 | +0.862 | 12.76 | 1.45 | -0.55 |
| Cu6 | 1 | 0.984 0.703 0.505 | 19 | 18.134 | +0.866 | 12.76 | 1.45 | +0.56 |
| B1 | 1 | 0.952 0.390 0.263 | 3 | 1.293 | +1.707 | 4.93 | 1.06 | 0.00 |
| B2 | 1 | 0.184 0.224 0.747 | 3 | 1.294 | +1.706 | 4.93 | 1.06 | 0.00 |
| B3 | 1 | 0.727 0.720 0.262 | 3 | 1.292 | +1.708 | 4.92 | 1.05 | 0.00 |
| B4 | 1 | 0.386 0.559 0.747 | 3 | 1.290 | +1.710 | 4.95 | 1.06 | 0.00 |
| B5 | 1 | 0.704 0.051 0.256 | 3 | 1.293 | +1.707 | 4.93 | 1.06 | 0.00 |
| B6 | 1 | 0.102 0.891 0.743 | 3 | 1.295 | +1.705 | 4.92 | 1.06 | 0.00 |
| Pb1 | 1 | 0.807 0.090 0.071 | 16 | 14.819 | +1.181 | 26.39 | 1.85 | 0.00 |
| Pb2 | 1 | 0.296 0.524 0.936 | 16 | 14.819 | +1.181 | 26.50 | 1.85 | 0.00 |
| Pb3 | 1 | 0.796 0.422 0.073 | 16 | 14.818 | +1.182 | 26.55 | 1.85 | 0.00 |
| Pb4 | 1 | 0.294 0.857 0.934 | 16 | 14.818 | +1.182 | 26.58 | 1.85 | 0.00 |
| Pb5 | 1 | 0.799 0.756 0.072 | 16 | 14.818 | +1.182 | 26.56 | 1.85 | 0.00 |
| Pb6 | 1 | 0.304 0.189 0.934 | 16 | 14.819 | +1.181 | 26.49 | 1.85 | 0.00 |
| Br1 | 1 | 0.303 0.284 0.820 | 7 | 7.566 | -0.566 | 37.94 | 2.08 | 0.00 |
| Br2 | 1 | 0.292 0.124 0.723 | 7 | 7.563 | -0.563 | 41.25 | 2.14 | 0.00 |
| Br3 | 1 | 0.863 0.939 0.696 | 7 | 7.568 | -0.568 | 39.32 | 2.11 | 0.00 |
| Br4 | 1 | 0.778 0.459 0.861 | 7 | 7.561 | -0.561 | 38.73 | 2.10 | 0.00 |
| Br5 | 1 | 0.945 0.114 0.564 | 7 | 7.428 | -0.428 | 35.09 | 2.03 | +0.09 |
| Br6 | 1 | 0.815 0.153 0.283 | 7 | 7.559 | -0.559 | 42.67 | 2.17 | 0.00 |
| Br7 | 1 | 0.816 0.329 0.190 | 7 | 7.568 | -0.568 | 38.15 | 2.09 | 0.00 |
| Br8 | 1 | 0.474 0.000 0.303 | 7 | 7.566 | -0.566 | 40.02 | 2.12 | 0.00 |
| Br9 | 1 | 0.327 0.157 0.146 | 7 | 7.562 | -0.562 | 38.83 | 2.10 | 0.00 |
| Br10 | 1 | 0.823 0.231 0.035 | 7 | 7.626 | -0.626 | 38.06 | 2.09 | 0.00 |
| Br11 | 1 | 0.625 0.950 0.441 | 7 | 7.438 | -0.438 | 36.04 | 2.05 | +0.09 |
| Br12 | 1 | 0.308 0.951 0.566 | 7 | 7.437 | -0.437 | 34.92 | 2.03 | +0.09 |
| Br13 | 1 | 0.278 0.117 0.441 | 7 | 7.424 | -0.424 | 35.56 | 2.04 | +0.09 |
| Br14 | 1 | 0.278 0.383 0.972 | 7 | 7.626 | -0.626 | 37.90 | 2.08 | 0.00 |
| Br15 | 1 | 0.265 0.618 0.819 | 7 | 7.571 | -0.571 | 37.89 | 2.08 | 0.00 |
| Br16 | 1 | 0.287 0.456 0.726 | 7 | 7.562 | -0.562 | 42.15 | 2.16 | 0.00 |
| Br17 | 1 | 0.954 0.269 0.697 | 7 | 7.568 | -0.568 | 40.03 | 2.12 | 0.00 |
| Br18 | 1 | 0.775 0.791 0.858 | 7 | 7.561 | -0.561 | 39.07 | 2.11 | 0.00 |
| Br19 | 1 | 0.287 0.449 0.565 | 7 | 7.423 | -0.423 | 35.62 | 2.04 | -0.09 |
| Br20 | 1 | 0.859 0.491 0.285 | 7 | 7.563 | -0.563 | 41.13 | 2.14 | 0.00 |
| Br21 | 1 | 0.828 0.661 0.189 | 7 | 7.569 | -0.569 | 37.91 | 2.08 | 0.00 |
| Br22 | 1 | 0.179 0.345 0.314 | 7 | 7.570 | -0.570 | 40.63 | 2.13 | 0.00 |
| Br23 | 1 | 0.314 0.487 0.148 | 7 | 7.561 | -0.561 | 38.72 | 2.10 | 0.00 |
| Br24 | 1 | 0.816 0.564 0.037 | 7 | 7.627 | -0.627 | 38.05 | 2.09 | 0.00 |
| Br25 | 1 | 0.949 0.282 0.441 | 7 | 7.438 | -0.438 | 35.88 | 2.05 | 0.00 |
| Br26 | 1 | 0.597 0.281 0.564 | 7 | 7.444 | -0.444 | 35.80 | 2.04 | 0.00 |
| Br27 | 1 | 0.657 0.454 0.444 | 7 | 7.427 | -0.427 | 34.00 | 2.01 | -0.09 |
| Br28 | 1 | 0.278 0.716 0.971 | 7 | 7.626 | -0.626 | 38.01 | 2.09 | 0.00 |
| Br29 | 1 | 0.257 0.949 0.815 | 7 | 7.568 | -0.568 | 37.82 | 2.08 | 0.00 |
| Br30 | 1 | 0.188 0.790 0.718 | 7 | 7.561 | -0.561 | 41.36 | 2.15 | 0.00 |
| Br31 | 1 | 0.604 0.606 0.697 | 7 | 7.572 | -0.572 | 40.54 | 2.13 | 0.00 |
| Br32 | 1 | 0.785 0.123 0.859 | 7 | 7.561 | -0.561 | 38.63 | 2.10 | 0.00 |
| Br33 | 1 | 0.628 0.782 0.564 | 7 | 7.429 | -0.429 | 34.64 | 2.02 | +0.09 |
| Br34 | 1 | 0.859 0.821 0.286 | 7 | 7.563 | -0.563 | 41.11 | 2.14 | 0.00 |
| Br35 | 1 | 0.826 0.996 0.184 | 7 | 7.570 | -0.570 | 37.36 | 2.07 | 0.00 |
| Br36 | 1 | 0.491 0.674 0.312 | 7 | 7.569 | -0.569 | 39.74 | 2.12 | 0.00 |
| Br37 | 1 | 0.318 0.821 0.147 | 7 | 7.561 | -0.561 | 39.03 | 2.10 | 0.00 |
| Br38 | 1 | 0.816 0.897 0.034 | 7 | 7.626 | -0.626 | 37.91 | 2.08 | 0.00 |
| Br39 | 1 | 0.302 0.617 0.441 | 7 | 7.439 | -0.439 | 35.83 | 2.05 | 0.00 |
| Br40 | 1 | 0.984 0.620 0.567 | 7 | 7.437 | -0.437 | 34.66 | 2.02 | 0.00 |
| Br41 | 1 | 0.990 0.787 0.443 | 7 | 7.431 | -0.431 | 34.01 | 2.01 | +0.09 |
| Br42 | 1 | 0.289 0.048 0.970 | 7 | 7.626 | -0.626 | 38.14 | 2.09 | 0.00 |

For an error bar the charges were found again in r²SCAN+U with lighter settings: 500 eV, a 2×1×1 mesh, a grid of 54×240×288 points and no rVV10.

```
* Integrated atomic properties
# Integrable properties 1 to 4
# Id   cp   ncp   Name  Z   mult     Volume            Pop             Lap          electrons
  1    1    1      B    5   --   3.37006866E+01  3.29275821E+00  6.89517942E-04  1.30819226E+00
  2    2    2      B    5   --   3.36234988E+01  3.33012978E+00  4.26856788E-03  1.30651198E+00
  3    3    3      B    5   --   3.35833361E+01  3.29521148E+00  1.96575875E-02  1.30779661E+00
  4    4    4      B    5   --   3.39701337E+01  3.32775621E+00  2.05997895E-01  1.31034929E+00
  5    5    5      B    5   --   3.36540133E+01  3.31524638E+00 -1.15259578E-01  1.30488979E+00
  6    6    6      B    5   --   3.37255522E+01  3.31382201E+00  1.53711629E-02  1.31195821E+00
  7    7    7      Cu   29  --   8.59363880E+01  3.52601914E+01 -8.94239368E+00  1.81328585E+01
  8    8    8      Cu   29  --   8.60601812E+01  3.41123870E+01 -2.90690429E+01  1.81343955E+01
  9    9    9      Cu   29  --   8.59797618E+01  3.12361834E+01 -2.05365165E+00  1.81320606E+01
  10   10   10     Cu   29  --   8.70659813E+01  3.13452490E+01 -4.94791949E+00  1.81375547E+01
  11   11   11     Cu   29  --   8.61581904E+01  3.33312382E+01 -6.58975111E+00  1.81366644E+01
  12   12   12     Cu   29  --   8.61432115E+01  2.68270056E+01  1.76598014E-01  1.81302487E+01
  13   13   13     Br   35  --   2.55767197E+02  3.43065063E+01  3.01980634E+00  7.56130375E+00
  14   14   14     Br   35  --   2.78479861E+02  3.43241559E+01 -4.77199177E+00  7.55797203E+00
  15   15   15     Br   35  --   2.64999167E+02  3.39108309E+01  1.74040490E+00  7.56190727E+00
  16   16   16     Br   35  --   2.61389690E+02  6.65117452E+01 -8.35007593E-01  7.56832549E+00
  17   17   17     Br   35  --   2.36867667E+02  3.39449193E+01  3.50037549E+00  7.43001750E+00
  18   18   18     Br   35  --   2.88000348E+02  3.42871850E+01  6.60115927E-01  7.55467219E+00
  19   19   19     Br   35  --   2.57173928E+02  4.78744034E+01 -2.25256912E+00  7.56189834E+00
  20   20   20     Br   35  --   2.69734723E+02  3.43282125E+01  6.59964011E-01  7.56342018E+00
  21   21   21     Br   35  --   2.62109365E+02  3.41589640E+01  8.96929503E-01  7.56945636E+00
  22   22   22     Br   35  --   2.57193410E+02  3.40653359E+01  1.39163136E+00  7.63084254E+00
  23   23   23     Br   35  --   2.43224031E+02  3.84444150E+01  5.15176806E+00  7.44020923E+00
  24   24   24     Br   35  --   2.35615528E+02  3.40086768E+01  7.21710064E+00  7.43911989E+00
  25   25   25     Br   35  --   2.40014892E+02  1.09357396E+02  1.74604466E+01  7.42626238E+00
  26   26   26     Br   35  --   2.56128224E+02  5.38694306E+01  3.95613711E+00  7.63084438E+00
  27   27   27     Br   35  --   2.55380095E+02  3.40544274E+01  4.54682871E-01  7.56352705E+00
  28   28   28     Br   35  --   2.84514164E+02  3.39472080E+01 -2.88794753E+00  7.55629269E+00
  29   29   29     Br   35  --   2.69758808E+02  3.39019450E+01  2.88365433E-01  7.56300266E+00
  30   30   30     Br   35  --   2.63755013E+02  3.67465168E+01 -1.21258782E-01  7.56871715E+00
  31   31   31     Br   35  --   2.40451417E+02  3.38024921E+01  2.23137608E+00  7.42642029E+00
  32   32   32     Br   35  --   2.77663375E+02  3.44547007E+01  9.46124196E-03  7.55582984E+00
  33   33   33     Br   35  --   2.55511555E+02  3.39666741E+01 -1.47712219E-01  7.56165010E+00
  34   34   34     Br   35  --   2.73876201E+02  3.42109622E+01 -1.19350884E+00  7.56567790E+00
  35   35   35     Br   35  --   2.61315974E+02  3.48114864E+01 -8.08234467E-01  7.56879475E+00
  36   36   36     Br   35  --   2.57084578E+02  3.40361827E+01  1.62909180E+00  7.63198793E+00
  37   37   37     Br   35  --   2.42172069E+02  3.50983924E+01  4.75309204E+00  7.44037609E+00
  38   38   38     Br   35  --   2.41639341E+02  3.38444153E+01  2.36579722E+00  7.44651553E+00
  39   39   39     Br   35  --   2.29513089E+02  3.42027790E+01  3.32236460E+00  7.43007064E+00
  40   40   40     Br   35  --   2.56851100E+02  3.45585508E+01  2.01826184E+00  7.63153474E+00
  41   41   41     Br   35  --   2.54904031E+02  3.74965606E+01  2.20342857E-02  7.56042350E+00
  42   42   42     Br   35  --   2.79122648E+02  3.42552946E+01 -7.47940558E-01  7.55621446E+00
  43   43   43     Br   35  --   2.73137243E+02  3.39237890E+01 -1.06354309E-01  7.56384356E+00
  44   44   44     Br   35  --   2.60767096E+02  3.39476504E+01  6.32762415E-01  7.56908530E+00
  45   45   45     Br   35  --   2.33867365E+02  3.39876707E+01  3.51743508E+00  7.43135108E+00
  46   46   46     Br   35  --   2.77461681E+02  3.39865559E+01 -7.45766358E-01  7.55771967E+00
  47   47   47     Br   35  --   2.51833026E+02  3.45003199E+01 -6.94680163E-01  7.56343212E+00
  48   48   48     Br   35  --   2.67919444E+02  3.39834508E+01  1.12256575E+00  7.56472920E+00
  49   49   49     Br   35  --   2.63508625E+02  3.40767364E+01 -1.03215436E-01  7.56917258E+00
  50   50   50     Br   35  --   2.56176913E+02  4.35148493E+01  2.53817834E+00  7.63096031E+00
  51   51   51     Br   35  --   2.41827021E+02  3.61239085E+01  2.44677316E+00  7.44094569E+00
  52   52   52     Br   35  --   2.33910238E+02  3.43151744E+01  2.95264235E-01  7.43920345E+00
  53   53   53     Br   35  --   2.29566075E+02  3.38712695E+01  7.34527894E-02  7.43363423E+00
  54   54   54     Br   35  --   2.57768335E+02  3.39731535E+01 -8.88547838E-01  7.63143296E+00
  55   55   55     Pb   82  --   1.77688651E+02  7.38109680E+01  1.44636528E+00  1.48056913E+01
  56   56   56     Pb   82  --   1.78430643E+02  7.66444488E+01 -3.18437042E+00  1.48052332E+01
  57   57   57     Pb   82  --   1.78710215E+02  8.47648519E+01 -1.16422326E+00  1.48039063E+01
  58   58   58     Pb   82  --   1.78935847E+02  7.95938214E+01 -1.91083706E+00  1.48038039E+01
  59   59   59     Pb   82  --   1.78815523E+02  7.41024697E+01 -2.34959341E+00  1.48041122E+01
  60   60   60     Pb   82  --   1.78302458E+02  7.36089699E+01  1.38719033E+00  1.48049610E+01
------------------------------------------------------------------------------------------------
  Sum                            1.25884388E+04  2.27149800E+03  2.32114328E-11  5.21999985E+02
```

critic2 took 10.6 s, reading the grids included, with 16 threads (AMD EPYC).

Then they were found with those settings in the hybrid HSE06, with no U.

```
       N       E                     dE             d eps       ncg     rms          rms(c)
DAV:   1    -0.227368775992E+03   -0.22737E+03   -0.20429E+01  3585   0.284E+01    0.376E+00
DAV:   2    -0.227215008761E+03    0.15377E+00   -0.77564E-01  4215   0.102E+01    0.265E+00
DAV:   3    -0.227081493733E+03    0.13352E+00   -0.30413E-01  4140   0.531E+00    0.173E+00
DAV:   4    -0.227035592325E+03    0.45901E-01   -0.88207E-02  3810   0.250E+00    0.114E+00
DAV:   5    -0.227018955047E+03    0.16637E-01   -0.40882E-02  3240   0.190E+00    0.737E-01
DAV:   6    -0.227013673601E+03    0.52814E-02   -0.15108E-02  2550   0.786E-01    0.499E-01
DAV:   7    -0.227011652184E+03    0.20214E-02   -0.44089E-03  1695   0.561E-01    0.345E-01
DAV:   8    -0.227011016625E+03    0.63556E-03   -0.39506E-03  1920   0.355E-01    0.240E-01
DAV:   9    -0.227010735389E+03    0.28124E-03   -0.10751E-03  1380   0.336E-01    0.177E-01
DAV:  10    -0.227010621768E+03    0.11362E-03   -0.89280E-04  1350   0.260E-01    0.127E-01
DAV:  11    -0.227010595990E+03    0.25778E-04   -0.59911E-04  1320   0.267E-01    0.922E-02
DAV:  12    -0.227010608280E+03   -0.12290E-04   -0.52136E-04  1320   0.206E-01    0.675E-02
DAV:  13    -0.227010629501E+03   -0.21221E-04   -0.40950E-04  1320   0.224E-01    0.494E-02
DAV:  14    -0.227010652538E+03   -0.23037E-04   -0.32618E-04  1320   0.181E-01
   1 F= -.22701065E+03 E0= -.22701065E+03  d E =-.122294E-24  mag=     2.0000
```

```
* Integrated atomic properties
# Integrable properties 1 to 4
# Id   cp   ncp   Name  Z   mult     Volume            Pop             Lap          electrons
  1    1    1      B    5   --   3.35272613E+01  3.29642358E+00  1.79860998E-02  1.31210795E+00
  2    2    2      B    5   --   3.34471468E+01  3.33343330E+00 -5.94850272E-04  1.31000918E+00
  3    3    3      B    5   --   3.34109761E+01  3.29872261E+00  2.00050310E-02  1.31152252E+00
  4    4    4      B    5   --   3.37741862E+01  3.33051020E+00  1.29756816E-01  1.31335288E+00
  5    5    5      B    5   --   3.34820990E+01  3.31876865E+00  1.53822852E-03  1.30859989E+00
  6    6    6      B    5   --   3.35465595E+01  3.31713854E+00  2.06002934E-02  1.31550752E+00
  7    7    7      Cu   29  --   8.63267372E+01  3.52594329E+01 -8.95029674E+00  1.81318159E+01
  8    8    8      Cu   29  --   8.64412812E+01  3.41116076E+01 -2.89082893E+01  1.81332573E+01
  9    9    9      Cu   29  --   8.63575424E+01  3.12353995E+01 -1.77188652E+00  1.81308014E+01
  10   10   10     Cu   29  --   8.74007110E+01  3.13422988E+01 -4.96372730E+00  1.81342400E+01
  11   11   11     Cu   29  --   8.65153955E+01  3.33284224E+01 -6.51340086E+00  1.81335205E+01
  12   12   12     Cu   29  --   8.65297796E+01  2.68266821E+01  1.01756990E-01  1.81293398E+01
  13   13   13     Br   35  --   2.56033567E+02  3.43071272E+01  3.13144067E+00  7.56271757E+00
  14   14   14     Br   35  --   2.78675789E+02  3.43229748E+01 -4.69194055E+00  7.55759516E+00
  15   15   15     Br   35  --   2.65136945E+02  3.39107897E+01  1.72007801E+00  7.56270037E+00
  16   16   16     Br   35  --   2.62381006E+02  6.65262686E+01 -8.66351542E-01  7.58303242E+00
  17   17   17     Br   35  --   2.36570282E+02  3.39450331E+01  2.95757701E+00  7.42821451E+00
  18   18   18     Br   35  --   2.88228621E+02  3.42858711E+01  4.78024805E-01  7.55427868E+00
  19   19   19     Br   35  --   2.57423864E+02  4.78745682E+01 -2.01640221E+00  7.56320420E+00
  20   20   20     Br   35  --   2.69849540E+02  3.43288401E+01  5.29224140E-01  7.56450957E+00
  21   21   21     Br   35  --   2.63079853E+02  3.41734126E+01  9.50950035E-01  7.58398058E+00
  22   22   22     Br   35  --   2.58556034E+02  3.40831689E+01  1.37113985E+00  7.64838457E+00
  23   23   23     Br   35  --   2.42909204E+02  3.84449722E+01  5.33258072E+00  7.43868153E+00
  24   24   24     Br   35  --   2.35236571E+02  3.40090467E+01  7.14305609E+00  7.43760952E+00
  25   25   25     Br   35  --   2.39685850E+02  1.09357223E+02  1.80956543E+01  7.42446096E+00
  26   26   26     Br   35  --   2.57472691E+02  5.38872213E+01  3.43997566E+00  7.64837484E+00
  27   27   27     Br   35  --   2.55639805E+02  3.40544466E+01  4.76941382E-01  7.56468946E+00
  28   28   28     Br   35  --   2.84798165E+02  3.39470083E+01 -2.84445990E+00  7.55738063E+00
  29   29   29     Br   35  --   2.69846621E+02  3.39018779E+01  2.00034516E-01  7.56356288E+00
  30   30   30     Br   35  --   2.64770069E+02  3.67610551E+01 -1.66412957E-01  7.58345455E+00
  31   31   31     Br   35  --   2.40097219E+02  3.38023422E+01  2.25369148E+00  7.42467820E+00
  32   32   32     Br   35  --   2.77894836E+02  3.44535070E+01  1.62028754E-02  7.55600677E+00
  33   33   33     Br   35  --   2.55753674E+02  3.39664239E+01 -2.09790545E-01  7.56239251E+00
  34   34   34     Br   35  --   2.74065891E+02  3.42105364E+01 -1.31541122E+00  7.56631520E+00
  35   35   35     Br   35  --   2.62318371E+02  3.48259943E+01 -8.38761818E-01  7.58357132E+00
  36   36   36     Br   35  --   2.58454302E+02  3.40540331E+01  7.97296364E-01  7.64963490E+00
  37   37   37     Br   35  --   2.41822682E+02  3.50995011E+01  4.32849160E+00  7.43962770E+00
  38   38   38     Br   35  --   2.41299995E+02  3.38454061E+01  2.36994987E+00  7.44566216E+00
  39   39   39     Br   35  --   2.29081763E+02  3.42024142E+01  3.28795882E+00  7.42818032E+00
  40   40   40     Br   35  --   2.58214081E+02  3.45764406E+01  1.62803262E+00  7.64910704E+00
  41   41   41     Br   35  --   2.55154085E+02  3.74966418E+01  3.23289794E-02  7.56155516E+00
  42   42   42     Br   35  --   2.79349392E+02  3.42545029E+01 -7.56766834E-01  7.55669586E+00
  43   43   43     Br   35  --   2.73315347E+02  3.39237150E+01 -1.45499177E-01  7.56492092E+00
  44   44   44     Br   35  --   2.61746813E+02  3.39621464E+01  6.80386268E-01  7.58362272E+00
  45   45   45     Br   35  --   2.33560517E+02  3.39875083E+01  3.55018736E+00  7.42959600E+00
  46   46   46     Br   35  --   2.77667890E+02  3.39857491E+01 -7.50555693E-01  7.55779055E+00
  47   47   47     Br   35  --   2.52107506E+02  3.45010364E+01 -6.51548488E-01  7.56473329E+00
  48   48   48     Br   35  --   2.68064728E+02  3.39834628E+01  1.12577782E+00  7.56562934E+00
  49   49   49     Br   35  --   2.64525631E+02  3.40914219E+01 -1.10448822E-01  7.58386281E+00
  50   50   50     Br   35  --   2.57518202E+02  4.35327210E+01  2.52581064E+00  7.64842451E+00
  51   51   51     Br   35  --   2.41543595E+02  3.61249342E+01  2.41883142E+00  7.44032703E+00
  52   52   52     Br   35  --   2.33538995E+02  3.43159533E+01  2.76511045E-01  7.43844917E+00
  53   53   53     Br   35  --   2.29178054E+02  3.38710822E+01  1.51943524E-01  7.43177965E+00
  54   54   54     Br   35  --   2.59136599E+02  3.39910219E+01 -9.02050553E-01  7.64897427E+00
  55   55   55     Pb   82  --   1.75221416E+02  7.37769427E+01  1.79678000E+00  1.47724203E+01
  56   56   56     Pb   82  --   1.75945574E+02  7.66101209E+01 -2.82827458E+00  1.47718968E+01
  57   57   57     Pb   82  --   1.76224537E+02  8.47299742E+01 -7.15921709E-01  1.47705617E+01
  58   58   58     Pb   82  --   1.76440118E+02  7.95593775E+01 -1.44224218E+00  1.47704673E+01
  59   59   59     Pb   82  --   1.76314231E+02  7.40683380E+01 -2.44984167E+00  1.47706278E+01
  60   60   60     Pb   82  --   1.75828629E+02  7.35750141E+01  1.45237471E+00  1.47715672E+01
------------------------------------------------------------------------------------------------
  Sum                            1.25884388E+04  2.27149801E+03  3.14444026E-11  5.21999985E+02
```

The error bar is the root of the sum of the squares of the two changes in each element's mean. It covers the settings and the choice between these two functionals, and not the choice of how to divide space.

| Element | First run (e) | Lighter settings (e) | HSE06 (e) | ± |
| --- | --- | --- | --- | --- |
| Cu | +0.863 | +0.866 | +0.868 | 0.003 |
| B | +1.707 | +1.692 | +1.688 | 0.016 |
| Pb | +1.182 | +1.195 | +1.229 | 0.036 |
| Br | -0.536 | -0.536 | -0.541 | 0.005 |

Hirshfeld's rule divides space otherwise. It shares the density at each point among the atoms in proportion to their free, neutral densities, and usually gives smaller charges. Here it was applied to the smooth valence density of the first run.

```
* Integrated atomic properties
# Integrable properties 1 to 4
# Id   cp   ncp   Name  Z   mult     Volume            Pop             Lap          electrons
  1    1    1      B    5   --   1.05643447E+02  4.90253814E+00  1.81469889E+00  2.86878381E+00
  2    2    2      B    5   --   1.05832024E+02  4.90122600E+00  1.81347378E+00  2.86867487E+00
  3    3    3      B    5   --   1.05166832E+02  4.89750190E+00  1.81647140E+00  2.86874376E+00
  4    4    4      B    5   --   1.06786138E+02  4.91290637E+00  1.81475217E+00  2.86912665E+00
  5    5    5      B    5   --   1.06343065E+02  4.90602876E+00  1.82555217E+00  2.86797153E+00
  6    6    6      B    5   --   1.04714231E+02  4.89570342E+00  1.81659173E+00  2.86824851E+00
  7    7    7      Cu   29  --   1.27076440E+02  2.99254759E+01  3.37005350E-01  1.86879392E+01
  8    8    8      Cu   29  --   1.28390454E+02  3.08054500E+01  3.26673495E-01  1.86893022E+01
  9    9    9      Cu   29  --   1.27937309E+02  2.73528165E+01  3.53144043E-01  1.86876588E+01
  10   10   10     Cu   29  --   1.30894683E+02  2.91644108E+01  3.30322398E-01  1.86885768E+01
  11   11   11     Cu   29  --   1.27739935E+02  3.11746105E+01  3.15463071E-01  1.86884893E+01
  12   12   12     Cu   29  --   1.28011927E+02  2.81683604E+01  3.46626773E-01  1.86869546E+01
  13   13   13     Br   35  --   2.28884478E+02  3.34149665E+01 -6.86505217E-01  7.02041249E+00
  14   14   14     Br   35  --   2.55057561E+02  3.34664853E+01 -5.98184485E-01  7.03111235E+00
  15   15   15     Br   35  --   2.40635396E+02  3.35009297E+01 -6.24831224E-01  7.03820490E+00
  16   16   16     Br   35  --   2.25937200E+02  3.73292209E+01 -6.19991062E-01  7.21357560E+00
  17   17   17     Br   35  --   2.16771902E+02  3.37354487E+01 -1.63385458E-01  7.15322582E+00
  18   18   18     Br   35  --   2.63967609E+02  3.51265377E+01 -5.89957742E-01  7.03256513E+00
  19   19   19     Br   35  --   2.30585268E+02  3.39924346E+01 -6.79709661E-01  7.02323386E+00
  20   20   20     Br   35  --   2.44810132E+02  3.56095638E+01 -6.27214305E-01  7.03411806E+00
  21   21   21     Br   35  --   2.26766004E+02  3.38071133E+01 -6.19570514E-01  7.21467700E+00
  22   22   22     Br   35  --   2.09797901E+02  3.36945712E+01 -8.50588031E-01  7.20542383E+00
  23   23   23     Br   35  --   2.20239310E+02  3.36992146E+01 -1.68055395E-01  7.16123774E+00
  24   24   24     Br   35  --   2.13450808E+02  3.55534933E+01 -1.69200386E-01  7.16085918E+00
  25   25   25     Br   35  --   2.19364594E+02  3.37410883E+01 -1.54809621E-01  7.15343354E+00
  26   26   26     Br   35  --   2.09253448E+02  3.43918533E+01 -8.48059194E-01  7.20660547E+00
  27   27   27     Br   35  --   2.28664822E+02  3.63217462E+01 -6.86137121E-01  7.02386183E+00
  28   28   28     Br   35  --   2.60236886E+02  3.39530622E+01 -5.89749641E-01  7.03546874E+00
  29   29   29     Br   35  --   2.45040784E+02  3.40776080E+01 -6.24698828E-01  7.03755779E+00
  30   30   30     Br   35  --   2.27696562E+02  3.38229589E+01 -6.20701333E-01  7.21321726E+00
  31   31   31     Br   35  --   2.20105503E+02  3.38368649E+01 -1.53790096E-01  7.15015791E+00
  32   32   32     Br   35  --   2.54531466E+02  3.38908250E+01 -5.92600816E-01  7.03483407E+00
  33   33   33     Br   35  --   2.29139758E+02  3.38623912E+01 -6.78291184E-01  7.02342316E+00
  34   34   34     Br   35  --   2.48388356E+02  3.36761487E+01 -6.26877957E-01  7.03887425E+00
  35   35   35     Br   35  --   2.25721046E+02  3.38881562E+01 -6.20157254E-01  7.21387845E+00
  36   36   36     Br   35  --   2.09581422E+02  3.43706934E+01 -8.53504436E-01  7.20597305E+00
  37   37   37     Br   35  --   2.19164848E+02  3.46614696E+01 -1.69898290E-01  7.16139210E+00
  38   38   38     Br   35  --   2.17818693E+02  3.83787998E+01 -1.98186432E-01  7.15912982E+00
  39   39   39     Br   35  --   2.09746121E+02  3.42733565E+01 -1.66438448E-01  7.14913006E+00
  40   40   40     Br   35  --   2.09406584E+02  3.38882292E+01 -8.53177510E-01  7.20554243E+00
  41   41   41     Br   35  --   2.28713733E+02  3.34498947E+01 -6.79129551E-01  7.02511162E+00
  42   42   42     Br   35  --   2.55809381E+02  3.41386277E+01 -5.93545552E-01  7.03437600E+00
  43   43   43     Br   35  --   2.46958457E+02  3.40430160E+01 -6.18747114E-01  7.04176959E+00
  44   44   44     Br   35  --   2.25467264E+02  3.69971053E+01 -6.20505304E-01  7.21448490E+00
  45   45   45     Br   35  --   2.13950166E+02  3.70690161E+01 -1.70310149E-01  7.15176810E+00
  46   46   46     Br   35  --   2.54038421E+02  3.43646124E+01 -5.99169311E-01  7.03363050E+00
  47   47   47     Br   35  --   2.25257025E+02  4.50621305E+01 -7.03181011E-01  7.02132041E+00
  48   48   48     Br   35  --   2.42289709E+02  3.40543657E+01 -6.23411314E-01  7.03977876E+00
  49   49   49     Br   35  --   2.27539410E+02  3.37253013E+01 -6.18100749E-01  7.21474345E+00
  50   50   50     Br   35  --   2.09164664E+02  3.42879327E+01 -8.49464530E-01  7.20625145E+00
  51   51   51     Br   35  --   2.19031917E+02  3.36146033E+01 -1.72197844E-01  7.16135418E+00
  52   52   52     Br   35  --   2.12357595E+02  3.72385388E+01 -1.68262079E-01  7.16020555E+00
  53   53   53     Br   35  --   2.10206241E+02  3.35536938E+01 -1.73485395E-01  7.15226546E+00
  54   54   54     Br   35  --   2.10155572E+02  3.37690394E+01 -8.51052723E-01  7.20596508E+00
  55   55   55     Pb   82  --   2.63788072E+02  7.57833794E+01  1.56341242E+00  1.56183228E+01
  56   56   56     Pb   82  --   2.65166148E+02  8.04829949E+01  1.56057245E+00  1.56167497E+01
  57   57   57     Pb   82  --   2.65817654E+02  1.02792069E+02  1.56089721E+00  1.56149702E+01
  58   58   58     Pb   82  --   2.66624215E+02  8.38678167E+01  1.55862531E+00  1.56144037E+01
  59   59   59     Pb   82  --   2.66197345E+02  9.17048899E+01  1.55845558E+00  1.56146071E+01
  60   60   60     Pb   82  --   2.64604886E+02  7.95671660E+01  1.56209601E+00  1.56163322E+01
------------------------------------------------------------------------------------------------
  Sum                            1.25884388E+04  2.17953845E+03 -4.54832194E-09  5.22000006E+02
```

critic2 took 16.9 s, reading the grids included, with 16 threads (AMD EPYC).

| Element | Valence | Mean N | Hirshfeld charge (e) | Bader charge (e) |
| --- | --- | --- | --- | --- |
| Cu | 19 | 18.688 | +0.312 | +0.863 |
| B | 3 | 2.869 | +0.131 | +1.707 |
| Pb | 16 | 15.616 | +0.384 | +1.182 |
| Br | 7 | 7.118 | -0.118 | -0.536 |

The nominal charges are oxidation states that were assumed with the composition, and not calculated, so they need not be this structure's. Against them the mean Bader charges are Cu +0.86 for +2 (43%), B +1.71 for +3 (57%), Pb +1.18 for +2 (59%) and Br -0.54 for -1 (54%).

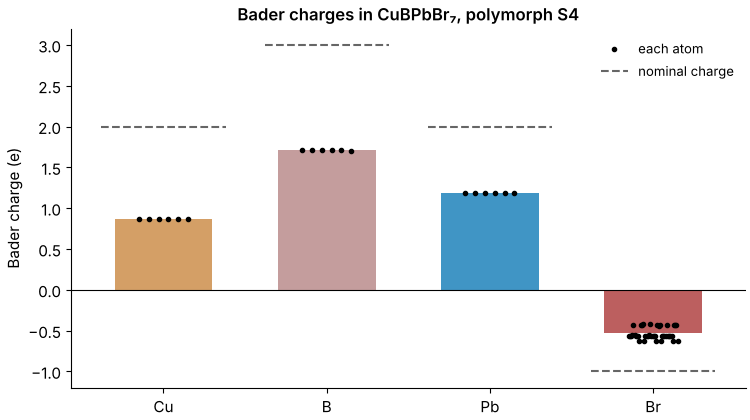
The Bader charge of each atom (dots) and each element's mean (bars), with the assumed nominal charges (dashed).

Neighbours are pairs with no third atom in the sphere that they span, and within 1.2 times either atom's nearest distance, with each distance scaled by the two covalent radii. A contact with under a fifth of the density of the densest one between the same elements is left out, as is one whose line dips twice. Along each pair's straight line the density of all electrons was interpolated, and its least value found. That lies close to the bond critical point of an unbent bond. It is low where closed shells touch, and higher where electrons are shared. Its place divides the distance into two radii.

| Pair | Distance (Å) | In the cell | Least density (e/Å³) | First radius (Å) | Second radius (Å) |
| --- | --- | --- | --- | --- | --- |
| B5–Br6 | 1.890 | 1 | 0.976 | 0.57 | 1.32 |
| B2–Br2 | 1.891 | 1 | 0.972 | 0.57 | 1.32 |
| B4–Br16 | 1.891 | 1 | 0.974 | 0.57 | 1.32 |
| B1–Br20 | 1.892 | 1 | 0.972 | 0.57 | 1.32 |
| B3–Br34 | 1.892 | 1 | 0.969 | 0.57 | 1.32 |
| B6–Br30 | 1.893 | 1 | 0.970 | 0.57 | 1.33 |
| B5–Br8 | 1.903 | 1 | 0.947 | 0.57 | 1.33 |
| B3–Br21 | 1.904 | 1 | 0.949 | 0.57 | 1.33 |
| B1–Br22 | 1.905 | 1 | 0.944 | 0.57 | 1.33 |
| B1–Br7 | 1.905 | 1 | 0.946 | 0.57 | 1.33 |
| B2–Br17 | 1.905 | 1 | 0.949 | 0.57 | 1.33 |
| B4–Br31 | 1.905 | 1 | 0.948 | 0.57 | 1.33 |
| B2–Br1 | 1.906 | 1 | 0.945 | 0.57 | 1.33 |
| B3–Br36 | 1.906 | 1 | 0.946 | 0.57 | 1.33 |
| B4–Br15 | 1.906 | 1 | 0.945 | 0.57 | 1.33 |
| B6–Br3 | 1.906 | 1 | 0.944 | 0.57 | 1.33 |
| B6–Br29 | 1.907 | 1 | 0.944 | 0.57 | 1.33 |
| B5–Br35 | 1.908 | 1 | 0.942 | 0.57 | 1.34 |
| Cu6–Br40 | 2.400 | 1 | 0.446 | 1.06 | 1.34 |
| Cu3–Br5 | 2.401 | 1 | 0.445 | 1.06 | 1.34 |
| Cu5–Br19 | 2.402 | 1 | 0.444 | 1.06 | 1.35 |
| Cu2–Br13 | 2.403 | 1 | 0.443 | 1.06 | 1.35 |
| Cu5–Br39 | 2.403 | 1 | 0.442 | 1.06 | 1.35 |
| Cu6–Br41 | 2.403 | 1 | 0.443 | 1.06 | 1.35 |
| Cu1–Br11 | 2.404 | 1 | 0.442 | 1.06 | 1.35 |
| Cu2–Br12 | 2.404 | 1 | 0.442 | 1.06 | 1.35 |
| Cu1–Br33 | 2.405 | 1 | 0.441 | 1.06 | 1.35 |
| Cu3–Br25 | 2.405 | 1 | 0.441 | 1.06 | 1.35 |
| Cu4–Br19 | 2.406 | 1 | 0.441 | 1.06 | 1.35 |
| Cu4–Br25 | 2.407 | 1 | 0.439 | 1.06 | 1.35 |
| Cu4–Br27 | 2.408 | 1 | 0.440 | 1.06 | 1.35 |
| Cu4–Br26 | 2.409 | 1 | 0.437 | 1.06 | 1.35 |
| Cu3–Br13 | 2.412 | 1 | 0.438 | 1.06 | 1.35 |
| Cu5–Br40 | 2.413 | 1 | 0.433 | 1.06 | 1.35 |
| Cu5–Br27 | 2.415 | 1 | 0.432 | 1.06 | 1.35 |
| Cu6–Br33 | 2.417 | 1 | 0.431 | 1.06 | 1.35 |
| Cu2–Br5 | 2.419 | 1 | 0.430 | 1.06 | 1.35 |
| Cu1–Br12 | 2.420 | 1 | 0.428 | 1.06 | 1.36 |
| Cu6–Br39 | 2.420 | 1 | 0.428 | 1.06 | 1.36 |
| Cu2–Br11 | 2.422 | 1 | 0.426 | 1.07 | 1.36 |
| Cu1–Br41 | 2.423 | 1 | 0.426 | 1.07 | 1.36 |
| Cu3–Br26 | 2.424 | 1 | 0.423 | 1.07 | 1.36 |
| Pb2–Br4 | 2.874 | 1 | 0.282 | 1.38 | 1.49 |
| Pb3–Br23 | 2.874 | 1 | 0.283 | 1.38 | 1.49 |
| Pb4–Br18 | 2.876 | 1 | 0.281 | 1.38 | 1.50 |
| Pb6–Br32 | 2.877 | 1 | 0.281 | 1.38 | 1.50 |
| Pb5–Br37 | 2.878 | 1 | 0.280 | 1.38 | 1.50 |
| Pb1–Br9 | 2.880 | 1 | 0.279 | 1.38 | 1.50 |
| Pb1–Br9 | 2.884 | 1 | 0.277 | 1.38 | 1.50 |
| Pb2–Br4 | 2.884 | 1 | 0.277 | 1.38 | 1.50 |
| Pb4–Br18 | 2.885 | 1 | 0.276 | 1.38 | 1.50 |
| Pb6–Br32 | 2.885 | 1 | 0.276 | 1.38 | 1.50 |
| Pb3–Br23 | 2.886 | 1 | 0.276 | 1.39 | 1.50 |
| Pb5–Br37 | 2.886 | 1 | 0.276 | 1.39 | 1.50 |
| Pb1–Br10 | 2.961 | 1 | 0.234 | 1.42 | 1.54 |
| Pb2–Br14 | 2.965 | 1 | 0.232 | 1.42 | 1.54 |
| Pb5–Br38 | 2.966 | 1 | 0.231 | 1.42 | 1.54 |
| Pb6–Br42 | 2.966 | 1 | 0.231 | 1.42 | 1.54 |
| Pb4–Br28 | 2.968 | 1 | 0.230 | 1.42 | 1.54 |
| Pb3–Br24 | 2.972 | 1 | 0.228 | 1.43 | 1.55 |
| Pb4–Br38 | 3.184 | 1 | 0.158 | 1.56 | 1.62 |
| Pb3–Br14 | 3.188 | 1 | 0.157 | 1.56 | 1.63 |
| Pb5–Br28 | 3.190 | 1 | 0.156 | 1.56 | 1.63 |
| Pb1–Br42 | 3.193 | 1 | 0.155 | 1.56 | 1.63 |
| Pb2–Br24 | 3.193 | 1 | 0.155 | 1.56 | 1.63 |
| Pb3–Br14 | 3.193 | 1 | 0.155 | 1.56 | 1.63 |
| Pb2–Br24 | 3.195 | 1 | 0.154 | 1.57 | 1.63 |
| Pb6–Br10 | 3.195 | 1 | 0.155 | 1.57 | 1.63 |
| Pb6–Br10 | 3.198 | 1 | 0.154 | 1.57 | 1.63 |
| Pb1–Br42 | 3.199 | 1 | 0.153 | 1.57 | 1.63 |
| Pb4–Br38 | 3.201 | 1 | 0.153 | 1.57 | 1.63 |
| Pb5–Br28 | 3.201 | 1 | 0.153 | 1.57 | 1.63 |
| Pb2–Br28 | 3.463 | 1 | 0.092 | 1.70 | 1.77 |
| Pb5–Br24 | 3.466 | 1 | 0.091 | 1.70 | 1.77 |
| Pb3–Br10 | 3.467 | 1 | 0.091 | 1.70 | 1.77 |
| Pb4–Br42 | 3.467 | 1 | 0.091 | 1.70 | 1.77 |
| Pb1–Br38 | 3.498 | 1 | 0.086 | 1.71 | 1.78 |
| Pb6–Br14 | 3.501 | 1 | 0.085 | 1.72 | 1.79 |

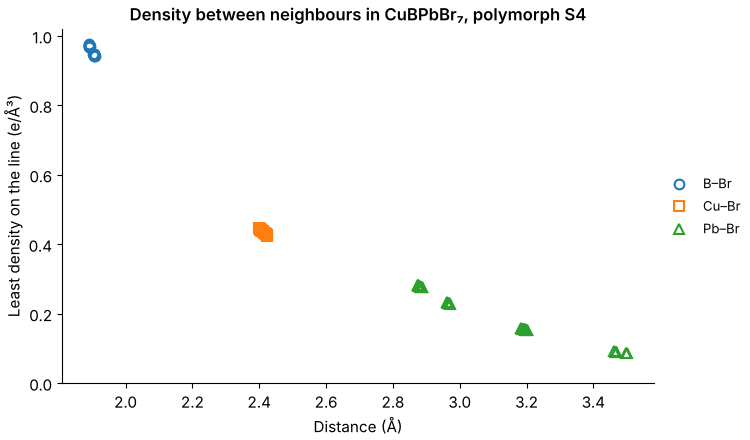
The least electron density on the straight line between each pair of neighbours, against their distance.

This is the density in e/Å³ along the densest contact of each pair of elements, against the share of the way from the first atom to the second.

| Share | B–Br, 1.89 Å | Cu–Br, 2.40 Å | Pb–Br, 2.87 Å |
| --- | --- | --- | --- |
| 0.15 | 3.58 | 23.5 | 21.2 |
| 0.20 | 1.38 | 8.7 | 8.74 |
| 0.25 | 1.01 | 3.15 | 3.45 |
| 0.30 | 0.976 | 1.3 | 1.46 |
| 0.35 | 0.991 | 0.675 | 0.706 |
| 0.40 | 1.02 | 0.476 | 0.41 |
| 0.45 | 1.08 | 0.449 | 0.3 |
| 0.50 | 1.17 | 0.507 | 0.286 |
| 0.55 | 1.3 | 0.631 | 0.34 |
| 0.60 | 1.5 | 0.826 | 0.46 |
| 0.65 | 1.88 | 1.1 | 0.669 |
| 0.70 | 2.95 | 1.51 | 0.987 |
| 0.75 | 6.73 | 2.43 | 1.48 |
| 0.80 | 20.2 | 6.26 | 2.81 |
| 0.85 | 60.6 | 25.1 | 10.7 |

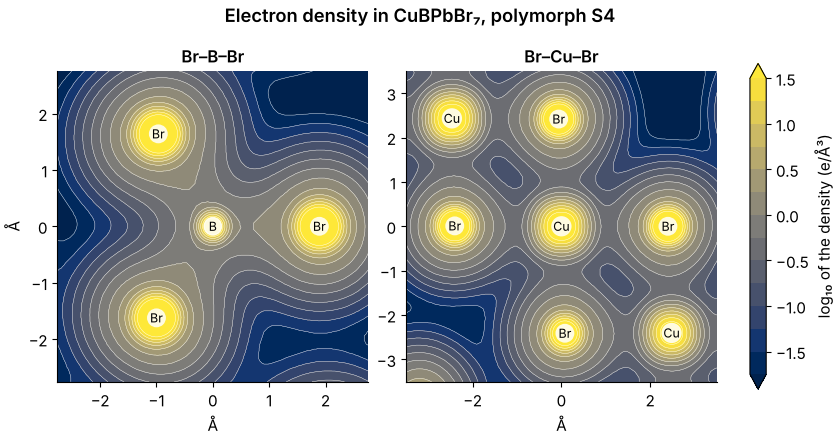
The density of all electrons in planes through Br–B–Br and Br–Cu–Br, with contours a quarter of a decade apart. Atoms within 0.35 Å of a plane are labelled.

The electron localisation function, ELF, is near 1 where electrons pair, 0.5 in a uniform gas, and near 0 between closed shells. It was found from the smooth valence orbitals, as the mean of the two spins', on a grid of 28×112×150 points, so it is only qualitative near a nucleus, and means nothing inside the cores. These are its values along the same lines.

| Share | B–Br | Cu–Br | Pb–Br |
| --- | --- | --- | --- |
| 0.25 | 0.72 | 0.29 | 0.21 |
| 0.30 | 0.84 | 0.17 | 0.36 |
| 0.35 | 0.89 | 0.11 | 0.39 |
| 0.40 | 0.89 | 0.14 | 0.28 |
| 0.45 | 0.89 | 0.33 | 0.22 |
| 0.50 | 0.88 | 0.59 | 0.31 |
| 0.55 | 0.85 | 0.77 | 0.53 |
| 0.60 | 0.82 | 0.85 | 0.73 |
| 0.65 | 0.78 | 0.87 | 0.83 |
| 0.70 | 0.70 | 0.86 | 0.86 |
| 0.75 | 0.61 | 0.82 | 0.85 |

| Pair | Mean ELF where the density is least |
| --- | --- |
| B–Br | 0.84 |
| Cu–Br | 0.28 |
| Pb–Br | 0.19 |

Only the outer shell of B counts in this ELF, which raises it beside that element even where a bond is ionic. A high value there doesn't show covalent bonding.

Its maxima above 0.6 that lie over 0.45 Å from every nucleus mark bonding pairs, lone pairs, or the closed outer shell of an anion or a cation. One this close to a heavy atom can lie inside its core. In a void with almost no density the function is unreliable. Those over 0.5 Å beyond the nearest atom's covalent radius aren't listed. This is the highest beside each site.

| Nearest site | ELF | Fractional position | Distance (Å) | Next nearest | Its distance (Å) |
| --- | --- | --- | --- | --- | --- |
| Br15 | 0.93 | 0.321 0.661 0.820 | 0.82 | B4 | 2.29 |
| Br16 | 0.93 | 0.179 0.446 0.753 | 0.87 | B4 | 2.29 |
| Br35 | 0.93 | 0.750 0.955 0.180 | 0.80 | B5 | 2.26 |
| Br21 | 0.93 | 0.750 0.616 0.187 | 0.88 | B3 | 2.32 |
| Br7 | 0.93 | 0.893 0.286 0.187 | 0.87 | B1 | 2.33 |
| Br29 | 0.93 | 0.179 0.991 0.820 | 0.85 | B6 | 2.30 |
| Br20 | 0.93 | 0.750 0.500 0.260 | 0.81 | B1 | 2.27 |
| Br34 | 0.93 | 0.964 0.830 0.260 | 0.83 | B3 | 2.28 |
| Br6 | 0.93 | 0.929 0.170 0.260 | 0.86 | B5 | 2.35 |
| Br1 | 0.93 | 0.214 0.321 0.820 | 0.81 | B2 | 2.21 |
| Br30 | 0.93 | 0.286 0.777 0.747 | 0.89 | B6 | 2.32 |
| Br36 | 0.93 | 0.464 0.705 0.340 | 0.81 | B3 | 2.27 |
| Br31 | 0.93 | 0.643 0.571 0.667 | 0.88 | B4 | 2.31 |
| Br3 | 0.93 | 0.857 0.982 0.713 | 0.81 | B6 | 2.27 |
| Br8 | 0.93 | 0.464 0.955 0.287 | 0.82 | B5 | 2.30 |
| Br17 | 0.93 | 0.929 0.312 0.713 | 0.83 | B2 | 2.30 |
| Br2 | 0.93 | 0.393 0.116 0.753 | 0.89 | B2 | 2.27 |
| Br22 | 0.93 | 0.179 0.375 0.347 | 0.86 | B1 | 2.31 |
| Br27 | 0.92 | 0.571 0.438 0.413 | 0.81 | Cu5 | 2.77 |
| Br41 | 0.92 | 0.893 0.768 0.413 | 0.82 | Cu1 | 2.77 |
| Br19 | 0.92 | 0.393 0.473 0.593 | 0.84 | Cu5 | 2.71 |
| Br5 | 0.92 | 0.036 0.134 0.593 | 0.80 | Cu3 | 2.75 |
| Br33 | 0.92 | 0.714 0.804 0.593 | 0.79 | Cu1 | 2.74 |
| Br13 | 0.92 | 0.179 0.098 0.413 | 0.78 | Cu3 | 2.75 |
| Br39 | 0.92 | 0.179 0.598 0.413 | 0.84 | Cu6 | 2.74 |
| Br25 | 0.91 | 0.857 0.259 0.413 | 0.80 | Cu3 | 2.70 |
| Br26 | 0.91 | 0.679 0.304 0.593 | 0.80 | Cu4 | 2.71 |
| Br40 | 0.91 | 0.107 0.643 0.593 | 0.85 | Cu6 | 2.69 |
| Br11 | 0.91 | 0.500 0.929 0.413 | 0.85 | Cu2 | 2.74 |
| Br12 | 0.91 | 0.429 0.973 0.593 | 0.84 | Cu2 | 2.74 |
| Br23 | 0.91 | 0.321 0.464 0.173 | 0.83 | Pb3 | 3.17 |
| Br9 | 0.91 | 0.321 0.134 0.173 | 0.86 | Pb1 | 3.20 |
| Br32 | 0.91 | 0.786 0.143 0.833 | 0.80 | Pb6 | 3.19 |
| Br18 | 0.91 | 0.786 0.812 0.833 | 0.80 | Pb4 | 3.16 |
| Br4 | 0.90 | 0.786 0.482 0.833 | 0.88 | Pb2 | 3.20 |
| Br37 | 0.90 | 0.321 0.795 0.173 | 0.88 | Pb5 | 3.19 |
| B1 | 0.89 | 0.893 0.366 0.233 | 0.77 | Br7 | 1.13 |
| B4 | 0.89 | 0.357 0.518 0.740 | 0.75 | Br16 | 1.14 |
| Br14 | 0.89 | 0.214 0.348 0.947 | 0.81 | Pb6 | 2.94 |
| Br38 | 0.89 | 0.893 0.929 0.060 | 0.80 | Br35 | 2.98 |
| Br10 | 0.89 | 0.929 0.259 0.060 | 0.82 | Pb3 | 3.06 |
| Br28 | 0.89 | 0.214 0.679 0.947 | 0.82 | Pb2 | 2.86 |
| Br42 | 0.89 | 0.179 0.018 0.947 | 0.83 | Pb4 | 3.00 |
| Br24 | 0.89 | 0.857 0.598 0.067 | 0.85 | Br21 | 2.93 |
| B5 | 0.89 | 0.750 0.027 0.227 | 0.79 | Br35 | 1.12 |
| B3 | 0.89 | 0.786 0.759 0.273 | 0.75 | Br34 | 1.15 |
| B6 | 0.89 | 0.143 0.848 0.733 | 0.81 | Br30 | 1.08 |
| B2 | 0.89 | 0.071 0.241 0.727 | 0.80 | Br17 | 1.11 |

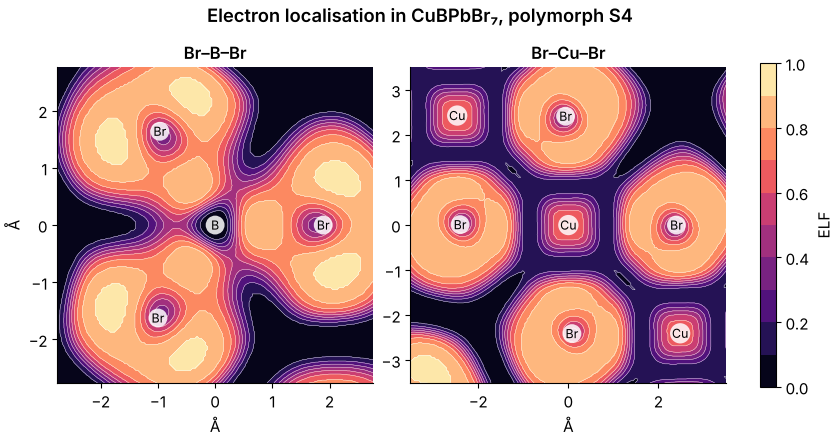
The electron localisation function of the valence electrons in planes through Br–B–Br and Br–Cu–Br. Atoms within 0.35 Å of a plane are labelled, and values inside their cores mean nothing. Any specks or ragged edges where the density is low are numerical noise.

VASP averages an electron's electrostatic energy in the smooth density over a small sphere round each nucleus. Between atoms of one element, a lower energy tends to bind the core electrons more tightly. It isn't a core level, which also feels exchange and correlation, and the true shape of the atom's own shells inside its sphere. So calculated core levels can split by more or less. These are VASP's values in eV, with the atoms in order of atomic number.

```
 average (electrostatic) potential at core
       1 -35.0101       2 -35.0424       3 -35.0183       4 -34.9887       5 -35.0510
       6 -35.0234       7-102.3549       8-102.3424       9-102.3590      10-102.3506
      11-102.3340      12-102.3658      13 -69.9953      14 -69.8898      15 -69.9175
      16 -68.9467      17 -69.8543      18 -69.8839      19 -69.9406      20 -69.9525
      21 -68.9512      22 -69.3064      23 -69.8421      24 -69.8401      25 -69.8495
      26 -69.2895      27 -69.9282      28 -69.8361      29 -69.9431      30 -68.9527
      31 -69.8777      32 -69.8472      33 -69.9319      34 -69.9217      35 -68.9379
      36 -69.3003      37 -69.8542      38 -69.8760      39 -69.8954      40 -69.3105
      41 -69.9318      42 -69.8589      43 -69.9023      44 -68.9551      45 -69.8644
      46 -69.8720      47 -69.9946      48 -69.9233      49 -68.9546      50 -69.3053
      51 -69.8284      52 -69.8418      53 -69.8700      54 -69.3063      55 -60.7454
      56 -60.7335      57 -60.7375      58 -60.7514      59 -60.7524      60 -60.7520
```

| Site | Energy at the core (eV) | Below the element's mean (eV) | Madelung potential of the Bader charges (V) | Of the nominal charges (V) |
| --- | --- | --- | --- | --- |
| Cu1 | -102.355 | 0.00 | -6.76 | -14.76 |
| Cu2 | -102.342 | -0.01 | -6.79 | -14.89 |
| Cu3 | -102.359 | +0.01 | -6.78 | -14.83 |
| Cu4 | -102.351 | 0.00 | -6.77 | -14.83 |
| Cu5 | -102.334 | -0.02 | -6.77 | -14.87 |
| Cu6 | -102.366 | +0.01 | -6.84 | -14.89 |
| B1 | -35.010 | -0.01 | -14.24 | -25.49 |
| B2 | -35.042 | +0.02 | -14.21 | -25.45 |
| B3 | -35.018 | 0.00 | -14.32 | -25.61 |
| B4 | -34.989 | -0.03 | -14.22 | -25.38 |
| B5 | -35.051 | +0.03 | -14.16 | -25.43 |
| B6 | -35.023 | 0.00 | -14.31 | -25.64 |
| Pb1 | -60.745 | 0.00 | -7.40 | -12.40 |
| Pb2 | -60.733 | -0.01 | -7.43 | -12.42 |
| Pb3 | -60.737 | -0.01 | -7.47 | -12.51 |
| Pb4 | -60.751 | +0.01 | -7.46 | -12.48 |
| Pb5 | -60.752 | +0.01 | -7.44 | -12.44 |
| Pb6 | -60.752 | +0.01 | -7.42 | -12.44 |
| Br1 | -69.995 | +0.32 | +7.17 | +12.32 |
| Br2 | -69.890 | +0.22 | +6.40 | +10.85 |
| Br3 | -69.918 | +0.24 | +6.34 | +10.71 |
| Br4 | -68.947 | -0.73 | +4.60 | +7.89 |
| Br5 | -69.854 | +0.18 | +4.12 | +10.38 |
| Br6 | -69.884 | +0.21 | +6.40 | +10.83 |
| Br7 | -69.941 | +0.27 | +7.12 | +12.19 |
| Br8 | -69.953 | +0.28 | +6.33 | +10.63 |
| Br9 | -68.951 | -0.72 | +4.64 | +7.92 |
| Br10 | -69.306 | -0.37 | +6.17 | +10.32 |
| Br11 | -69.842 | +0.17 | +3.89 | +9.82 |
| Br12 | -69.840 | +0.17 | +3.89 | +9.84 |
| Br13 | -69.850 | +0.18 | +4.09 | +10.28 |
| Br14 | -69.290 | -0.38 | +6.11 | +10.22 |
| Br15 | -69.928 | +0.25 | +7.20 | +12.34 |
| Br16 | -69.836 | +0.16 | +6.42 | +10.88 |
| Br17 | -69.943 | +0.27 | +6.38 | +10.79 |
| Br18 | -68.953 | -0.72 | +4.62 | +7.92 |
| Br19 | -69.878 | +0.20 | +4.16 | +10.51 |
| Br20 | -69.847 | +0.17 | +6.38 | +10.83 |
| Br21 | -69.932 | +0.26 | +7.08 | +12.14 |
| Br22 | -69.922 | +0.25 | +6.41 | +10.79 |
| Br23 | -68.938 | -0.74 | +4.61 | +7.89 |
| Br24 | -69.300 | -0.37 | +6.15 | +10.29 |
| Br25 | -69.854 | +0.18 | +3.89 | +9.84 |
| Br26 | -69.876 | +0.20 | +4.02 | +10.09 |
| Br27 | -69.895 | +0.22 | +4.18 | +10.54 |
| Br28 | -69.311 | -0.36 | +6.18 | +10.35 |
| Br29 | -69.932 | +0.26 | +7.06 | +12.12 |
| Br30 | -69.859 | +0.19 | +6.27 | +10.66 |
| Br31 | -69.902 | +0.23 | +6.36 | +10.71 |
| Br32 | -68.955 | -0.72 | +4.62 | +7.90 |
| Br33 | -69.864 | +0.19 | +4.14 | +10.42 |
| Br34 | -69.872 | +0.20 | +6.29 | +10.63 |
| Br35 | -69.995 | +0.32 | +7.29 | +12.48 |
| Br36 | -69.923 | +0.25 | +6.33 | +10.70 |
| Br37 | -68.955 | -0.72 | +4.61 | +7.89 |
| Br38 | -69.305 | -0.37 | +6.15 | +10.29 |
| Br39 | -69.828 | +0.16 | +3.85 | +9.76 |
| Br40 | -69.842 | +0.17 | +3.83 | +9.72 |
| Br41 | -69.870 | +0.20 | +4.22 | +10.56 |
| Br42 | -69.306 | -0.37 | +6.17 | +10.32 |

The Madelung potentials are Ewald sums over point charges at the other nuclei. A higher one binds electrons more tightly, but it leaves out the atom's own charge and the shapes of its neighbours, so it need not follow small shifts. Their energy, E = ½ Σ qV, is -3.01 eV per atom with the Bader charges and -10.17 with the nominal ones.

## Elastic constants of CuBPbBr7, polymorph S4

The elastic tensor says how hard the crystal is to deform in each way, and so whether it is mechanically stable, how stiff a polycrystal or a film of it would be, and how fast sound travels in it. It is found here by straining the cell a little, relaxing the atoms and reading the stress.

### The set-up

The calculations are in VASP, with the projector augmented-wave method, plane waves up to 600 eV and r²SCAN+rVV10 with a Hubbard U of 3.1 eV on Cu's d shell (fitted to HSE06's moment). The cell has 60 atoms, and its k-mesh is 5×1×1, centred on Γ. There is no spin–orbit coupling. Every distorted cell keeps that mesh and the same Fourier grids, of which the finer is 90×384×486, so that the errors of the grids cancel between cells. VASP calculates one fixed geometry at a time, which is called a point, and a quasi-Newton optimiser outside it moves the atoms between points, with a first guess at the curvatures that it corrects as it goes. The U comes from a separate calculation on this compound, and is held fixed as the cell is strained. No error bar here covers its uncertainty. The spins are in the lowest collinear order that fits this cell. A larger cell may hold a lower one. The cell's moment is 2.00 μB, and the moments within the atoms' spheres are 0.56, 0.56, 0.56, -0.56, -0.56, 0.56 μB on Cu.

The U and these settings move the minimum a little, so the cell was relaxed again, from where an earlier relaxation had ended, and then the atoms alone. The points' volumes were 1865.41, 1828.33, 1841.61, 1848.71, 1847.05, 1847.05, 1847.05, 1847.05, 1847.05, 1847.05, 1847.05, 1847.05, 1847.05, 1847.05, 1847.05, 1847.05, 1847.05, 1847.05, 1847.05, 1847.05, 1847.05, 1847.05, 1847.05, 1847.05, 1847.05, 1847.05 and 1847.05 Å³. The second is a deliberate change, which tests the stress against the energy. A soft crystal's stress depends strongly on where its atoms sit, so the limit on forces is 3 meV/Å, or 6 after eight points. A relaxation that never meets its limits ends by calculating its best geometry again. VASP's input for the last of these points was:

```
ENCUT = 600
PREC = Normal
LASPH = True
GGA_COMPAT = False
LMAXMIX = 6
LREAL = False
ISIF = 2
ALGO = Normal
EDIFF = 3e-06
NELM = 100
NELMIN = 14
NBANDS = 316
ISMEAR = 0
SIGMA = 0.03
NGXF = 90
NGYF = 384
NGZF = 486
NGX = 30
NGY = 120
NGZ = 150
AMIX = 0.2
AMIX_MAG = 0.6
BMIX_MAG = 0.3
AMIN = 0.03
ISPIN = 2
MAGMOM = 0.0 0.0 0.0 0.0 0.0 0.0 0.46 0.459 0.457 -0.459 -0.46 0.46 0.0 0.0 0.0 0.0 0.0 0.0 0.0 0.0 0.0 0.0 0.0 0.0 0.0 0.0 0.0 0.0 0.0 0.0 0.0 0.0 0.0 0.0 0.0 0.0 0.0 0.0 0.0 0.0 0.0 0.0 0.0 0.0 0.0 0.0 0.0 0.0 0.0 0.0 0.0 0.0 0.0 0.0 0.0 0.0 0.0 0.0 0.0 0.0
LDAU = True
LDAUTYPE = 2
LDAUL = -1 2 -1 -1
LDAUU = 0.0 3.1 0.0 0.0
LDAUJ = 0 0 0 0
METAGGA = R2SCAN
LUSE_VDW = True
IVDW_NL = 2
BPARAM = 11.95
CPARAM = 0.0093
```

The run was last resumed at point 26, which starts the electrons afresh. There they settled in these cycles, whose columns are the step, the energy in eV, its change, the change of the band energy, the number of evaluations, and the residuals of the orbitals and of the density:

```
DAV:   1     0.945475393529E+04    0.94548E+04   -0.23596E+05  4352   0.206E+03
DAV:   2     0.152203590233E+04   -0.79327E+04   -0.76291E+04  4208   0.745E+02
DAV:   3    -0.561237835216E+03   -0.20833E+04   -0.19291E+04  6912   0.561E+02
DAV:   4    -0.102857141878E+04   -0.46733E+03   -0.44249E+03  7584   0.335E+02
DAV:   5    -0.111558234775E+04   -0.87011E+02   -0.83941E+02  7584   0.163E+02
DAV:   6    -0.113258448941E+04   -0.17002E+02   -0.16524E+02  7584   0.103E+02    0.212E+01
DAV:   7    -0.101886273324E+04    0.11372E+03   -0.11675E+02  6776   0.132E+02    0.115E+01
DAV:   8    -0.101931305573E+04   -0.45032E+00   -0.18602E+01  7544   0.312E+01    0.950E+00
DAV:   9    -0.101887615370E+04    0.43690E+00   -0.83262E+00  7400   0.268E+01    0.447E+00
DAV:  10    -0.101920257109E+04   -0.32642E+00   -0.33704E+00  7520   0.202E+01    0.249E+00
DAV:  11    -0.101931554638E+04   -0.11298E+00   -0.67519E-01  7336   0.820E+00    0.204E+00
DAV:  12    -0.101934303398E+04   -0.27488E-01   -0.28351E-01  6456   0.983E+00    0.694E-01
DAV:  13    -0.101935934829E+04   -0.16314E-01   -0.89662E-02  7304   0.308E+00    0.413E-01
DAV:  14    -0.101936171436E+04   -0.23661E-02   -0.27703E-02  7240   0.312E+00    0.188E-01
DAV:  15    -0.101936194983E+04   -0.23546E-03   -0.63159E-03  7288   0.672E-01    0.937E-02
DAV:  16    -0.101936146358E+04    0.48625E-03   -0.17487E-03  7552   0.342E-01    0.522E-02
DAV:  17    -0.101936144836E+04    0.15214E-04   -0.94077E-04  6936   0.263E-01    0.263E-02
DAV:  18    -0.101936126074E+04    0.18762E-03   -0.20311E-04  7176   0.185E-01    0.202E-02
DAV:  19    -0.101936120459E+04    0.56149E-04   -0.21768E-04  6288   0.192E-01    0.145E-02
DAV:  20    -0.101936115905E+04    0.45542E-04   -0.70290E-05  5616   0.157E-01    0.946E-03
DAV:  21    -0.101936116435E+04   -0.53042E-05   -0.18178E-04  6016   0.865E-02    0.911E-03
DAV:  22    -0.101936116176E+04    0.25997E-05   -0.54767E-05  5792   0.602E-02    0.664E-03
DAV:  23    -0.101936116592E+04   -0.41601E-05   -0.42482E-06  3160   0.636E-02    0.447E-03
DAV:  24    -0.101936116775E+04   -0.18367E-05   -0.10068E-05  3472   0.336E-02
```

For each point the next listing has VASP's last cycle, its energy in eV and its stress, and then the largest force. The stress is in kbar, in the order xx, yy, zz, xy, yz, zx, and is positive in compression. Below, stresses are multiplied by −0.1, to be in GPa and positive in tension, and are put in the order xx, yy, zz, yz, xz, xy.

```
point 1
DAV:  24    -0.101933345646E+04    0.72276E-06   -0.16430E-05  3832   0.285E-02
   1 F= -.10193335E+04 E0= -.10193335E+04  d E =-.167085E-39  mag=     2.0000
  in kB      -3.30323    -2.62389    -1.25306     0.21464    -0.37152    -0.62802
  largest force 98.6 meV/Å
point 2
DAV:  14    -0.101933620995E+04   -0.38990E-06   -0.10040E-05  3240   0.273E-02
   1 F= -.10193362E+04 E0= -.10193362E+04  d E =-.363550E-37  mag=     2.0000
  in kB      -1.19909    -0.25687     0.94134     0.22352    -0.40207    -0.61821
  largest force 94.4 meV/Å
point 3
DAV:  17    -0.101935874026E+04    0.16473E-05   -0.44563E-06  2696   0.169E-02
   1 F= -.10193587E+04 E0= -.10193587E+04  d E =-.155892E-20  mag=     2.0000
  in kB      -1.48722    -1.30662    -1.35375    -0.09119    -0.00802     0.08813
  largest force 39.7 meV/Å
point 4
DAV:  15    -0.101935896557E+04    0.79508E-06   -0.38113E-06  2608   0.189E-02
   1 F= -.10193590E+04 E0= -.10193590E+04  d E =-.138593E-17  mag=     2.0000
  in kB      -1.70635    -1.80739    -1.94594    -0.04364     0.06996     0.08556
  largest force 25.2 meV/Å
point 5
DAV:  13    -0.101936056858E+04   -0.14650E-05   -0.35709E-06  2632   0.290E-02
   1 F= -.10193606E+04 E0= -.10193606E+04  d E =-.110807E-15  mag=     2.0000
  in kB      -1.57931    -1.60811    -1.63109     0.02831    -0.01354    -0.00045
  largest force 11.2 meV/Å
point 6
DAV:   5    -0.101936057082E+04   -0.53676E-06   -0.78099E-06  2832   0.180E-02
   1 F= -.10193606E+04 E0= -.10193606E+04  d E =-.328314E-15  mag=     2.0000
  in kB      -1.62977    -1.66576    -1.67993     0.02556    -0.01141    -0.00416
  largest force 20.4 meV/Å
point 7
DAV:  12    -0.101936068372E+04   -0.21819E-05   -0.16910E-06  2544   0.278E-02
   1 F= -.10193607E+04 E0= -.10193607E+04  d E =-.255952E-14  mag=     2.0000
  in kB      -1.67914    -1.70336    -1.80921     0.02645    -0.03197     0.04239
  largest force 30.4 meV/Å
point 8
DAV:  11    -0.101936106891E+04    0.20853E-05   -0.41801E-06  2800   0.336E-02
   1 F= -.10193611E+04 E0= -.10193611E+04  d E =-.127289E-13  mag=     2.0000
  in kB      -1.69312    -1.70220    -1.78834     0.02698    -0.03078     0.04829
  largest force 13.0 meV/Å
point 9
DAV:  10    -0.101936100857E+04   -0.86872E-06   -0.17734E-05  4232   0.398E-02
   1 F= -.10193610E+04 E0= -.10193610E+04  d E =-.521390E-13  mag=     2.0000
  in kB      -1.73761    -1.75554    -1.81267     0.02110    -0.03228     0.04156
  largest force 18.7 meV/Å
point 10
DAV:  14    -0.101936112582E+04   -0.65520E-06   -0.86920E-07  2232   0.101E-02
   1 F= -.10193611E+04 E0= -.10193611E+04  d E =-.368339E-12  mag=     2.0000
  in kB      -1.68639    -1.69016    -1.78166     0.02366    -0.02717     0.04602
  largest force 11.5 meV/Å
point 11
DAV:  14    -0.101936117036E+04   -0.49300E-06   -0.10774E-06  2208   0.100E-02
   1 F= -.10193612E+04 E0= -.10193612E+04  d E =-.155685E-11  mag=     2.0000
  in kB      -1.69636    -1.69776    -1.77930     0.02021    -0.02918     0.05287
  largest force 8.9 meV/Å
point 12
DAV:  14    -0.101936118550E+04    0.51848E-07   -0.93157E-07  2208   0.119E-02
   1 F= -.10193612E+04 E0= -.10193612E+04  d E =-.567134E-11  mag=     2.0000
  in kB      -1.68536    -1.69416    -1.77339     0.02314    -0.02759     0.04839
  largest force 14.4 meV/Å
point 13
DAV:  24    -0.101936116775E+04   -0.18365E-05   -0.10068E-05  3472   0.336E-02
   1 F= -.10193612E+04 E0= -.10193612E+04  d E =-.194593E-40  mag=     1.9999
  in kB      -1.60279    -1.60887    -1.69016     0.02390    -0.02823     0.05678
  largest force 8.3 meV/Å
point 14
DAV:  14    -0.101936101897E+04   -0.55025E-06   -0.16891E-06  2560   0.105E-02
   1 F= -.10193610E+04 E0= -.10193610E+04  d E =-.187776E-35  mag=     2.0000
  in kB      -1.72210    -1.74799    -1.86591     0.02782    -0.01911     0.06462
  largest force 20.9 meV/Å
point 15
DAV:  14    -0.101936112122E+04   -0.60155E-06   -0.77132E-07  2376   0.999E-03
   1 F= -.10193611E+04 E0= -.10193611E+04  d E =-.292621E-22  mag=     2.0000
  in kB      -1.68096    -1.70428    -1.81084     0.02651    -0.02141     0.06606
  largest force 8.8 meV/Å
point 16
DAV:  14    -0.101936113879E+04   -0.49101E-06   -0.14333E-06  2272   0.120E-02
   1 F= -.10193611E+04 E0= -.10193611E+04  d E =-.343032E-16  mag=     2.0000
  in kB      -1.68052    -1.67726    -1.75707     0.01951    -0.02869     0.05722
  largest force 19.9 meV/Å
point 17
DAV:  14    -0.101936109545E+04   -0.42483E-06   -0.14809E-06  2288   0.131E-02
   1 F= -.10193611E+04 E0= -.10193611E+04  d E =-.678307E-13  mag=     2.0000
  in kB      -1.70782    -1.68936    -1.75563     0.01223    -0.04484     0.05343
  largest force 16.7 meV/Å
point 18
DAV:  14    -0.101936119746E+04   -0.60206E-06   -0.14079E-06  2232   0.159E-02
   1 F= -.10193612E+04 E0= -.10193612E+04  d E =-.315368E-11  mag=     2.0000
  in kB      -1.69968    -1.69332    -1.79291     0.01945    -0.03853     0.06385
  largest force 18.4 meV/Å
point 19
DAV:  24    -0.101936116775E+04   -0.18371E-05   -0.10068E-05  3472   0.336E-02
   1 F= -.10193612E+04 E0= -.10193612E+04  d E =-.194593E-40  mag=     1.9999
  in kB      -1.60279    -1.60887    -1.69016     0.02390    -0.02823     0.05678
  largest force 8.3 meV/Å
point 20
DAV:  14    -0.101936101897E+04   -0.54999E-06   -0.16892E-06  2560   0.105E-02
   1 F= -.10193610E+04 E0= -.10193610E+04  d E =-.187777E-35  mag=     2.0000
  in kB      -1.72210    -1.74799    -1.86591     0.02782    -0.01911     0.06462
  largest force 20.9 meV/Å
point 21
DAV:  14    -0.101936112122E+04   -0.60150E-06   -0.77125E-07  2376   0.999E-03
   1 F= -.10193611E+04 E0= -.10193611E+04  d E =-.292623E-22  mag=     2.0000
  in kB      -1.68095    -1.70428    -1.81083     0.02651    -0.02141     0.06607
  largest force 8.8 meV/Å
point 22
DAV:  14    -0.101936113880E+04   -0.49129E-06   -0.14337E-06  2272   0.120E-02
   1 F= -.10193611E+04 E0= -.10193611E+04  d E =-.343058E-16  mag=     2.0000
  in kB      -1.68051    -1.67724    -1.75705     0.01951    -0.02869     0.05722
  largest force 19.9 meV/Å
point 23
DAV:  14    -0.101936109549E+04   -0.41827E-06   -0.14457E-06  2288   0.131E-02
   1 F= -.10193611E+04 E0= -.10193611E+04  d E =-.679137E-13  mag=     2.0000
  in kB      -1.69606    -1.67782    -1.74424     0.01243    -0.04476     0.05354
  largest force 16.9 meV/Å
point 24
DAV:  14    -0.101936118938E+04   -0.60189E-06   -0.13879E-06  2232   0.163E-02
   1 F= -.10193612E+04 E0= -.10193612E+04  d E =-.307878E-11  mag=     2.0000
  in kB      -1.69484    -1.68853    -1.78825     0.01958    -0.03852     0.06425
  largest force 17.6 meV/Å
point 25
DAV:  14    -0.101936112364E+04   -0.39109E-06   -0.79559E-07  2208   0.915E-03
   1 F= -.10193611E+04 E0= -.10193611E+04  d E =-.270962-142  mag=     2.0000
  in kB      -1.70678    -1.71378    -1.79184     0.01682    -0.03061     0.06599
  largest force 13.4 meV/Å
point 26
DAV:  24    -0.101936116775E+04   -0.18367E-05   -0.10068E-05  3472   0.336E-02
   1 F= -.10193612E+04 E0= -.10193612E+04  d E =-.194594E-40  mag=     1.9999
  in kB      -1.60279    -1.60887    -1.69016     0.02390    -0.02823     0.05678
  largest force 8.3 meV/Å
point 27
DAV:  14    -0.101936117031E+04   -0.96385E-07   -0.26381E-07  2544   0.605E-03
   1 F= -.10193612E+04 E0= -.10193612E+04  d E =-.971645E-36  mag=     2.0000
  in kB      -1.68220    -1.68606    -1.76862     0.02142    -0.02932     0.05388
  largest force 6.6 meV/Å
```

The last point's cell, and its atoms' positions in Å and forces in eV/Å, follow. The atoms are in the order 6 B, 6 Cu, 42 Br and 6 Pb.

```
  volume of cell :     1847.05
      direct lattice vectors                 reciprocal lattice vectors
     4.217336600 -0.002719300  0.001354000     0.237119977  0.009092466  0.007362987
    -0.712360600 18.592635100 -0.018737700     0.000030429  0.053799276  0.013269005
    -0.508817600 -5.811053900 23.562126700    -0.000013602  0.000042261  0.042451120

 POSITION                                       TOTAL-FORCE (eV/Angst)
 -----------------------------------------------------------------------------------
      3.62423      5.70916      6.17486         0.000057      0.000030      0.000121
      0.24386     -0.17490     17.58978         0.000061     -0.000004     -0.000090
      2.43078     11.84796      6.16194        -0.000065     -0.000337      0.000203
      0.87054      6.04099     17.60186         0.000385      0.000013      0.000265
      2.76525     -0.54589      6.04351        -0.000397     -0.000359     -0.000390
     -0.58522     12.23996     17.50368         0.000721     -0.000033      0.000694
      1.79527     13.20345     11.83116        -0.001372     -0.004810     -0.003136
      0.94091     -2.29359     11.84015         0.001708      0.003470      0.002022
      3.58363      0.78138     11.85534        -0.004677     -0.001581      0.003077
      2.10526      3.91695     11.86412        -0.006411     -0.001314     -0.000780
      0.62680      7.00271     11.84668         0.002000      0.005289     -0.002771
      3.36725     10.13541     11.85429        -0.006204      0.001583     -0.001544
      0.66448      0.49562     19.32307        -0.000296      0.000219      0.000465
      0.77615     -1.90098     17.03153         0.000035      0.000141      0.000224
      2.61876     13.40193     16.38745         0.000217      0.000974     -0.000367
      2.53860      3.49946     20.27595         0.000111     -0.000467      0.000509
      3.56176     -1.15577     13.27776         0.003073     -0.002391     -0.000707
      3.13044      1.19375      6.68455        -0.000165     -0.000018     -0.000874
      3.11909      5.02635      4.46999         0.000279     -0.000298     -0.000108
      1.09766     16.80127      7.10098        -0.000370     -0.000882     -0.000500
      1.17795      2.08386      3.45847        -0.000114     -0.000145     -0.000448
      3.28372      4.08272      0.82381        -0.000301      0.000202     -0.000064
      1.77106     15.11634     10.36039        -0.000960      0.001960      0.000444
      0.27790     14.39487     13.30203         0.002104      0.000735      0.000499
      0.89409     -0.36572     10.38621         0.001486     -0.001281      0.001318
      0.42123      1.46758     22.89077        -0.000040     -0.000187     -0.000305
      0.27536      6.71330     19.28232         0.000240     -0.000714      0.000298
      0.55799      4.24297     17.10793         0.000205     -0.000107      0.000547
      3.49204      0.95598     16.40670        -0.000108      0.000176     -0.000169
      2.27158      9.69958     20.21218         0.000069     -0.000312      0.001065
      0.56458      5.08714     13.30188         0.000618     -0.000290     -0.001110
      3.16034      7.46084      6.71749         0.000238     -0.000746      0.000431
      2.93847     11.19746      4.44700        -0.000028     -0.000052     -0.000143
      0.36874      4.56707      7.35370         0.000042      0.000092     -0.000110
      0.91830      8.21753      3.49588         0.000101     -0.000189     -0.000629
      3.04236     10.26895      0.87689         0.000082     -0.000259     -0.000507
      3.60886      2.71070     10.40735         0.002255      0.000751     -0.000485
      2.00886      1.96442     13.28437         0.001042      0.001354      0.000119
      2.21702      5.85522     10.43742         0.001315     -0.000690      0.000105
      0.16577      7.66494     22.85781        -0.000012      0.000220     -0.000361
     -0.00972     12.89025     19.20023        -0.000136      0.000263      0.000283
     -0.13862     10.49816     16.91321         0.000182      0.000481     -0.000766
      1.77090      7.22255     16.41035         0.000140     -0.000101      0.000025
      2.78318     -2.73065     20.22571        -0.000206      0.000386      0.000527
      1.78843     11.27287     13.28432        -0.001616      0.001442      0.000685
      2.89552     13.59201      6.72796         0.000027     -0.000083     -0.000131
      2.65530     17.46717      4.31026        -0.000360      0.000517      0.000191
      1.44888     10.69734      7.32077         0.000537     -0.000129      0.000038
      0.67821     14.41371      3.47739         0.000069      0.000011     -0.000691
      2.78728     16.46159      0.81758        -0.000059     -0.000016     -0.000101
      0.65241      8.92254     10.38530        -0.000673     -0.002536     -0.000033
      3.35438      8.21946     13.31443         0.002474     -0.001176      0.000567
      3.40102     12.05685     10.41213         0.002462      0.001535      0.001077
      0.67806     -4.73685     22.86019        -0.000149      0.000443      0.000069
      3.28885      1.25723      1.68784        -0.000024      0.000160      0.000241
      0.42341      4.30529     22.05151         0.000197     -0.000896      0.000581
      3.03440      7.42295      1.71337         0.000074      0.000622     -0.000484
      0.15705     10.49794     21.99379         0.000089     -0.000001      0.000739
      2.79223     13.63168      1.68650        -0.000049     -0.000720      0.000593
      0.66979     -1.90547     21.99608         0.000097      0.000055     -0.000217
 -----------------------------------------------------------------------------------
    total drift:                                0.003482     -0.001440     -0.000335
```

This is the unstrained structure of polymorph S4. Reduced by its symmetry, with the conventional cell in Å and degrees and one atom of each site, it is:

```
P1; a 4.217, b 18.606, c 24.273, α 103.9, β 91.2, γ 92.2
Cu 0.633 0.867 0.503
Cu 0.289 0.034 0.503
Cu 0.944 0.199 0.503
Cu 0.622 0.368 0.504
Cu 0.300 0.534 0.503
Cu 0.978 0.703 0.504
B 0.957 0.389 0.262
B 0.186 0.224 0.747
B 0.729 0.719 0.262
B 0.391 0.559 0.747
B 0.695 0.051 0.256
B 0.101 0.891 0.744
Pb 0.804 0.090 0.072
Pb 0.302 0.524 0.936
Pb 0.800 0.422 0.073
Pb 0.295 0.857 0.934
Pb 0.798 0.756 0.072
Pb 0.303 0.189 0.934
Br 0.304 0.283 0.820
Br 0.292 0.124 0.723
Br 0.863 0.939 0.696
Br 0.783 0.457 0.861
Br 0.932 0.114 0.564
Br 0.802 0.153 0.284
Br 0.818 0.330 0.190
Br 0.465 0.998 0.302
Br 0.324 0.158 0.147
Br 0.822 0.231 0.035
Br 0.634 0.951 0.440
Br 0.295 0.951 0.565
Br 0.285 0.118 0.441
Br 0.282 0.383 0.972
Br 0.268 0.617 0.819
Br 0.297 0.455 0.726
Br 0.958 0.269 0.696
Br 0.776 0.790 0.858
Br 0.278 0.450 0.565
Br 0.867 0.491 0.285
Br 0.831 0.662 0.189
Br 0.183 0.343 0.312
Br 0.318 0.489 0.149
Br 0.821 0.564 0.038
Br 0.957 0.284 0.442
Br 0.592 0.282 0.564
Br 0.656 0.454 0.443
Br 0.277 0.716 0.971
Br 0.256 0.948 0.816
Br 0.187 0.789 0.718
Br 0.606 0.606 0.697
Br 0.784 0.122 0.858
Br 0.624 0.783 0.564
Br 0.860 0.821 0.286
Br 0.820 0.997 0.184
Br 0.495 0.673 0.311
Br 0.317 0.822 0.148
Br 0.817 0.897 0.035
Br 0.312 0.618 0.441
Br 0.968 0.619 0.566
Br 0.993 0.787 0.442
Br 0.286 0.049 0.970
Cu has 4 Br at 2.40–2.43 Å; B has 3 Br at 1.89–1.91 Å; Pb has 5 Br at 2.87–3.20 Å.
```

Tensors and directions refer to the frame that has x along a and y in the plane of a and b. In it the conventional cell's vectors, in Å, are:

```
a = 4.2173 -0.0027 0.0014
b = -0.7124 18.5926 -0.0187
c = -0.5088 -5.8111 23.5621
```

### The strained cells

Hooke's law in Voigt's notation is σ = C ε, where the indices 1 to 6 stand for xx, yy, zz, yz, xz and xy, and a shear is the engineering strain, twice the tensor's entry. The symmetry of this cell leaves 21 independent constants. Each strain gives six stresses, and 6 strains fix them all. Each is taken with both signs, and half the difference of the two stresses is used, which cancels the stress at rest and the term of second order. In each run the first point has the atoms carried along by the strain, and the later ones relax them at a fixed cell. The last geometry is calculated again, from its own orbitals, since the stress settles later than the energy. The forces' change between such repeats is their noise, and can take them a little over the limit.

Strain 1 is ε₁ = 1%.

```
point 1
DAV:  24    -0.101933858584E+04   -0.22606E-06   -0.11816E-05  3760   0.237E-02
   1 F= -.10193386E+04 E0= -.10193386E+04  d E =-.394779E-40  mag=     1.9999
  in kB      -5.20171    -3.77001    -4.53060     0.43889    -0.09715     0.49431
  largest force 108.1 meV/Å
point 2
DAV:  13    -0.101934921825E+04   -0.86363E-06   -0.62545E-06  2864   0.244E-02
   1 F= -.10193492E+04 E0= -.10193492E+04  d E =-.201943E-22  mag=     2.0000
  in kB      -3.27959    -2.63796    -2.15848     0.26337     0.09849    -0.00270
  largest force 26.1 meV/Å
point 3
DAV:  12    -0.101934838296E+04    0.27384E-06   -0.14540E-06  2552   0.252E-02
   1 F= -.10193484E+04 E0= -.10193484E+04  d E =-.358876E-41  mag=     2.0000
  in kB      -3.24271    -2.57701    -2.03089     0.27444     0.08262     0.04724
  largest force 46.3 meV/Å
point 4
DAV:  11    -0.101934923201E+04   -0.24541E-05   -0.14020E-05  3712   0.419E-02
   1 F= -.10193492E+04 E0= -.10193492E+04  d E =-.463115E-31  mag=     2.0000
  in kB      -3.35750    -2.61493    -2.21245     0.28808     0.05411     0.08635
  largest force 6.4 meV/Å
point 5
DAV:  14    -0.101934900610E+04   -0.14734E-06   -0.95000E-07  2328   0.152E-02
   1 F= -.10193490E+04 E0= -.10193490E+04  d E =-.934442E-24  mag=     2.0000
  in kB      -3.45637    -2.71385    -2.28030     0.28772     0.04273     0.10467
  largest force 12.6 meV/Å
point 6
DAV:  14    -0.101934925582E+04   -0.97352E-07   -0.71005E-07  2256   0.128E-02
   1 F= -.10193493E+04 E0= -.10193493E+04  d E =-.381136E-19  mag=     2.0000
  in kB      -3.42594    -2.68920    -2.26872     0.28257     0.05968     0.07631
  largest force 9.5 meV/Å
point 7
DAV:  14    -0.101934931889E+04   -0.39603E-07   -0.13750E-06  2112   0.168E-02
   1 F= -.10193493E+04 E0= -.10193493E+04  d E =-.305665E-16  mag=     2.0000
  in kB      -3.43707    -2.72312    -2.28083     0.27837     0.05065     0.07531
  largest force 18.0 meV/Å
point 8
DAV:  24    -0.101934923052E+04    0.11292E-05   -0.13137E-05  3800   0.261E-02
   1 F= -.10193492E+04 E0= -.10193492E+04  d E =-.347023E-50  mag=     1.9999
  in kB      -3.45400    -2.71234    -2.30242     0.29037     0.05621     0.08773
  largest force 8.6 meV/Å
point 9
DAV:  14    -0.101934930459E+04   -0.44701E-06   -0.83553E-07  2544   0.119E-02
   1 F= -.10193493E+04 E0= -.10193493E+04  d E =-.187660E-22  mag=     2.0000
  in kB      -3.42373    -2.73048    -2.35147     0.28803     0.06032     0.08480
  largest force 9.6 meV/Å
point 10
DAV:  14    -0.101934919266E+04   -0.56125E-06   -0.11495E-06  2376   0.115E-02
   1 F= -.10193492E+04 E0= -.10193492E+04  d E =-.492631E-39  mag=     2.0000
  in kB      -3.40237    -2.74281    -2.36572     0.28321     0.04872     0.08737
  largest force 15.3 meV/Å
point 11
DAV:  14    -0.101934941231E+04   -0.53292E-06   -0.75774E-07  2208   0.102E-02
   1 F= -.10193494E+04 E0= -.10193494E+04  d E =-.357333E-29  mag=     2.0000
  in kB      -3.44084    -2.75074    -2.35356     0.28211     0.04099     0.08602
  largest force 3.6 meV/Å
point 12
DAV:  14    -0.101934936915E+04   -0.10186E-06   -0.84104E-07  2304   0.101E-02
   1 F= -.10193494E+04 E0= -.10193494E+04  d E =-.133692E-24  mag=     2.0000
  in kB      -3.40701    -2.69550    -2.26417     0.28458     0.04542     0.08726
  largest force 8.6 meV/Å
point 13
DAV:  14    -0.101934943798E+04   -0.10861E-06   -0.66953E-07  2208   0.100E-02
   1 F= -.10193494E+04 E0= -.10193494E+04  d E =-.529225E-22  mag=     2.0000
  in kB      -3.38712    -2.68955    -2.26782     0.28195     0.04597     0.08631
  largest force 8.3 meV/Å
point 14
DAV:  14    -0.101934941706E+04   -0.12906E-06   -0.57387E-07  2112   0.996E-03
   1 F= -.10193494E+04 E0= -.10193494E+04  d E =-.304018E-20  mag=     2.0000
  in kB      -3.39737    -2.70098    -2.28408     0.28539     0.04894     0.08068
  largest force 5.9 meV/Å
point 15
DAV:  14    -0.101934941754E+04    0.40309E-08   -0.85340E-08  2112   0.373E-03
   1 F= -.10193494E+04 E0= -.10193494E+04  d E =-.780983E-19  mag=     2.0000
  in kB      -3.39663    -2.70028    -2.28449     0.28551     0.04846     0.08024
  largest force 3.6 meV/Å
```

The last point's cell, positions and forces are:

```
  volume of cell :     1865.52
      direct lattice vectors                 reciprocal lattice vectors
     4.259510000 -0.002719300  0.001354000     0.234772252  0.009092465  0.007362987
    -0.719484200 18.592635100 -0.018737700     0.000030128  0.053799276  0.013269005
    -0.513905800 -5.811053900 23.562126700    -0.000013467  0.000042261  0.042451120

 POSITION                                       TOTAL-FORCE (eV/Angst)
 -----------------------------------------------------------------------------------
      3.65368      5.71628      6.16469         0.000135     -0.000019     -0.000082
      0.24175     -0.17554     17.60125         0.000080      0.000131     -0.000009
      2.45335     11.85358      6.15508         0.000142      0.000045      0.000017
      0.88575      6.03881     17.60798         0.000172      0.000289     -0.000183
      2.79641     -0.53944      6.03334         0.000050     -0.000012      0.000123
     -0.58091     12.23521     17.51416         0.000154      0.000071     -0.000160
      1.80314     13.20006     11.82947        -0.000870     -0.003496      0.000222
      0.95550     -2.29236     11.84811        -0.000065     -0.000038      0.001136
      3.61195      0.77752     11.85509         0.000200      0.001134      0.000267
      2.11815      3.91267     11.86025        -0.001289     -0.000400      0.000717
      0.62500      7.00074     11.84163        -0.000211     -0.001837      0.002341
      3.39020     10.13205     11.85040        -0.003267      0.000803     -0.001316
      0.67035      0.50006     19.33102         0.000371      0.000068     -0.000141
      0.77835     -1.90129     17.04565        -0.000235      0.000155     -0.000625
      2.65617     13.38927     16.39817         0.000725      0.000072     -0.000180
      2.56407      3.50702     20.29291         0.000153     -0.000631     -0.000114
      3.60515     -1.15983     13.27764         0.000841      0.000248      0.000770
      3.16873      1.20151      6.66730         0.000615      0.000219      0.000182
      3.14784      5.02302      4.46386        -0.000142      0.000706      0.000047
      1.11212     16.81732      7.09328         0.000641      0.000396     -0.000007
      1.19271      2.07780      3.43975         0.000195      0.000467      0.000036
      3.31753      4.08432      0.81392         0.000184      0.000602     -0.000339
      1.77438     15.11660     10.36428         0.000406     -0.000409      0.000058
      0.29147     14.39342     13.30591        -0.000504      0.000621     -0.000273
      0.89592     -0.36500     10.39430         0.000566     -0.000143     -0.000150
      0.42662      1.46518     22.89989         0.000211      0.000035     -0.000657
      0.28693      6.71716     19.28500         0.000011     -0.000159     -0.000003
      0.56645      4.24052     17.11824         0.000498      0.000016     -0.000493
      3.52228      0.94884     16.42009        -0.000023     -0.000016     -0.000158
      2.30160      9.70426     20.23095         0.000274     -0.000174     -0.000398
      0.57108      5.08268     13.29346         0.000354      0.000039      0.000915
      3.18160      7.46851      6.69887         0.000061      0.000545      0.000189
      2.96717     11.19430      4.44488         0.000330      0.000164      0.000064
      0.36340      4.58501      7.34788        -0.000241      0.000506      0.000457
      0.92779      8.21194      3.47792         0.000133      0.000817     -0.000283
      3.07264     10.27069      0.86834         0.000160      0.000060     -0.000200
      3.63338      2.70918     10.40954         0.000309      0.000933      0.001028
      2.03505      1.96121     13.28243        -0.000377     -0.000328      0.000617
      2.22590      5.85512     10.43882        -0.001427     -0.000006      0.000218
      0.17413      7.66153     22.86785         0.000412     -0.000446     -0.000368
     -0.00135     12.89228     19.20703         0.000707     -0.000119     -0.000131
     -0.12746     10.49386     16.92701         0.000949      0.000242      0.000066
      1.79451      7.21357     16.41602         0.000652      0.000049      0.000400
      2.81215     -2.72521     20.24230         0.000181      0.000310     -0.000917
      1.80556     11.26688     13.27826        -0.001577      0.000648     -0.000590
      2.92288     13.59851      6.71515         0.000370     -0.000088      0.000202
      2.68330     17.46408      4.30444         0.000541      0.000085     -0.000010
      1.46262     10.71142      7.31479         0.000185      0.000331      0.000172
      0.69084     14.40623      3.46071         0.000334      0.000159     -0.000147
      2.82164     16.46231      0.80928         0.000341      0.000332     -0.000131
      0.64120      8.92247     10.38333        -0.000467     -0.000757     -0.000428
      3.39147      8.21569     13.30996        -0.002138     -0.001764     -0.000726
      3.42376     12.06059     10.41766        -0.001139     -0.000814     -0.000489
      0.68769     -4.73961     22.86870         0.000241     -0.000148     -0.000614
      3.32483      1.26152      1.68250         0.000225     -0.000493     -0.000176
      0.42761      4.29975     22.05631         0.000175      0.000938      0.000068
      3.06569      7.42763      1.70887         0.000002     -0.000646      0.000174
      0.16526     10.49171     21.99942         0.000369      0.000675     -0.000103
      2.82659     13.63503      1.68307         0.000150     -0.000188     -0.000240
      0.67720     -1.91106     21.99976         0.000172      0.000219      0.000351
 -----------------------------------------------------------------------------------
    total drift:                               -0.013856     -0.006642      0.002373
```

Strain 1 reversed is ε₁ = −1%.

```
point 1
DAV:  24    -0.101934205342E+04   -0.23832E-05   -0.11124E-05  3648   0.301E-02
   1 F= -.10193421E+04 E0= -.10193421E+04  d E =-.152435E-32  mag=     2.0000
  in kB       2.06994     0.44648     1.14964    -0.40886     0.07487    -0.39849
  largest force 111.7 meV/Å
point 2
DAV:  13    -0.101935158969E+04   -0.86315E-06   -0.51009E-06  2864   0.229E-02
   1 F= -.10193516E+04 E0= -.10193516E+04  d E =-.938619E-31  mag=     2.0000
  in kB       0.13059    -0.70275    -1.43031    -0.21116    -0.13418     0.12450
  largest force 25.1 meV/Å
point 3
DAV:  12    -0.101934883201E+04   -0.25009E-05   -0.29664E-06  2664   0.396E-02
   1 F= -.10193488E+04 E0= -.10193488E+04  d E =-.207927E-20  mag=     2.0000
  in kB      -0.08565    -0.85257    -1.58860    -0.21136    -0.16149     0.10356
  largest force 61.2 meV/Å
point 4
DAV:  12    -0.101935194011E+04   -0.28509E-05   -0.28128E-06  2672   0.376E-02
   1 F= -.10193519E+04 E0= -.10193519E+04  d E =-.283722E-15  mag=     2.0000
  in kB       0.26616    -0.60302    -1.21449    -0.23873    -0.12081     0.04491
  largest force 13.4 meV/Å
point 5
DAV:  14    -0.101935120337E+04    0.41496E-06   -0.12791E-06  2408   0.125E-02
   1 F= -.10193512E+04 E0= -.10193512E+04  d E =-.234389E-12  mag=     2.0000
  in kB       0.33438    -0.57417    -1.04581    -0.26040    -0.11363    -0.00693
  largest force 39.6 meV/Å
point 6
DAV:  14    -0.101935196350E+04   -0.26033E-06   -0.84292E-07  2280   0.110E-02
   1 F= -.10193520E+04 E0= -.10193520E+04  d E =-.260400-140  mag=     2.0000
  in kB       0.23700    -0.65357    -1.23059    -0.23983    -0.12394     0.04237
  largest force 10.9 meV/Å
point 7
DAV:  14    -0.101935193366E+04   -0.21630E-06   -0.57820E-07  2208   0.980E-03
   1 F= -.10193519E+04 E0= -.10193519E+04  d E =-.340423-135  mag=     2.0000
  in kB       0.27856    -0.62212    -1.18155    -0.24083    -0.12208     0.04414
  largest force 14.1 meV/Å
point 8
DAV:  24    -0.101935195757E+04   -0.24707E-06   -0.13918E-05  3800   0.254E-02
   1 F= -.10193520E+04 E0= -.10193520E+04  d E =-.164861E-18  mag=     1.9999
  in kB       0.22014    -0.67274    -1.24890    -0.23718    -0.12320     0.04492
  largest force 11.5 meV/Å
point 9
DAV:  14    -0.101935147862E+04   -0.15685E-06   -0.12033E-06  2544   0.146E-02
   1 F= -.10193515E+04 E0= -.10193515E+04  d E =-.700379E-30  mag=     2.0000
  in kB       0.19934    -0.65867    -1.30100    -0.23419    -0.10372     0.06337
  largest force 34.0 meV/Å
point 10
DAV:  14    -0.101935201825E+04   -0.13072E-06   -0.86318E-07  2352   0.129E-02
   1 F= -.10193520E+04 E0= -.10193520E+04  d E =-.296526E-23  mag=     2.0000
  in kB       0.23325    -0.66697    -1.26201    -0.23417    -0.11412     0.05387
  largest force 17.0 meV/Å
point 11
DAV:  14    -0.101935180885E+04   -0.26639E-06   -0.62534E-07  2232   0.976E-03
   1 F= -.10193518E+04 E0= -.10193518E+04  d E =-.317989E-20  mag=     2.0000
  in kB       0.20819    -0.72022    -1.32332    -0.22608    -0.09500     0.07918
  largest force 15.8 meV/Å
point 12
DAV:  14    -0.101935200564E+04   -0.80763E-08   -0.73229E-07  2184   0.110E-02
   1 F= -.10193520E+04 E0= -.10193520E+04  d E =-.143431E-18  mag=     2.0000
  in kB       0.23420    -0.67247    -1.27081    -0.23188    -0.11045     0.05984
  largest force 6.6 meV/Å
point 13
DAV:  14    -0.101935198063E+04    0.19034E-07   -0.68922E-07  2160   0.108E-02
   1 F= -.10193520E+04 E0= -.10193520E+04  d E =-.243070E-17  mag=     2.0000
  in kB       0.23514    -0.65001    -1.25624    -0.23290    -0.11640     0.05007
  largest force 25.9 meV/Å
point 14
DAV:  14    -0.101935201066E+04   -0.21735E-06   -0.75462E-07  2136   0.118E-02
   1 F= -.10193520E+04 E0= -.10193520E+04  d E =-.269832E-16  mag=     2.0000
  in kB       0.24597    -0.63360    -1.25329    -0.23240    -0.11177     0.05432
  largest force 15.0 meV/Å
point 15
DAV:  14    -0.101935196028E+04   -0.89931E-07   -0.84438E-07  2280   0.105E-02
   1 F= -.10193520E+04 E0= -.10193520E+04  d E =-.219797E-15  mag=     2.0000
  in kB       0.24300    -0.66588    -1.23657    -0.23220    -0.10904     0.06153
  largest force 11.8 meV/Å
point 16
DAV:  24    -0.101935200222E+04    0.41890E-06   -0.91268E-06  3432   0.241E-02
   1 F= -.10193520E+04 E0= -.10193520E+04  d E =-.279136E-23  mag=     2.0000
  in kB       0.28684    -0.62436    -1.22105    -0.22929    -0.10908     0.06291
  largest force 8.2 meV/Å
point 17
DAV:  14    -0.101935192981E+04    0.56367E-07   -0.62721E-07  2520   0.109E-02
   1 F= -.10193519E+04 E0= -.10193519E+04  d E =-.677839E-21  mag=     2.0000
  in kB       0.23249    -0.65348    -1.28636    -0.22941    -0.11294     0.05699
  largest force 23.6 meV/Å
point 18
DAV:  14    -0.101935205035E+04   -0.20777E-06   -0.64671E-07  2328   0.112E-02
   1 F= -.10193521E+04 E0= -.10193521E+04  d E =-.401500E-15  mag=     2.0000
  in kB       0.24683    -0.63481    -1.25872    -0.23203    -0.11361     0.05546
  largest force 7.8 meV/Å
point 19
DAV:  14    -0.101935199934E+04    0.41022E-07   -0.64906E-07  2232   0.118E-02
   1 F= -.10193520E+04 E0= -.10193520E+04  d E =-.424580E-13  mag=     2.0000
  in kB       0.24360    -0.62476    -1.23300    -0.23589    -0.12485     0.04531
  largest force 12.0 meV/Å
point 20
DAV:  14    -0.101935205334E+04   -0.27382E-06   -0.59006E-07  2208   0.891E-03
   1 F= -.10193521E+04 E0= -.10193521E+04  d E =-.711580E-12  mag=     2.0000
  in kB       0.24892    -0.61455    -1.22202    -0.23644    -0.12655     0.04265
  largest force 9.2 meV/Å
point 21
DAV:  14    -0.101935204944E+04   -0.15395E-06   -0.11135E-06  2184   0.147E-02
   1 F= -.10193520E+04 E0= -.10193520E+04  d E =-.569923E-11  mag=     2.0000
  in kB       0.25455    -0.62694    -1.24770    -0.23271    -0.11312     0.05632
  largest force 12.4 meV/Å
point 22
DAV:  14    -0.101935205015E+04    0.76689E-08   -0.15753E-07  2112   0.484E-03
   1 F= -.10193521E+04 E0= -.10193521E+04  d E =-.471323-142  mag=     2.0000
  in kB       0.24247    -0.63941    -1.26293    -0.23229    -0.11331     0.05561
  largest force 4.0 meV/Å
```

The last point's cell, positions and forces are:

```
  volume of cell :     1828.58
      direct lattice vectors                 reciprocal lattice vectors
     4.175163200 -0.002719300  0.001354000     0.239515130  0.009092466  0.007362987
    -0.705237000 18.592635100 -0.018737700     0.000030737  0.053799276  0.013269005
    -0.503729400 -5.811053900 23.562126700    -0.000013739  0.000042261  0.042451120

 POSITION                                       TOTAL-FORCE (eV/Angst)
 -----------------------------------------------------------------------------------
      3.59710      5.69991      6.18076         0.000269     -0.000310      0.000251
      0.24193     -0.17344     17.58221        -0.000073      0.000153     -0.000004
      2.41121     11.84320      6.16593         0.000051     -0.000266      0.000172
      0.86392      6.04033     17.59661         0.000018     -0.000073     -0.000089
      2.72542     -0.55306      6.05282        -0.000212     -0.000102      0.000011
     -0.58242     12.24229     17.49796        -0.000002     -0.000062     -0.000013
      1.77728     13.20582     11.82667         0.000086      0.000212     -0.000006
      0.93583     -2.28796     11.84054        -0.003803     -0.000314     -0.001026
      3.54755      0.78595     11.85564         0.000877      0.000051      0.001404
      2.08097      3.92028     11.86103         0.002548     -0.000412      0.000355
      0.62061      7.00583     11.84476         0.001941      0.001008      0.000166
      3.33279     10.13833     11.85036         0.000723      0.001739      0.000549
      0.65535      0.49092     19.31920        -0.000315     -0.000203     -0.000735
      0.76978     -1.89964     17.02061        -0.000387      0.000878     -0.000477
      2.58855     13.41105     16.38025         0.000251     -0.000435     -0.000488
      2.51796      3.48870     20.26016         0.000246      0.000509     -0.000198
      3.52165     -1.14866     13.28220        -0.000612      0.000328     -0.001899
      3.08311      1.18474      6.70251        -0.001217     -0.001342      0.001111
      3.09201      5.03035      4.47103         0.000649      0.000096      0.000476
      1.07333     16.78381      7.10580        -0.000225      0.000258      0.000663
      1.15998      2.09047      3.47873        -0.000283     -0.000125     -0.000596
      3.24725      4.08125      0.83435        -0.000248     -0.000600     -0.000270
      1.76567     15.12013     10.35656        -0.000525      0.000656      0.002339
      0.27239     14.40164     13.30371        -0.001444     -0.000519     -0.002746
      0.89631     -0.36128     10.38409        -0.001783     -0.001229      0.001817
      0.41929      1.46867     22.88317         0.000369      0.000262      0.000163
      0.27334      6.70610     19.28108         0.000514     -0.000504     -0.000866
      0.55752      4.24284     17.09797         0.000631      0.000785     -0.000365
      3.45695      0.96462     16.39853         0.000415     -0.000208      0.000066
      2.24729      9.69197     20.19653        -0.000108      0.000389      0.000098
      0.55230      5.09444     13.30551         0.000166      0.000272     -0.002535
      3.14230      7.45039      6.73418         0.000869     -0.001002      0.000521
      2.91267     11.20156      4.44623         0.000033      0.000160      0.000891
      0.37630      4.54469      7.35294        -0.000000      0.000012     -0.000268
      0.91191      8.22454      3.51441         0.000312     -0.000535      0.000067
      3.01651     10.26700      0.88550         0.000333     -0.000317     -0.000274
      3.57997      2.71253     10.40296         0.000005     -0.000548      0.002521
      1.98070      1.97253     13.28779         0.000439      0.000441     -0.001735
      2.20196      5.85551     10.43062         0.000744      0.000238      0.002045
      0.16085      7.66670     22.84994        -0.000120      0.000331     -0.000130
     -0.01414     12.88634     19.19897        -0.000387     -0.000387     -0.000820
     -0.14031     10.50053     16.90446        -0.000405      0.001005     -0.000857
      1.75505      7.22889     16.40519        -0.000346     -0.000526     -0.000480
      2.75193     -2.73735     20.21012        -0.000282     -0.000192      0.000547
      1.76390     11.27908     13.28574         0.000480      0.000050     -0.002000
      2.86969     13.58678      6.73756        -0.000213     -0.000962      0.000996
      2.62077     17.47130      4.31548        -0.000788      0.000223      0.000668
      1.43944     10.68325      7.32402         0.000825      0.000243      0.000596
      0.66828     14.42147      3.49568        -0.000150     -0.000540     -0.000518
      2.75787     16.46004      0.82810        -0.000149     -0.000528     -0.000209
      0.65343      8.92256     10.37948        -0.000185      0.000664      0.001592
      3.31450      8.22557     13.31525         0.000776      0.000819     -0.002413
      3.37820     12.05854     10.40570        -0.000125      0.000561      0.002282
      0.66544     -4.73455     22.85359        -0.000285      0.000207      0.000135
      3.24984      1.25412      1.69494        -0.000244     -0.000496     -0.000991
      0.42418      4.30816     22.04698         0.000298      0.001141      0.000653
      3.00615      7.41949      1.71896         0.000331     -0.000848     -0.001068
      0.15442     10.50172     21.99064        -0.000152     -0.000002      0.001103
      2.76080     13.62798      1.69248        -0.000087     -0.000701     -0.000943
      0.65991     -1.90146     21.99298        -0.000044      0.000597      0.000761
 -----------------------------------------------------------------------------------
    total drift:                                0.008098     -0.006456     -0.001398
```

Strain 2 is ε₂ = 1%.

```
point 1
DAV:  24    -0.101931003611E+04    0.41298E-06   -0.17779E-05  4040   0.261E-02
   1 F= -.10193100E+04 E0= -.10193100E+04  d E =-.714700E-20  mag=     2.0000
  in kB      -3.82508   -10.28967    -4.66603     0.72181    -0.06750     0.34687
  largest force 337.9 meV/Å
point 2
DAV:  12    -0.101934085424E+04    0.26150E-05   -0.40800E-06  3056   0.318E-02
   1 F= -.10193409E+04 E0= -.10193409E+04  d E =-.305704E-30  mag=     2.0000
  in kB      -2.56716    -4.61287    -2.34462     0.66431    -0.10712     0.05195
  largest force 16.2 meV/Å
point 3
DAV:  12    -0.101934052890E+04   -0.14183E-05   -0.16897E-06  2552   0.292E-02
   1 F= -.10193405E+04 E0= -.10193405E+04  d E =-.837340E-20  mag=     2.0000
  in kB      -2.56609    -4.84661    -2.32728     0.64267    -0.02873     0.06039
  largest force 26.4 meV/Å
point 4
DAV:  12    -0.101934113196E+04   -0.91028E-06   -0.19919E-06  2536   0.243E-02
   1 F= -.10193411E+04 E0= -.10193411E+04  d E =-.116956E-14  mag=     2.0000
  in kB      -2.64938    -4.95017    -2.47668     0.64772    -0.03475     0.06821
  largest force 6.8 meV/Å
point 5
DAV:  14    -0.101934116397E+04   -0.15140E-05   -0.97077E-07  2256   0.146E-02
   1 F= -.10193412E+04 E0= -.10193412E+04  d E =-.605163E-12  mag=     2.0000
  in kB      -2.69438    -5.12661    -2.53079     0.65046    -0.01910     0.08022
  largest force 19.1 meV/Å
point 6
DAV:  14    -0.101934125303E+04   -0.16955E-06   -0.71966E-07  2208   0.109E-02
   1 F= -.10193413E+04 E0= -.10193413E+04  d E =-.495195-143  mag=     2.0000
  in kB      -2.65539    -4.98199    -2.47293     0.65319    -0.04542     0.07343
  largest force 16.0 meV/Å
point 7
DAV:  14    -0.101934129174E+04   -0.39591E-06   -0.81853E-07  2208   0.990E-03
   1 F= -.10193413E+04 E0= -.10193413E+04  d E =-.939827-139  mag=     2.0000
  in kB      -2.67564    -4.91608    -2.49750     0.65452    -0.05875     0.06261
  largest force 12.2 meV/Å
point 8
DAV:  14    -0.101934137720E+04   -0.15020E-06   -0.87183E-07  2160   0.105E-02
   1 F= -.10193414E+04 E0= -.10193414E+04  d E =-.625346-135  mag=     2.0000
  in kB      -2.67729    -4.93306    -2.51250     0.65747    -0.05725     0.06914
  largest force 9.2 meV/Å
point 9
DAV:  14    -0.101934132803E+04   -0.24903E-06   -0.10197E-06  2184   0.132E-02
   1 F= -.10193413E+04 E0= -.10193413E+04  d E =-.224349-133  mag=     2.0000
  in kB      -2.65982    -4.95556    -2.48928     0.65928    -0.05656     0.07286
  largest force 18.9 meV/Å
point 10
DAV:  14    -0.101934137604E+04   -0.27106E-06   -0.92079E-07  2160   0.128E-02
   1 F= -.10193414E+04 E0= -.10193414E+04  d E =-.633443-132  mag=     2.0000
  in kB      -2.65263    -4.92311    -2.48364     0.65909    -0.05628     0.07120
  largest force 11.3 meV/Å
point 11
DAV:  24    -0.101934137502E+04   -0.11021E-05   -0.21164E-05  4488   0.280E-02
   1 F= -.10193414E+04 E0= -.10193414E+04  d E =-.100003E-29  mag=     2.0000
  in kB      -2.73045    -4.99010    -2.56701     0.65999    -0.05631     0.07066
  largest force 5.0 meV/Å
point 12
DAV:  14    -0.101934126458E+04   -0.62346E-06   -0.12620E-06  2520   0.121E-02
   1 F= -.10193413E+04 E0= -.10193413E+04  d E =-.739569E-27  mag=     2.0000
  in kB      -2.67138    -4.93263    -2.53695     0.66851    -0.05361     0.07121
  largest force 21.8 meV/Å
point 13
DAV:  14    -0.101934138559E+04   -0.15556E-06   -0.71175E-07  2304   0.118E-02
   1 F= -.10193414E+04 E0= -.10193414E+04  d E =-.815304E-17  mag=     2.0000
  in kB      -2.65392    -4.91701    -2.51331     0.66829    -0.05357     0.07491
  largest force 3.0 meV/Å
point 14
DAV:  14    -0.101934138562E+04   -0.10667E-07   -0.95327E-08  2184   0.406E-03
   1 F= -.10193414E+04 E0= -.10193414E+04  d E =-.808455E-13  mag=     2.0000
  in kB      -2.66225    -4.92514    -2.52175     0.66795    -0.05355     0.07454
  largest force 4.3 meV/Å
```

The last point's cell, positions and forces are:

```
  volume of cell :     1865.52
      direct lattice vectors                 reciprocal lattice vectors
     4.217336600 -0.002746500  0.001354000     0.237119977  0.009002441  0.007362987
    -0.712360600 18.778561500 -0.018737700     0.000030429  0.053266610  0.013269005
    -0.508817600 -5.869164400 23.562126700    -0.000013602  0.000041843  0.042451120

 POSITION                                       TOTAL-FORCE (eV/Angst)
 -----------------------------------------------------------------------------------
      3.61940      5.76038      6.15875        -0.000005      0.000194      0.000008
      0.23930     -0.17790     17.59910        -0.000200     -0.000074     -0.000006
      2.42781     11.96004      6.15074         0.000099      0.000247      0.000114
      0.86829      6.09471     17.60844         0.000098     -0.000097     -0.000105
      2.76680     -0.56054      6.03981         0.000014     -0.000128     -0.000080
     -0.57500     12.35554     17.51933         0.000162     -0.000275     -0.000009
      1.79731     13.35055     11.83453        -0.003185     -0.002615      0.000499
      0.94836     -2.29896     11.84635        -0.001400     -0.000739      0.001115
      3.58265      0.79993     11.85247        -0.000106     -0.000644      0.000409
      2.10148      3.96676     11.85425         0.001025      0.001927     -0.001210
      0.62605      7.08825     11.84261         0.003208      0.002678      0.000917
      3.36413     10.24697     11.85595         0.001204      0.002977      0.000299
      0.65878      0.47266     19.34057        -0.000308     -0.000472     -0.000448
      0.76016     -1.90414     17.02931        -0.000660      0.000409     -0.000982
      2.64135     13.53270     16.40763         0.000360     -0.000791     -0.000315
      2.53828      3.50682     20.27038         0.000137     -0.000524     -0.000156
      3.56814     -1.14445     13.27540        -0.000124      0.000267     -0.001634
      3.12615      1.17628      6.69283        -0.000294     -0.000649      0.001089
      3.11954      5.09895      4.44337         0.000106      0.000415      0.000230
      1.11052     16.95845      7.09146         0.000223      0.000694      0.000818
      1.17596      2.11765      3.46627        -0.000087      0.000254      0.000081
      3.28125      4.11320      0.81974        -0.000075     -0.000373      0.000082
      1.77691     15.27724     10.37235        -0.000442      0.000259      0.001844
      0.28269     14.56116     13.30046         0.000234      0.000051     -0.001569
      0.90160     -0.36202     10.39478        -0.000062      0.000228      0.001340
      0.42231      1.48395     22.89479         0.000080      0.000267      0.000293
      0.28055      6.75003     19.29877         0.000203     -0.000560     -0.000669
      0.55791      4.29966     17.10119         0.000188      0.000287     -0.001130
      3.49972      0.97100     16.42303        -0.000144     -0.000706     -0.000668
      2.27233      9.76657     20.21135         0.000054     -0.000477     -0.000619
      0.56565      5.15773     13.28737         0.000411     -0.000212     -0.001419
      3.16373      7.50995      6.71579         0.000269     -0.000582      0.000998
      2.93645     11.32829      4.42851         0.000088      0.000558      0.000516
      0.35188      4.59986      7.32940        -0.000198      0.000353      0.000593
      0.92018      8.31985      3.49674         0.000142     -0.000008      0.000157
      3.04270     10.36120      0.86851         0.000052     -0.000508     -0.000130
      3.61096      2.74274     10.40909        -0.000504      0.000141      0.001353
      2.01723      2.00769     13.27837        -0.000073      0.000925     -0.002204
      2.20736      5.91731     10.43317        -0.000303     -0.000577      0.001072
      0.16604      7.74054     22.86368         0.000060      0.000023     -0.000060
     -0.00768     12.98803     19.22572        -0.000013     -0.000535     -0.000555
     -0.13424     10.61598     16.91740         0.000079      0.000111     -0.000901
      1.76013      7.29000     16.42371        -0.000018     -0.000641     -0.000827
      2.78047     -2.78314     20.22248         0.000082     -0.000850     -0.000767
      1.78855     11.40605     13.28045        -0.000135      0.000076     -0.001584
      2.87623     13.70510      6.72759        -0.000141     -0.000572      0.000810
      2.65021     17.65739      4.29770        -0.000229      0.000152      0.000647
      1.46055     10.79063      7.30339         0.000441      0.000398      0.001064
      0.67809     14.57407      3.48047         0.000033     -0.000061      0.000180
      2.78770     16.61277      0.81405         0.000028     -0.000585      0.000020
      0.64915      9.02044     10.39009         0.000322      0.000389      0.001513
      3.35114      8.31677     13.30739        -0.000152     -0.000091     -0.001414
      3.40031     12.18369     10.42157        -0.000538      0.000741      0.002087
      0.67583     -4.78408     22.86814        -0.000092      0.000377      0.000088
      3.28664      1.29476      1.69275        -0.000117     -0.001266     -0.001173
      0.42346      4.31478     22.04643         0.000066      0.000366      0.000907
      3.03566      7.52269      1.71413        -0.000023     -0.000824     -0.001309
      0.15819     10.56676     21.99348         0.000118      0.000437      0.000974
      2.79180     13.78939      1.68966         0.000035     -0.001061     -0.001397
      0.66764     -1.96043     21.99495         0.000008      0.001298      0.001225
 -----------------------------------------------------------------------------------
    total drift:                                0.003233      0.001526      0.007806
```

Strain 2 reversed is ε₂ = −1%.

```
point 1
DAV:  23    -0.101931145687E+04   -0.13620E-05   -0.43384E-06  3128   0.455E-02
   1 F= -.10193115E+04 E0= -.10193115E+04  d E =-.850926E-61  mag=     1.9999
  in kB       0.43245     7.39568     1.14809    -0.72162    -0.02832    -0.25249
  largest force 365.2 meV/Å
point 2
DAV:  13    -0.101934156644E+04   -0.15426E-05   -0.22835E-06  2680   0.174E-02
   1 F= -.10193416E+04 E0= -.10193416E+04  d E =-.449337E-46  mag=     2.0000
  in kB      -0.59955     1.90894    -1.09279    -0.64568     0.10593     0.07502
  largest force 30.6 meV/Å
point 3
DAV:  12    -0.101934004144E+04   -0.16235E-05   -0.58390E-06  3024   0.332E-02
   1 F= -.10193400E+04 E0= -.10193400E+04  d E =-.290278E-25  mag=     2.0000
  in kB      -0.62300     1.74468    -1.12365    -0.62875     0.00388     0.07414
  largest force 64.6 meV/Å
point 4
DAV:  11    -0.101934216014E+04    0.27536E-05   -0.10955E-05  3712   0.688E-02
   1 F= -.10193422E+04 E0= -.10193422E+04  d E =-.126890E-20  mag=     2.0000
  in kB      -0.54779     2.00202    -0.97402    -0.63652    -0.00655     0.06030
  largest force 13.7 meV/Å
point 5
DAV:  14    -0.101934204157E+04   -0.11231E-05   -0.13680E-06  2312   0.122E-02
   1 F= -.10193420E+04 E0= -.10193420E+04  d E =-.147305E-17  mag=     2.0000
  in kB      -0.60039     1.95708    -1.00408    -0.64202    -0.02869     0.05199
  largest force 23.7 meV/Å
point 6
DAV:  14    -0.101934217453E+04   -0.46077E-06   -0.98557E-07  2256   0.981E-03
   1 F= -.10193422E+04 E0= -.10193422E+04  d E =-.168536E-15  mag=     2.0000
  in kB      -0.62180     1.93247    -1.04315    -0.64857     0.01277     0.05633
  largest force 13.4 meV/Å
point 7
DAV:  14    -0.101934220089E+04   -0.22472E-06   -0.74898E-07  2256   0.107E-02
   1 F= -.10193422E+04 E0= -.10193422E+04  d E =-.442605E-14  mag=     2.0000
  in kB      -0.58633     1.96160    -1.00855    -0.64568     0.02266     0.06587
  largest force 8.1 meV/Å
point 8
DAV:  24    -0.101934219871E+04   -0.99926E-06   -0.19011E-05  3976   0.316E-02
   1 F= -.10193422E+04 E0= -.10193422E+04  d E =-.844126E-42  mag=     2.0000
  in kB      -0.58568     1.95876    -1.01364    -0.64354     0.02225     0.06704
  largest force 6.8 meV/Å
point 9
DAV:  14    -0.101934205534E+04   -0.73333E-06   -0.16882E-06  2608   0.969E-03
   1 F= -.10193421E+04 E0= -.10193421E+04  d E =-.116027E-38  mag=     2.0000
  in kB      -0.61754     1.92608    -1.09544    -0.63948     0.02754     0.06753
  largest force 16.6 meV/Å
point 10
DAV:  14    -0.101934220811E+04   -0.25920E-06   -0.55718E-07  2328   0.847E-03
   1 F= -.10193422E+04 E0= -.10193422E+04  d E =-.140222E-29  mag=     2.0000
  in kB      -0.60605     1.94081    -1.06989    -0.64094     0.02122     0.06468
  largest force 14.4 meV/Å
point 11
DAV:  14    -0.101934219967E+04   -0.31877E-06   -0.13262E-06  2208   0.155E-02
   1 F= -.10193422E+04 E0= -.10193422E+04  d E =-.418897E-25  mag=     2.0000
  in kB      -0.58153     1.97003    -0.99506    -0.64948     0.01603     0.06221
  largest force 29.7 meV/Å
point 12
DAV:  14    -0.101934224935E+04   -0.48480E-06   -0.97187E-07  2208   0.897E-03
   1 F= -.10193422E+04 E0= -.10193422E+04  d E =-.355019E-21  mag=     2.0000
  in kB      -0.59994     1.95660    -1.02278    -0.64724     0.01349     0.05792
  largest force 9.7 meV/Å
point 13
DAV:  24    -0.101934219871E+04   -0.99904E-06   -0.19011E-05  3976   0.316E-02
   1 F= -.10193422E+04 E0= -.10193422E+04  d E =-.844126E-42  mag=     2.0000
  in kB      -0.58568     1.95876    -1.01364    -0.64354     0.02225     0.06704
  largest force 6.8 meV/Å
point 14
DAV:  14    -0.101934205533E+04   -0.73425E-06   -0.16882E-06  2608   0.969E-03
   1 F= -.10193421E+04 E0= -.10193421E+04  d E =-.116028E-38  mag=     2.0000
  in kB      -0.61754     1.92608    -1.09543    -0.63948     0.02754     0.06753
  largest force 16.6 meV/Å
point 15
DAV:  14    -0.101934220811E+04   -0.25956E-06   -0.55723E-07  2328   0.847E-03
   1 F= -.10193422E+04 E0= -.10193422E+04  d E =-.140221E-29  mag=     2.0000
  in kB      -0.60605     1.94080    -1.06989    -0.64094     0.02122     0.06468
  largest force 14.4 meV/Å
point 16
DAV:  14    -0.101934219969E+04   -0.31220E-06   -0.13247E-06  2208   0.155E-02
   1 F= -.10193422E+04 E0= -.10193422E+04  d E =-.418845E-25  mag=     2.0000
  in kB      -0.58161     1.96997    -0.99509    -0.64949     0.01604     0.06222
  largest force 29.7 meV/Å
point 17
DAV:  24    -0.101934219871E+04   -0.99897E-06   -0.19011E-05  3976   0.316E-02
   1 F= -.10193422E+04 E0= -.10193422E+04  d E =-.844126E-42  mag=     2.0000
  in kB      -0.58568     1.95876    -1.01364    -0.64354     0.02225     0.06704
  largest force 6.8 meV/Å
point 18
DAV:  14    -0.101934205515E+04   -0.72501E-06   -0.16870E-06  2608   0.970E-03
   1 F= -.10193421E+04 E0= -.10193421E+04  d E =-.116059E-38  mag=     2.0000
  in kB      -0.61712     1.92648    -1.09502    -0.63947     0.02756     0.06754
  largest force 16.6 meV/Å
point 19
DAV:  14    -0.101934220805E+04   -0.27061E-06   -0.54506E-07  2328   0.911E-03
   1 F= -.10193422E+04 E0= -.10193422E+04  d E =-.139250E-29  mag=     2.0000
  in kB      -0.59835     1.94829    -1.06219    -0.64086     0.02134     0.06489
  largest force 13.5 meV/Å
point 20
DAV:  14    -0.101934219101E+04   -0.52757E-06   -0.12336E-06  2232   0.130E-02
   1 F= -.10193422E+04 E0= -.10193422E+04  d E =-.436505E-25  mag=     2.0000
  in kB      -0.56494     1.98542    -0.97653    -0.64956     0.01612     0.06198
  largest force 18.6 meV/Å
point 21
DAV:  14    -0.101934226070E+04   -0.33141E-06   -0.12822E-06  2208   0.144E-02
   1 F= -.10193423E+04 E0= -.10193423E+04  d E =-.369818E-21  mag=     2.0000
  in kB      -0.58368     1.97625    -1.01361    -0.64634     0.01518     0.05876
  largest force 8.5 meV/Å
point 22
DAV:  14    -0.101934220087E+04   -0.60877E-06   -0.73017E-07  2208   0.885E-03
   1 F= -.10193422E+04 E0= -.10193422E+04  d E =-.621374E-18  mag=     2.0000
  in kB      -0.58482     1.96175    -1.00823    -0.64602     0.02224     0.06587
  largest force 11.4 meV/Å
point 23
DAV:  14    -0.101934220108E+04   -0.11023E-07   -0.82471E-08  2112   0.311E-03
   1 F= -.10193422E+04 E0= -.10193422E+04  d E =-.223746E-15  mag=     2.0000
  in kB      -0.59305     1.95444    -1.01632    -0.64595     0.02192     0.06547
  largest force 7.4 meV/Å
```

The last point's cell, positions and forces are:

```
  volume of cell :     1828.58
      direct lattice vectors                 reciprocal lattice vectors
     4.217336600 -0.002692100  0.001354000     0.237119977  0.009184309  0.007362987
    -0.712360600 18.406708700 -0.018737700     0.000030429  0.054342703  0.013269005
    -0.508817600 -5.752943400 23.562126700    -0.000013602  0.000042688  0.042451120

 POSITION                                       TOTAL-FORCE (eV/Angst)
 -----------------------------------------------------------------------------------
      3.63191      5.65455      6.18314         0.000281     -0.001310     -0.000969
      0.24080     -0.17417     17.58595         0.000773      0.001309      0.000948
      2.43589     11.73722      6.16824         0.000401     -0.000871     -0.001162
      0.88114      5.98170     17.59400         0.000890      0.001650      0.000845
      2.74930     -0.53516      6.04638         0.000355     -0.001667     -0.001750
     -0.59200     12.12114     17.49426         0.000205      0.000892      0.000877
      1.79306     13.06745     11.83118         0.004203     -0.001747     -0.001022
      0.94592     -2.27258     11.84800        -0.002104     -0.002973     -0.000865
      3.58483      0.76735     11.86306        -0.006078     -0.001285      0.000819
      2.10372      3.87299     11.86444        -0.007354     -0.000361     -0.000099
      0.63005      6.93065     11.84666        -0.000907     -0.001327     -0.002444
      3.36848     10.03416     11.85430        -0.002381      0.000730     -0.001225
      0.65936      0.51030     19.31390         0.002056     -0.000371     -0.000241
      0.79054     -1.89616     17.03360        -0.001800     -0.000603     -0.000929
      2.60043     13.27101     16.37628        -0.000166      0.000181     -0.000210
      2.54049      3.47909     20.27641         0.000552      0.000244     -0.000090
      3.56262     -1.15771     13.29113         0.000587      0.001642     -0.000974
      3.12117      1.20610      6.67779        -0.000218      0.000923      0.001075
      3.11881      4.95348      4.48848        -0.000039      0.000585      0.000272
      1.06781     16.63992      7.10675         0.000469      0.000144      0.000603
      1.17386      2.04976      3.45298        -0.000176      0.000120      0.000331
      3.28130      4.04589      0.82384         0.000050      0.000888      0.000083
      1.76960     14.96903     10.35536        -0.000045      0.000694      0.002177
      0.28485     14.24223     13.31581         0.000001      0.000239     -0.001543
      0.89616     -0.35901     10.38641        -0.001647     -0.000355      0.001844
      0.42005      1.44499     22.88819         0.000286     -0.000353     -0.000015
      0.27334      6.66481     19.26504         0.001165     -0.000257      0.000047
      0.57168      4.18146     17.10828        -0.000988     -0.000990     -0.000501
      3.47498      0.94132     16.40029         0.000614      0.000918      0.000250
      2.27330      9.61897     20.20978        -0.000158      0.000306      0.000102
      0.56613      5.02817     13.31046        -0.000443      0.000407     -0.001355
      3.16187      7.40768      6.71429        -0.000488      0.000728      0.001237
      2.93995     11.06554      4.46088         0.001027      0.000746      0.000760
      0.38884      4.52807      7.36661        -0.000722     -0.000187      0.000638
      0.91628      8.11729      3.49487         0.000323      0.000038     -0.000145
      3.04321     10.17038      0.87963         0.000250      0.000551     -0.000093
      3.60974      2.68350     10.40510         0.000760     -0.002009      0.001040
      2.00330      1.93275     13.29192         0.002123      0.000886     -0.000539
      2.22397      5.80092     10.43403         0.002352      0.000026      0.001190
      0.16512      7.58169     22.85239         0.000114     -0.000372      0.000136
     -0.01114     12.78369     19.18378         0.000497     -0.000419     -0.000326
     -0.13748     10.37959     16.91006         0.000528      0.000189     -0.001391
      1.78919      7.15475     16.40056        -0.000725     -0.000102     -0.001113
      2.78135     -2.68921     20.22489         0.000194      0.000361      0.000437
      1.78457     11.14808     13.28939         0.002152     -0.000687      0.000315
      2.91741     13.48087      6.72003        -0.000951      0.000431      0.001773
      2.64898     17.27482      4.32262        -0.000485      0.000487     -0.000107
      1.44227     10.60672      7.33634         0.000689     -0.000129      0.000132
      0.67697     14.25217      3.47397         0.000296      0.000471     -0.000223
      2.78839     16.30284      0.81783         0.000004      0.000546     -0.000044
      0.65046      8.83555     10.37635         0.000243      0.000315      0.001659
      3.35888      8.13046     13.32090         0.001629      0.001346     -0.001105
      3.40593     11.94451     10.40799         0.001115     -0.000606      0.000987
      0.67484     -4.69543     22.85492        -0.000107     -0.000613      0.000045
      3.28518      1.21940      1.68568        -0.000277     -0.000559      0.000295
      0.42502      4.28325     22.05075         0.000610      0.000872     -0.000217
      3.03253      7.32332      1.71393         0.000303     -0.001071      0.000136
      0.15851     10.41593     21.99050         0.000021      0.000940     -0.000537
      2.79114     13.47127      1.68462         0.000114     -0.000599     -0.000008
      0.66782     -1.86252     21.99298         0.000028      0.001018      0.000184
 -----------------------------------------------------------------------------------
    total drift:                               -0.003611     -0.006596      0.002678
```

Strain 3 is ε₃ = 1%.

```
point 1
DAV:  24    -0.101931522755E+04   -0.25029E-05   -0.16528E-05  3840   0.305E-02
   1 F= -.10193152E+04 E0= -.10193152E+04  d E =-.470688E-37  mag=     2.0000
  in kB      -4.44842    -4.53090    -9.02542     0.15910    -0.47906     0.67276
  largest force 303.1 meV/Å
point 2
DAV:  14    -0.101935024415E+04    0.17917E-06   -0.10828E-05  3392   0.306E-02
   1 F= -.10193502E+04 E0= -.10193502E+04  d E =-.656191E-42  mag=     2.0000
  in kB      -2.01794    -2.28713    -2.61217    -0.06950     0.03921    -0.06516
  largest force 53.4 meV/Å
point 3
DAV:  14    -0.101934674890E+04    0.75905E-06   -0.12859E-05  3768   0.386E-02
   1 F= -.10193467E+04 E0= -.10193467E+04  d E =-.125263E-30  mag=     2.0000
  in kB      -1.83248    -2.04161    -2.19222    -0.05817     0.14898    -0.02894
  largest force 62.9 meV/Å
point 4
DAV:  15    -0.101935101315E+04    0.19160E-05   -0.18502E-06  2576   0.198E-02
   1 F= -.10193510E+04 E0= -.10193510E+04  d E =-.179334E-23  mag=     2.0000
  in kB      -2.19920    -2.38443    -3.05037    -0.04984     0.03433     0.04534
  largest force 17.7 meV/Å
point 5
DAV:  14    -0.101935093649E+04   -0.88068E-07   -0.11942E-06  2312   0.111E-02
   1 F= -.10193509E+04 E0= -.10193509E+04  d E =-.185427E-21  mag=     2.0000
  in kB      -2.17344    -2.38998    -3.01086    -0.04735     0.04682     0.07169
  largest force 25.0 meV/Å
point 6
DAV:  14    -0.101935115370E+04   -0.82909E-06   -0.93294E-07  2280   0.133E-02
   1 F= -.10193512E+04 E0= -.10193512E+04  d E =-.517377E-21  mag=     2.0000
  in kB      -2.21214    -2.43766    -2.99836    -0.05688     0.05206     0.07230
  largest force 14.2 meV/Å
point 7
DAV:  14    -0.101935116242E+04   -0.13923E-06   -0.12578E-06  2376   0.116E-02
   1 F= -.10193512E+04 E0= -.10193512E+04  d E =-.274954E-20  mag=     2.0000
  in kB      -2.18089    -2.37510    -2.94767    -0.06070     0.04235     0.06937
  largest force 19.8 meV/Å
point 8
DAV:  14    -0.101935128184E+04   -0.37806E-06   -0.91749E-07  2232   0.116E-02
   1 F= -.10193513E+04 E0= -.10193513E+04  d E =-.155676E-19  mag=     2.0000
  in kB      -2.22954    -2.42076    -3.00317    -0.06221     0.02590     0.06932
  largest force 13.6 meV/Å
point 9
DAV:  24    -0.101935128059E+04    0.17038E-06   -0.94458E-06  3528   0.233E-02
   1 F= -.10193513E+04 E0= -.10193513E+04  d E =-.796949E-55  mag=     2.0000
  in kB      -2.16330    -2.36028    -2.93833    -0.05897     0.02812     0.07218
  largest force 12.2 meV/Å
point 10
DAV:  14    -0.101935083606E+04    0.29682E-06   -0.18327E-06  2544   0.148E-02
   1 F= -.10193508E+04 E0= -.10193508E+04  d E =-.423618E-34  mag=     2.0000
  in kB      -2.21314    -2.45415    -3.01887    -0.06165     0.06032     0.07284
  largest force 40.0 meV/Å
point 11
DAV:  14    -0.101935132571E+04   -0.29073E-06   -0.94528E-07  2344   0.119E-02
   1 F= -.10193513E+04 E0= -.10193513E+04  d E =-.294085E-25  mag=     2.0000
  in kB      -2.20687    -2.44000    -2.99618    -0.05894     0.04933     0.07516
  largest force 13.4 meV/Å
point 12
DAV:  14    -0.101935126504E+04   -0.16466E-06   -0.96106E-07  2256   0.125E-02
   1 F= -.10193513E+04 E0= -.10193513E+04  d E =-.155977E-21  mag=     2.0000
  in kB      -2.17731    -2.41912    -2.95799    -0.06019     0.05749     0.07232
  largest force 21.9 meV/Å
point 13
DAV:  14    -0.101935133679E+04    0.71843E-07   -0.17304E-06  2184   0.184E-02
   1 F= -.10193513E+04 E0= -.10193513E+04  d E =-.124714E-18  mag=     2.0000
  in kB      -2.17515    -2.39194    -2.94246    -0.06364     0.03770     0.06684
  largest force 21.9 meV/Å
point 14
DAV:  14    -0.101935110913E+04   -0.14351E-05   -0.11087E-06  2288   0.116E-02
   1 F= -.10193511E+04 E0= -.10193511E+04  d E =-.671654E-16  mag=     2.0000
  in kB      -2.19010    -2.39418    -2.98475    -0.05569     0.02743     0.06446
  largest force 30.7 meV/Å
point 15
DAV:  14    -0.101935134749E+04   -0.53363E-06   -0.71971E-07  2256   0.120E-02
   1 F= -.10193513E+04 E0= -.10193513E+04  d E =-.695064E-14  mag=     2.0000
  in kB      -2.20203    -2.41677    -2.96654    -0.06224     0.04175     0.06508
  largest force 11.5 meV/Å
point 16
DAV:  24    -0.101935134523E+04   -0.16249E-05   -0.13933E-05  3824   0.309E-02
   1 F= -.10193513E+04 E0= -.10193513E+04  d E =-.635249E-49  mag=     1.9999
  in kB      -2.17274    -2.39037    -2.94020    -0.05911     0.04275     0.06854
  largest force 8.8 meV/Å
point 17
DAV:  14    -0.101935088765E+04   -0.44447E-06   -0.11239E-06  2520   0.109E-02
   1 F= -.10193509E+04 E0= -.10193509E+04  d E =-.283469E-46  mag=     2.0000
  in kB      -2.19732    -2.42727    -3.02362    -0.05742     0.04922     0.07917
  largest force 24.3 meV/Å
point 18
DAV:  14    -0.101935134216E+04   -0.23012E-06   -0.77907E-07  2328   0.880E-03
   1 F= -.10193513E+04 E0= -.10193513E+04  d E =-.187097E-27  mag=     2.0000
  in kB      -2.20168    -2.42919    -2.99888    -0.05920     0.04888     0.07548
  largest force 4.5 meV/Å
point 19
DAV:  14    -0.101935134124E+04    0.11190E-07   -0.10444E-07  2184   0.385E-03
   1 F= -.10193513E+04 E0= -.10193513E+04  d E =-.156574E-20  mag=     2.0000
  in kB      -2.18595    -2.41321    -2.98179    -0.05910     0.04955     0.07561
  largest force 4.4 meV/Å
```

The last point's cell, positions and forces are:

```
  volume of cell :     1865.52
      direct lattice vectors                 reciprocal lattice vectors
     4.217336600 -0.002719300  0.001367500     0.237119977  0.009092466  0.007290086
    -0.712360600 18.592635100 -0.018925100     0.000030429  0.053799276  0.013137629
    -0.508817600 -5.811053900 23.797748000    -0.000013602  0.000042261  0.042030812

 POSITION                                       TOTAL-FORCE (eV/Angst)
 -----------------------------------------------------------------------------------
      3.61534      5.69987      6.23560        -0.000179     -0.000063     -0.000149
      0.24059     -0.16479     17.77352         0.000085     -0.000062      0.000343
      2.42690     11.83140      6.22173        -0.000037      0.000037     -0.000106
      0.87191      6.05546     17.78107        -0.000175     -0.000041      0.000310
      2.77208     -0.54329      6.08960         0.000087     -0.000011     -0.000197
     -0.56913     12.24535     17.68159         0.000109      0.000092      0.000335
      1.79238     13.20382     11.93519         0.000775      0.000527      0.000057
      0.94283     -2.29083     11.95144        -0.001272     -0.000354     -0.001968
      3.58821      0.78451     11.98352        -0.000468      0.000100     -0.000026
      2.10296      3.91616     11.99379         0.000903      0.001051     -0.001467
      0.62663      7.00354     11.98124         0.003812      0.000339      0.002136
      3.36517     10.13597     11.97863         0.000174     -0.000265      0.000100
      0.65275      0.51854     19.50392        -0.000188     -0.000460     -0.000516
      0.77048     -1.89880     17.23673        -0.000350      0.000671     -0.000928
      2.64547     13.39105     16.53843         0.000494     -0.000883     -0.000732
      2.53152      3.53112     20.50116        -0.000064      0.000389     -0.000072
      3.57362     -1.15436     13.40224         0.000042      0.000680     -0.002257
      3.14546      1.20606      6.70045        -0.000274     -0.001133      0.001148
      3.11980      4.99383      4.53781         0.000116      0.000020      0.000701
      1.11226     16.82320      7.17672         0.000473      0.001115      0.001028
      1.17758      2.06055      3.45736        -0.000057     -0.000876      0.000733
      3.28203      4.07689      0.83111        -0.000055     -0.000090     -0.000111
      1.77082     15.11992     10.46658        -0.000505      0.000126      0.001885
      0.28120     14.39656     13.41093         0.000115      0.000355     -0.002121
      0.89723     -0.35950     10.50547        -0.000329      0.000112      0.002160
      0.41446      1.46751     23.10674        -0.000047      0.000405      0.000108
      0.28624      6.74048     19.45958         0.000155     -0.000305     -0.000582
      0.55245      4.25403     17.30174         0.000166      0.000912     -0.001201
      3.49910      0.95510     16.57091         0.000579     -0.000696     -0.001099
      2.27569      9.73267     20.44610        -0.000075     -0.000173      0.000077
      0.56884      5.08872     13.43831         0.000540      0.000014     -0.001730
      3.15124      7.46151      6.74667         0.000173     -0.000911      0.001334
      2.92654     11.16325      4.51123        -0.000153      0.000451      0.000876
      0.35077      4.57779      7.44193        -0.000593      0.000730      0.001029
      0.91209      8.17845      3.49506        -0.000062     -0.000018      0.000080
      3.03536     10.26214      0.88765        -0.000047     -0.000593     -0.000253
      3.60981      2.71433     10.53454        -0.000296     -0.000813      0.002016
      2.01841      1.96557     13.41804        -0.000172     -0.000347     -0.002424
      2.20753      5.85211     10.56411        -0.000710     -0.000371      0.001690
      0.16655      7.66427     23.07966        -0.000026      0.000470     -0.000101
     -0.00480     12.91627     19.37332        -0.000232     -0.000325     -0.000945
     -0.12274     10.49325     17.12053        -0.000338      0.000953     -0.000930
      1.77043      7.22403     16.57451        -0.000458     -0.000954     -0.000917
      2.78037     -2.70735     20.45350        -0.000063      0.000061     -0.000153
      1.78715     11.28046     13.40173         0.000068     -0.000352     -0.002587
      2.88995     13.58436      6.76352        -0.000512     -0.001193      0.001297
      2.64458     17.44600      4.35811        -0.000204      0.000391      0.000943
      1.45368     10.69409      7.40184         0.000440      0.001067      0.001188
      0.67727     14.37507      3.48274        -0.000057      0.000064      0.000540
      2.78965     16.45504      0.83468        -0.000107     -0.000443      0.000078
      0.64566      8.91771     10.51019        -0.000126      0.000423      0.002487
      3.35383      8.22304     13.44648        -0.000019      0.000277     -0.002501
      3.39762     12.05140     10.52250        -0.000457     -0.000263      0.001750
      0.67616     -4.73599     23.08194        -0.000065      0.000268     -0.000017
      3.28855      1.24708      1.68280        -0.000083     -0.000511     -0.000868
      0.41664      4.30995     22.28783        -0.000063      0.000172      0.000878
      3.02853      7.41079      1.70216        -0.000168     -0.000236     -0.001316
      0.16064     10.50368     22.23828        -0.000074      0.000222      0.001129
      2.79159     13.61900      1.68198        -0.000146     -0.000498     -0.001115
      0.66685     -1.90048     22.23061         0.000004      0.000747      0.000955
 -----------------------------------------------------------------------------------
    total drift:                                0.003813      0.001410      0.014107
```

Strain 3 reversed is ε₃ = −1%.

```
point 1
DAV:  23    -0.101932037437E+04    0.30297E-06   -0.40119E-06  3160   0.365E-02
   1 F= -.10193204E+04 E0= -.10193204E+04  d E =-.451123E-69  mag=     2.0000
  in kB       1.19003     1.20792     5.78498    -0.12215     0.46865    -0.59821
  largest force 326.6 meV/Å
point 2
DAV:  13    -0.101935282940E+04   -0.25552E-05   -0.30958E-06  2856   0.391E-02
   1 F= -.10193528E+04 E0= -.10193528E+04  d E =-.145963E-39  mag=     2.0000
  in kB      -1.18732    -1.01204    -0.47248     0.12199    -0.11299     0.15661
  largest force 53.9 meV/Å
point 3
DAV:  16    -0.101934998767E+04   -0.71954E-06   -0.84446E-06  3280   0.199E-02
   1 F= -.10193500E+04 E0= -.10193500E+04  d E =-.106673E-19  mag=     2.0000
  in kB      -1.38638    -1.26311    -0.88866     0.11029    -0.20866     0.14785
  largest force 74.1 meV/Å
point 4
DAV:  14    -0.101935427347E+04    0.12581E-05   -0.16787E-05  4048   0.259E-02
   1 F= -.10193543E+04 E0= -.10193543E+04  d E =-.114625E-15  mag=     2.0000
  in kB      -1.05393    -0.85769    -0.18005     0.09978    -0.14293     0.07348
  largest force 17.2 meV/Å
point 5
DAV:  14    -0.101935249482E+04    0.13257E-05   -0.54424E-06  2864   0.196E-02
   1 F= -.10193525E+04 E0= -.10193525E+04  d E =-.105165E-13  mag=     2.0000
  in kB      -0.98576    -0.81507     0.00491     0.06968    -0.16446     0.02830
  largest force 51.8 meV/Å
point 6
DAV:  14    -0.101935428679E+04   -0.10043E-05   -0.18549E-06  2448   0.161E-02
   1 F= -.10193543E+04 E0= -.10193543E+04  d E =-.127045E-11  mag=     2.0000
  in kB      -1.11588    -0.90863    -0.17924     0.08397    -0.14566     0.06854
  largest force 27.4 meV/Å
point 7
DAV:  24    -0.101935426393E+04   -0.12467E-06   -0.12446E-05  3608   0.244E-02
   1 F= -.10193543E+04 E0= -.10193543E+04  d E =-.800979E-54  mag=     1.9999
  in kB      -1.07712    -0.88233    -0.20310     0.09981    -0.14258     0.07662
  largest force 18.7 meV/Å
point 8
DAV:  14    -0.101935407720E+04    0.50841E-06   -0.11187E-06  2544   0.148E-02
   1 F= -.10193541E+04 E0= -.10193541E+04  d E =-.432072E-39  mag=     2.0000
  in kB      -1.12495    -0.94043    -0.25455     0.09531    -0.13010     0.08242
  largest force 39.0 meV/Å
point 9
DAV:  14    -0.101935450532E+04   -0.16922E-06   -0.11123E-06  2392   0.127E-02
   1 F= -.10193545E+04 E0= -.10193545E+04  d E =-.644421E-24  mag=     2.0000
  in kB      -1.12396    -0.93233    -0.23584     0.09632    -0.13233     0.07633
  largest force 14.8 meV/Å
point 10
DAV:  14    -0.101935435541E+04   -0.83671E-06   -0.73055E-07  2256   0.128E-02
   1 F= -.10193544E+04 E0= -.10193544E+04  d E =-.268669E-20  mag=     2.0000
  in kB      -1.10583    -0.90500    -0.18684     0.09048    -0.12725     0.07079
  largest force 31.2 meV/Å
point 11
DAV:  14    -0.101935459346E+04   -0.17196E-06   -0.97211E-07  2208   0.129E-02
   1 F= -.10193546E+04 E0= -.10193546E+04  d E =-.117891E-18  mag=     2.0000
  in kB      -1.10356    -0.89576    -0.20161     0.09370    -0.14148     0.07551
  largest force 15.4 meV/Å
point 12
DAV:  14    -0.101935434701E+04   -0.64298E-06   -0.11547E-06  2280   0.103E-02
   1 F= -.10193543E+04 E0= -.10193543E+04  d E =-.133600E-17  mag=     2.0000
  in kB      -1.15388    -0.95377    -0.26584     0.09630    -0.13780     0.08038
  largest force 20.5 meV/Å
point 13
DAV:  14    -0.101935457769E+04   -0.61197E-06   -0.80000E-07  2208   0.110E-02
   1 F= -.10193546E+04 E0= -.10193546E+04  d E =-.695294E-17  mag=     2.0000
  in kB      -1.11317    -0.90173    -0.19975     0.09037    -0.13759     0.07090
  largest force 6.8 meV/Å
point 14
DAV:  14    -0.101935445980E+04   -0.46437E-06   -0.62858E-07  2208   0.943E-03
   1 F= -.10193545E+04 E0= -.10193545E+04  d E =-.368666E-16  mag=     2.0000
  in kB      -1.11550    -0.90388    -0.20654     0.09248    -0.13469     0.07569
  largest force 13.5 meV/Å
point 15
DAV:  14    -0.101935455481E+04   -0.53195E-07   -0.99232E-07  2160   0.127E-02
   1 F= -.10193546E+04 E0= -.10193546E+04  d E =-.160531E-15  mag=     2.0000
  in kB      -1.10993    -0.90522    -0.20292     0.09287    -0.14020     0.07651
  largest force 13.1 meV/Å
point 16
DAV:  14    -0.101935452040E+04   -0.27433E-06   -0.79220E-07  2232   0.102E-02
   1 F= -.10193545E+04 E0= -.10193545E+04  d E =-.188677E-14  mag=     2.0000
  in kB      -1.09340    -0.88070    -0.18433     0.09151    -0.13250     0.07614
  largest force 16.4 meV/Å
point 17
DAV:  14    -0.101935453411E+04   -0.12277E-06   -0.12450E-06  2208   0.145E-02
   1 F= -.10193545E+04 E0= -.10193545E+04  d E =-.854567E-14  mag=     2.0000
  in kB      -1.08504    -0.87790    -0.17684     0.09376    -0.13966     0.08067
  largest force 20.2 meV/Å
point 18
DAV:  14    -0.101935444548E+04   -0.69277E-06   -0.75526E-07  2208   0.120E-02
   1 F= -.10193544E+04 E0= -.10193544E+04  d E =-.559605E-13  mag=     2.0000
  in kB      -1.09685    -0.88652    -0.19161     0.09530    -0.13689     0.07348
  largest force 26.0 meV/Å
point 19
DAV:  14    -0.101935451738E+04   -0.40421E-06   -0.82876E-07  2288   0.742E-03
   1 F= -.10193545E+04 E0= -.10193545E+04  d E =-.344765E-12  mag=     2.0000
  in kB      -1.11980    -0.90712    -0.20751     0.08929    -0.13889     0.07480
  largest force 10.1 meV/Å
point 20
DAV:  14    -0.101935457769E+04    0.29468E-08   -0.80251E-07  2152   0.124E-02
   1 F= -.10193546E+04 E0= -.10193546E+04  d E =-.188199E-11  mag=     2.0000
  in kB      -1.11773    -0.90490    -0.20283     0.08972    -0.13802     0.07089
  largest force 12.5 meV/Å
point 21
DAV:  14    -0.101935457812E+04   -0.22097E-07   -0.72104E-08  2016   0.335E-03
   1 F= -.10193546E+04 E0= -.10193546E+04  d E =-.443165-143  mag=     2.0000
  in kB      -1.11031    -0.89818    -0.19674     0.09017    -0.13789     0.07106
  largest force 5.2 meV/Å
```

The last point's cell, positions and forces are:

```
  volume of cell :     1828.58
      direct lattice vectors                 reciprocal lattice vectors
     4.217336600 -0.002719300  0.001340500     0.237119976  0.009092466  0.007437360
    -0.712360600 18.592635100 -0.018550300     0.000030429  0.053799276  0.013403035
    -0.508817600 -5.811053900 23.326505400    -0.000013602  0.000042261  0.042879919

 POSITION                                       TOTAL-FORCE (eV/Angst)
 -----------------------------------------------------------------------------------
      3.62980      5.71301      6.11405        -0.000300     -0.000020     -0.000021
      0.24641     -0.18025     17.40918        -0.000156      0.000110     -0.000090
      2.43254     11.85906      6.09901        -0.000188     -0.000063     -0.000210
      0.87253      6.03043     17.42414        -0.000129     -0.000002     -0.000058
      2.75115     -0.55267      5.99351         0.000368      0.000203     -0.000198
     -0.59378     12.24127     17.32590         0.000148      0.000002      0.000114
      1.79418     13.20189     11.71735         0.001302      0.001662     -0.002102
      0.94321     -2.29223     11.73132         0.001087      0.001595     -0.001473
      3.58114      0.78108     11.73698        -0.002675     -0.001919      0.000136
      2.10245      3.91593     11.73617        -0.003551     -0.001805      0.002389
      0.62830      7.00323     11.72252         0.004016      0.000641     -0.000843
      3.36497     10.13594     11.72810         0.002054      0.000308      0.004754
      0.67517      0.47788     19.14504         0.000561     -0.000246      0.000298
      0.78145     -1.89824     16.83055        -0.000093      0.000088     -0.000819
      2.59961     13.41786     16.23579        -0.000672     -0.001060     -0.001092
      2.54634      3.47137     20.04942         0.000104     -0.000298      0.000539
      3.55543     -1.15666     13.15921        -0.000160     -0.000327     -0.000511
      3.11108      1.17712      6.66198        -0.001268     -0.000380      0.000783
      3.11463      5.04903      4.40449         0.000033      0.000539     -0.000632
      1.07386     16.77842      7.02218        -0.000865     -0.000537     -0.000724
      1.17491      2.10095      3.45713        -0.000152     -0.000333     -0.000504
      3.28380      4.08716      0.81617        -0.000418      0.000155      0.000143
      1.77224     15.11741     10.25191         0.000477     -0.000029     -0.000863
      0.28085     14.39550     13.19145         0.001124     -0.001250     -0.000351
      0.89484     -0.36639     10.27384         0.000918      0.000507      0.000044
      0.42658      1.46596     22.66967         0.000328     -0.000278      0.000122
      0.26731      6.69101     19.10578         0.000156     -0.000209      0.000104
      0.56609      4.23577     16.91682         0.000747     -0.000130     -0.000780
      3.48392      0.96137     16.24628         0.000120      0.000280      0.000144
      2.27081      9.67370     19.97698        -0.000151     -0.000277     -0.000046
      0.55999      5.08587     13.17169         0.001124      0.001908      0.001530
      3.16670      7.45608      6.68256         0.000811     -0.000025      0.000840
      2.94938     11.22141      4.38208         0.000493      0.000630     -0.000247
      0.38294      4.55412      7.26796         0.000471     -0.000228     -0.000652
      0.92299      8.24695      3.49252         0.000176     -0.000436     -0.000650
      3.04925     10.27415      0.86474         0.000263      0.000024     -0.000001
      3.61292      2.70969     10.28814        -0.000582      0.000153      0.000419
      2.00029      1.96556     13.15802        -0.000893      0.000384      0.000292
      2.22537      5.85880     10.31774        -0.000171     -0.001428     -0.000501
      0.16654      7.66387     22.63092        -0.000346      0.000356      0.000054
     -0.00854     12.87230     19.02678        -0.000884     -0.000034      0.000032
     -0.14560     10.50994     16.70799        -0.000841     -0.000046     -0.001195
      1.77587      7.22427     16.24840         0.000231      0.000025     -0.000558
      2.78527     -2.74961     19.99677        -0.000357      0.000058      0.001022
      1.78632     11.26830     13.16259        -0.000505      0.000047      0.000115
      2.89633     13.59656      6.68322        -0.000233      0.000510      0.000336
      2.65850     17.48117      4.25987        -0.000787      0.000176     -0.000460
      1.44331     10.69753      7.23951         0.000131      0.000346      0.000353
      0.67987     14.44091      3.46812        -0.000184      0.000802     -0.000427
      2.78772     16.46571      0.80088        -0.000312      0.000066     -0.000163
      0.65471      8.92322     10.26293         0.001117      0.001367      0.000645
      3.35707      8.22112     13.18882        -0.000573     -0.000840      0.000242
      3.40833     12.06400     10.29886        -0.000186     -0.000394      0.000171
      0.67755     -4.73890     22.63539        -0.000372     -0.000157      0.000053
      3.28609      1.26432      1.68954        -0.000262     -0.000018      0.000008
      0.43068      4.30068     21.81427         0.000097      0.000136      0.000562
      3.03866      7.43182      1.71822         0.000383     -0.000489     -0.000330
      0.15685     10.49296     21.75040        -0.000281     -0.000030      0.000290
      2.79372     13.63903      1.68556        -0.000127     -0.000041     -0.000313
      0.67180     -1.91017     21.76160        -0.000164      0.000251      0.000279
 -----------------------------------------------------------------------------------
    total drift:                                0.012527     -0.013280     -0.000344
```

Strain 4 is ε₄ = 1.5%.

```
point 1
DAV:  24    -0.101932739799E+04    0.10311E-06   -0.97927E-06  3496   0.240E-02
   1 F= -.10193274E+04 E0= -.10193274E+04  d E =-.158611E-46  mag=     2.0000
  in kB      -1.76356    -1.60429    -2.37469     0.29334    -3.85271     0.14286
  largest force 247.3 meV/Å
point 2
DAV:  13    -0.101935456674E+04   -0.12326E-05   -0.64069E-06  3088   0.260E-02
   1 F= -.10193546E+04 E0= -.10193546E+04  d E =-.188881E-41  mag=     2.0000
  in kB      -1.49634    -1.81382    -1.61219     0.01395    -0.38741    -0.08219
  largest force 16.6 meV/Å
point 3
DAV:  12    -0.101935474218E+04   -0.23764E-05   -0.18065E-06  2592   0.283E-02
   1 F= -.10193547E+04 E0= -.10193547E+04  d E =-.183370E-21  mag=     2.0000
  in kB      -1.49218    -1.69925    -1.48567     0.04114    -0.42430    -0.03874
  largest force 26.2 meV/Å
point 4
DAV:  12    -0.101935546819E+04   -0.26566E-05   -0.12811E-06  2472   0.231E-02
   1 F= -.10193555E+04 E0= -.10193555E+04  d E =-.992855E-14  mag=     2.0000
  in kB      -1.57716    -1.72991    -1.60812     0.06185    -0.56658    -0.04525
  largest force 9.1 meV/Å
point 5
DAV:  14    -0.101935560451E+04   -0.69239E-06   -0.14941E-06  2312   0.106E-02
   1 F= -.10193556E+04 E0= -.10193556E+04  d E =-.198092-142  mag=     2.0000
  in kB      -1.55160    -1.73031    -1.59257     0.04812    -0.57958    -0.08013
  largest force 11.4 meV/Å
point 6
DAV:  14    -0.101935562113E+04   -0.32784E-06   -0.83065E-07  2208   0.109E-02
   1 F= -.10193556E+04 E0= -.10193556E+04  d E =-.832477-136  mag=     2.0000
  in kB      -1.53335    -1.72848    -1.57596     0.04788    -0.56600    -0.08366
  largest force 13.7 meV/Å
point 7
DAV:  14    -0.101935565934E+04   -0.49538E-06   -0.11236E-06  2208   0.140E-02
   1 F= -.10193557E+04 E0= -.10193557E+04  d E =-.138128-131  mag=     2.0000
  in kB      -1.53615    -1.71352    -1.56191     0.05019    -0.56110    -0.07051
  largest force 13.8 meV/Å
point 8
DAV:  23    -0.101935559749E+04   -0.26073E-05   -0.41882E-06  3152   0.354E-02
   1 F= -.10193556E+04 E0= -.10193556E+04  d E =-.720312E-59  mag=     1.9999
  in kB      -1.59112    -1.77092    -1.63814     0.05019    -0.58026    -0.07872
  largest force 6.7 meV/Å
point 9
DAV:  14    -0.101935559863E+04   -0.31388E-06   -0.10276E-06  2544   0.121E-02
   1 F= -.10193556E+04 E0= -.10193556E+04  d E =-.421267E-22  mag=     2.0000
  in kB      -1.53905    -1.74235    -1.59975     0.05392    -0.55321    -0.06555
  largest force 16.7 meV/Å
point 10
DAV:  14    -0.101935566391E+04   -0.59399E-06   -0.60781E-07  2352   0.948E-03
   1 F= -.10193557E+04 E0= -.10193557E+04  d E =-.161890E-27  mag=     2.0000
  in kB      -1.53356    -1.73389    -1.58750     0.05100    -0.53915    -0.07244
  largest force 10.8 meV/Å
point 11
DAV:  14    -0.101935572695E+04   -0.26038E-06   -0.11186E-06  2208   0.147E-02
   1 F= -.10193557E+04 E0= -.10193557E+04  d E =-.524331E-16  mag=     2.0000
  in kB      -1.53234    -1.71674    -1.56400     0.04862    -0.55343    -0.08056
  largest force 17.6 meV/Å
point 12
DAV:  14    -0.101935569076E+04   -0.28515E-06   -0.86937E-07  2208   0.105E-02
   1 F= -.10193557E+04 E0= -.10193557E+04  d E =-.231510E-12  mag=     2.0000
  in kB      -1.54439    -1.71462    -1.55987     0.04365    -0.55906    -0.09184
  largest force 16.4 meV/Å
point 13
DAV:  14    -0.101935573976E+04   -0.58322E-06   -0.90046E-07  2208   0.102E-02
   1 F= -.10193557E+04 E0= -.10193557E+04  d E =-.424195-141  mag=     2.0000
  in kB      -1.55095    -1.73312    -1.58374     0.04574    -0.53976    -0.08389
  largest force 8.3 meV/Å
point 14
DAV:  14    -0.101935576818E+04   -0.44634E-06   -0.81167E-07  2160   0.103E-02
   1 F= -.10193558E+04 E0= -.10193558E+04  d E =-.144275-134  mag=     2.0000
  in kB      -1.54244    -1.72550    -1.57810     0.04909    -0.53651    -0.08803
  largest force 11.8 meV/Å
point 15
DAV:  23    -0.101935559749E+04   -0.26067E-05   -0.41882E-06  3152   0.354E-02
   1 F= -.10193556E+04 E0= -.10193556E+04  d E =-.720313E-59  mag=     1.9999
  in kB      -1.59112    -1.77092    -1.63814     0.05019    -0.58026    -0.07872
  largest force 6.7 meV/Å
point 16
DAV:  14    -0.101935559868E+04   -0.30814E-06   -0.10700E-06  2544   0.123E-02
   1 F= -.10193556E+04 E0= -.10193556E+04  d E =-.422137E-22  mag=     2.0000
  in kB      -1.53233    -1.73558    -1.59304     0.05409    -0.55324    -0.06538
  largest force 17.2 meV/Å
point 17
DAV:  14    -0.101935565853E+04   -0.71585E-06   -0.85678E-07  2376   0.959E-03
   1 F= -.10193557E+04 E0= -.10193557E+04  d E =-.170240E-27  mag=     2.0000
  in kB      -1.55390    -1.75364    -1.60743     0.05079    -0.53920    -0.07205
  largest force 14.1 meV/Å
point 18
DAV:  14    -0.101935571456E+04    0.14007E-06   -0.13811E-06  2232   0.153E-02
   1 F= -.10193557E+04 E0= -.10193557E+04  d E =-.556761E-16  mag=     2.0000
  in kB      -1.56860    -1.75397    -1.60204     0.04869    -0.55566    -0.08187
  largest force 19.6 meV/Å
point 19
DAV:  14    -0.101935564749E+04   -0.28424E-06   -0.10022E-06  2208   0.980E-03
   1 F= -.10193556E+04 E0= -.10193556E+04  d E =-.225148E-12  mag=     2.0000
  in kB      -1.52416    -1.69516    -1.53512     0.04267    -0.56351    -0.09015
  largest force 16.2 meV/Å
point 20
DAV:  14    -0.101935571796E+04   -0.34562E-06   -0.81951E-07  2256   0.101E-02
   1 F= -.10193557E+04 E0= -.10193557E+04  d E =-.319920-141  mag=     2.0000
  in kB      -1.54483    -1.72340    -1.57162     0.04333    -0.54396    -0.07916
  largest force 12.0 meV/Å
point 21
DAV:  14    -0.101935560413E+04   -0.42403E-06   -0.10973E-06  2376   0.109E-02
   1 F= -.10193556E+04 E0= -.10193556E+04  d E =-.614438-134  mag=     2.0000
  in kB      -1.54107    -1.71834    -1.58449     0.04872    -0.58136    -0.08063
  largest force 15.7 meV/Å
point 22
DAV:  14    -0.101935560477E+04   -0.18234E-07   -0.85130E-08  2112   0.334E-03
   1 F= -.10193556E+04 E0= -.10193556E+04  d E =-.655576-129  mag=     2.0000
  in kB      -1.53892    -1.71636    -1.58121     0.04889    -0.58162    -0.08027
  largest force 7.5 meV/Å
```

The last point's cell, positions and forces are:

```
  volume of cell :     1846.95
      direct lattice vectors                 reciprocal lattice vectors
     4.217336600 -0.002709100  0.001333600     0.237119976  0.009037751  0.007295204
    -0.712360600 18.592494600  0.120707100     0.000030429  0.053702779  0.012866234
    -0.508817600 -5.634337900 23.518543800    -0.000013602 -0.000276138  0.042453191

 POSITION                                       TOTAL-FORCE (eV/Angst)
 -----------------------------------------------------------------------------------
      3.63510      5.73597      6.20890        -0.000292      0.000343     -0.000611
      0.26032     -0.02595     17.58705        -0.000066     -0.000149      0.000121
      2.43690     11.88268      6.23982        -0.000123     -0.000058     -0.000893
      0.84302      6.19799     17.65649        -0.000104     -0.000038     -0.000080
      2.76526     -0.51594      6.04220         0.000338     -0.000309     -0.001213
     -0.58949     12.39701     17.60052        -0.000252      0.000607      0.000126
      1.79591     13.28189     11.93251        -0.000550      0.002121     -0.002834
      0.94314     -2.21156     11.82654        -0.000050     -0.003806     -0.001281
      3.58533      0.86004     11.86312        -0.004446     -0.001472      0.001205
      2.09986      3.99669     11.88319         0.002573     -0.003214      0.006296
      0.62973      7.08416     11.89616        -0.003498     -0.000137     -0.001126
      3.36422     10.21449     11.93168         0.002864     -0.005071      0.003257
      0.67450      0.66030     19.31634         0.000275      0.000074     -0.000113
      0.79149     -1.75648     17.04233         0.000681      0.001189      0.000615
      2.60731     13.54854     16.47961        -0.000349      0.000887     -0.000687
      2.53302      3.65740     20.30534        -0.000076      0.000646      0.000519
      3.56870     -1.08225     13.27755        -0.000698      0.000159     -0.000172
      3.14441      1.22133      6.68153        -0.000153     -0.000522      0.000022
      3.12310      5.04698      4.50766         0.000377      0.000622      0.000189
      1.08714     16.84089      7.24109        -0.000480     -0.000615      0.000419
      1.17922      2.10562      3.47474         0.000071     -0.000216     -0.000220
      3.28474      4.08924      0.84646         0.000013      0.000170     -0.000150
      1.77775     15.20807     10.48092         0.001164      0.000357     -0.001329
      0.28099     14.46545     13.41089         0.000098     -0.000901      0.001359
      0.89440     -0.27776     10.38353         0.000536      0.001077     -0.000472
      0.42114      1.64603     22.91159        -0.000106      0.000337      0.000124
      0.26323      6.88075     19.33880        -0.000595      0.000533      0.000102
      0.51508      4.40253     17.16455        -0.000653      0.001375      0.000200
      3.51508      1.09657     16.39090         0.000474      0.001144     -0.001431
      2.26609      9.86293     20.29039        -0.000077      0.001204      0.000683
      0.57049      5.15953     13.33814         0.001050     -0.000018     -0.000746
      3.16928      7.48627      6.75387         0.000417     -0.000748     -0.000244
      2.94650     11.22142      4.52854         0.000044      0.000307     -0.000125
      0.38805      4.59671      7.38344         0.000330     -0.000386     -0.000286
      0.92032      8.24458      3.55188        -0.000057      0.000157     -0.000815
      3.03837     10.27431      0.94008        -0.000115      0.000067     -0.000024
      3.60755      2.79755     10.42497        -0.000127     -0.000987     -0.001813
      2.00120      2.03450     13.28962        -0.000582     -0.000857     -0.000209
      2.21535      5.94585     10.47344         0.001241     -0.001798     -0.001180
      0.16469      7.84576     22.92759        -0.000130      0.000489      0.000056
     -0.01647     13.06005     19.29372        -0.000123      0.000265     -0.000159
     -0.13409     10.65568     17.01581        -0.000293      0.000816     -0.000029
      1.74604      7.37105     16.45870        -0.000314      0.000792     -0.000595
      2.78557     -2.56751     20.21374         0.000122      0.000651      0.000832
      1.79255     11.34423     13.37593         0.000097     -0.000681      0.000758
      2.89300     13.63080      6.79896         0.000536     -0.000153     -0.000313
      2.65211     17.48483      4.45075        -0.000054      0.000434      0.000075
      1.46086     10.73328      7.40429        -0.000106     -0.000862      0.000433
      0.67782     14.44143      3.58031         0.000103      0.000125     -0.000249
      2.78261     16.46835      0.93266        -0.000048      0.000379      0.000038
      0.64829      9.01342     10.45190         0.001870     -0.000338      0.000101
      3.35603      8.28724     13.37384        -0.001829      0.000970      0.000455
      3.40081     12.14632     10.50388         0.000262     -0.000365     -0.000161
      0.67941     -4.55681     22.83969         0.000087      0.000415      0.000288
      3.28935      1.26791      1.70686         0.000773     -0.000492      0.001118
      0.41904      4.47917     22.07506        -0.000523      0.002126     -0.000201
      3.03554      7.43374      1.77471         0.000195     -0.000190      0.000264
      0.15266     10.67417     22.06821        -0.000191      0.002358      0.000200
      2.79113     13.64164      1.79621        -0.000146     -0.000320      0.000572
      0.67197     -1.72962     21.97950         0.000616      0.001510     -0.000669
 -----------------------------------------------------------------------------------
    total drift:                                0.005711     -0.017273      0.002661
```

Strain 4 reversed is ε₄ = −1.5%.

```
point 1
DAV:  23    -0.101932942480E+04   -0.18245E-05   -0.41217E-06  3160   0.360E-02
   1 F= -.10193294E+04 E0= -.10193294E+04  d E =-.275228E-82  mag=     1.9999
  in kB      -1.66460    -1.70343    -1.11691    -0.25633     3.73649    -0.05508
  largest force 244.7 meV/Å
point 2
DAV:  11    -0.101935708791E+04    0.24788E-06   -0.27649E-05  5040   0.471E-02
   1 F= -.10193571E+04 E0= -.10193571E+04  d E =-.287302E-25  mag=     2.0000
  in kB      -1.76755    -1.44071    -1.71320     0.05074     0.25772     0.18169
  largest force 23.4 meV/Å
point 3
DAV:  11    -0.101935751632E+04    0.94291E-06   -0.82769E-06  3312   0.444E-02
   1 F= -.10193575E+04 E0= -.10193575E+04  d E =-.760521E-39  mag=     2.0000
  in kB      -1.76789    -1.66817    -1.88862    -0.00848     0.49548     0.15726
  largest force 26.6 meV/Å
point 4
DAV:  11    -0.101935791060E+04    0.14587E-05   -0.13488E-05  3856   0.433E-02
   1 F= -.10193579E+04 E0= -.10193579E+04  d E =-.112879E-28  mag=     2.0000
  in kB      -1.74972    -1.68813    -1.86100    -0.01872     0.60248     0.17249
  largest force 18.2 meV/Å
point 5
DAV:  14    -0.101935802485E+04    0.43176E-07   -0.99012E-07  2320   0.895E-03
   1 F= -.10193580E+04 E0= -.10193580E+04  d E =-.178377E-22  mag=     2.0000
  in kB      -1.77683    -1.65086    -1.83028    -0.00264     0.51455     0.18158
  largest force 18.4 meV/Å
point 6
DAV:  14    -0.101935818469E+04   -0.36707E-06   -0.77056E-07  2304   0.115E-02
   1 F= -.10193582E+04 E0= -.10193582E+04  d E =-.114179E-19  mag=     2.0000
  in kB      -1.81407    -1.63486    -1.84061     0.00625     0.43307     0.19430
  largest force 16.6 meV/Å
point 7
DAV:  14    -0.101935834385E+04   -0.71478E-06   -0.88874E-07  2208   0.111E-02
   1 F= -.10193583E+04 E0= -.10193583E+04  d E =-.276974E-17  mag=     2.0000
  in kB      -1.78067    -1.62310    -1.85542    -0.00451     0.45390     0.20680
  largest force 5.5 meV/Å
point 8
DAV:  24    -0.101935834223E+04    0.19927E-06   -0.13368E-05  3728   0.269E-02
   1 F= -.10193583E+04 E0= -.10193583E+04  d E =-.436766E-36  mag=     1.9999
  in kB      -1.75388    -1.59965    -1.82958    -0.00143     0.45409     0.20977
  largest force 7.0 meV/Å
point 9
DAV:  14    -0.101935823066E+04   -0.34042E-06   -0.11817E-06  2560   0.117E-02
   1 F= -.10193582E+04 E0= -.10193582E+04  d E =-.475315E-40  mag=     2.0000
  in kB      -1.79967    -1.66268    -1.91411     0.00539     0.47851     0.21750
  largest force 21.9 meV/Å
point 10
DAV:  14    -0.101935831580E+04   -0.11022E-06   -0.71233E-07  2328   0.942E-03
   1 F= -.10193583E+04 E0= -.10193583E+04  d E =-.379450E-24  mag=     2.0000
  in kB      -1.78288    -1.65993    -1.90247     0.00204     0.48630     0.22223
  largest force 7.3 meV/Å
point 11
DAV:  14    -0.101935833948E+04   -0.33538E-06   -0.91616E-07  2256   0.988E-03
   1 F= -.10193583E+04 E0= -.10193583E+04  d E =-.234770E-16  mag=     2.0000
  in kB      -1.79918    -1.64383    -1.87133    -0.00480     0.46208     0.21168
  largest force 13.2 meV/Å
point 12
DAV:  14    -0.101935839612E+04   -0.68241E-07   -0.78707E-07  2208   0.936E-03
   1 F= -.10193584E+04 E0= -.10193584E+04  d E =-.731758E-14  mag=     2.0000
  in kB      -1.79809    -1.64120    -1.84964    -0.00765     0.45071     0.21222
  largest force 8.9 meV/Å
point 13
DAV:  24    -0.101935834223E+04    0.19996E-06   -0.13368E-05  3728   0.269E-02
   1 F= -.10193583E+04 E0= -.10193583E+04  d E =-.436766E-36  mag=     1.9999
  in kB      -1.75388    -1.59965    -1.82958    -0.00143     0.45409     0.20977
  largest force 7.0 meV/Å
point 14
DAV:  14    -0.101935823066E+04   -0.33998E-06   -0.11817E-06  2560   0.117E-02
   1 F= -.10193582E+04 E0= -.10193582E+04  d E =-.475315E-40  mag=     2.0000
  in kB      -1.79967    -1.66268    -1.91410     0.00539     0.47851     0.21750
  largest force 21.9 meV/Å
point 15
DAV:  14    -0.101935831580E+04   -0.11011E-06   -0.71253E-07  2328   0.942E-03
   1 F= -.10193583E+04 E0= -.10193583E+04  d E =-.379451E-24  mag=     2.0000
  in kB      -1.78286    -1.65990    -1.90244     0.00204     0.48630     0.22224
  largest force 7.3 meV/Å
point 16
DAV:  14    -0.101935833947E+04   -0.33534E-06   -0.91602E-07  2256   0.988E-03
   1 F= -.10193583E+04 E0= -.10193583E+04  d E =-.234754E-16  mag=     2.0000
  in kB      -1.79921    -1.64385    -1.87136    -0.00481     0.46207     0.21168
  largest force 13.2 meV/Å
point 17
DAV:  14    -0.101935839603E+04    0.42914E-07   -0.88569E-07  2208   0.100E-02
   1 F= -.10193584E+04 E0= -.10193584E+04  d E =-.738393E-14  mag=     2.0000
  in kB      -1.79163    -1.63522    -1.84352    -0.00759     0.45070     0.21225
  largest force 9.2 meV/Å
point 18
DAV:  14    -0.101935837893E+04   -0.22977E-06   -0.13938E-06  2224   0.163E-02
   1 F= -.10193584E+04 E0= -.10193584E+04  d E =-.940745E-13  mag=     2.0000
  in kB      -1.77782    -1.62832    -1.87613    -0.00170     0.47168     0.21659
  largest force 24.0 meV/Å
point 19
DAV:  24    -0.101935834223E+04    0.19948E-06   -0.13368E-05  3728   0.269E-02
   1 F= -.10193583E+04 E0= -.10193583E+04  d E =-.436766E-36  mag=     1.9999
  in kB      -1.75388    -1.59965    -1.82958    -0.00143     0.45409     0.20977
  largest force 7.0 meV/Å
point 20
DAV:  14    -0.101935823095E+04   -0.27908E-06   -0.11879E-06  2544   0.121E-02
   1 F= -.10193582E+04 E0= -.10193582E+04  d E =-.472483E-40  mag=     2.0000
  in kB      -1.80436    -1.66773    -1.91853     0.00523     0.47874     0.21735
  largest force 21.6 meV/Å
point 21
DAV:  14    -0.101935831478E+04   -0.29393E-06   -0.63738E-07  2328   0.921E-03
   1 F= -.10193583E+04 E0= -.10193583E+04  d E =-.374274E-24  mag=     2.0000
  in kB      -1.80400    -1.68088    -1.92285     0.00161     0.48637     0.22162
  largest force 5.9 meV/Å
point 22
DAV:  14    -0.101935831479E+04    0.32793E-07   -0.66504E-08  2184   0.330E-03
   1 F= -.10193583E+04 E0= -.10193583E+04  d E =-.359329E-16  mag=     2.0000
  in kB      -1.79106    -1.66848    -1.91105     0.00177     0.48615     0.22186
  largest force 5.8 meV/Å
```

The last point's cell, positions and forces are:

```
  volume of cell :     1846.95
      direct lattice vectors                 reciprocal lattice vectors
     4.217336600 -0.002729500  0.001374400     0.237119977  0.009148203  0.007431598
    -0.712360600 18.592775600 -0.158182500     0.000030430  0.053901826  0.013673269
    -0.508817600 -5.987769900 23.605709600    -0.000013602  0.000360665  0.042453825

 POSITION                                       TOTAL-FORCE (eV/Angst)
 -----------------------------------------------------------------------------------
      3.61302      5.68037      6.13774        -0.000142     -0.000330     -0.000196
      0.21927     -0.32220     17.60059        -0.000632     -0.000070     -0.000351
      2.42787     11.81752      6.07859         0.000019      0.000494     -0.000300
      0.91458      5.88093     17.54503        -0.000036      0.000038      0.000044
      2.75042     -0.57463      6.04448        -0.000155     -0.000346      0.000221
     -0.57475     12.08257     17.41070        -0.000682      0.000303     -0.000809
      1.78498     13.12201     11.72231         0.001401      0.004454      0.001894
      0.94303     -2.36950     11.86144        -0.002173     -0.002650      0.001576
      3.58588      0.70808     11.86169        -0.003122     -0.003522      0.000808
      2.10561      3.84497     11.84368         0.002708      0.001435     -0.000439
      0.61993      6.92595     11.78798         0.005462      0.000336      0.000251
      3.36138     10.05483     11.77143         0.005055      0.002049      0.001816
      0.64901      0.32577     19.33961         0.000170     -0.000409     -0.000608
      0.75203     -2.04151     17.02194        -0.001105      0.000326     -0.001055
      2.63591     13.25667     16.30149         0.001061     -0.002145     -0.000377
      2.55003      3.33207     20.24618        -0.000055     -0.000036     -0.000409
      3.56341     -1.22449     13.29064        -0.000673      0.002227     -0.002058
      3.10029      1.16766      6.68693        -0.000470     -0.000556      0.000511
      3.11322      5.00397      4.42952         0.000068      0.000633      0.000513
      1.09197     16.76306      6.95938         0.000685      0.001674      0.000033
      1.16859      2.06190      3.44167        -0.000234     -0.000026      0.000214
      3.27570      4.07336      0.79968        -0.000178     -0.000183     -0.000092
      1.76369     15.03079     10.24298         0.000257     -0.001674      0.002454
      0.28128     14.32797     13.19674        -0.000273     -0.001804     -0.003961
      0.90049     -0.44571     10.40140        -0.001671      0.000796      0.002298
      0.42533      1.28276     22.87327        -0.000033     -0.000060      0.000924
      0.29666      6.53437     19.22401         0.000272     -0.000371     -0.000585
      0.62692      4.08067     17.04278         0.000555      0.000118     -0.001565
      3.45867      0.82175     16.43736         0.000120     -0.001283     -0.000737
      2.28145      9.52614     20.12951         0.000046      0.000193     -0.000596
      0.55763      5.02477     13.26356        -0.000069      0.000685     -0.002707
      3.15222      7.43369      6.67816        -0.000017     -0.000475      0.001074
      2.93381     11.17532      4.36093         0.000053      0.000703      0.001045
      0.34923      4.53456      7.31982        -0.000956      0.001481      0.000295
      0.91971      8.19052      3.44080        -0.000115      0.000297      0.000642
      3.05162     10.26009      0.81185        -0.000006     -0.000292     -0.000133
      3.61501      2.62874     10.39882        -0.000438     -0.000571      0.003643
      2.02174      1.90671     13.28818         0.000694      0.001275     -0.002782
      2.21611      5.76801     10.39512        -0.000412     -0.000016      0.002239
      0.16872      7.47720     22.78509         0.000019     -0.000028      0.000306
     -0.00067     12.71566     19.11345        -0.000068     -0.000786     -0.000930
     -0.13315     10.34306     16.80950         0.000065      0.000275     -0.000708
      1.80945      7.07884     16.36582        -0.000331     -0.001377     -0.000886
      2.77467     -2.90056     20.23671        -0.000086      0.000100     -0.000253
      1.77615     11.20039     13.18770         0.000908     -0.000700     -0.003141
      2.89973     13.55858      6.64908        -0.000782     -0.001070      0.001222
      2.64758     17.45000      4.17092        -0.000597      0.000519      0.000558
      1.44105     10.66631      7.23308         0.000331      0.000960      0.000751
      0.67972     14.38664      3.36961        -0.000013     -0.000479      0.000220
      2.79522     16.45131      0.69742        -0.000048     -0.000351     -0.000283
      0.64595      8.83299     10.30865        -0.001345      0.000985      0.002333
      3.35111      8.15288     13.25065        -0.000258      0.001278     -0.003763
      3.40258     11.97227     10.32009        -0.001485     -0.002234      0.001668
      0.66941     -4.92201     22.88208        -0.000265      0.000163      0.000363
      3.28021      1.24490      1.66895        -0.000328     -0.000629     -0.001665
      0.43380      4.12227     22.02716        -0.000006     -0.000006      0.001282
      3.03641      7.41032      1.65399        -0.000135     -0.000325     -0.001468
      0.16571     10.31301     21.91439        -0.000144      0.000418      0.001630
      2.79469     13.61950      1.57373        -0.000232      0.000035     -0.001480
      0.66142     -2.08839     22.01163        -0.000179      0.000554      0.001511
 -----------------------------------------------------------------------------------
    total drift:                                0.009256     -0.011506      0.001923
```

Strain 5 is ε₅ = 1.5%.

```
point 1
DAV:  24    -0.101932825089E+04   -0.11682E-05   -0.18381E-05  3896   0.347E-02
   1 F= -.10193283E+04 E0= -.10193283E+04  d E =-.287854E-39  mag=     1.9999
  in kB      -0.92621    -1.20585    -0.67571    -0.10296     0.08154    -3.80924
  largest force 180.0 meV/Å
point 2
DAV:  14    -0.101935540600E+04    0.63888E-06   -0.79104E-06  3296   0.255E-02
   1 F= -.10193554E+04 E0= -.10193554E+04  d E =-.338027E-26  mag=     2.0000
  in kB      -1.70059    -1.70877    -1.84830     0.20159    -0.12923    -0.42958
  largest force 20.4 meV/Å
point 3
DAV:  11    -0.101935593184E+04    0.77330E-06   -0.87053E-06  3488   0.644E-02
   1 F= -.10193559E+04 E0= -.10193559E+04  d E =-.795786E-17  mag=     2.0000
  in kB      -1.60955    -1.66656    -1.71739     0.14373    -0.14414    -0.40907
  largest force 26.9 meV/Å
point 4
DAV:  11    -0.101935765353E+04    0.14788E-05   -0.13093E-05  3936   0.532E-02
   1 F= -.10193577E+04 E0= -.10193577E+04  d E =-.757871E-14  mag=     2.0000
  in kB      -1.55993    -1.61143    -1.67516     0.08618    -0.16546    -0.48784
  largest force 19.5 meV/Å
point 5
DAV:  14    -0.101935860295E+04    0.16559E-05   -0.49559E-06  2960   0.245E-02
   1 F= -.10193586E+04 E0= -.10193586E+04  d E =-.115074E-11  mag=     2.0000
  in kB      -1.64890    -1.68426    -1.77560     0.05340    -0.18454    -0.38026
  largest force 42.9 meV/Å
point 6
DAV:  14    -0.101935850754E+04    0.10362E-05   -0.16800E-06  2376   0.143E-02
   1 F= -.10193585E+04 E0= -.10193585E+04  d E =-.860024-143  mag=     2.0000
  in kB      -1.59229    -1.65182    -1.72546     0.07489    -0.20456    -0.27858
  largest force 34.3 meV/Å
point 7
DAV:  14    -0.101935874487E+04   -0.36552E-06   -0.92605E-07  2264   0.123E-02
   1 F= -.10193587E+04 E0= -.10193587E+04  d E =-.219283-138  mag=     2.0000
  in kB      -1.65025    -1.68139    -1.77526     0.07203    -0.18590    -0.23461
  largest force 23.0 meV/Å
point 8
DAV:  14    -0.101935892482E+04   -0.87266E-06   -0.10222E-06  2312   0.122E-02
   1 F= -.10193589E+04 E0= -.10193589E+04  d E =-.136953-135  mag=     2.0000
  in kB      -1.64700    -1.68860    -1.78752     0.06243    -0.18850    -0.21115
  largest force 16.3 meV/Å
point 9
DAV:  14    -0.101935896040E+04   -0.14664E-06   -0.13446E-06  2208   0.155E-02
   1 F= -.10193590E+04 E0= -.10193590E+04  d E =-.789146-134  mag=     2.0000
  in kB      -1.64038    -1.68863    -1.78137     0.06172    -0.19271    -0.21740
  largest force 22.3 meV/Å
point 10
DAV:  24    -0.101935891933E+04    0.15424E-05   -0.20477E-05  4096   0.291E-02
   1 F= -.10193589E+04 E0= -.10193589E+04  d E =-.291784E-33  mag=     2.0000
  in kB      -1.69138    -1.73449    -1.83607     0.06370    -0.18943    -0.20988
  largest force 10.9 meV/Å
point 11
DAV:  14    -0.101935876099E+04   -0.26311E-06   -0.93226E-07  2544   0.137E-02
   1 F= -.10193588E+04 E0= -.10193588E+04  d E =-.325815E-32  mag=     2.0000
  in kB      -1.65661    -1.70433    -1.83321     0.06159    -0.18354    -0.18724
  largest force 29.9 meV/Å
point 12
DAV:  14    -0.101935895821E+04   -0.11975E-06   -0.75623E-07  2304   0.951E-03
   1 F= -.10193590E+04 E0= -.10193590E+04  d E =-.361880E-22  mag=     2.0000
  in kB      -1.63448    -1.68377    -1.80103     0.06131    -0.19050    -0.19382
  largest force 10.8 meV/Å
point 13
DAV:  14    -0.101935896711E+04   -0.27796E-06   -0.11362E-06  2208   0.143E-02
   1 F= -.10193590E+04 E0= -.10193590E+04  d E =-.622450E-18  mag=     2.0000
  in kB      -1.64049    -1.66638    -1.78387     0.05720    -0.19468    -0.19889
  largest force 16.0 meV/Å
point 14
DAV:  14    -0.101935898932E+04   -0.31157E-06   -0.76642E-07  2208   0.106E-02
   1 F= -.10193590E+04 E0= -.10193590E+04  d E =-.595375E-15  mag=     2.0000
  in kB      -1.64038    -1.66336    -1.77495     0.05406    -0.20286    -0.20049
  largest force 7.6 meV/Å
point 15
DAV:  14    -0.101935897528E+04    0.16418E-06   -0.84349E-07  2208   0.116E-02
   1 F= -.10193590E+04 E0= -.10193590E+04  d E =-.101480E-12  mag=     2.0000
  in kB      -1.65258    -1.68134    -1.80272     0.05898    -0.19843    -0.19750
  largest force 13.5 meV/Å
point 16
DAV:  14    -0.101935902676E+04   -0.25213E-06   -0.71250E-07  2208   0.103E-02
   1 F= -.10193590E+04 E0= -.10193590E+04  d E =-.177953E-11  mag=     2.0000
  in kB      -1.65570    -1.67892    -1.80113     0.05667    -0.19773    -0.19130
  largest force 10.2 meV/Å
point 17
DAV:  14    -0.101935902269E+04   -0.18237E-06   -0.92068E-07  2160   0.109E-02
   1 F= -.10193590E+04 E0= -.10193590E+04  d E =-.371026E-11  mag=     2.0000
  in kB      -1.63723    -1.65079    -1.76767     0.05453    -0.20292    -0.19451
  largest force 9.7 meV/Å
point 18
DAV:  14    -0.101935905763E+04   -0.22769E-06   -0.10016E-06  2208   0.132E-02
   1 F= -.10193591E+04 E0= -.10193591E+04  d E =-.797713E-11  mag=     2.0000
  in kB      -1.65090    -1.67050    -1.78853     0.05552    -0.20077    -0.19337
  largest force 11.3 meV/Å
point 19
DAV:  14    -0.101935903326E+04   -0.13955E-06   -0.91376E-07  2160   0.124E-02
   1 F= -.10193590E+04 E0= -.10193590E+04  d E =-.204041-143  mag=     2.0000
  in kB      -1.65877    -1.67643    -1.79519     0.05605    -0.19741    -0.19152
  largest force 17.3 meV/Å
point 20
DAV:  24    -0.101935898738E+04   -0.12808E-05   -0.86399E-06  3456   0.252E-02
   1 F= -.10193590E+04 E0= -.10193590E+04  d E =-.317286E-58  mag=     1.9999
  in kB      -1.62738    -1.65532    -1.76711     0.05773    -0.20178    -0.19659
  largest force 7.0 meV/Å
point 21
DAV:  14    -0.101935898877E+04   -0.10008E-06   -0.29627E-07  2544   0.662E-03
   1 F= -.10193590E+04 E0= -.10193590E+04  d E =-.680147E-46  mag=     2.0000
  in kB      -1.64679    -1.67191    -1.78499     0.05504    -0.20342    -0.19974
  largest force 7.3 meV/Å
```

The last point's cell, positions and forces are:

```
  volume of cell :     1846.95
      direct lattice vectors                 reciprocal lattice vectors
     4.217346800 -0.002719300  0.032984000     0.237078087  0.009092465  0.005584900
    -0.712501100 18.592635100 -0.024080400    -0.000069092  0.053799276  0.013269523
    -0.332101600 -5.811053900 23.558310600    -0.000332004  0.000042261  0.042453610

 POSITION                                       TOTAL-FORCE (eV/Angst)
 -----------------------------------------------------------------------------------
      3.60620      5.71735      6.20884         0.000110     -0.000273      0.000081
      0.43378     -0.18052     17.58394         0.000023      0.000020      0.000283
      2.41281     11.86084      6.15811         0.000047      0.000019      0.000096
      1.08882      6.01635     17.61889         0.000203      0.000107      0.000285
      2.69672     -0.54613      6.06894        -0.000200     -0.000140      0.000067
     -0.38261     12.21554     17.50591        -0.000018      0.000034      0.000072
      1.88940     13.21476     11.81266        -0.004120     -0.002192     -0.003247
      1.05052     -2.27711     11.85270         0.001865      0.000489      0.000494
      3.68169      0.79324     11.91666         0.000583      0.002246     -0.001062
      2.19718      3.92790     11.90970        -0.006311     -0.000689     -0.003620
      0.71536      7.00997     11.84996         0.001029      0.000771      0.000530
      3.45430     10.14440     11.85094         0.002729      0.001831      0.001310
      0.85619      0.48332     19.31947         0.000072      0.000146      0.000553
      0.96266     -1.90609     17.02017         0.000143     -0.000571      0.001086
      2.82505     13.37128     16.41167         0.000038     -0.000020      0.000011
      2.74502      3.47499     20.29582         0.000139     -0.000075      0.000698
      3.65091     -1.15686     13.31878         0.000519     -0.000852      0.001662
      3.05615      1.18757      6.73023         0.000128      0.000324      0.000151
      3.10383      5.03011      4.50487        -0.000081     -0.000476     -0.000061
      1.01402     16.79129      7.09635        -0.000123     -0.000401      0.000348
      1.14581      2.09354      3.46975         0.000068      0.000202     -0.000760
      3.26641      4.08246      0.84337         0.000080     -0.000207      0.000098
      1.88457     15.14201     10.36092        -0.000262      0.000317     -0.001118
      0.36954     14.39782     13.28435         0.000377      0.000258      0.002000
      1.01994     -0.33385     10.42529         0.001140     -0.000477     -0.000926
      0.61372      1.45909     22.89535         0.000158     -0.000164      0.000162
      0.47954      6.69080     19.29381         0.000382      0.000302      0.000181
      0.78710      4.21724     17.12409         0.000101     -0.000547      0.000871
      3.68424      0.95681     16.43659        -0.000079      0.000396      0.001101
      2.47073      9.68040     20.23362         0.000077     -0.000098      0.000511
      0.64288      5.10783     13.32501        -0.000070      0.001567      0.000285
      3.14147      7.47104      6.74457         0.000155      0.000465      0.000436
      2.92747     11.20723      4.44622         0.000029     -0.000457     -0.000097
      0.34723      4.57867      7.36259         0.000340      0.000159      0.000603
      0.90565      8.22029      3.50109         0.000176     -0.000004     -0.000357
      3.04320     10.26372      0.89160         0.000289     -0.000233      0.000036
      3.72200      2.72281     10.47164         0.000234      0.001731     -0.001266
      2.10953      1.98256     13.34324        -0.000953      0.000111      0.000743
      2.30323      5.84718     10.45677        -0.000358      0.000325     -0.001344
      0.35060      7.66004     22.86270         0.000145     -0.000427     -0.000164
      0.18227     12.87325     19.20340         0.000337      0.000365      0.000247
      0.07066     10.47323     16.92253         0.000365     -0.000752      0.000688
      1.99193      7.19938     16.43152         0.000410     -0.000121      0.000028
      2.97107     -2.74104     20.24055        -0.000009     -0.000442      0.000912
      1.86927     11.28633     13.26870        -0.001125     -0.000496      0.000984
      2.87158     13.60576      6.72477         0.000225      0.000236     -0.000443
      2.60902     17.48080      4.33343         0.000149     -0.000270     -0.000213
      1.42963     10.70982      7.31452         0.000118      0.000237      0.000494
      0.65726     14.42827      3.47669         0.000123     -0.000530     -0.000222
      2.78095     16.46211      0.83582         0.000203      0.000133      0.000010
      0.75132      8.91949     10.37347         0.000776     -0.001069     -0.001168
      3.43440      8.23918     13.32512         0.000029     -0.001101      0.000568
      3.49573     12.06292     10.40180         0.000957      0.000286     -0.001117
      0.85201     -4.73963     22.86855         0.000055      0.000003     -0.000052
      3.26943      1.26220      1.71604        -0.000211      0.000615     -0.000356
      0.61734      4.29410     22.04933        -0.000244     -0.000540     -0.000146
      3.03395      7.42159      1.73547        -0.000185      0.000557     -0.000622
      0.34380     10.49029     21.99488        -0.000320     -0.000246     -0.001149
      2.78459     13.63333      1.70772        -0.000344      0.000323      0.000792
      0.84555     -1.91366     21.99517        -0.000114     -0.000707      0.000033
 -----------------------------------------------------------------------------------
    total drift:                               -0.009779     -0.003560      0.000455
```

Strain 5 reversed is ε₅ = −1.5%.

```
point 1
DAV:  23    -0.101932740129E+04   -0.12124E-05   -0.29006E-05  4704   0.367E-02
   1 F= -.10193274E+04 E0= -.10193274E+04  d E =-.138704E-38  mag=     2.0000
  in kB      -2.32310    -2.16580    -2.64108     0.10709    -0.11190     3.89208
  largest force 186.2 meV/Å
point 2
DAV:  12    -0.101935549231E+04    0.55427E-06   -0.22001E-06  2832   0.398E-02
   1 F= -.10193555E+04 E0= -.10193555E+04  d E =-.745871E-50  mag=     2.0000
  in kB      -1.49140    -1.64162    -1.47203    -0.19385     0.15187     0.52190
  largest force 21.2 meV/Å
point 3
DAV:  11    -0.101935600128E+04    0.24387E-05   -0.77166E-06  3456   0.536E-02
   1 F= -.10193560E+04 E0= -.10193560E+04  d E =-.125207E-35  mag=     2.0000
  in kB      -1.57082    -1.56934    -1.59077    -0.10021     0.05163     0.42807
  largest force 25.8 meV/Å
point 4
DAV:  14    -0.101935762888E+04    0.52051E-06   -0.14432E-06  2400   0.132E-02
   1 F= -.10193576E+04 E0= -.10193576E+04  d E =-.127675E-27  mag=     2.0000
  in kB      -1.72594    -1.64218    -1.80689    -0.03299     0.03915     0.57337
  largest force 21.7 meV/Å
point 5
DAV:  14    -0.101935774736E+04    0.64405E-06   -0.11759E-06  2456   0.174E-02
   1 F= -.10193577E+04 E0= -.10193577E+04  d E =-.112948E-23  mag=     2.0000
  in kB      -1.75438    -1.69802    -1.80993    -0.01103     0.09945     0.57362
  largest force 43.2 meV/Å
point 6
DAV:  14    -0.101935820215E+04    0.18414E-06   -0.87035E-07  2336   0.148E-02
   1 F= -.10193582E+04 E0= -.10193582E+04  d E =-.927248E-21  mag=     2.0000
  in kB      -1.69996    -1.70275    -1.73035    -0.02784     0.13405     0.45511
  largest force 32.9 meV/Å
point 7
DAV:  14    -0.101935843752E+04   -0.60786E-06   -0.92071E-07  2240   0.111E-02
   1 F= -.10193584E+04 E0= -.10193584E+04  d E =-.372327E-18  mag=     2.0000
  in kB      -1.71341    -1.69528    -1.72629    -0.02119     0.10541     0.37015
  largest force 14.1 meV/Å
point 8
DAV:  23    -0.101935843380E+04   -0.20388E-05   -0.37630E-06  3120   0.411E-02
   1 F= -.10193584E+04 E0= -.10193584E+04  d E =-.214410E-38  mag=     1.9999
  in kB      -1.68313    -1.67376    -1.70547    -0.01765     0.10885     0.37235
  largest force 7.7 meV/Å
point 9
DAV:  14    -0.101935842639E+04   -0.35753E-06   -0.12010E-06  2544   0.117E-02
   1 F= -.10193584E+04 E0= -.10193584E+04  d E =-.426229E-43  mag=     2.0000
  in kB      -1.72195    -1.71116    -1.74666    -0.00706     0.12704     0.37751
  largest force 5.5 meV/Å
point 10
DAV:  14    -0.101935829673E+04   -0.29834E-06   -0.16342E-06  2376   0.136E-02
   1 F= -.10193583E+04 E0= -.10193583E+04  d E =-.324266E-31  mag=     2.0000
  in kB      -1.70426    -1.68557    -1.71490    -0.00134     0.13633     0.37523
  largest force 33.2 meV/Å
point 11
DAV:  14    -0.101935842247E+04   -0.58084E-07   -0.55664E-07  2232   0.888E-03
   1 F= -.10193584E+04 E0= -.10193584E+04  d E =-.953285E-23  mag=     2.0000
  in kB      -1.67266    -1.65662    -1.68776    -0.00567     0.12730     0.37281
  largest force 11.7 meV/Å
point 12
DAV:  14    -0.101935842665E+04   -0.20387E-06   -0.13726E-06  2280   0.116E-02
   1 F= -.10193584E+04 E0= -.10193584E+04  d E =-.173825E-17  mag=     2.0000
  in kB      -1.70111    -1.66345    -1.70463    -0.01618     0.10761     0.36647
  largest force 18.6 meV/Å
point 13
DAV:  14    -0.101935835911E+04   -0.24118E-06   -0.90774E-07  2232   0.131E-02
   1 F= -.10193584E+04 E0= -.10193584E+04  d E =-.602321E-16  mag=     2.0000
  in kB      -1.73276    -1.69645    -1.73005    -0.01782     0.09384     0.35993
  largest force 11.8 meV/Å
point 14
DAV:  14    -0.101935843887E+04   -0.70003E-06   -0.10376E-06  2232   0.141E-02
   1 F= -.10193584E+04 E0= -.10193584E+04  d E =-.357759E-14  mag=     2.0000
  in kB      -1.69976    -1.66742    -1.70491    -0.00509     0.10981     0.36802
  largest force 16.4 meV/Å
point 15
DAV:  14    -0.101935847718E+04    0.14009E-06   -0.82041E-07  2208   0.974E-03
   1 F= -.10193585E+04 E0= -.10193585E+04  d E =-.952733E-13  mag=     2.0000
  in kB      -1.69096    -1.66225    -1.68568    -0.00840     0.12224     0.36825
  largest force 9.5 meV/Å
point 16
DAV:  14    -0.101935846313E+04   -0.80909E-07   -0.99976E-07  2208   0.128E-02
   1 F= -.10193585E+04 E0= -.10193585E+04  d E =-.818073E-12  mag=     2.0000
  in kB      -1.69721    -1.66814    -1.69490    -0.01302     0.10776     0.36073
  largest force 11.8 meV/Å
point 17
DAV:  14    -0.101935850116E+04    0.71013E-08   -0.97931E-07  2208   0.125E-02
   1 F= -.10193585E+04 E0= -.10193585E+04  d E =-.636608E-11  mag=     2.0000
  in kB      -1.69789    -1.66781    -1.69777    -0.00926     0.11380     0.36273
  largest force 12.9 meV/Å
point 18
DAV:  14    -0.101935842508E+04   -0.28469E-06   -0.73509E-07  2232   0.111E-02
   1 F= -.10193584E+04 E0= -.10193584E+04  d E =-.136669-141  mag=     2.0000
  in kB      -1.68982    -1.66365    -1.68880    -0.00500     0.12509     0.36435
  largest force 12.0 meV/Å
point 19
DAV:  14    -0.101935850028E+04   -0.29104E-06   -0.15755E-06  2264   0.120E-02
   1 F= -.10193585E+04 E0= -.10193585E+04  d E =-.339373-140  mag=     2.0000
  in kB      -1.68770    -1.65845    -1.68439    -0.01245     0.11161     0.36330
  largest force 16.5 meV/Å
point 20
DAV:  25    -0.101935842392E+04   -0.95304E-06   -0.46786E-06  2960   0.277E-02
   1 F= -.10193584E+04 E0= -.10193584E+04  d E =-.858390E-39  mag=     2.0000
  in kB      -1.71502    -1.70827    -1.74611    -0.00415     0.12726     0.37976
  largest force 10.1 meV/Å
point 21
DAV:  14    -0.101935842582E+04   -0.38912E-06   -0.26200E-07  2544   0.767E-03
   1 F= -.10193584E+04 E0= -.10193584E+04  d E =-.143624E-36  mag=     2.0000
  in kB      -1.71531    -1.70526    -1.74290    -0.00660     0.12562     0.37734
  largest force 10.0 meV/Å
```

The last point's cell, positions and forces are:

```
  volume of cell :     1846.95
      direct lattice vectors                 reciprocal lattice vectors
     4.217326400 -0.002719300 -0.030276000     0.237188543  0.009092466  0.009141901
    -0.712220100 18.592635100 -0.013395000     0.000129954  0.053799276  0.013269980
    -0.685533600 -5.811053900 23.565942800     0.000304798  0.000042261  0.042453406

 POSITION                                       TOTAL-FORCE (eV/Angst)
 -----------------------------------------------------------------------------------
      3.65375      5.68603      6.13257        -0.000196      0.000024      0.000098
      0.03473     -0.17341     17.60806        -0.000082      0.000368      0.000563
      2.44510     11.82903      6.15120        -0.000298     -0.000585      0.000260
      0.66942      6.05790     17.58726         0.000049      0.000181      0.000185
      2.80384     -0.55190      6.02150         0.000097     -0.000129     -0.000385
     -0.77331     12.25459     17.50786         0.000525     -0.000508      0.000561
      1.70387     13.20637     11.83593        -0.005640     -0.004753     -0.006705
      0.85285     -2.28785     11.83610        -0.005048     -0.001352     -0.002643
      3.49133      0.78742     11.80591         0.003936      0.001509      0.002604
      2.01313      3.92384     11.82548         0.004235     -0.000637     -0.004656
      0.53808      7.01015     11.84182         0.000723      0.000234      0.002130
      3.27239     10.13666     11.84474         0.004430      0.006283     -0.001104
      0.46211      0.50021     19.33852        -0.000596     -0.000083     -0.000869
      0.56730     -1.89894     17.04971        -0.000534      0.000323     -0.000390
      2.42808     13.41921     16.36507         0.000168      0.000159     -0.000550
      2.33704      3.51325     20.25496         0.000173      0.000081     -0.000008
      3.48844     -1.13848     13.24601         0.001290     -0.000630     -0.002070
      3.17603      1.19274      6.64386        -0.000395     -0.000572      0.000730
      3.13782      5.01675      4.42556         0.000312     -0.000173      0.000723
      1.14762     16.80593      7.10619         0.000009      0.000110      0.000824
      1.19704      2.06797      3.44820        -0.000424     -0.000599      0.000783
      3.28949      4.07688      0.80403         0.000033     -0.000102      0.000161
      1.66963     15.11317     10.35773        -0.001076      0.003070      0.003013
      0.19609     14.40513     13.31360        -0.000235      0.003531      0.000067
      0.78801     -0.37178     10.36269        -0.000434     -0.000828      0.001609
      0.23296      1.47030     22.88761        -0.000295      0.000229      0.000120
      0.08542      6.72426     19.27385        -0.000087     -0.000256     -0.000294
      0.34267      4.26352     17.08736        -0.000081      0.000341     -0.000156
      3.27553      0.95428     16.39664        -0.000082     -0.000594     -0.000517
      2.07594      9.71236     20.19266        -0.000087     -0.000299     -0.000331
      0.48786      5.08662     13.28403        -0.000285      0.000250     -0.001954
      3.19514      7.43396      6.69115         0.000416     -0.000650      0.000266
      2.95126     11.18707      4.43264        -0.000052      0.000031      0.000714
      0.40477      4.53321      7.32681        -0.000129     -0.000004      0.000418
      0.93549      8.21161      3.48919        -0.000240      0.000395      0.000623
      3.04617     10.26835      0.85746         0.000017     -0.000082      0.000146
      3.50203      2.71680     10.35365         0.000671     -0.001858      0.000776
      1.92098      1.96943     13.23999         0.000632     -0.001782     -0.002218
      2.12649      5.87386     10.41689         0.000438      0.000125      0.001646
     -0.02074      7.66431     22.85096        -0.000303     -0.000057      0.000679
     -0.19521     12.90116     19.20458        -0.000501      0.000168     -0.000303
     -0.32676     10.51402     16.91322        -0.000263      0.000765     -0.000005
      1.57247      7.24029     16.39803        -0.000548     -0.000685     -0.000193
      2.58480     -2.72843     20.21330         0.000096     -0.000083     -0.000459
      1.70363     11.27334     13.28635         0.000553     -0.000151     -0.001524
      2.90550     13.57351      6.72053        -0.000158     -0.000267      0.000141
      2.67575     17.44878      4.29173        -0.000277      0.000177      0.000933
      1.46937     10.67067      7.30828         0.000303      0.000031      0.000285
      0.69576     14.39669      3.47259        -0.000336     -0.000367      0.000605
      2.79474     16.45630      0.79917        -0.000050     -0.000115      0.000121
      0.54771      8.93471     10.38840        -0.000459     -0.001460      0.001771
      3.27009      8.21486     13.29741         0.000630      0.000479     -0.001209
      3.30610     12.06338     10.40975         0.000926      0.001240      0.003914
      0.49197     -4.73949     22.85439        -0.000340     -0.000065      0.000244
      3.29534      1.24568      1.66115        -0.000092      0.000440     -0.000893
      0.23447      4.30986     22.05065        -0.000337     -0.000604      0.000966
      3.03906      7.41932      1.69072        -0.000038      0.000402     -0.000891
     -0.02655     10.50137     21.99364        -0.000312     -0.000612      0.001141
      2.79720     13.62363      1.66223        -0.000023      0.000306     -0.000556
      0.48355     -1.90290     21.99808        -0.000330     -0.000310      0.001064
 -----------------------------------------------------------------------------------
    total drift:                                0.029305     -0.005581     -0.003430
```

Strain 6 is ε₆ = 1.5%.

```
point 1
DAV:  23    -0.101933817247E+04   -0.28585E-05   -0.30226E-06  3016   0.469E-02
   1 F= -.10193382E+04 E0= -.10193382E+04  d E =-.739164E-40  mag=     1.9999
  in kB      -1.08824    -0.59167    -1.58553    -2.65319     0.24417    -0.06313
  largest force 189.5 meV/Å
point 2
DAV:  11    -0.101935012896E+04   -0.23570E-05   -0.14998E-05  4264   0.345E-02
   1 F= -.10193501E+04 E0= -.10193501E+04  d E =-.597319E-50  mag=     2.0000
  in kB      -1.21206    -0.59687    -1.81144    -1.14809    -0.04750     0.25584
  largest force 16.5 meV/Å
point 3
DAV:  12    -0.101934982662E+04   -0.27247E-05   -0.17121E-06  2544   0.324E-02
   1 F= -.10193498E+04 E0= -.10193498E+04  d E =-.110902E-34  mag=     2.0000
  in kB      -1.23347    -0.64503    -1.79822    -1.17992     0.01334     0.17701
  largest force 33.9 meV/Å
point 4
DAV:  12    -0.101935051304E+04   -0.15326E-05   -0.12267E-06  2496   0.232E-02
   1 F= -.10193505E+04 E0= -.10193505E+04  d E =-.912672E-25  mag=     2.0000
  in kB      -1.26669    -0.68662    -1.85182    -1.23795     0.02060     0.17241
  largest force 7.1 meV/Å
point 5
DAV:  14    -0.101935062802E+04   -0.35841E-07   -0.15352E-06  2240   0.103E-02
   1 F= -.10193506E+04 E0= -.10193506E+04  d E =-.118735E-17  mag=     2.0000
  in kB      -1.28074    -0.66970    -1.84812    -1.24415     0.01560     0.13146
  largest force 24.4 meV/Å
point 6
DAV:  14    -0.101935063552E+04   -0.40366E-06   -0.77618E-07  2208   0.116E-02
   1 F= -.10193506E+04 E0= -.10193506E+04  d E =-.124100E-13  mag=     2.0000
  in kB      -1.31663    -0.69469    -1.88959    -1.21786     0.00297     0.13988
  largest force 9.5 meV/Å
point 7
DAV:  14    -0.101935068616E+04    0.33935E-07   -0.90935E-07  2208   0.129E-02
   1 F= -.10193507E+04 E0= -.10193507E+04  d E =-.594337E-12  mag=     2.0000
  in kB      -1.29509    -0.69050    -1.88213    -1.21112     0.00817     0.12978
  largest force 10.3 meV/Å
point 8
DAV:  24    -0.101935051150E+04    0.11007E-05   -0.19997E-05  3920   0.293E-02
   1 F= -.10193505E+04 E0= -.10193505E+04  d E =-.173681E-51  mag=     2.0000
  in kB      -1.24914    -0.67330    -1.83969    -1.23482     0.02006     0.17417
  largest force 5.3 meV/Å
point 9
DAV:  14    -0.101935051543E+04   -0.54118E-06   -0.84588E-07  2544   0.127E-02
   1 F= -.10193505E+04 E0= -.10193505E+04  d E =-.677974E-25  mag=     2.0000
  in kB      -1.29354    -0.68614    -1.89589    -1.20985     0.00543     0.16047
  largest force 20.6 meV/Å
point 10
DAV:  14    -0.101935068212E+04   -0.28719E-06   -0.72002E-07  2328   0.114E-02
   1 F= -.10193507E+04 E0= -.10193507E+04  d E =-.672505E-41  mag=     2.0000
  in kB      -1.32595    -0.70061    -1.94119    -1.19239    -0.00165     0.14957
  largest force 5.0 meV/Å
point 11
DAV:  14    -0.101935067922E+04   -0.84814E-06   -0.10951E-06  2280   0.112E-02
   1 F= -.10193507E+04 E0= -.10193507E+04  d E =-.903696E-29  mag=     2.0000
  in kB      -1.32326    -0.67636    -1.91878    -1.18085    -0.00286     0.09916
  largest force 13.1 meV/Å
point 12
DAV:  14    -0.101935075004E+04   -0.37508E-06   -0.72202E-07  2208   0.882E-03
   1 F= -.10193508E+04 E0= -.10193508E+04  d E =-.677188E-22  mag=     2.0000
  in kB      -1.33529    -0.69765    -1.90272    -1.19587    -0.00630     0.09423
  largest force 5.8 meV/Å
point 13
DAV:  24    -0.101935074691E+04   -0.74683E-06   -0.14393E-05  3768   0.289E-02
   1 F= -.10193507E+04 E0= -.10193507E+04  d E =-.238355E-29  mag=     2.0000
  in kB      -1.26122    -0.62881    -1.83074    -1.19243    -0.00510     0.09881
  largest force 5.6 meV/Å
point 14
DAV:  14    -0.101935071443E+04   -0.28820E-06   -0.72726E-07  2544   0.140E-02
   1 F= -.10193507E+04 E0= -.10193507E+04  d E =-.433605E-38  mag=     2.0000
  in kB      -1.31759    -0.68230    -1.93790    -1.18588     0.00511     0.10481
  largest force 13.7 meV/Å
point 15
DAV:  14    -0.101935069529E+04   -0.28781E-06   -0.93023E-07  2352   0.128E-02
   1 F= -.10193507E+04 E0= -.10193507E+04  d E =-.540639E-29  mag=     2.0000
  in kB      -1.30389    -0.67712    -1.92834    -1.18468     0.00699     0.10700
  largest force 11.5 meV/Å
point 16
DAV:  14    -0.101935077465E+04    0.14756E-06   -0.10815E-06  2208   0.141E-02
   1 F= -.10193508E+04 E0= -.10193508E+04  d E =-.260241E-24  mag=     2.0000
  in kB      -1.29465    -0.66464    -1.88018    -1.18986    -0.00506     0.09269
  largest force 13.9 meV/Å
point 17
DAV:  14    -0.101935072995E+04   -0.25744E-06   -0.94058E-07  2256   0.966E-03
   1 F= -.10193507E+04 E0= -.10193507E+04  d E =-.245612E-20  mag=     2.0000
  in kB      -1.31463    -0.63865    -1.88356    -1.19306    -0.01580     0.08897
  largest force 8.8 meV/Å
point 18
DAV:  14    -0.101935078834E+04   -0.41608E-06   -0.12375E-06  2216   0.126E-02
   1 F= -.10193508E+04 E0= -.10193508E+04  d E =-.894447E-17  mag=     2.0000
  in kB      -1.30829    -0.62862    -1.89225    -1.18811    -0.01259     0.09726
  largest force 12.2 meV/Å
point 19
DAV:  24    -0.101935074691E+04   -0.74688E-06   -0.14393E-05  3768   0.289E-02
   1 F= -.10193507E+04 E0= -.10193507E+04  d E =-.238355E-29  mag=     2.0000
  in kB      -1.26122    -0.62881    -1.83074    -1.19243    -0.00510     0.09881
  largest force 5.6 meV/Å
point 20
DAV:  14    -0.101935071443E+04   -0.28844E-06   -0.72724E-07  2544   0.140E-02
   1 F= -.10193507E+04 E0= -.10193507E+04  d E =-.433606E-38  mag=     2.0000
  in kB      -1.31759    -0.68230    -1.93790    -1.18588     0.00511     0.10481
  largest force 13.7 meV/Å
point 21
DAV:  14    -0.101935069529E+04   -0.28680E-06   -0.93024E-07  2352   0.128E-02
   1 F= -.10193507E+04 E0= -.10193507E+04  d E =-.540639E-29  mag=     2.0000
  in kB      -1.30389    -0.67711    -1.92834    -1.18468     0.00699     0.10700
  largest force 11.5 meV/Å
point 22
DAV:  14    -0.101935074995E+04   -0.10987E-08   -0.77389E-07  2232   0.139E-02
   1 F= -.10193507E+04 E0= -.10193507E+04  d E =-.153670E-24  mag=     2.0000
  in kB      -1.30342    -0.66876    -1.87651    -1.19455    -0.00727     0.09425
  largest force 8.8 meV/Å
point 23
DAV:  14    -0.101935075009E+04   -0.41444E-07   -0.12892E-07  2160   0.391E-03
   1 F= -.10193508E+04 E0= -.10193508E+04  d E =-.203207E-20  mag=     2.0000
  in kB      -1.29141    -0.65591    -1.85927    -1.19503    -0.00581     0.09544
  largest force 4.1 meV/Å
```

The last point's cell, positions and forces are:

```
  volume of cell :     1846.95
      direct lattice vectors                 reciprocal lattice vectors
     4.217316200  0.028910700  0.001354000     0.237065118  0.007314477  0.007362987
    -0.572915800 18.587292400 -0.018737700    -0.000373086  0.053802074  0.013269005
    -0.552400500 -5.814870000 23.562126700    -0.000013920  0.000042366  0.042451120

 POSITION                                       TOTAL-FORCE (eV/Angst)
 -----------------------------------------------------------------------------------
      3.69838      5.71732      6.17284        -0.000228     -0.000377      0.000207
      0.21571     -0.16631     17.59407         0.000200     -0.000523     -0.000050
      2.53918     11.86438      6.16905         0.000196      0.000081      0.000026
      0.91528      6.03557     17.59222         0.000164      0.000212      0.000001
      2.76888     -0.52054      6.04022        -0.000184     -0.000306      0.000047
     -0.50260     12.23764     17.50527        -0.000419     -0.000277     -0.000786
      1.88980     13.22225     11.83755         0.000412      0.000515      0.002003
      0.92237     -2.27947     11.84866         0.000891      0.002203      0.000279
      3.58126      0.81264     11.85459        -0.000026      0.001544     -0.003192
      2.12353      3.93623     11.85589         0.003566      0.002034      0.000226
      0.67590      7.01238     11.84590         0.001592      0.003228      0.000355
      3.44169     10.16765     11.86067        -0.000159      0.002486      0.001168
      0.64576      0.50093     19.32653         0.000373     -0.000334      0.000399
      0.74682     -1.89073     17.02946         0.000014     -0.000318      0.001002
      2.70207     13.43566     16.39309        -0.000440     -0.000192      0.000504
      2.55922      3.51551     20.27222        -0.000148     -0.000451      0.000576
      3.54521     -1.11651     13.28361        -0.001225      0.002047      0.001430
      3.13894      1.21838      6.68056         0.000050     -0.000359     -0.000346
      3.17835      5.04754      4.46696        -0.000562      0.000116     -0.000466
      1.24141     16.82303      7.10029        -0.000161     -0.000572      0.000069
      1.19691      2.09325      3.45654         0.000084     -0.000438     -0.000010
      3.28795      4.10804      0.82026         0.000065      0.000531      0.000346
      1.88284     15.13105     10.36582         0.000261     -0.000587     -0.002280
      0.38727     14.41148     13.31580        -0.001177      0.000427      0.001812
      0.88741     -0.36090     10.38691        -0.000032     -0.000983     -0.001918
      0.45560      1.46888     22.89328        -0.000029     -0.000351     -0.000109
      0.32602      6.71099     19.27342        -0.000223      0.000159      0.000467
      0.59085      4.23960     17.09763        -0.000309     -0.000391      0.000504
      3.45650      0.99746     16.41840        -0.000145      0.000000      0.000530
      2.33899      9.70818     20.20747        -0.000047     -0.000347     -0.000205
      0.59195      5.09992     13.29825        -0.000874     -0.000329      0.000913
      3.24516      7.46771      6.72798        -0.000237     -0.000133     -0.000281
      3.03747     11.21448      4.45140         0.000155     -0.000674     -0.000406
      0.44698      4.53321      7.33830        -0.000219     -0.000513      0.000047
      0.99084      8.22563      3.49872         0.000057      0.000121     -0.000203
      3.09949     10.29304      0.87369         0.000026     -0.000077      0.000279
      3.61973      2.73425     10.39870         0.000027     -0.000415     -0.001415
      2.00808      1.98954     13.27871         0.000150      0.000866      0.001277
      2.25995      5.87298     10.43290         0.000643     -0.000050     -0.001398
      0.24545      7.66177     22.85811         0.000014     -0.000873      0.000036
      0.07547     12.88199     19.20351         0.000159     -0.000145      0.000116
     -0.05949     10.49673     16.90981        -0.000116     -0.000240      0.000631
      1.82065      7.21280     16.39975         0.000060     -0.000007      0.000720
      2.75057     -2.71094     20.22249        -0.000150      0.000337      0.000048
      1.86712     11.29622     13.29250        -0.000959     -0.000279      0.001745
      3.00625     13.60884      6.73211         0.000158     -0.000155     -0.000204
      2.79337     17.48535      4.30594         0.000213     -0.000650     -0.000328
      1.56404     10.71331      7.33353        -0.000239     -0.000625     -0.000142
      0.79413     14.41811      3.47870         0.000138     -0.000312      0.000417
      2.89053     16.48131      0.81154         0.000024      0.000226      0.000628
      0.71649      8.92936     10.38584        -0.000814      0.000429     -0.001748
      3.41410      8.25503     13.31993        -0.000414     -0.001878      0.000913
      3.50076     12.08910     10.42333         0.000142     -0.000759     -0.002783
      0.65972     -4.73451     22.85906         0.000020     -0.000604     -0.000294
      3.31191      1.28213      1.68607        -0.000160     -0.000362      0.000142
      0.43976      4.30552     22.04826        -0.000075     -0.000716     -0.000589
      3.11019      7.44825      1.71482         0.000635      0.000027      0.000501
      0.22005     10.49349     21.98856        -0.000140     -0.000405     -0.000741
      2.91206     13.65282      1.68675         0.000154     -0.000106      0.000266
      0.63296     -1.90294     21.99372        -0.000729     -0.000477     -0.000735
 -----------------------------------------------------------------------------------
    total drift:                                0.024397     -0.001326      0.001432
```

Strain 6 reversed is ε₆ = −1.5%.

```
point 1
DAV:  24    -0.101933858678E+04   -0.19428E-05   -0.83399E-06  3304   0.335E-02
   1 F= -.10193386E+04 E0= -.10193386E+04  d E =-.304169E-37  mag=     1.9999
  in kB      -2.27956    -2.67331    -1.92350     2.68973    -0.30367     0.14476
  largest force 194.6 meV/Å
point 2
DAV:  12    -0.101935069541E+04   -0.23987E-05   -0.30530E-06  2784   0.232E-02
   1 F= -.10193507E+04 E0= -.10193507E+04  d E =-.143230E-37  mag=     2.0000
  in kB      -2.00376    -2.60234    -1.62859     1.20658    -0.00565    -0.12383
  largest force 14.0 meV/Å
point 3
DAV:  12    -0.101935014139E+04    0.14994E-05   -0.44510E-06  2720   0.358E-02
   1 F= -.10193501E+04 E0= -.10193501E+04  d E =-.177161E-27  mag=     2.0000
  in kB      -1.96542    -2.49514    -1.54619     1.20265    -0.06266    -0.05506
  largest force 28.1 meV/Å
point 4
DAV:  14    -0.101935105827E+04    0.25473E-07   -0.14939E-06  2392   0.101E-02
   1 F= -.10193511E+04 E0= -.10193511E+04  d E =-.911204E-22  mag=     2.0000
  in kB      -2.00816    -2.52309    -1.59070     1.27387    -0.07001    -0.06051
  largest force 13.9 meV/Å
point 5
DAV:  14    -0.101935094813E+04   -0.23005E-06   -0.61593E-07  2208   0.956E-03
   1 F= -.10193509E+04 E0= -.10193509E+04  d E =-.276027E-18  mag=     2.0000
  in kB      -2.09482    -2.59169    -1.66289     1.30076    -0.08165    -0.04152
  largest force 21.0 meV/Å
point 6
DAV:  14    -0.101935123038E+04   -0.20073E-06   -0.97095E-07  2216   0.117E-02
   1 F= -.10193512E+04 E0= -.10193512E+04  d E =-.695722E-16  mag=     2.0000
  in kB      -2.08351    -2.61550    -1.63685     1.27192    -0.07147    -0.02646
  largest force 9.2 meV/Å
point 7
DAV:  14    -0.101935103651E+04   -0.71336E-06   -0.92554E-07  2216   0.108E-02
   1 F= -.10193510E+04 E0= -.10193510E+04  d E =-.206497E-13  mag=     2.0000
  in kB      -2.07870    -2.62660    -1.65796     1.24830    -0.05566    -0.03777
  largest force 18.5 meV/Å
point 8
DAV:  23    -0.101935122500E+04   -0.26734E-05   -0.37872E-06  3120   0.382E-02
   1 F= -.10193512E+04 E0= -.10193512E+04  d E =-.159595E-50  mag=     1.9999
  in kB      -2.18827    -2.72283    -1.74651     1.27356    -0.07078    -0.02513
  largest force 5.5 meV/Å
point 9
DAV:  14    -0.101935114992E+04   -0.10369E-06   -0.10121E-06  2544   0.115E-02
   1 F= -.10193511E+04 E0= -.10193511E+04  d E =-.142198E-45  mag=     2.0000
  in kB      -2.05440    -2.62480    -1.63419     1.24984    -0.04748    -0.00962
  largest force 14.8 meV/Å
point 10
DAV:  14    -0.101935121587E+04    0.90149E-08   -0.68944E-07  2376   0.103E-02
   1 F= -.10193512E+04 E0= -.10193512E+04  d E =-.342277E-26  mag=     2.0000
  in kB      -2.06101    -2.63280    -1.64355     1.24728    -0.04812    -0.00771
  largest force 14.5 meV/Å
point 11
DAV:  14    -0.101935115197E+04   -0.90595E-06   -0.23659E-06  2504   0.121E-02
   1 F= -.10193512E+04 E0= -.10193512E+04  d E =-.471005E-22  mag=     2.0000
  in kB      -2.08126    -2.62655    -1.63554     1.25526    -0.06886    -0.00827
  largest force 22.2 meV/Å
point 12
DAV:  14    -0.101935124623E+04   -0.39052E-06   -0.86510E-07  2232   0.139E-02
   1 F= -.10193512E+04 E0= -.10193512E+04  d E =-.784553E-19  mag=     2.0000
  in kB      -2.10357    -2.63095    -1.62769     1.24860    -0.07771    -0.00439
  largest force 7.4 meV/Å
point 13
DAV:  14    -0.101935129796E+04   -0.27436E-06   -0.12713E-06  2208   0.145E-02
   1 F= -.10193513E+04 E0= -.10193513E+04  d E =-.338722E-16  mag=     2.0000
  in kB      -2.08611    -2.62798    -1.63193     1.23498    -0.06317     0.01155
  largest force 17.2 meV/Å
point 14
DAV:  14    -0.101935127809E+04   -0.17064E-06   -0.10373E-06  2208   0.112E-02
   1 F= -.10193513E+04 E0= -.10193513E+04  d E =-.336052E-14  mag=     2.0000
  in kB      -2.08090    -2.63534    -1.63827     1.23959    -0.06340     0.00411
  largest force 11.7 meV/Å
point 15
DAV:  14    -0.101935126084E+04   -0.23359E-06   -0.78874E-07  2208   0.118E-02
   1 F= -.10193513E+04 E0= -.10193513E+04  d E =-.111341E-12  mag=     2.0000
  in kB      -2.07636    -2.60995    -1.60443     1.24769    -0.06956     0.01025
  largest force 15.6 meV/Å
point 16
DAV:  14    -0.101935125852E+04   -0.18081E-06   -0.79107E-07  2208   0.119E-02
   1 F= -.10193513E+04 E0= -.10193513E+04  d E =-.788621E-12  mag=     2.0000
  in kB      -2.04870    -2.59071    -1.59128     1.23740    -0.06476     0.02264
  largest force 15.0 meV/Å
point 17
DAV:  23    -0.101935122500E+04   -0.26728E-05   -0.37872E-06  3120   0.382E-02
   1 F= -.10193512E+04 E0= -.10193512E+04  d E =-.159596E-50  mag=     1.9999
  in kB      -2.18827    -2.72283    -1.74651     1.27356    -0.07078    -0.02513
  largest force 5.5 meV/Å
point 18
DAV:  14    -0.101935115079E+04   -0.95984E-07   -0.99032E-07  2544   0.114E-02
   1 F= -.10193512E+04 E0= -.10193512E+04  d E =-.144024E-45  mag=     2.0000
  in kB      -2.05371    -2.62355    -1.63376     1.24996    -0.04757    -0.00952
  largest force 14.6 meV/Å
point 19
DAV:  14    -0.101935121565E+04   -0.51696E-07   -0.67351E-07  2376   0.101E-02
   1 F= -.10193512E+04 E0= -.10193512E+04  d E =-.343886E-26  mag=     2.0000
  in kB      -2.05629    -2.62890    -1.63890     1.24701    -0.04773    -0.00718
  largest force 14.1 meV/Å
point 20
DAV:  14    -0.101935113233E+04   -0.95736E-06   -0.18146E-06  2368   0.119E-02
   1 F= -.10193511E+04 E0= -.10193511E+04  d E =-.464813E-22  mag=     2.0000
  in kB      -2.08288    -2.62643    -1.63959     1.25737    -0.06973    -0.00827
  largest force 23.8 meV/Å
point 21
DAV:  23    -0.101935122500E+04   -0.26741E-05   -0.37872E-06  3120   0.382E-02
   1 F= -.10193512E+04 E0= -.10193512E+04  d E =-.159595E-50  mag=     1.9999
  in kB      -2.18827    -2.72283    -1.74651     1.27356    -0.07078    -0.02513
  largest force 5.5 meV/Å
point 22
DAV:  14    -0.101935123052E+04   -0.41022E-07   -0.26224E-07  2544   0.632E-03
   1 F= -.10193512E+04 E0= -.10193512E+04  d E =-.493080E-45  mag=     2.0000
  in kB      -2.07297    -2.60564    -1.62624     1.27269    -0.07225    -0.02578
  largest force 6.1 meV/Å
point 23
DAV:  14    -0.101935123086E+04   -0.11467E-07   -0.57464E-08  2352   0.282E-03
   1 F= -.10193512E+04 E0= -.10193512E+04  d E =-.294355E-26  mag=     2.0000
  in kB      -2.07395    -2.60633    -1.62697     1.27233    -0.07221    -0.02598
  largest force 5.6 meV/Å
```

The last point's cell, positions and forces are:

```
  volume of cell :     1846.95
      direct lattice vectors                 reciprocal lattice vectors
     4.217357000 -0.034349300  0.001354000     0.237201512  0.010871477  0.007362987
    -0.851805400 18.597977800 -0.018737700     0.000433948  0.053802531  0.013269005
    -0.465234700 -5.807237800 23.562126700    -0.000013286  0.000042162  0.042451120

 POSITION                                       TOTAL-FORCE (eV/Angst)
 -----------------------------------------------------------------------------------
      3.56118      5.69414      6.17644        -0.000712     -0.000288     -0.000897
      0.25593     -0.17943     17.58663         0.000331      0.000293      0.000076
      2.33185     11.82933      6.15885        -0.000248      0.001085      0.000890
      0.82911      6.04360     17.60481         0.000243     -0.000455     -0.000905
      2.75694     -0.57299      6.04868        -0.000943     -0.000620      0.000940
     -0.66823     12.24273     17.50118         0.000656      0.000814      0.001088
      1.69661     13.18701     11.82142         0.002155      0.000443     -0.000257
      0.96263     -2.30130     11.83897        -0.000846      0.000478     -0.000113
      3.58108      0.75266     11.85996         0.002969      0.000616      0.002788
      2.07791      3.89807     11.86748        -0.002647     -0.004099      0.002239
      0.57786      6.99695     11.84553        -0.001863      0.000825     -0.000440
      3.29255     10.10747     11.84645        -0.005156     -0.000721      0.002181
      0.67166      0.49282     19.32020         0.000779      0.000019     -0.000161
      0.78770     -1.90695     17.03273         0.000886     -0.000184     -0.000564
      2.53544     13.36926     16.38117         0.000686     -0.000729     -0.000412
      2.51974      3.48336     20.28090         0.000563      0.000157      0.000063
      3.58049     -1.19026     13.27834         0.001115     -0.001986      0.000681
      3.11634      1.16819      6.68877        -0.000316     -0.000410     -0.000016
      3.06627      5.00179      4.47264        -0.000489     -0.000184      0.000902
      0.95014     16.77842      7.10520        -0.000111      0.000665     -0.001250
      1.15494      2.07065      3.45745        -0.000471     -0.000645      0.000176
      3.27231      4.05409      0.82648         0.000961      0.000274     -0.000102
      1.66071     15.10878     10.35872        -0.000484      0.000842      0.000001
      0.17611     14.38494     13.29400         0.000842     -0.001589     -0.000502
      0.90301     -0.36538     10.39260        -0.000027      0.000364     -0.000046
      0.39150      1.46596     22.88719        -0.001007     -0.000120     -0.000123
      0.22692      6.71412     19.28344        -0.000065      0.000464      0.000130
      0.53251      4.24204     17.11447         0.000446      0.000717     -0.000491
      3.50895      0.91957     16.39926         0.001310     -0.000549     -0.000593
      2.20492      9.68949     20.21824         0.000868      0.000376      0.000017
      0.53405      5.07896     13.30270         0.000488     -0.001251      0.000458
      3.09104      7.44721      6.70948        -0.000648     -0.000110      0.000348
      2.84755     11.17553      4.44743        -0.000074     -0.000049     -0.000110
      0.30149      4.59047      7.36509        -0.000991      0.001231      0.000466
      0.85170      8.20569      3.49153        -0.000731      0.000064     -0.000384
      2.98809     10.24144      0.88134         0.000842      0.000371     -0.000072
      3.59632      2.68836     10.41695        -0.000202      0.001084     -0.000201
      2.00452      1.94439     13.29079         0.000871     -0.000658      0.000808
      2.17324      5.83891     10.44016        -0.000567      0.001344     -0.000378
      0.08804      7.66636     22.85521        -0.000739     -0.000058     -0.000534
     -0.09753     12.89769     19.19718         0.000326      0.000247     -0.000459
     -0.21671     10.50087     16.91427         0.000307      0.000078     -0.000773
      1.72093      7.22932     16.41158         0.000631      0.000736      0.000583
      2.80770     -2.74861     20.22736         0.000794     -0.000220      0.000055
      1.70751     11.25290     13.27361         0.000341     -0.000172     -0.000204
      2.79116     13.57536      6.72327        -0.000538     -0.001214     -0.000116
      2.51290     17.44628      4.31706        -0.000334      0.000566     -0.000272
      1.34747     10.67983      7.31621        -0.000276      0.000010     -0.000647
      0.56487     14.40387      3.47400        -0.000263     -0.000270     -0.000287
      2.68477     16.43724      0.82461         0.001042      0.000410      0.000183
      0.58688      8.91799     10.38265        -0.000158      0.000784     -0.000752
      3.29749      8.18933     13.30848         0.000476     -0.000478     -0.000188
      3.31001     12.03352     10.40514        -0.000362      0.000845     -0.001029
      0.69124     -4.73912     22.85834        -0.000792     -0.000299     -0.000365
      3.26133      1.22891      1.68687         0.000039      0.000221      0.000191
      0.40903      4.30445     22.05585         0.000413      0.000537     -0.000699
      2.96364      7.39426      1.71057        -0.000176     -0.000132     -0.000144
      0.09477     10.50104     22.00022         0.000542      0.000247     -0.000607
      2.67483     13.60517      1.68472        -0.000223      0.000081     -0.000034
      0.69883     -1.90774     21.99730         0.000538      0.000204     -0.000139
 -----------------------------------------------------------------------------------
    total drift:                               -0.016913      0.003056      0.005490
```

### From the stresses to their changes

With a finite basis, VASP's normal stresses carry an offset, which its energies don't, and which falls as one over the volume. It can be read from any strain that changes the volume, provided that both its cells settled and stayed in the same state. Between the two signs, Simpson's rule gives the work per volume as (σ₊ + 4σ₀ + σ₋)·ε/3, and the excess of that over the rise in energy per volume, divided by the change in relative volume, is the offset.

| strain | work (MPa) | rise in energy (MPa) | change in relative volume | offset (GPa) |
| --- | --- | --- | --- | --- |
| 1 | 3.29 | 0.23 | 0.020 | 0.153 |
| 2 | 3.24 | 0.07 | 0.020 | 0.158 |
| 3 | 3.42 | 0.28 | 0.020 | 0.157 |

Their median, 0.157 GPa, times the unstrained volume over the cell's own, is taken off every normal stress from here on. The values span 0.005 GPa. That leaves the unstrained cell with a stress of 0.011 0.012 0.020 0.003 -0.005 -0.002 GPa.

Strain 1. Less the offset, the relaxed stress is 0.184 0.115 0.073 -0.005 -0.008 -0.029 GPa, and the opposite strain's -0.183 -0.094 -0.032 0.011 -0.006 0.023. Half their difference is 0.184 0.105 0.053 -0.008 -0.001 -0.026 GPa. From the first points, with the atoms clamped, it is 0.365 0.212 0.286 0.009 -0.045 -0.042 GPa. The atoms relaxed away from where the strain put them. Taking half the difference between the two signs, the root mean square and the largest shift of each element are, in mÅ: B 11.0 and 14.2; Cu 5.3 and 6.0; Br 13.6 and 23.2; Pb 7.3 and 8.6.

Strain 2. Less the offset, the relaxed stress is 0.111 0.337 0.097 0.005 -0.007 -0.067 GPa, and the opposite strain's -0.099 -0.354 -0.057 -0.002 -0.007 0.065. Half their difference is 0.105 0.346 0.077 0.004 0.000 -0.066 GPa. From the first points, with the atoms clamped, it is 0.214 0.886 0.292 0.002 -0.030 -0.072 GPa. The atoms relaxed away from where the strain put them. Taking half the difference between the two signs, the root mean square and the largest shift of each element are, in mÅ: B 12.2 and 16.0; Cu 9.1 and 10.0; Br 19.7 and 34.0; Pb 26.9 and 29.9.

Strain 3. Less the offset, the relaxed stress is 0.063 0.086 0.143 -0.005 -0.008 0.006 GPa, and the opposite strain's -0.047 -0.069 -0.139 0.014 -0.007 -0.009. Half their difference is 0.055 0.077 0.141 -0.009 0.000 0.007 GPa. From the first points, with the atoms clamped, it is 0.283 0.289 0.742 0.047 -0.064 -0.014 GPa. The atoms relaxed away from where the strain put them. Taking half the difference between the two signs, the root mean square and the largest shift of each element are, in mÅ: B 13.0 and 16.9; Cu 8.8 and 10.9; Br 26.5 and 52.6; Pb 21.9 and 27.7.

Strain 4. Less the offset, the relaxed stress is -0.003 0.015 0.001 0.058 0.008 -0.005 GPa, and the opposite strain's 0.022 0.010 0.034 -0.049 -0.022 0.000. Half their difference is -0.013 0.002 -0.016 0.053 0.015 -0.002 GPa. From the first points, with the atoms clamped, it is 0.005 -0.005 0.063 0.379 -0.010 -0.027 GPa. The atoms relaxed away from where the strain put them. Taking half the difference between the two signs, the root mean square and the largest shift of each element are, in mÅ: B 27.8 and 45.7; Cu 12.5 and 16.5; Br 26.8 and 71.0; Pb 13.2 and 17.2.

Strain 5. Less the offset, the relaxed stress is 0.008 0.010 0.022 0.020 0.020 -0.006 GPa, and the opposite strain's 0.015 0.014 0.017 -0.013 -0.038 0.001. Half their difference is -0.003 -0.002 0.002 0.016 0.029 -0.003 GPa. From the first points, with the atoms clamped, it is -0.070 -0.048 -0.098 -0.010 0.385 0.011 GPa. The atoms relaxed away from where the strain put them. Taking half the difference between the two signs, the root mean square and the largest shift of each element are, in mÅ: B 76.7 and 99.0; Cu 21.9 and 29.3; Br 57.7 and 121.0; Pb 21.9 and 27.5.

Strain 6. Less the offset, the relaxed stress is -0.028 -0.091 0.029 0.001 -0.010 0.120 GPa, and the opposite strain's 0.051 0.104 0.006 0.007 0.003 -0.127. Half their difference is -0.039 -0.098 0.012 -0.003 -0.006 0.123 GPa. From the first points, with the atoms clamped, it is -0.060 -0.104 -0.017 -0.027 0.010 0.267 GPa. The atoms relaxed away from where the strain put them. Taking half the difference between the two signs, the root mean square and the largest shift of each element are, in mÅ: B 18.0 and 30.2; Cu 7.9 and 9.4; Br 17.8 and 51.4; Pb 17.6 and 18.9.

### Checks

The energies give a second estimate of each strain's stiffness, ε·Cε/|ε|², which owes nothing to the stresses. It can be much noisier, since the number of plane waves changes in steps with the cell, and so is only a check against gross errors. The sag is the work done on a cell, by the trapezoid rule, less its rise in energy, as a mean over the two signs. It is near zero if the response is linear, and large if the atoms or electrons fell into another state.

| strain | stiffness from the stresses (GPa) | from the energies (GPa) | mean sag (meV/atom) | largest shift of an atom (mÅ) | largest stress that the fit misses (GPa) |
| --- | --- | --- | --- | --- | --- |
| 1 | 18.4 | 18.1 | 0.002 | 25.7 | 0.001 |
| 2 | 34.6 | 33.6 | 0.009 | 40.3 | 0.002 |
| 3 | 14.1 | 14.2 | -0.002 | 54.5 | 0.001 |
| 4 | 3.6 | 3.2 | 0.007 | 83.8 | 0.001 |
| 5 | 1.9 | 1.9 | 0.001 | 137.9 | 0.001 |
| 6 | 8.2 | 7.8 | 0.008 | 59.3 | 0.001 |

To test the strain's size, strain 6 was repeated at half of it.

For ε₆ = 0.75%, the points were:

```
point 1
DAV:  24    -0.101935524690E+04   -0.65937E-06   -0.16229E-05  3856   0.284E-02
   1 F= -.10193552E+04 E0= -.10193552E+04  d E =-.807706E-32  mag=     1.9999
  in kB      -1.41203    -1.17860    -1.70463    -1.31574     0.10473    -0.00052
  largest force 94.8 meV/Å
point 2
DAV:  11    -0.101935807268E+04   -0.10229E-05   -0.73017E-06  3208   0.252E-02
   1 F= -.10193581E+04 E0= -.10193581E+04  d E =-.317725E-45  mag=     2.0000
  in kB      -1.46394    -1.16708    -1.84937    -0.55994    -0.03404     0.16455
  largest force 20.4 meV/Å
point 3
DAV:  12    -0.101935685563E+04    0.84277E-06   -0.18701E-06  2560   0.369E-02
   1 F= -.10193569E+04 E0= -.10193569E+04  d E =-.434352E-30  mag=     2.0000
  in kB      -1.40915    -1.13759    -1.74015    -0.45563    -0.03382     0.16619
  largest force 35.5 meV/Å
point 4
DAV:  12    -0.101935832099E+04   -0.27687E-05   -0.14469E-06  2496   0.247E-02
   1 F= -.10193583E+04 E0= -.10193583E+04  d E =-.586276E-23  mag=     2.0000
  in kB      -1.46351    -1.17673    -1.80559    -0.63389     0.00008     0.11199
  largest force 4.8 meV/Å
point 5
DAV:  14    -0.101935828184E+04   -0.15622E-06   -0.69020E-07  2232   0.105E-02
   1 F= -.10193583E+04 E0= -.10193583E+04  d E =-.237857E-18  mag=     2.0000
  in kB      -1.49940    -1.21864    -1.81651    -0.61255    -0.01859     0.10136
  largest force 14.9 meV/Å
point 6
DAV:  14    -0.101935836409E+04   -0.36844E-06   -0.73596E-07  2208   0.120E-02
   1 F= -.10193584E+04 E0= -.10193584E+04  d E =-.145330E-15  mag=     2.0000
  in kB      -1.49593    -1.19887    -1.81927    -0.59596    -0.02342     0.11009
  largest force 9.1 meV/Å
point 7
DAV:  14    -0.101935835428E+04    0.11378E-06   -0.88815E-07  2208   0.116E-02
   1 F= -.10193584E+04 E0= -.10193584E+04  d E =-.106434E-13  mag=     2.0000
  in kB      -1.49816    -1.20248    -1.83506    -0.61171    -0.01522     0.11358
  largest force 8.6 meV/Å
point 8
DAV:  14    -0.101935837445E+04   -0.16716E-06   -0.11508E-06  2208   0.150E-02
   1 F= -.10193584E+04 E0= -.10193584E+04  d E =-.164882E-12  mag=     2.0000
  in kB      -1.48277    -1.19647    -1.81181    -0.60167    -0.01629     0.09385
  largest force 16.8 meV/Å
point 9
DAV:  14    -0.101935830397E+04   -0.18684E-06   -0.72585E-07  2208   0.103E-02
   1 F= -.10193583E+04 E0= -.10193583E+04  d E =-.108252E-11  mag=     2.0000
  in kB      -1.48405    -1.19497    -1.79753    -0.59942    -0.02001     0.10103
  largest force 10.4 meV/Å
point 10
DAV:  14    -0.101935837627E+04   -0.28287E-06   -0.12676E-06  2208   0.147E-02
   1 F= -.10193584E+04 E0= -.10193584E+04  d E =-.579042E-11  mag=     2.0000
  in kB      -1.49595    -1.18766    -1.83038    -0.60111    -0.01989     0.11655
  largest force 15.2 meV/Å
point 11
DAV:  14    -0.101935837944E+04   -0.37466E-06   -0.11454E-06  2184   0.140E-02
   1 F= -.10193584E+04 E0= -.10193584E+04  d E =-.112942-142  mag=     2.0000
  in kB      -1.49053    -1.19688    -1.81699    -0.59774    -0.01541     0.09638
  largest force 16.4 meV/Å
point 12
DAV:  14    -0.101935828449E+04   -0.52794E-06   -0.10048E-06  2208   0.927E-03
   1 F= -.10193583E+04 E0= -.10193583E+04  d E =-.406410-141  mag=     2.0000
  in kB      -1.49106    -1.20711    -1.79582    -0.60041    -0.01955     0.09869
  largest force 16.7 meV/Å
point 13
DAV:  14    -0.101935834691E+04   -0.41306E-06   -0.68699E-07  2208   0.104E-02
   1 F= -.10193583E+04 E0= -.10193583E+04  d E =-.384468-139  mag=     2.0000
  in kB      -1.49589    -1.19815    -1.82704    -0.60166    -0.01983     0.11025
  largest force 8.4 meV/Å
point 14
DAV:  24    -0.101935831888E+04    0.74472E-06   -0.74001E-06  3336   0.281E-02
   1 F= -.10193583E+04 E0= -.10193583E+04  d E =-.213661E-35  mag=     1.9999
  in kB      -1.52547    -1.24126    -1.86788    -0.63105    -0.00042     0.11314
  largest force 4.4 meV/Å
point 15
DAV:  14    -0.101935832123E+04   -0.37435E-07   -0.21925E-07  2544   0.575E-03
   1 F= -.10193583E+04 E0= -.10193583E+04  d E =-.317061E-35  mag=     2.0000
  in kB      -1.47047    -1.18338    -1.81313    -0.63282    -0.00127     0.11158
  largest force 5.3 meV/Å
```

For ε₆ = −0.75%, the points were:

```
point 1
DAV:  24    -0.101935575308E+04   -0.25747E-05   -0.11515E-05  3512   0.344E-02
   1 F= -.10193558E+04 E0= -.10193558E+04  d E =-.235706E-21  mag=     1.9999
  in kB      -1.91078    -2.12794    -1.77923     1.35772    -0.16617     0.10562
  largest force 97.0 meV/Å
point 2
DAV:  10    -0.101935870301E+04   -0.26634E-05   -0.13391E-05  3600   0.599E-02
   1 F= -.10193587E+04 E0= -.10193587E+04  d E =-.369382E-31  mag=     2.0000
  in kB      -1.94862    -2.27641    -1.83178     0.61122    -0.00383    -0.03353
  largest force 24.5 meV/Å
point 3
DAV:  11    -0.101935599676E+04    0.19340E-05   -0.14777E-05  3928   0.774E-02
   1 F= -.10193560E+04 E0= -.10193560E+04  d E =-.499330E-25  mag=     2.0000
  in kB      -1.72774    -2.08070    -1.58456     0.38055     0.01822    -0.07928
  largest force 45.8 meV/Å
point 4
DAV:  12    -0.101935886342E+04   -0.23623E-05   -0.14313E-06  2544   0.271E-02
   1 F= -.10193589E+04 E0= -.10193589E+04  d E =-.509998E-23  mag=     2.0000
  in kB      -1.87207    -2.12624    -1.71518     0.69196    -0.06639     0.00828
  largest force 6.6 meV/Å
point 5
DAV:  14    -0.101935877387E+04    0.54846E-07   -0.15009E-06  2256   0.156E-02
   1 F= -.10193588E+04 E0= -.10193588E+04  d E =-.715950E-22  mag=     2.0000
  in kB      -1.86467    -2.17335    -1.69026     0.65427    -0.03867    -0.01287
  largest force 24.8 meV/Å
point 6
DAV:  14    -0.101935868599E+04   -0.36038E-06   -0.10832E-06  2288   0.112E-02
   1 F= -.10193587E+04 E0= -.10193587E+04  d E =-.121197E-20  mag=     2.0000
  in kB      -1.88649    -2.21703    -1.69024     0.62635    -0.03491    -0.01937
  largest force 22.5 meV/Å
point 7
DAV:  14    -0.101935889756E+04    0.18917E-09   -0.98819E-07  2360   0.125E-02
   1 F= -.10193589E+04 E0= -.10193589E+04  d E =-.363530E-19  mag=     2.0000
  in kB      -1.85526    -2.11903    -1.68627     0.65503    -0.06486     0.02048
  largest force 16.6 meV/Å
point 8
DAV:  14    -0.101935887112E+04   -0.20058E-06   -0.72843E-07  2232   0.100E-02
   1 F= -.10193589E+04 E0= -.10193589E+04  d E =-.168614E-17  mag=     2.0000
  in kB      -1.90326    -2.16529    -1.73904     0.65942    -0.06151     0.03399
  largest force 13.3 meV/Å
point 9
DAV:  14    -0.101935899063E+04   -0.27900E-06   -0.88716E-07  2208   0.123E-02
   1 F= -.10193590E+04 E0= -.10193590E+04  d E =-.417317E-16  mag=     2.0000
  in kB      -1.86743    -2.16261    -1.68082     0.64215    -0.04584     0.03091
  largest force 13.4 meV/Å
point 10
DAV:  14    -0.101935897675E+04   -0.38267E-06   -0.89254E-07  2208   0.126E-02
   1 F= -.10193590E+04 E0= -.10193590E+04  d E =-.116639E-14  mag=     2.0000
  in kB      -1.87018    -2.15502    -1.69723     0.63333    -0.04610     0.01812
  largest force 10.1 meV/Å
point 11
DAV:  14    -0.101935894083E+04   -0.30381E-06   -0.79546E-07  2208   0.108E-02
   1 F= -.10193589E+04 E0= -.10193589E+04  d E =-.396150E-13  mag=     2.0000
  in kB      -1.87527    -2.15063    -1.70696     0.63574    -0.04947     0.03166
  largest force 19.6 meV/Å
point 12
DAV:  14    -0.101935899155E+04   -0.40121E-06   -0.73785E-07  2208   0.868E-03
   1 F= -.10193590E+04 E0= -.10193590E+04  d E =-.482011E-12  mag=     2.0000
  in kB      -1.86414    -2.15876    -1.67838     0.63420    -0.05088     0.03458
  largest force 10.4 meV/Å
point 13
DAV:  24    -0.101935885971E+04   -0.24674E-05   -0.22422E-05  4072   0.361E-02
   1 F= -.10193589E+04 E0= -.10193589E+04  d E =-.140884E-20  mag=     2.0000
  in kB      -1.93158    -2.18814    -1.78196     0.69147    -0.06545     0.00791
  largest force 10.5 meV/Å
point 14
DAV:  14    -0.101935869613E+04   -0.20531E-06   -0.10826E-06  2544   0.130E-02
   1 F= -.10193587E+04 E0= -.10193587E+04  d E =-.609161E-30  mag=     2.0000
  in kB      -1.90854    -2.22134    -1.78667     0.64288    -0.02717     0.01161
  largest force 19.1 meV/Å
point 15
DAV:  14    -0.101935891007E+04   -0.30763E-06   -0.70057E-07  2352   0.103E-02
   1 F= -.10193589E+04 E0= -.10193589E+04  d E =-.142843E-23  mag=     2.0000
  in kB      -1.88226    -2.19701    -1.74850     0.62481    -0.02443     0.01917
  largest force 4.8 meV/Å
point 16
DAV:  14    -0.101935891983E+04   -0.89936E-06   -0.86746E-07  2256   0.150E-02
   1 F= -.10193589E+04 E0= -.10193589E+04  d E =-.131675E-19  mag=     2.0000
  in kB      -1.87885    -2.15997    -1.69712     0.63495    -0.05767     0.04089
  largest force 23.2 meV/Å
point 17
DAV:  14    -0.101935897351E+04   -0.30930E-06   -0.84307E-07  2232   0.121E-02
   1 F= -.10193590E+04 E0= -.10193590E+04  d E =-.967593E-17  mag=     2.0000
  in kB      -1.88065    -2.13441    -1.67386     0.63428    -0.08017     0.05815
  largest force 7.8 meV/Å
point 18
DAV:  14    -0.101935898107E+04   -0.49620E-06   -0.15285E-06  2208   0.159E-02
   1 F= -.10193590E+04 E0= -.10193590E+04  d E =-.227036E-14  mag=     2.0000
  in kB      -1.89592    -2.18035    -1.72960     0.62157    -0.04620     0.04770
  largest force 23.3 meV/Å
point 19
DAV:  14    -0.101935898880E+04   -0.27892E-06   -0.65200E-07  2208   0.105E-02
   1 F= -.10193590E+04 E0= -.10193590E+04  d E =-.128633E-12  mag=     2.0000
  in kB      -1.89225    -2.19523    -1.72323     0.61771    -0.04567     0.04991
  largest force 6.7 meV/Å
point 20
DAV:  24    -0.101935890719E+04   -0.16006E-05   -0.10940E-05  3640   0.282E-02
   1 F= -.10193589E+04 E0= -.10193589E+04  d E =-.103606E-46  mag=     1.9999
  in kB      -1.84618    -2.16557    -1.71527     0.62846    -0.02322     0.02327
  largest force 5.6 meV/Å
point 21
DAV:  14    -0.101935890927E+04    0.48021E-09   -0.27685E-07  2544   0.619E-03
   1 F= -.10193589E+04 E0= -.10193589E+04  d E =-.138439E-23  mag=     2.0000
  in kB      -1.86164    -2.17877    -1.73128     0.62612    -0.02459     0.02082
  largest force 6.3 meV/Å
```

Less the offset, the relaxed stress is -0.010 -0.039 0.024 0.000 -0.011 0.063 GPa, and the opposite strain's 0.029 0.061 0.016 0.002 -0.002 -0.063. Half their difference is -0.020 -0.050 0.004 -0.001 -0.005 0.063 GPa. Doubled, that is -0.039 -0.100 0.008 -0.002 -0.009 0.126 GPa, against the whole strain's -0.039 -0.098 0.012 -0.003 -0.006 0.123. The difference has a part of 0.0018 GPa that is common to the three normal stresses, and at most 0.0030 GPa besides. The first is read as noise in the pressure, which any strain would have, and over a normal strain of 1% it is 0.18 GPa in a constant. The second holds noise as well as any curvature, and over the whole strain's smallest component, 1.5%, it is 0.20 GPa.

### The tensor

A least-squares fit of a tensor with the crystal's symmetry to all these stresses has 15 to spare. It leaves at most 0.15 GPa unexplained in a constant, and a standard deviation of 0.09 GPa. With the atoms relaxed it is, in GPa:

```
    18.4     10.5      5.4     -0.8     -0.2     -2.6
    10.5     34.6      7.7      0.2     -0.1     -6.5
     5.4      7.7     14.1     -1.0      0.1      0.8
    -0.8      0.2     -1.0      3.6      1.1     -0.2
    -0.2     -0.1      0.1      1.1      1.9     -0.3
    -2.6     -6.5      0.8     -0.2     -0.3      8.2
```

With the atoms clamped it is:

```
    36.5     21.3     28.5      0.5     -4.6     -4.1
    21.3     88.6     29.0     -0.2     -3.1     -7.0
    28.5     29.0     74.2      4.4     -6.5     -1.2
     0.5     -0.2      4.4     25.3     -0.7     -1.8
    -4.6     -3.1     -6.5     -0.7     25.7      0.7
    -4.1     -7.0     -1.2     -1.8      0.7     17.8
```

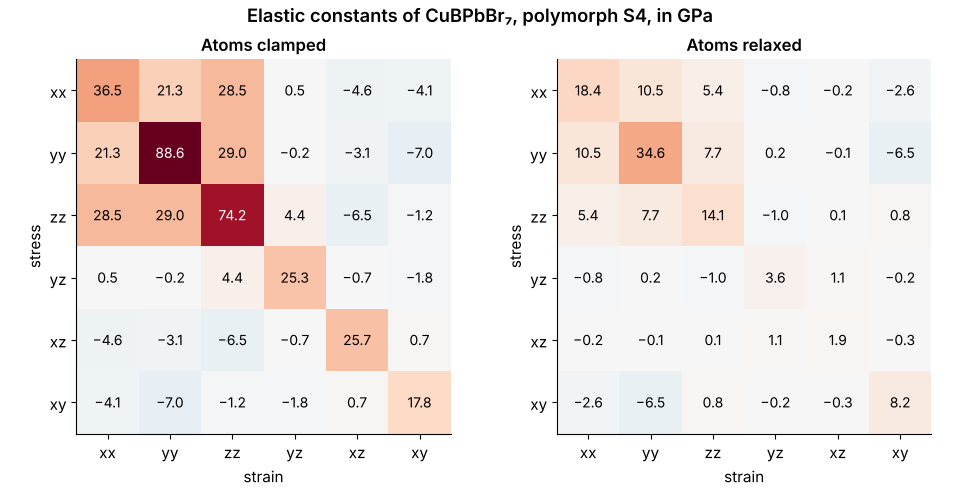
The elastic constants of polymorph S4 in GPa, with the atoms carried along by the strain (left) and after they relax (right). The atoms' own relaxation lowers the six diagonal constants by 50 to 93%.

The error bar of a constant is taken as the root of the summed squares of the fit's scatter and the change with the size of the strain, which is √(0.09² + 0.20²) = 0.22 GPa. A constant with an index of 1, 2 or 3 also has the noise in the pressure, which makes √(0.22² + 0.18²) = 0.29 GPa. It covers those alone, as far as the runs here test them. It leaves out the k-mesh, which wasn't tested, the cutoff, the Fourier grids, the limit on forces, the stress left in the unstrained cell, the functional's error and the effect of temperature.

A crystal is mechanically stable if every strain costs energy, which needs all six eigenvalues to be positive in Kelvin's form, where each shear's row and column is multiplied by √2. They are 2.7, 7.6, 8.4, 12.8, 17.3 and 45.6 GPa. It is mechanically stable, since the tensor's least eigenvalue is 2.7 GPa, for a strain in the proportions ε₃ = −0.09, ε₄ = −0.52, ε₅ = 1, ε₆ = 0.08. This tests uniform strains only. The atoms relax within each strained cell's own size and symmetry, so an unstable vibration need not show.

In 5 of the 15 cells, the unstrained one among them, the relaxation stopped above the limit on forces, at up to 10 meV/Å.

### A polycrystal's moduli

The compliance is the tensor's inverse. In 1/TPa it is:

```
   70.96   -15.00   -18.83    11.75     2.99    12.70
  -15.00    44.71   -21.77   -15.55    15.33    32.95
  -18.83   -21.77    94.49    32.00   -30.01   -32.40
   11.75   -15.55    32.00   351.12  -194.75   -10.74
    2.99    15.33   -30.01  -194.75   634.34    34.95
   12.70    32.95   -32.40   -10.74    34.95   155.80
```

Voigt's bound gives every grain the same strain. With A = C₁₁ + C₂₂ + C₃₃ = 67.0, B = C₁₂ + C₁₃ + C₂₃ = 23.6 and D = C₄₄ + C₅₅ + C₆₆ = 13.7 GPa, the bulk modulus is (A + 2B)/9 = 12.7 GPa and the shear modulus (A − B + 3D)/15 = 5.6 GPa. Reuss's bound gives every grain the same stress. The same sums of the compliance are A′ = 210.15, B′ = -55.60 and D′ = 1141.26 per TPa, so the bulk modulus is 1/(A′ + 2B′) = 10.1 GPa and the shear modulus 15/(4A′ − 4B′ + 3D′) = 3.3 GPa.

Hill's means of the two bounds are K = 11.4 GPa and G = 4.5 GPa. Young's modulus is then 9KG/(3K + G) = 11.9 GPa, and Poisson's ratio (3K − 2G)/(6K + 2G) = 0.326. The universal index of anisotropy comes from the ratios of the bounds, as 5 × 5.635/3.343 + 12.685/10.106 − 6 = 3.68, where an isotropic solid has 0. The bounds are so far apart that the means are only a rough guide.

Pugh's ratio K/G is 2.54. The larger it is, the more easily the crystal shears for its resistance to compression.

### How it depends on direction

Written with four indices, C_ijkl is the entry of Voigt's matrix, and S_ijkl is that of the compliance above, halved for each of its two pairs of indices that is a shear. Along a unit vector n, Young's modulus is 1/(S_ijkl n_i n_j n_k n_l), and the linear compressibility, by which a pressure shortens that direction, is S_ijkk n_i n_j. The shear modulus and Poisson's ratio also depend on a second direction at right angles, so the table has their ranges. The squares of the three sound speeds are the eigenvalues of C_ijkl n_j n_l over the density. The directions are those of the conventional cell.

| direction | Young's modulus (GPa) | linear compressibility (1/TPa) | shear modulus (GPa) | Poisson's ratio | sound speeds (km/s) |
| --- | --- | --- | --- | --- | --- |
| [1 0 0] | 14.1 | 37.12 | 1.6 to 6.5 | 0.15 to 0.33 | 0.65, 1.30, 2.05 |
| [0 1 0] | 23.7 | 7.45 | 2.7 to 6.3 | 0.23 to 0.59 | 0.88, 1.21, 2.85 |
| [0 0 1] | 11.6 | 44.99 | 1.4 to 3.9 | 0.10 to 0.38 | 0.69, 0.95, 1.84 |
| [1 1 0] | 17.3 | 11.33 | 3.4 to 7.1 | 0.18 to 0.62 | 0.92, 1.27, 2.64 |
| [1 −1 0] | 31.8 | 6.55 | 2.1 to 6.0 | 0.33 to 0.46 | 0.80, 1.17, 2.97 |
| [1 0 1] | 9.8 | 42.35 | 1.6 to 3.9 | 0.25 to 0.34 | 0.79, 1.00, 1.81 |
| [1 0 −1] | 10.9 | 47.15 | 1.5 to 3.9 | 0.01 to 0.48 | 0.65, 0.93, 1.84 |
| [0 1 1] | 7.1 | 55.40 | 1.9 to 5.5 | 0.09 to 0.52 | 0.80, 1.27, 1.81 |
| [0 1 −1] | 9.6 | 15.92 | 2.8 to 5.7 | 0.03 to 0.82 | 0.92, 1.34, 2.23 |
| [1 1 1] | 8.9 | 54.60 | 1.7 to 5.0 | 0.05 to 0.47 | 0.76, 1.20, 1.80 |
| [1 1 −1] | 10.9 | 18.38 | 2.7 to 5.0 | 0.09 to 0.71 | 0.92, 1.32, 2.17 |
| [1 −1 1] | 8.4 | 14.12 | 3.1 to 6.6 | 0.00 to 0.88 | 0.93, 1.34, 2.29 |
| [1 −1 −1] | 5.6 | 55.31 | 2.3 to 6.2 | 0.14 to 0.55 | 0.88, 1.31, 1.83 |

Over all directions, given as Cartesian unit vectors, Young's modulus runs from 4.1 GPa along (-0.58, 0.32, 0.75) to 35.3 GPa along (-0.42, 0.91, 0.01), and the linear compressibility runs from 2.13 per TPa along (-0.22, 0.93, -0.28) to 58.59 per TPa along (-0.19, 0.24, 0.95). The shear modulus runs from 1.4 to 7.9 GPa, and Poisson's ratio from -0.25 to 1.09. For some directions of pull it widens sideways, with a negative Poisson's ratio.

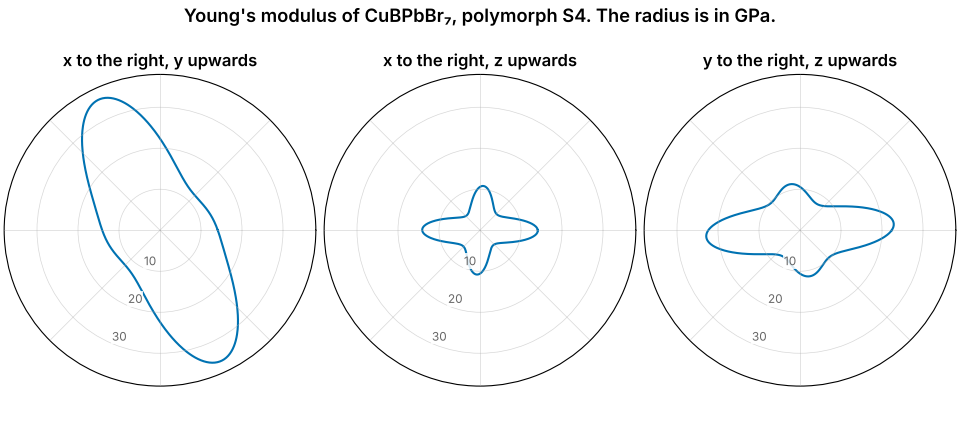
Young's modulus of polymorph S4 along each direction in the three Cartesian planes. An isotropic solid would give three equal circles. Over all directions, in these planes or not, it runs from 4.1 to 35.3 GPa.

### Sound and the Debye temperature

With the standard atomic masses, the cell's 5045.30 u in 1847.05 Å³ make a density ρ of 4.536 g/cm³. In a polycrystal the longitudinal speed is √((K + 4G/3)/ρ) = 1.958 km/s and the transverse √(G/ρ) = 0.995 km/s. With these as v_l and v_t, Debye's mean speed is v = [(2/v_t³ + 1/v_l³)/3]^(−1/3) = 1.115 km/s. Averaging the single crystal's own 1/v³ over directions gives 1.050 km/s instead. With 60 atoms in the cell, Debye's wave number is k_D = (6π² N/V)^(1/3) = 1.2437 per Å, and the Debye temperature is ħ k_D v/k_B = 106 K. It governs the lattice's heat capacity at low temperatures, and ignores the optical branches.

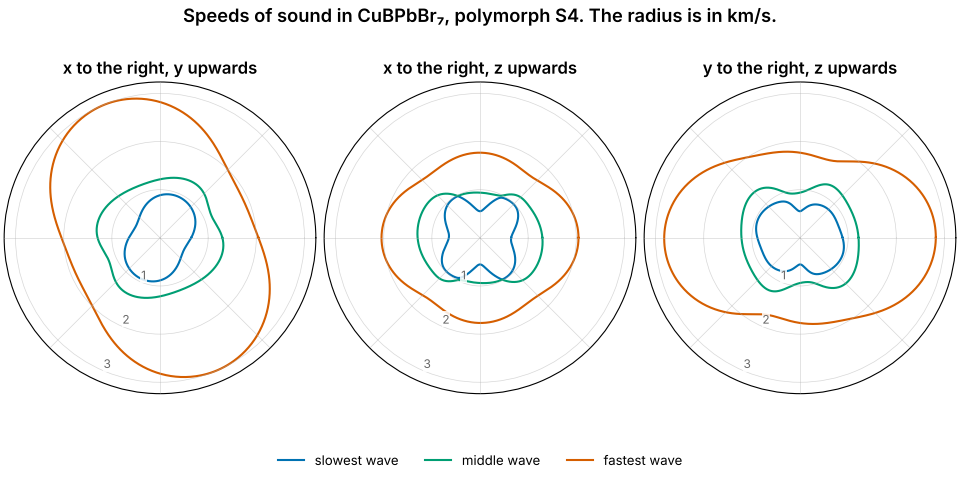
The phase speeds of the three sound waves of polymorph S4 along each direction in the three Cartesian planes. In these planes the slowest falls to 0.55 km/s, and the fastest reaches 3.00 km/s.

For error bars, the working above was repeated on 1,000 tensors. In each, every independent constant was shifted by a Gaussian draw with a standard deviation of 0.22 GPa. The noise in the pressure, 0.18 GPa, was drawn once for all the constants whose indices are both at most 3, and separately for each that has one such index. Half the range that holds the middle 68% of the results gives K = 11.4 ± 0.2 GPa, G = 4.5 ± 0.2 GPa, a Young's modulus of 11.9 ± 0.4 GPa, a Poisson's ratio of 0.326 ± 0.007, a longitudinal speed of 1.96 ± 0.02 km/s, a transverse speed of 0.99 ± 0.02 km/s and a Debye temperature of 106 ± 2 K. These leave out the uncertainty of Hill's mean itself, which the bounds put within ±1.3 GPa for K and ±1.1 GPa for G.

### Films

A film that is held to a substrate has an equal strain e in its plane and no stress on its faces. Its energy per volume is M e², where M is the plane's biaxial modulus, and its strain along the normal is proportional to e. The tensor gives these for the low-index planes:

| plane | biaxial modulus (GPa) | normal strain over e | energy at a misfit of 2% (meV/atom) |
| --- | --- | --- | --- |
| (1 0 0) | 24.8 | -0.82 | 1.9 |
| (0 1 0) | 17.7 | -0.56 | 1.4 |
| (0 0 1) | 30.7 | -0.95 | 2.4 |
| (1 1 0) | 27.2 | -0.92 | 2.1 |
| (1 0 1) | 23.1 | -0.97 | 1.8 |
| (1 0 −1) | 23.9 | -0.87 | 1.8 |
| (1 −1 0) | 22.1 | -0.74 | 1.7 |
| (0 1 1) | 16.8 | -1.03 | 1.3 |
| (0 1 −1) | 13.2 | -0.84 | 1.0 |
| (1 1 1) | 25.8 | -1.04 | 2.0 |
| (1 1 −1) | 27.6 | -0.87 | 2.1 |
| (1 −1 1) | 20.8 | -0.84 | 1.6 |
| (1 −1 −1) | 19.5 | -0.94 | 1.5 |

### How far to trust it

These are the constants of a perfect crystal at 0 K without vibrations. Warming usually softens a crystal, and pores soften a polycrystal much more. No error bar here covers the functional's own error. The cell has no centre of inversion, so a strain may polarise it. These constants are at zero electric field, and the sound speeds leave out the stiffening that such a polarisation would bring.

## Ideal strength of CuBPbBr7, polymorph S4

The ideal strength is the highest stress that a perfect crystal bears before it gives way. A real one fails at its flaws far sooner, but the ideal strength sets the limit, and shows which bonds go first and whether shear or tension is the easier way to fail.

The settings and the unstrained structure are those of the elastic constants: VASP with plane waves up to 600 eV and r²SCAN+rVV10 with a Hubbard U of 3.1 eV on Cu's d shell (fitted to HSE06's moment), in a cell of 60 atoms with a 5×1×1 k-mesh. There is no spin–orbit coupling. The spins are in the lowest collinear order that fits this cell. A larger cell may hold a lower one. A load is applied in steps, each to the last one's relaxed cell. One strain is imposed, and the other five and the atoms relax until those stresses match the unstrained cell's, to forces under 10 meV/Å, or 20 after eight points. A relaxation starts from a guess in the open learned potential PET-OMat, where that stays near the start. That guess could break a bond too soon, so where the stress falls by over 3% straight after its highest, the step is done again without it. A load ends once its stress has fallen by about 2% from its highest, or after twelve steps, or at a step that doesn't settle. So only the first peak is found, which may be a slip or a change of structure rather than a fracture. The first pull is across the most widely spaced planes. The shear slides the most widely spaced planes along their shortest repeat, in one sense only. The cell keeps whatever symmetry the load leaves it, so a weaker way of failing that breaks that symmetry, or needs a larger cell, would be missed. The numbers of k-points and of points in the Fourier grids stay as they were, so along a stretch the k-mesh gets finer and the grids coarser.

For each point the listings have VASP's last cycle, its energy in eV and its stress, and then the largest force. The stress is in kbar, in the order xx, yy, zz, xy, yz, zx, and is positive in compression. In the tables it is multiplied by −0.1 and resolved on the load. It is the true stress, and the strain is the engineering one. Normal stresses first have the finite basis's offset taken off, which is 0.157 GPa, with tension positive, times the unstrained volume over the cell's own. The unstrained cell keeps a stress of 0.011 0.012 0.020 0.003 -0.005 -0.002 GPa, with tension positive and in the order xx, yy, zz, yz, xz, xy. Indices are the conventional cell's, and Cartesian directions refer to the frame that has x along a and y in the plane of a and b. The unstrained cell's last point was:

```
DAV:  14    -0.101936117031E+04   -0.96385E-07   -0.26381E-07  2544   0.605E-03
   1 F= -.10193612E+04 E0= -.10193612E+04  d E =-.971645E-36  mag=     2.0000
  in kB      -1.68220    -1.68606    -1.76862     0.02142    -0.02932     0.05388
```

Gaps are followed on the k-mesh alone, whose points are in the calculated cell's reciprocal vectors, so the true one may be smaller.

The levels, in eV, are:

```
on the mesh  k = 0.0000 0.0000 0.0000  spin 2  highest filled -0.3852  lowest empty 0.8264
```

The gap is 0.8264 − (-0.3852) = 1.2116 eV.

### The pull across (0 0 1)

In Cartesian axes the pull is along (0.00, 0.00, 1.00). Each step adds a strain of 4% to the last cell.

Step 1:

```
point 1
DAV:  23    -0.101927521977E+04   -0.17789E-05   -0.12126E-05  3776   0.298E-02
   1 F= -.10192752E+04 E0= -.10192752E+04  d E =-.410027E-28  mag=     1.9999
  in kB      -1.00233    -1.33370    -2.33146    -0.20613     0.15637    -0.00314
  largest force 38.3 meV/Å
point 2
DAV:  14    -0.101928329846E+04   -0.13337E-05   -0.38281E-06  2928   0.298E-02
   1 F= -.10192833E+04 E0= -.10192833E+04  d E =-.492584E-29  mag=     2.0000
  in kB      -1.81351    -1.82043    -3.17681     0.06970     0.01814     0.06992
  largest force 41.0 meV/Å
point 3
DAV:  12    -0.101928415223E+04    0.67831E-06   -0.24570E-05  4624   0.475E-02
   1 F= -.10192842E+04 E0= -.10192842E+04  d E =-.269293E-25  mag=     2.0000
  in kB      -1.81430    -1.69907    -3.29147     0.09345    -0.03641     0.05491
  largest force 57.9 meV/Å
point 4
DAV:  13    -0.101928526494E+04   -0.12980E-05   -0.15529E-05  3648   0.538E-02
   1 F= -.10192853E+04 E0= -.10192853E+04  d E =-.232622E-22  mag=     2.0000
  in kB      -1.66900    -1.52823    -3.27894     0.02938    -0.00741     0.03691
  largest force 26.2 meV/Å
point 5
DAV:  16    -0.101927882626E+04   -0.48953E-06   -0.13797E-05  3632   0.367E-02
   1 F= -.10192788E+04 E0= -.10192788E+04  d E =-.326745E-27  mag=     2.0000
  in kB      -1.62723    -1.44866    -3.60825    -0.07968    -0.01654     0.02441
  largest force 69.9 meV/Å
point 6
DAV:  15    -0.101928620667E+04    0.12522E-05   -0.15231E-05  3800   0.382E-02
   1 F= -.10192862E+04 E0= -.10192862E+04  d E =-.267696E-19  mag=     2.0000
  in kB      -1.67314    -1.69792    -3.47514    -0.00097     0.00363     0.05041
  largest force 32.0 meV/Å
point 7
DAV:  12    -0.101928652421E+04   -0.18109E-05   -0.28236E-06  2736   0.415E-02
   1 F= -.10192865E+04 E0= -.10192865E+04  d E =-.331795E-18  mag=     2.0000
  in kB      -1.57031    -1.60891    -3.48609     0.00496    -0.05204     0.07207
  largest force 33.3 meV/Å
point 8
DAV:  13    -0.101928676141E+04   -0.23632E-05   -0.22378E-06  2496   0.327E-02
   1 F= -.10192868E+04 E0= -.10192868E+04  d E =-.372231E-16  mag=     2.0000
  in kB      -1.69163    -1.64616    -3.60004     0.01915    -0.05520     0.05214
  largest force 36.6 meV/Å
point 9
DAV:  13    -0.101928721009E+04   -0.23123E-05   -0.22477E-06  2576   0.233E-02
   1 F= -.10192872E+04 E0= -.10192872E+04  d E =-.565935E-15  mag=     2.0000
  in kB      -1.64873    -1.63744    -3.57255     0.01717    -0.04779     0.04825
  largest force 29.8 meV/Å
point 10
DAV:  13    -0.101928756725E+04   -0.22068E-05   -0.14701E-06  2424   0.254E-02
   1 F= -.10192876E+04 E0= -.10192876E+04  d E =-.476490E-14  mag=     2.0000
  in kB      -1.59217    -1.63925    -3.53852     0.02392    -0.03513     0.06614
  largest force 40.0 meV/Å
point 11
DAV:  12    -0.101928743411E+04   -0.17285E-05   -0.18259E-06  2480   0.228E-02
   1 F= -.10192874E+04 E0= -.10192874E+04  d E =-.403778E-13  mag=     2.0000
  in kB      -1.68990    -1.67416    -3.59804     0.02326    -0.06378     0.06583
  largest force 16.2 meV/Å
point 12
DAV:  23    -0.101928743439E+04   -0.80312E-06   -0.23158E-05  4288   0.332E-02
   1 F= -.10192874E+04 E0= -.10192874E+04  d E =-.305107E-33  mag=     2.0000
  in kB      -1.61781    -1.61322    -3.53950     0.02366    -0.04976     0.06371
  largest force 15.8 meV/Å
```

The last point's cell, positions and forces are:

```
  volume of cell :     1886.49
      direct lattice vectors                 reciprocal lattice vectors
     4.179750900 -0.040417000 -0.013575900     0.239384098  0.011339596  0.007924720
    -0.871917400 18.433631800 -0.038711000     0.000566731  0.054302400  0.012820871
    -0.537550700 -5.781372200 24.510583700     0.000133485  0.000092044  0.040823340

 POSITION                                       TOTAL-FORCE (eV/Angst)
 -----------------------------------------------------------------------------------
      3.46823      5.46231      6.47628         0.000161      0.001292      0.000499
      0.29662      0.00694     18.24344        -0.000520     -0.000250      0.000087
      2.27638     11.52575      6.44121        -0.000562      0.001015      0.000807
      0.60062      6.26799     18.21204         0.001140     -0.000347     -0.000548
      2.74154     -0.73231      6.33393        -0.000521      0.000738      0.000007
     -0.80848     12.37121     18.09303        -0.000068     -0.000782     -0.000072
      1.68012     12.96266     12.26667        -0.005310     -0.003165     -0.003078
      0.99816     -2.37912     12.31970        -0.004593     -0.006499     -0.005500
      3.59357      0.64304     12.33904         0.006508      0.001333     -0.000674
      2.06620      3.74867     12.34150        -0.006659     -0.001607     -0.001638
      0.57637      6.82257     12.32163        -0.013205     -0.005956     -0.006354
      3.24422      9.89902     12.28946         0.007429      0.001085      0.001421
      0.62668      0.77714     19.95167         0.000919     -0.000222      0.000675
      0.84549     -1.75827     17.83461        -0.000782     -0.000525      0.004688
      2.38495     13.40672     16.85143         0.000324      0.000204      0.002633
      2.30869      3.86409     21.16151        -0.000237      0.001026      0.000842
      3.60330     -1.28099     13.77765         0.001848     -0.000626      0.001734
      3.12262      1.04792      6.85089         0.000261      0.001686     -0.002709
      2.98526      4.66697      4.81919        -0.000373      0.000917     -0.001607
      0.94248     16.53787      7.48457        -0.000900     -0.000278     -0.003477
      1.14760      1.77758      3.49625         0.000730      0.001238     -0.000429
      3.25851      4.03018      0.95439        -0.001230      0.000112     -0.000833
      1.65438     14.87634     10.79659         0.000802     -0.000829     -0.001023
      0.16825     14.14603     13.74701        -0.000329     -0.001397      0.002472
      0.92881     -0.46231     10.86131         0.003257     -0.000816     -0.001725
      0.20113      1.47015     23.65676         0.000743      0.000881      0.000592
      0.05412      7.05243     19.85525         0.000814     -0.000461      0.001921
      0.26481      4.43887     17.85275        -0.000210     -0.001186      0.002091
     -0.60389      1.04830     16.92699         0.000506      0.000473      0.002418
      2.04390     10.00866     21.13366         0.000076     -0.000348      0.000199
      0.54768      4.92422     13.80408         0.002071      0.002698      0.004058
      3.01121      7.25772      6.87126         0.000394      0.001700     -0.003663
      2.73847     10.77634      4.75683         0.000052      0.000515     -0.001197
      0.22490      4.45771      7.78004         0.000713      0.000288     -0.003366
      0.75703      7.79660      3.48243         0.000502      0.000681     -0.000592
      2.86700     10.16627      0.99426        -0.000936      0.000299     -0.000782
      3.57690      2.55506     10.87176         0.003530      0.003577      0.000167
      2.01097      1.81135     13.77553         0.002067      0.000363      0.002115
      2.13828      5.66549     10.88795        -0.000402      0.001010      0.000741
     -0.05319      7.61369     23.64794         0.000551      0.001046      0.000767
     -0.24658     13.12713     19.74528         0.000223      0.000005      0.001576
     -0.38240     10.57854     17.65023         0.000192     -0.000967      0.002626
      1.48843      7.34111     16.91149         0.000636      0.001804      0.002965
      2.70815     -2.41945     21.15553        -0.000639      0.000241      0.000680
      1.70146     11.05270     13.74687        -0.000300     -0.003225      0.002974
      2.75412     13.30600      6.87947         0.000382      0.001366     -0.003374
      2.41886     17.03054      4.59942        -0.000553      0.001426     -0.002307
      1.32147     10.46109      7.70143        -0.000099      0.000970     -0.002726
      0.50724     13.94394      3.48181         0.000436      0.000644     -0.000229
      2.60959     16.31150      0.95900        -0.000268      0.000263     -0.000927
      0.57383      8.72761     10.83684        -0.002457     -0.002885     -0.000947
      3.24319      7.99223     13.76200         0.002220      0.000043      0.004489
     -0.91352     11.84931     10.84306         0.000052     -0.002380      0.000688
      0.59772     -4.67587     23.69527         0.001218      0.000674      0.000600
      3.23245      1.13613      1.63618        -0.000354      0.001521      0.002776
      0.22103      4.38751     23.05577         0.000467     -0.000439     -0.001875
      2.84897      7.24619      1.59448         0.000201      0.000901      0.001700
     -0.04292     10.53195     23.03010         0.000361      0.000455     -0.001356
      2.59388     13.39997      1.59114         0.000021      0.001438      0.002610
      0.61668     -1.77519     23.01343        -0.000301     -0.000742     -0.001609
 -----------------------------------------------------------------------------------
    total drift:                               -0.005389     -0.024883      0.017825
```

The levels, in eV, are:

```
on the mesh  k = 0.0000 0.0000 0.0000  spin 1  highest filled -0.5464  lowest empty 0.8882
on the mesh  k = 0.0000 0.0000 0.0000  spin 2  highest filled -0.6874  lowest empty 0.7682
```

The gap is 0.7682 − (-0.5464) = 1.3146 eV.

Step 2:

```
point 1
DAV:  24    -0.101916045191E+04   -0.18328E-05   -0.24801E-06  2976   0.238E-02
   1 F= -.10191605E+04 E0= -.10191605E+04  d E =-.967108E-36  mag=     1.9999
  in kB      -0.86424    -1.51936    -4.94042    -0.07064     0.05367    -0.00122
  largest force 36.1 meV/Å
point 2
DAV:  14    -0.101916713253E+04   -0.22942E-05   -0.33763E-06  2752   0.275E-02
   1 F= -.10191671E+04 E0= -.10191671E+04  d E =-.454333E-15  mag=     2.0000
  in kB      -1.68159    -1.74472    -5.36329     0.05683    -0.02724     0.04695
  largest force 49.9 meV/Å
point 3
DAV:  13    -0.101916768766E+04   -0.35406E-06   -0.52045E-06  2936   0.283E-02
   1 F= -.10191677E+04 E0= -.10191677E+04  d E =-.858576E-11  mag=     2.0000
  in kB      -1.71369    -1.58199    -5.21579     0.07122    -0.05047     0.05934
  largest force 47.0 meV/Å
point 4
DAV:  12    -0.101916885895E+04   -0.82108E-06   -0.33300E-06  2792   0.244E-02
   1 F= -.10191689E+04 E0= -.10191689E+04  d E =-.995487-140  mag=     2.0000
  in kB      -1.58396    -1.58146    -5.11420     0.01569     0.00011     0.05955
  largest force 32.1 meV/Å
point 5
DAV:  11    -0.101916912434E+04    0.85209E-06   -0.95844E-06  3720   0.617E-02
   1 F= -.10191691E+04 E0= -.10191691E+04  d E =-.144640-135  mag=     2.0000
  in kB      -1.49344    -1.58166    -5.11901     0.00147    -0.02998     0.07476
  largest force 40.1 meV/Å
point 6
DAV:  13    -0.101916957442E+04   -0.24566E-05   -0.22895E-06  2488   0.212E-02
   1 F= -.10191696E+04 E0= -.10191696E+04  d E =-.509074-132  mag=     2.0000
  in kB      -1.64734    -1.60474    -5.16674     0.03211    -0.03350     0.06795
  largest force 9.5 meV/Å
```

The last point's cell, positions and forces are:

```
  volume of cell :     1930.73
      direct lattice vectors                 reciprocal lattice vectors
     4.136929723 -0.062049650 -0.016939088     0.241948736  0.012749202  0.007900872
    -0.960154238 18.335519030 -0.184173630     0.000872871  0.054712803  0.012757214
    -0.520590561 -5.946049219 25.536879446     0.000166784  0.000403049  0.039256299

 POSITION                                       TOTAL-FORCE (eV/Angst)
 -----------------------------------------------------------------------------------
      3.38820      5.21129      6.71500         0.000883     -0.000304      0.001977
      0.40046      0.05210     18.89592        -0.001066      0.001424     -0.002092
      2.20788     11.25235      6.63487        -0.000656     -0.001033      0.002419
      0.43131      6.29901     18.84524         0.001552     -0.000001     -0.001324
      2.80574     -0.97458      6.67506        -0.001689     -0.000033      0.001575
     -0.96490     12.36706     18.68209        -0.000592      0.000302     -0.001045
      1.59142     12.72510     12.65769        -0.000753      0.000621      0.002172
      0.98862     -2.53240     12.81743        -0.002495      0.000011      0.000611
      3.57630      0.47284     12.82187        -0.000114      0.001603      0.000685
      2.04114      3.56811     12.80423         0.002243     -0.005341     -0.002125
      0.54297      6.63103     12.77870        -0.004225     -0.001460     -0.008335
      3.14655      9.66479     12.72083        -0.000627      0.003207      0.001776
      0.65892      0.92729     20.56250         0.001555     -0.000482      0.000778
      0.96983     -1.73823     18.64260        -0.000567      0.000878     -0.001152
      2.23685     13.33196     17.35744         0.000175      0.000200      0.000846
      2.16440      4.02894     22.08696        -0.000107     -0.001905      0.001120
      3.58342     -1.43284     14.28392        -0.000020      0.000317      0.001745
      3.20119      0.84209      7.03919        -0.000455     -0.001122     -0.000757
      2.92760      4.32161      5.10067        -0.000588     -0.000654     -0.000725
      0.94375     16.30551      7.79688        -0.000651     -0.000657     -0.001877
      1.16849      1.38424      3.51301        -0.000185     -0.000125     -0.001157
      3.19921      4.03935      1.06852        -0.000787     -0.000624     -0.000659
      1.56236     14.61763     11.16030         0.000016      0.000713     -0.001442
      0.07523     13.91583     14.12874        -0.000704     -0.000071     -0.000078
      0.94124     -0.62529     11.34703        -0.000118      0.000118     -0.000423
      0.14164      1.24444     24.48241         0.001504      0.000557     -0.000733
     -0.05915      7.16815     20.46207        -0.000524      0.000577      0.000300
      0.06567      4.45664     18.59198         0.000360      0.000755     -0.000212
     -0.44237      0.99049     17.46789        -0.001356      0.000944      0.000801
      1.90930     10.10261     22.03802         0.000922     -0.000346      0.000631
      0.53831      4.75101     14.28326        -0.000359     -0.000813      0.000721
      2.95248      7.03825      6.96869        -0.000381     -0.000902     -0.000663
      2.60371     10.42413      4.97139         0.000344     -0.000183     -0.000631
      0.14768      4.31471      8.11519         0.000363     -0.000547     -0.001815
      0.68587      7.43188      3.42086         0.000666      0.000517     -0.001412
      2.71363     10.14279      1.02651        -0.000109     -0.000879      0.000036
      3.55918      2.37513     11.33786         0.000726      0.000099     -0.000108
      2.01985      1.65338     14.27025         0.002004      0.000765      0.000872
      2.07780      5.46137     11.32412         0.002362      0.001058      0.001062
     -0.11813      7.35724     24.45219        -0.000422      0.000869     -0.000603
     -0.43434     13.17996     20.31688         0.000163      0.001406      0.000809
     -0.56408     10.54548     18.34312         0.000316      0.000408      0.000176
      1.30008      7.28752     17.46568         0.001111      0.000012      0.001022
      2.65997     -2.23446     22.14403        -0.000482     -0.001165      0.000339
      1.62351     10.84286     14.17840        -0.000303     -0.000300      0.001207
      2.71300     13.05074      6.95771         0.000933     -0.001832      0.002161
      2.34703     16.57217      4.83561         0.000294     -0.000241     -0.001162
      1.29010     10.26312      7.98232        -0.000340     -0.000322     -0.001796
      0.42494     13.53812      3.38447        -0.000940      0.000073     -0.001122
      2.45974     16.26185      0.96829         0.000904     -0.000313      0.000290
      0.52213      8.51758     11.27105        -0.001005      0.001515      0.000731
      3.15411      7.77389     14.21345         0.000471      0.000374      0.001982
     -0.97697     11.60981     11.24148        -0.000971      0.001187     -0.001617
      0.62138     -4.86127     24.58475        -0.000051      0.001359     -0.000706
      3.22944      1.06730      1.55755        -0.001574     -0.000219      0.002328
      0.10065      4.23845     24.05333         0.001477      0.000231      0.000445
      2.75650      7.15417      1.46113         0.003640     -0.001760      0.003042
     -0.15335     10.34915     24.00247         0.000450      0.001312      0.000079
      2.48787     13.27159      1.42410         0.001624     -0.001183      0.002966
      0.58762     -1.88279     24.09220        -0.001843      0.001408     -0.001934
 -----------------------------------------------------------------------------------
    total drift:                               -0.002544      0.004167     -0.018498
```

The levels, in eV, are:

```
on the mesh  k = 0.0000 0.0000 0.0000  spin 1  highest filled -0.6427  lowest empty 0.7858
on the mesh  k = 0.0000 0.0000 0.0000  spin 2  highest filled -0.8406  lowest empty 0.6641
```

The gap is 0.6641 − (-0.6427) = 1.3068 eV.

Step 3:

```
point 1
DAV:  24    -0.101834598033E+04   -0.11157E-05   -0.48704E-06  3112   0.275E-02
   1 F= -.10183460E+04 E0= -.10183460E+04  d E =-.765606E-30  mag=     2.0001
  in kB     -10.87219   -10.71225   -30.78656     0.59475    -0.97221     2.11405
  largest force 1076.9 meV/Å
point 2
DAV:  14    -0.101891188078E+04    0.27556E-05   -0.12935E-05  3600   0.764E-02
   1 F= -.10189119E+04 E0= -.10189119E+04  d E =-.780000E-18  mag=     2.0000
  in kB       0.01118    -0.67804    -3.04049     0.18923     0.15682    -0.53308
  largest force 200.3 meV/Å
point 3
DAV:  13    -0.101893791212E+04   -0.11761E-05   -0.45643E-06  3024   0.412E-02
   1 F= -.10189379E+04 E0= -.10189379E+04  d E =-.292028E-14  mag=     2.0000
  in kB      -1.69501    -1.63986    -7.60115    -0.04127    -0.04057     0.20971
  largest force 40.8 meV/Å
point 4
DAV:  15    -0.101893970612E+04    0.10324E-05   -0.38333E-06  2704   0.219E-02
   1 F= -.10189397E+04 E0= -.10189397E+04  d E =-.213813-143  mag=     2.0000
  in kB      -1.76676    -1.75305    -7.87312     0.01215    -0.04375     0.14447
  largest force 49.9 meV/Å
point 5
DAV:  14    -0.101894010489E+04   -0.78187E-07   -0.10576E-05  3224   0.221E-02
   1 F= -.10189401E+04 E0= -.10189401E+04  d E =-.927908-129  mag=     2.0000
  in kB      -1.56582    -1.66101    -7.43627     0.07350    -0.03521     0.00932
  largest force 44.7 meV/Å
point 6
DAV:  12    -0.101894183656E+04   -0.17113E-05   -0.24395E-06  2808   0.327E-02
   1 F= -.10189418E+04 E0= -.10189418E+04  d E =-.486072-123  mag=     2.0000
  in kB      -1.39722    -1.41255    -6.78793     0.07265    -0.03021    -0.01492
  largest force 56.1 meV/Å
point 7
DAV:  13    -0.101894040346E+04   -0.15406E-05   -0.86190E-06  3112   0.419E-02
   1 F= -.10189404E+04 E0= -.10189404E+04  d E =-.379842-119  mag=     2.0000
  in kB      -1.38233    -1.35536    -6.59254     0.00910    -0.01000     0.04606
  largest force 88.0 meV/Å
point 8
DAV:  24    -0.101894183600E+04    0.14677E-05   -0.23696E-06  2992   0.307E-02
   1 F= -.10189418E+04 E0= -.10189418E+04  d E =-.142964E-26  mag=     1.9999
  in kB      -1.33600    -1.35865    -6.73441     0.06876    -0.00325    -0.00925
  largest force 50.3 meV/Å
point 9
DAV:  13    -0.101893907292E+04   -0.17686E-05   -0.57051E-06  2896   0.432E-02
   1 F= -.10189391E+04 E0= -.10189391E+04  d E =-.490204E-15  mag=     2.0000
  in kB      -1.59504    -1.59272    -7.18260     0.00599    -0.04496     0.06964
  largest force 69.3 meV/Å
point 10
DAV:  13    -0.101894277001E+04   -0.15665E-07   -0.45076E-06  2760   0.343E-02
   1 F= -.10189428E+04 E0= -.10189428E+04  d E =-.121959-140  mag=     2.0000
  in kB      -1.56786    -1.63003    -7.15328     0.04302     0.00505     0.04404
  largest force 45.9 meV/Å
point 11
DAV:  13    -0.101894172785E+04   -0.29688E-05   -0.13596E-06  2376   0.154E-02
   1 F= -.10189417E+04 E0= -.10189417E+04  d E =-.881487-129  mag=     2.0000
  in kB      -1.63835    -1.74348    -7.39444     0.03824    -0.04079     0.11214
  largest force 78.4 meV/Å
point 12
DAV:  11    -0.101894290059E+04    0.24476E-05   -0.70529E-06  3304   0.363E-02
   1 F= -.10189429E+04 E0= -.10189429E+04  d E =-.240502-118  mag=     2.0000
  in kB      -1.58985    -1.61589    -7.17249     0.03859    -0.01808     0.05270
  largest force 20.1 meV/Å
point 13
DAV:  11    -0.101894304479E+04    0.14521E-05   -0.36469E-06  2616   0.241E-02
   1 F= -.10189430E+04 E0= -.10189430E+04  d E =-.846413-115  mag=     2.0000
  in kB      -1.60275    -1.57892    -7.20765     0.01730    -0.03051     0.07006
  largest force 21.9 meV/Å
point 14
DAV:  24    -0.101894304593E+04    0.19554E-05   -0.32042E-06  3040   0.283E-02
   1 F= -.10189430E+04 E0= -.10189430E+04  d E =-.247755E-38  mag=     1.9999
  in kB      -1.50053    -1.47135    -7.11606     0.01689    -0.01076     0.07053
  largest force 11.8 meV/Å
```

The last point's cell, positions and forces are:

```
  volume of cell :     1989.25
      direct lattice vectors                 reciprocal lattice vectors
     4.112216900 -0.074664800 -0.008510100     0.243438434  0.013548144  0.007059174
    -1.011647300 18.277733800 -0.192023700     0.001022121  0.054896747  0.012259391
    -0.440486200 -5.922367700 26.556698200     0.000085401  0.000401284  0.037746190

 POSITION                                       TOTAL-FORCE (eV/Angst)
 -----------------------------------------------------------------------------------
      3.41051      5.14342      6.95977        -0.000087     -0.002135     -0.000439
      0.48743      0.11192     19.63266        -0.000801      0.002914     -0.000128
      2.20313     11.19014      6.87952        -0.000782     -0.003584     -0.000367
      0.46723      6.32878     19.62212        -0.000131      0.003309     -0.000161
      2.73688     -1.04085      6.94837        -0.001099     -0.002220     -0.001812
     -1.01834     12.38807     19.44129        -0.000069      0.002654      0.000604
      1.58662     12.67692     13.18780        -0.007348     -0.007579     -0.005250
      1.04707     -2.52744     13.36051        -0.001076     -0.005406      0.003440
      3.61152      0.45910     13.37157         0.006346     -0.005285     -0.005582
      2.04766      3.53532     13.34284         0.000343      0.002906      0.003579
      0.54847      6.59816     13.31001         0.003550      0.004298     -0.007318
      3.12081      9.61099     13.22573        -0.006000     -0.006450      0.004394
      0.66915      1.02595     21.28944        -0.001102     -0.001807     -0.003262
      1.08990     -1.67738     19.45387         0.001471      0.001806     -0.000605
      2.20965     13.30120     18.06050        -0.000394      0.001782      0.001601
      2.20970      4.07760     23.05369        -0.000021     -0.000142      0.000468
      3.61502     -1.44289     14.83633         0.002344      0.003010      0.001986
      3.16232      0.78397      7.22955        -0.001669     -0.002199     -0.000088
      2.96205      4.20453      5.36843        -0.000089      0.000894      0.002215
      0.85250     16.24238      8.12988        -0.000620     -0.000971     -0.002702
      1.12128      1.28208      3.56708        -0.000390      0.000477      0.000593
      3.09619      4.03122      1.09259        -0.000527      0.000281     -0.001132
      1.55785     14.56635     11.68740         0.000895      0.002735     -0.002020
      0.06255     13.85751     14.66087         0.003485      0.002975      0.000686
      1.00095     -0.62667     11.88269         0.001151      0.000621     -0.000629
      0.25206      1.22467     25.46861         0.000058     -0.000165      0.000703
      0.06062      7.24543     21.23698        -0.000253     -0.000603     -0.002032
      0.05481      4.48882     19.43303        -0.000449      0.000496      0.000241
     -0.30521      1.00264     18.14564         0.001258      0.001335      0.002017
      1.91022     10.16846     23.04500        -0.000339      0.000387     -0.001221
      0.54819      4.72505     14.82278         0.001276      0.000691     -0.000351
      3.01204      6.98880      7.12488         0.000861     -0.002185     -0.000136
      2.48242     10.31802      5.21392        -0.000578      0.000434      0.001679
      0.14632      4.29869      8.40872         0.000142     -0.001407     -0.002248
      0.70660      7.31022      3.43700         0.000357     -0.000611      0.000649
      2.66766     10.11952      1.02273        -0.000082     -0.000077     -0.001647
      3.58197      2.35446     11.87843        -0.000159      0.000347      0.001091
      2.06077      1.63596     14.82990         0.001259      0.000466      0.002262
      2.06440      5.41593     11.84383        -0.000279     -0.001063     -0.000567
     -0.07186      7.31904     25.43572        -0.000691      0.000375      0.001413
     -0.53728     13.24774     21.06800        -0.000415     -0.000134     -0.001704
     -0.62160     10.55314     19.17965         0.000319      0.000014      0.000680
      1.30162      7.26366     18.18421        -0.000626      0.001816      0.002086
      2.64315     -2.13038     23.13282        -0.000798     -0.000033      0.000045
      1.61123     10.79151     14.69744         0.001949      0.003416      0.000966
      2.77510     12.98071      7.12880         0.000773     -0.000212     -0.000423
      2.16387     16.38875      5.11185        -0.001235      0.001795      0.003342
      1.33816     10.25433      8.29827         0.000243     -0.001408     -0.000636
      0.37726     13.38011      3.39693        -0.000618     -0.000051      0.000655
      2.36828     16.21857      1.00748        -0.000446      0.000143      0.000065
      0.52804      8.47441     11.78221         0.000059      0.001295     -0.000517
      3.13299      7.73177     14.74409         0.001987      0.000451      0.001058
     -0.98301     11.56576     11.73776         0.001130      0.000370      0.000405
      0.66210     -4.86290     25.60495        -0.000533      0.000039      0.001461
      3.17300      1.04378      1.59108        -0.000465     -0.000626      0.000578
      0.15661      4.23228     25.03444         0.000046      0.000760      0.001128
      2.76457      7.11767      1.45885        -0.000418     -0.000765      0.000944
     -0.14379     10.32865     25.02567        -0.000525      0.001206     -0.000033
      2.43250     13.20694      1.41967        -0.000392     -0.000494     -0.000265
      0.58402     -1.87344     25.10504         0.000205      0.001112      0.000243
 -----------------------------------------------------------------------------------
    total drift:                                0.004046     -0.001544     -0.003819
```

The levels, in eV, are:

```
on the mesh  k = 0.0000 0.0000 0.0000  spin 1  highest filled -0.8213  lowest empty 0.6030
on the mesh  k = 0.0000 0.0000 0.0000  spin 2  highest filled -1.0315  lowest empty 0.4791
```

The gap is 0.4791 − (-0.8213) = 1.3004 eV.

Step 4:

```
point 1
DAV:  24    -0.101801060922E+04    0.28472E-05   -0.62642E-06  3200   0.302E-02
   1 F= -.10180106E+04 E0= -.10180106E+04  d E =-.336978E-25  mag=     2.0000
  in kB     -10.09302   -10.34009   -31.97919     0.52755    -0.66785     1.97776
  largest force 1073.4 meV/Å
point 2
DAV:  16    -0.101859452071E+04   -0.23659E-05   -0.17054E-05  3664   0.317E-02
   1 F= -.10185945E+04 E0= -.10185945E+04  d E =-.235285E-17  mag=     2.0000
  in kB       0.04390    -0.84404    -3.25001     0.35476     0.08848    -0.53510
  largest force 200.6 meV/Å
point 3
DAV:  13    -0.101862883498E+04    0.25608E-06   -0.23589E-05  4464   0.391E-02
   1 F= -.10186288E+04 E0= -.10186288E+04  d E =-.403415E-15  mag=     2.0000
  in kB      -1.54970    -1.22641    -8.35892    -0.14150     0.01518     0.17798
  largest force 71.3 meV/Å
point 4
DAV:  17    -0.101863607356E+04    0.39970E-06   -0.11155E-05  3368   0.231E-02
   1 F= -.10186361E+04 E0= -.10186361E+04  d E =-.247341-136  mag=     2.0000
  in kB      -1.82142    -1.77414    -9.10746    -0.01676    -0.05374     0.19470
  largest force 63.0 meV/Å
point 5
DAV:  18    -0.101863623311E+04   -0.12988E-05   -0.18784E-06  2560   0.187E-02
   1 F= -.10186362E+04 E0= -.10186362E+04  d E =-.520018-113  mag=     2.0000
  in kB      -1.56360    -1.91532    -8.39047     0.10668    -0.08673     0.06420
  largest force 68.1 meV/Å
point 6
DAV:  11    -0.101864071149E+04   -0.16301E-05   -0.28737E-05  4768   0.103E-01
   1 F= -.10186407E+04 E0= -.10186407E+04  d E =-.706498-110  mag=     2.0000
  in kB      -1.41056    -1.55683    -7.54967     0.09375    -0.07496     0.02085
  largest force 26.5 meV/Å
point 7
DAV:  15    -0.101864339662E+04    0.24550E-05   -0.26852E-06  2448   0.237E-02
   1 F= -.10186434E+04 E0= -.10186434E+04  d E =-.410311-103  mag=     2.0000
  in kB      -1.37640    -1.28408    -7.45375    -0.04317    -0.00446     0.03589
  largest force 55.6 meV/Å
point 8
DAV:  12    -0.101864525428E+04    0.12525E-05   -0.22777E-05  4224   0.321E-02
   1 F= -.10186453E+04 E0= -.10186453E+04  d E =-.106590E-99  mag=     2.0000
  in kB      -1.36811    -1.30367    -7.66392    -0.07307    -0.05943     0.09586
  largest force 37.8 meV/Å
point 9
DAV:  24    -0.101864526303E+04   -0.15672E-05   -0.80189E-06  3296   0.356E-02
   1 F= -.10186453E+04 E0= -.10186453E+04  d E =-.134804E-35  mag=     2.0000
  in kB      -1.40855    -1.35421    -7.72196    -0.07589    -0.03187     0.08878
  largest force 36.5 meV/Å
point 10
DAV:  15    -0.101864635238E+04    0.22116E-06   -0.34386E-06  2696   0.187E-02
   1 F= -.10186464E+04 E0= -.10186464E+04  d E =-.132401E-10  mag=     2.0000
  in kB      -1.54952    -1.57991    -7.73637     0.02725    -0.03091     0.02257
  largest force 42.1 meV/Å
point 11
DAV:  14    -0.101864640855E+04    0.78537E-06   -0.10423E-05  3376   0.328E-02
   1 F= -.10186464E+04 E0= -.10186464E+04  d E =-.251003-115  mag=     2.0000
  in kB      -1.51277    -1.71729    -7.73573     0.12637    -0.04745    -0.04277
  largest force 57.0 meV/Å
point 12
DAV:  14    -0.101864658776E+04    0.28340E-07   -0.56172E-06  2912   0.393E-02
   1 F= -.10186466E+04 E0= -.10186466E+04  d E =-.526801-109  mag=     2.0000
  in kB      -1.50840    -1.96295    -8.09017     0.17287    -0.18005    -0.05492
  largest force 208.5 meV/Å
point 13
DAV:  13    -0.101865198492E+04    0.22206E-07   -0.89222E-06  3456   0.430E-02
   1 F= -.10186520E+04 E0= -.10186520E+04  d E =-.125962-109  mag=     2.0000
  in kB      -1.45981    -1.65547    -7.71405    -0.00011    -0.09906     0.03230
  largest force 82.7 meV/Å
point 14
DAV:  14    -0.101865344559E+04    0.25894E-05   -0.10448E-05  3640   0.338E-02
   1 F= -.10186534E+04 E0= -.10186534E+04  d E =-.397696-109  mag=     2.0000
  in kB      -1.46126    -1.20085    -7.09869    -0.16939     0.05835     0.14315
  largest force 119.4 meV/Å
point 15
DAV:  14    -0.101865513138E+04   -0.11585E-05   -0.30036E-06  2832   0.286E-02
   1 F= -.10186551E+04 E0= -.10186551E+04  d E =-.442982-103  mag=     2.0000
  in kB      -1.47759    -1.58046    -7.87090    -0.04358    -0.22458     0.10677
  largest force 201.3 meV/Å
point 16
DAV:  27    -0.101865513350E+04    0.95119E-07   -0.64249E-06  3248   0.243E-02
   1 F= -.10186551E+04 E0= -.10186551E+04  d E =-.270741E-29  mag=     2.0000
  in kB      -1.48689    -1.59913    -7.89785    -0.04131    -0.22409     0.11025
  largest force 199.3 meV/Å
point 17
DAV:  13    -0.101865902268E+04   -0.99993E-06   -0.20505E-05  4160   0.518E-02
   1 F= -.10186590E+04 E0= -.10186590E+04  d E =-.265947E-12  mag=     2.0000
  in kB      -1.45258    -1.51124    -7.31904     0.06071    -0.00690     0.05515
  largest force 67.1 meV/Å
point 18
DAV:  12    -0.101865840595E+04   -0.24962E-05   -0.67725E-06  3128   0.638E-02
   1 F= -.10186584E+04 E0= -.10186584E+04  d E =-.211246-123  mag=     2.0000
  in kB      -1.41719    -1.40526    -7.03132     0.07173     0.04496     0.04531
  largest force 81.6 meV/Å
point 19
DAV:  12    -0.101866024845E+04   -0.12857E-05   -0.15984E-06  2568   0.256E-02
   1 F= -.10186602E+04 E0= -.10186602E+04  d E =-.778868-117  mag=     2.0000
  in kB      -1.47593    -1.44825    -7.31591    -0.00377    -0.04289     0.05799
  largest force 38.9 meV/Å
point 20
DAV:  13    -0.101866003945E+04   -0.26272E-05   -0.16438E-06  2488   0.283E-02
   1 F= -.10186600E+04 E0= -.10186600E+04  d E =-.185611-109  mag=     2.0000
  in kB      -1.49745    -1.52092    -7.40416     0.00391    -0.05139     0.05990
  largest force 59.3 meV/Å
point 21
DAV:  11    -0.101866023832E+04   -0.19663E-05   -0.24984E-05  4224   0.929E-02
   1 F= -.10186602E+04 E0= -.10186602E+04  d E =-.271293-107  mag=     2.0000
  in kB      -1.39583    -1.36983    -7.23500     0.00282    -0.03195     0.06124
  largest force 30.8 meV/Å
```

The last point's cell, positions and forces are:

```
  volume of cell :     2055.48
      direct lattice vectors                 reciprocal lattice vectors
     4.104836994 -0.093074101 -0.044128978     0.244038722  0.014601235  0.008615138
    -1.091324161 18.201276835  0.065493741     0.001365244  0.054983383  0.011026238
    -0.642734904 -5.506779547 27.539661325     0.000387796 -0.000107363  0.036298850

 POSITION                                       TOTAL-FORCE (eV/Angst)
 -----------------------------------------------------------------------------------
      3.51649      5.10984      7.04825         0.000049     -0.000952      0.000029
      0.53934      0.51041     20.32457         0.000362      0.004408      0.001040
      2.09642     11.09286      7.35436         0.000154     -0.002132     -0.001914
      0.19577      6.72236     20.59911        -0.000437     -0.001021      0.000270
      2.60100     -1.13243      7.08755         0.000905     -0.001048     -0.000799
     -1.32736     12.84158     20.55421         0.000573      0.000326     -0.000114
      1.45176     12.78491     13.98357        -0.002179      0.003914      0.011769
      0.98603     -2.34895     13.93441         0.002264      0.004397      0.011884
      3.53684      0.61348     13.90890         0.010562      0.014761      0.001198
      1.96965      3.68775     13.92718        -0.003465      0.017607      0.025050
      0.46220      6.74745     13.98469        -0.007280     -0.006735     -0.017431
      2.99531      9.72427     13.96087         0.009175      0.004867      0.003810
      0.25285      1.30736     22.02744         0.000273     -0.001282     -0.003710
      1.36738     -1.19424     20.19058         0.000269     -0.003183     -0.001416
      1.95840     13.63415     19.03190         0.000872     -0.000228     -0.000754
      1.90378      4.38447     24.02925        -0.000429     -0.000263      0.000126
      3.57629     -1.27572     15.39392        -0.001929      0.002241     -0.004704
      3.06303      0.69760      7.26109         0.001334     -0.002272     -0.000063
      2.99054      4.15947      5.48585         0.000234     -0.001235     -0.000568
      0.69267     16.14890      8.61025         0.000483     -0.001321      0.001205
      1.02312      1.19225      3.61993        -0.000218     -0.001341     -0.000599
      2.98050      3.99998      1.14191        -0.000393     -0.000309      0.000316
      1.41709     14.69001     12.50555         0.000749     -0.001766     -0.006493
     -0.04959     13.95820     15.49116        -0.000500     -0.002019     -0.004813
      0.93440     -0.44662     12.45049         0.001437     -0.003002     -0.001498
     -0.02046      1.63127     26.50491        -0.000695     -0.000162      0.000773
     -0.08230      7.63311     22.24554        -0.001742     -0.001000     -0.001097
     -0.31118      4.90550     20.41236         0.001132      0.001315     -0.000730
      0.00510      1.43085     18.74702        -0.000230      0.000877      0.000543
      1.45332     10.67563     24.17229        -0.001135     -0.000380      0.000088
      0.48231      4.84377     15.45109        -0.001133      0.002474      0.001448
      3.21940      6.97719      7.17251        -0.000878     -0.001867     -0.000726
      1.77712     10.26585      5.67227        -0.000156      0.001227      0.003953
      0.23654      4.27160      8.53784         0.000027     -0.001912     -0.000050
      0.69063      7.27961      3.49885        -0.000312     -0.000254     -0.000084
      2.59722     10.06676      1.02343        -0.000498     -0.000570     -0.000073
      3.49471      2.52647     12.43467         0.004005     -0.005265     -0.001938
      2.02080      1.78351     15.40024         0.001775     -0.003310      0.001340
      1.95055      5.59188     12.46201         0.002767     -0.000079      0.001481
     -0.51302      7.70081     26.49494        -0.000994     -0.000787      0.000052
      0.14331     -4.39050     22.07878        -0.001345      0.000385     -0.000487
     -0.89588     10.99856     20.43624         0.000465      0.000904      0.000589
      1.00193      7.64246     19.13670         0.000275      0.001150      0.000282
      2.28219     -1.67725     24.15224        -0.000297      0.000743      0.000246
      1.50585     10.88580     15.47379         0.003495     -0.007878     -0.004179
      2.96103     12.78277      7.43971        -0.000232     -0.001314      0.000397
      1.85159     16.14314      5.52771         0.000795     -0.001818      0.000378
      1.55491     10.21018      8.95155        -0.000054     -0.002726      0.000137
      0.16179     13.24057      3.49847        -0.001360     -0.000988      0.000065
      2.14695     16.13071      1.17276        -0.001157     -0.000967     -0.000496
      0.41681      8.65637     12.50997        -0.005915      0.003590     -0.002261
      3.03351      7.81287     15.42958         0.004145      0.000730      0.000707
     -1.10910     11.72451     12.54641        -0.001581     -0.003279     -0.005796
      0.32680     -4.43510     26.62656        -0.000657     -0.000406      0.000157
      3.05441      1.00439      1.61584        -0.001656     -0.001120     -0.001536
     -0.13182      4.62101     26.02789        -0.001547     -0.001276     -0.000452
      2.72169      7.08481      1.49901        -0.000934     -0.000411     -0.000861
     -0.57921     10.71938     26.17835        -0.003588      0.000323     -0.000919
      2.20475     13.11929      1.49302        -0.002876     -0.000586     -0.001575
      0.24812     -1.45489     26.15160        -0.000772      0.002223     -0.001196
 -----------------------------------------------------------------------------------
    total drift:                               -0.005011      0.013529     -0.003177
```

The levels, in eV, are:

```
on the mesh  k = 0.0000 0.0000 0.0000  spin 1  highest filled -1.0269  lowest empty 0.3960
on the mesh  k = 0.0000 0.0000 0.0000  spin 2  highest filled -1.2349  lowest empty 0.2687
```

The gap is 0.2687 − (-1.0269) = 1.2956 eV.

Step 5:

```
point 1
DAV:  24    -0.101769543484E+04   -0.55398E-06   -0.10321E-05  3576   0.305E-02
   1 F= -.10176954E+04 E0= -.10176954E+04  d E =-.348370E-28  mag=     2.0001
  in kB      -9.28960    -9.88754   -32.21330     0.42398    -0.18247     1.75648
  largest force 1119.9 meV/Å
point 2
DAV:  19    -0.101832297950E+04    0.79123E-06   -0.82808E-06  3440   0.238E-02
   1 F= -.10183230E+04 E0= -.10183230E+04  d E =-.630584-128  mag=     2.0000
  in kB       0.03174    -0.63352    -3.28798     0.25238    -0.05862    -0.51936
  largest force 221.6 meV/Å
point 3
DAV:  15    -0.101834301973E+04    0.19566E-05   -0.19759E-05  3992   0.639E-02
   1 F= -.10183430E+04 E0= -.10183430E+04  d E =-.284049-117  mag=     2.0000
  in kB      -1.39257    -1.22570    -7.63069    -0.09374    -0.03413     0.11601
  largest force 82.5 meV/Å
point 4
DAV:  14    -0.101835777352E+04   -0.97936E-06   -0.17461E-05  4184   0.463E-02
   1 F= -.10183578E+04 E0= -.10183578E+04  d E =-.105462-106  mag=     2.0000
  in kB      -1.83654    -1.71954    -9.10221    -0.05772    -0.02339     0.25694
  largest force 86.9 meV/Å
point 5
DAV:  15    -0.101836593070E+04    0.27073E-05   -0.37168E-06  2600   0.235E-02
   1 F= -.10183659E+04 E0= -.10183659E+04  d E =-.214030E-99  mag=     2.0000
  in kB      -1.51473    -1.65922    -7.84534     0.08372    -0.01753     0.03873
  largest force 52.8 meV/Å
point 6
DAV:  27    -0.101836594820E+04   -0.71836E-06   -0.10510E-05  3528   0.392E-02
   1 F= -.10183659E+04 E0= -.10183659E+04  d E =-.922221E-16  mag=     2.0000
  in kB      -1.50171    -1.65911    -7.84416     0.08090    -0.00777     0.03143
  largest force 53.7 meV/Å
point 7
DAV:  16    -0.101836406833E+04    0.26843E-05   -0.74741E-06  3040   0.198E-02
   1 F= -.10183641E+04 E0= -.10183641E+04  d E =-.225785-120  mag=     2.0000
  in kB      -1.43264    -1.44951    -7.23073     0.02041    -0.02221     0.03263
  largest force 66.7 meV/Å
point 8
DAV:  16    -0.101837003226E+04    0.10387E-05   -0.66398E-06  3056   0.198E-02
   1 F= -.10183700E+04 E0= -.10183700E+04  d E =-.976560-102  mag=     2.0000
  in kB      -1.37682    -1.34405    -6.84504    -0.01471    -0.00441     0.01827
  largest force 56.0 meV/Å
point 9
DAV:  15    -0.101837177370E+04    0.11837E-05   -0.35041E-06  2928   0.644E-02
   1 F= -.10183718E+04 E0= -.10183718E+04  d E =-.205913E-89  mag=     2.0000
  in kB      -1.23985    -1.26368    -6.45380    -0.00596    -0.03119    -0.03128
  largest force 136.1 meV/Å
point 10
DAV:  12    -0.101837953771E+04    0.17643E-05   -0.26792E-05  4568   0.537E-02
   1 F= -.10183795E+04 E0= -.10183795E+04  d E =-.261085E-89  mag=     2.0000
  in kB      -1.20570    -1.27650    -6.37046     0.04417    -0.05543    -0.00345
  largest force 78.7 meV/Å
point 11
DAV:  13    -0.101837744073E+04   -0.10024E-05   -0.17608E-05  4208   0.649E-02
   1 F= -.10183774E+04 E0= -.10183774E+04  d E =-.133765E-89  mag=     2.0000
  in kB      -1.58283    -1.69095    -6.35160     0.09665    -0.03288     0.09424
  largest force 121.7 meV/Å
point 12
DAV:  27    -0.101837745626E+04    0.13455E-05   -0.14398E-05  3624   0.323E-02
   1 F= -.10183775E+04 E0= -.10183775E+04  d E =-.325345E-29  mag=     2.0000
  in kB      -1.61878    -1.75695    -6.41570     0.09134    -0.01353     0.07506
  largest force 113.0 meV/Å
point 13
DAV:  21    -0.101837683924E+04   -0.19145E-05   -0.17224E-06  2552   0.159E-02
   1 F= -.10183768E+04 E0= -.10183768E+04  d E =-.756011-123  mag=     2.0000
  in kB      -1.50288    -1.46199    -6.26554     0.03033    -0.02461     0.05972
  largest force 183.5 meV/Å
point 14
DAV:  18    -0.101838636932E+04    0.16869E-05   -0.14935E-06  2576   0.207E-02
   1 F= -.10183864E+04 E0= -.10183864E+04  d E =-.240440-101  mag=     2.0000
  in kB      -1.45889    -1.43097    -6.18253     0.01796    -0.00825     0.03829
  largest force 52.0 meV/Å
point 15
DAV:  15    -0.101838634749E+04    0.15532E-05   -0.26766E-06  2696   0.218E-02
   1 F= -.10183863E+04 E0= -.10183863E+04  d E =-.437728E-96  mag=     2.0000
  in kB      -1.30442    -1.24472    -6.09159    -0.00027    -0.04173     0.05151
  largest force 76.8 meV/Å
point 16
DAV:  14    -0.101838777857E+04    0.24905E-05   -0.99398E-06  3584   0.331E-02
   1 F= -.10183878E+04 E0= -.10183878E+04  d E =-.240049E-92  mag=     2.0000
  in kB      -1.42343    -1.39247    -6.21482     0.00885     0.00629     0.04221
  largest force 29.3 meV/Å
point 17
DAV:  26    -0.101838778396E+04    0.19323E-05   -0.25550E-05  4120   0.417E-02
   1 F= -.10183878E+04 E0= -.10183878E+04  d E =-.267987E-21  mag=     2.0000
  in kB      -1.50563    -1.47081    -6.29738     0.01123    -0.00844     0.04461
  largest force 22.1 meV/Å
point 18
DAV:  15    -0.101838659239E+04    0.28159E-05   -0.18748E-06  2544   0.228E-02
   1 F= -.10183866E+04 E0= -.10183866E+04  d E =-.240347-116  mag=     2.0000
  in kB      -1.33823    -1.36492    -6.17826     0.02746    -0.03497     0.05666
  largest force 63.2 meV/Å
point 19
DAV:  17    -0.101838922634E+04    0.16156E-06   -0.16584E-06  2424   0.165E-02
   1 F= -.10183892E+04 E0= -.10183892E+04  d E =-.868855E-95  mag=     2.0000
  in kB      -1.40227    -1.37168    -6.27620     0.00920    -0.01662     0.04464
  largest force 13.9 meV/Å
point 20
DAV:  13    -0.101839017813E+04   -0.26407E-05   -0.24388E-06  2560   0.237E-02
   1 F= -.10183902E+04 E0= -.10183902E+04  d E =-.106519E-90  mag=     2.0000
  in kB      -1.33334    -1.34387    -6.28731     0.02204    -0.04774     0.05779
  largest force 33.8 meV/Å
point 21
DAV:  11    -0.101839041093E+04   -0.20177E-05   -0.12426E-05  4200   0.614E-02
   1 F= -.10183904E+04 E0= -.10183904E+04  d E =-.269146E-91  mag=     2.0000
  in kB      -1.31718    -1.39639    -6.31618     0.03417    -0.05496     0.07318
  largest force 51.2 meV/Å
```

The last point's cell, positions and forces are:

```
  volume of cell :     2138.50
      direct lattice vectors                 reciprocal lattice vectors
     4.110079646 -0.097191075 -0.087574500     0.243878780  0.014749243  0.010593420
    -1.109954430 18.191582833  0.224881307     0.001515954  0.054937161  0.010177503
    -0.923536624 -5.273577882 28.603817980     0.000734750 -0.000386755  0.034912786

 POSITION                                       TOTAL-FORCE (eV/Angst)
 -----------------------------------------------------------------------------------
     -0.59910      5.19108      6.93924         0.000738      0.002304      0.003047
      0.49750      0.67052     21.20164        -0.001681      0.003312     -0.001761
      2.05578     11.09624      7.61471         0.000984      0.002106      0.002658
     -0.09839      6.91577     21.90462        -0.001362      0.002134      0.000354
      2.54912     -1.12968      6.97422         0.001587      0.001204      0.000921
     -1.64400     13.08135     21.81937         0.001557      0.003127      0.000053
      1.30454     12.90493     14.65201        -0.010828     -0.027961     -0.032529
      0.84688     -2.22252     14.49294         0.006662     -0.016059     -0.012023
      3.40720      0.74153     14.46629        -0.003295     -0.027086     -0.003362
      1.83583      3.80812     14.52321         0.011726      0.005551      0.015648
      0.30357      6.86901     14.59507         0.003143     -0.049145     -0.014061
      2.84607      9.83950     14.57267         0.017629     -0.009548     -0.008511
      0.11909      1.45936     22.89118         0.000976      0.000046      0.000169
      1.33554     -1.03274     21.10748        -0.001615      0.002438      0.000128
      1.73372     13.71231     20.12906        -0.000848      0.002436     -0.000633
      1.59553      4.49750     25.14262        -0.000151      0.000362      0.002518
      3.46117     -1.16187     15.93363        -0.000272      0.001430     -0.000943
      3.01065      0.70497      7.09638         0.000797     -0.001188     -0.001578
      2.98403      4.18796      5.26298         0.000447      0.001833      0.001888
      0.62414     16.18359      8.68258         0.002478      0.003798     -0.002535
      1.00042      1.16186      3.60836         0.000086      0.001616     -0.002679
      2.97857      3.98916      1.16995        -0.000142      0.000760     -0.001509
      1.25143     14.82426     13.19952        -0.000837      0.001080     -0.001521
     -0.19494     14.05463     16.18323        -0.001898      0.000602      0.000568
      0.79404     -0.30349     13.03434        -0.000628      0.000158     -0.004832
     -0.33180      1.88446     27.67438        -0.000245      0.002303      0.001945
     -0.42435      7.78891     23.56561        -0.001273     -0.002903     -0.004782
     -0.56370      5.09333     21.67315         0.001699      0.013197      0.004075
      0.04846      1.59755     19.60194        -0.000797      0.004165      0.001051
      1.06754     10.94468     25.37100        -0.000040      0.000782      0.002422
      0.35081      4.95668     16.05395        -0.002653      0.004149      0.008798
      3.16644      6.94590      7.05445         0.000403      0.001229     -0.001277
      1.61750     10.27658      5.95543        -0.000591      0.002613      0.000792
      0.27774      4.22432      8.32859        -0.001101      0.002338     -0.001007
      0.71187      7.39964      3.57558        -0.000764      0.002389     -0.001656
      2.61897     10.05271      1.04465        -0.000277      0.000409     -0.001333
      3.35114      2.66055     13.01020        -0.001097     -0.000505     -0.000026
      1.90988      1.89771     15.99088        -0.000502      0.004768      0.003328
      1.79528      5.72152     13.06669        -0.002024      0.002484      0.004625
     -0.90541      7.94248     27.66355        -0.001171      0.002792      0.001008
     -0.36806     -4.01259     23.13572        -0.000107      0.000859      0.001637
     -1.08460     11.26827     21.87408         0.001714      0.003989     -0.000268
      0.71597      7.88590     20.48110        -0.004404     -0.001077      0.010169
      1.95549     -1.36550     25.24858        -0.000394      0.002119      0.002733
      1.36289     10.98254     16.10562         0.000169      0.000368      0.004668
      2.94100     12.77792      7.63993         0.000377      0.001117     -0.000439
      1.77886     16.09053      5.60083         0.002017      0.003101     -0.000118
      1.61589     10.21854      9.24434         0.000655      0.002012     -0.001205
      0.09664     13.18578      3.60169        -0.001687      0.002747     -0.002513
      2.08826     16.10006      1.29884        -0.001437     -0.000324     -0.001952
      0.24643      8.78794     13.13589        -0.006327      0.002958      0.006742
      2.90719      7.91946     16.02611        -0.000846      0.003260      0.007336
      2.81408     11.75508     13.12606        -0.006317      0.006512      0.005704
     -0.01717     -4.18179     27.69215         0.000340      0.002277      0.001625
      3.01506      0.98819      1.58751         0.001806      0.003947      0.002321
     -0.42418      4.84988     27.14566        -0.000530      0.004579      0.000018
      2.72265      7.09638      1.56843         0.000226      0.004295      0.003031
     -0.94944     10.95879     27.39315        -0.001024      0.003958      0.001866
      2.12429     13.09223      1.57317         0.002072      0.002951      0.000570
     -0.06260     -1.19824     27.27486        -0.001125      0.004830      0.000638
 -----------------------------------------------------------------------------------
    total drift:                               -0.006856     -0.117513     -0.103179
```

The levels, in eV, are:

```
on the mesh  k = 0.0000 0.0000 0.0000  spin 1  highest filled -1.2730  lowest empty 0.1540
on the mesh  k = 0.0000 0.0000 0.0000  spin 2  highest filled -1.4843  lowest empty 0.0265
```

The gap is 0.0265 − (-1.2730) = 1.2995 eV.

The table follows the longest of each kind of bond that the unstrained crystal has, which are the contacts within 1.2 times an atom's nearest distance and under 1 Å longer than the sum of the covalent radii, or else under 1.1 times that sum, counting only a cation's distances to anions. Together, the steps are:

| strain (%) | stress (GPa) | energy (meV/atom) | volume (Å³/atom) | space group | gap on the mesh (eV) | cell's moment (μB) | largest atom's moment (μB) | longest B–Br (Å) | longest Cu–Br (Å) | longest Pb–Br (Å) |
| --- | --- | --- | --- | --- | --- | --- | --- | --- | --- | --- |
| 0.00 | 0.020 | 0.00 | 30.784 | P1 | 1.212 | 2.00 | 0.56 | 1.907 | 2.433 | 3.198 |
| 3.99 | 0.200 | 1.23 | 31.441 | P1 | 1.315 | 2.00 | 0.56 | 1.907 | 2.437 | 3.236 |
| 8.15 | 0.367 | 3.19 | 32.179 | P1 | 1.307 | 2.00 | 0.57 | 1.908 | 2.435 | 3.273 |
| 12.47 | 0.566 | 6.97 | 33.154 | P1 | 1.300 | 2.00 | 0.57 | 1.908 | 2.436 | 3.283 |
| 16.97 | 0.583 | 11.68 | 34.258 | P1 | 1.296 | 2.00 | 0.57 | 1.908 | 2.432 | 3.291 |
| 21.66 | 0.496 | 16.18 | 35.642 | P1 | 1.300 | 2.00 | 0.57 | 1.907 | 2.435 | 3.284 |

At step 5 the atoms were still moving when the relaxation stopped, with a force of 51 meV/Å, so that row is no relaxed state. In the relaxed steps the other five stresses stay within 0.016 GPa of the unstrained cell's. The first step's rise in stress over its strain is 4.5 GPa, where the elastic tensor, calculated separately, gives 10.6 for a very small one. The work of a step is the mean of stress times volume at its two ends, times its logarithmic strain, summed over the components. Up to step 4 that comes to 11.5 meV per atom, against a rise in energy of 11.7.

The stress was at its highest in the last relaxed step, and the next step did not settle, so that stress, 0.58 GPa at a strain of 17.0%, is only a lower bound on this path's strength.

### The shear on (0 0 −1) along [1 0 0]

In Cartesian axes the plane's normal is (0.00, 0.00, -1.00), and the side that it faces slides along (1.00, 0.00, 0.00). Each step adds a strain of 5.3% to the last cell.

Step 1:

```
point 1
DAV:  24    -0.101894195975E+04   -0.70882E-07   -0.15219E-05  4024   0.266E-02
   1 F= -.10189420E+04 E0= -.10189420E+04  d E =-.379219E-31  mag=     2.0000
  in kB      -3.73998    -3.00143    -3.24037     0.18307    -0.24514    13.60969
  largest force 683.3 meV/Å
point 2
DAV:  17    -0.101928473900E+04    0.90825E-06   -0.20939E-06  2896   0.198E-02
   1 F= -.10192847E+04 E0= -.10192847E+04  d E =-.493110E-44  mag=     2.0000
  in kB      -0.79808    -1.70462     0.55044     0.00042     0.63504     1.02107
  largest force 127.5 meV/Å
point 3
DAV:  15    -0.101931476389E+04    0.12861E-06   -0.40972E-06  3144   0.206E-02
   1 F= -.10193148E+04 E0= -.10193148E+04  d E =-.320854E-28  mag=     2.0000
  in kB      -1.60006    -1.53731    -1.94749     0.15299    -0.07139     1.77751
  largest force 42.2 meV/Å
point 4
DAV:  14    -0.101932829825E+04    0.80968E-06   -0.51831E-06  3192   0.248E-02
   1 F= -.10193283E+04 E0= -.10193283E+04  d E =-.277895E-21  mag=     2.0000
  in kB      -2.02613    -1.79313    -2.91219     0.08369    -0.29578     1.74937
  largest force 53.9 meV/Å
point 5
DAV:  15    -0.101933962569E+04    0.24669E-05   -0.78266E-06  3104   0.228E-02
   1 F= -.10193396E+04 E0= -.10193396E+04  d E =-.126203E-17  mag=     2.0000
  in kB      -1.84313    -1.86556    -2.42569     0.01520    -0.11476     1.14978
  largest force 57.5 meV/Å
point 6
DAV:  14    -0.101934446634E+04   -0.14624E-05   -0.26284E-05  4672   0.437E-02
   1 F= -.10193445E+04 E0= -.10193445E+04  d E =-.107894E-15  mag=     2.0000
  in kB      -1.63900    -1.86327    -1.52325    -0.04528     0.11215     0.21083
  largest force 42.7 meV/Å
point 7
DAV:  14    -0.101935055176E+04    0.12463E-05   -0.60268E-06  3200   0.402E-02
   1 F= -.10193506E+04 E0= -.10193506E+04  d E =-.861163E-14  mag=     2.0000
  in kB      -1.48734    -1.54276    -1.31339     0.03386     0.08157    -0.17663
  largest force 45.6 meV/Å
point 8
DAV:  12    -0.101935433882E+04    0.16134E-05   -0.11134E-05  3936   0.565E-02
   1 F= -.10193543E+04 E0= -.10193543E+04  d E =-.147857E-13  mag=     2.0000
  in kB      -1.57623    -1.54663    -1.67932     0.03319    -0.02086     0.20664
  largest force 46.0 meV/Å
point 9
DAV:  13    -0.101935698197E+04   -0.23215E-05   -0.55277E-06  3000   0.257E-02
   1 F= -.10193570E+04 E0= -.10193570E+04  d E =-.288879E-14  mag=     2.0000
  in kB      -1.85194    -1.76803    -2.05744     0.09144    -0.17656     0.49232
  largest force 43.3 meV/Å
point 10
DAV:  12    -0.101936045457E+04   -0.24513E-05   -0.30141E-06  2992   0.543E-02
   1 F= -.10193605E+04 E0= -.10193605E+04  d E =-.271956E-13  mag=     2.0000
  in kB      -1.68707    -1.74370    -1.81696    -0.00042    -0.04304     0.52520
  largest force 29.9 meV/Å
point 11
DAV:  11    -0.101935984532E+04    0.22985E-05   -0.13403E-05  4056   0.486E-02
   1 F= -.10193598E+04 E0= -.10193598E+04  d E =-.266692E-12  mag=     2.0000
  in kB      -1.61404    -1.64628    -1.66677    -0.00537     0.03878     0.31270
  largest force 26.6 meV/Å
point 12
DAV:  15    -0.101936066804E+04    0.19540E-05   -0.25819E-06  2472   0.219E-02
   1 F= -.10193607E+04 E0= -.10193607E+04  d E =-.325689E-11  mag=     2.0000
  in kB      -1.67082    -1.65395    -1.72623     0.03899    -0.03706     0.13369
  largest force 43.7 meV/Å
point 13
DAV:  13    -0.101936191902E+04   -0.11408E-05   -0.14708E-06  2448   0.245E-02
   1 F= -.10193619E+04 E0= -.10193619E+04  d E =-.526323-143  mag=     2.0000
  in kB      -1.73375    -1.68532    -1.79575     0.01881    -0.04358     0.24876
  largest force 30.1 meV/Å
point 14
DAV:  24    -0.101936191513E+04   -0.92203E-06   -0.15112E-05  3808   0.294E-02
   1 F= -.10193619E+04 E0= -.10193619E+04  d E =-.202338E-32  mag=     2.0000
  in kB      -1.65603    -1.61905    -1.72748     0.02086    -0.03694     0.24862
  largest force 28.1 meV/Å
point 15
DAV:  14    -0.101936264556E+04    0.18518E-05   -0.45339E-06  2896   0.243E-02
   1 F= -.10193626E+04 E0= -.10193626E+04  d E =-.152725E-34  mag=     2.0000
  in kB      -1.72966    -1.72635    -1.81892     0.02448    -0.03304     0.25425
  largest force 53.3 meV/Å
point 16
DAV:  12    -0.101936280352E+04   -0.17631E-05   -0.21099E-06  2568   0.263E-02
   1 F= -.10193628E+04 E0= -.10193628E+04  d E =-.240041E-28  mag=     2.0000
  in kB      -1.72159    -1.73572    -1.81676     0.01862    -0.01385     0.23273
  largest force 18.8 meV/Å
point 17
DAV:  11    -0.101936331392E+04    0.13692E-05   -0.44310E-06  2960   0.504E-02
   1 F= -.10193633E+04 E0= -.10193633E+04  d E =-.165927E-25  mag=     2.0000
  in kB      -1.74484    -1.79602    -1.84206     0.01799    -0.00434     0.21876
  largest force 30.8 meV/Å
point 18
DAV:  12    -0.101936385721E+04   -0.24104E-05   -0.22349E-06  2480   0.315E-02
   1 F= -.10193639E+04 E0= -.10193639E+04  d E =-.140726E-23  mag=     2.0000
  in kB      -1.80177    -1.86545    -1.94383     0.01753    -0.00102     0.25056
  largest force 36.5 meV/Å
point 19
DAV:  12    -0.101936399905E+04    0.24644E-05   -0.21439E-06  2536   0.352E-02
   1 F= -.10193640E+04 E0= -.10193640E+04  d E =-.468540E-22  mag=     2.0000
  in kB      -1.71307    -1.77128    -1.85425     0.02589    -0.00243     0.27416
  largest force 34.1 meV/Å
point 20
DAV:  11    -0.101936385223E+04   -0.10613E-05   -0.18469E-05  4080   0.568E-02
   1 F= -.10193639E+04 E0= -.10193639E+04  d E =-.455626E-21  mag=     2.0000
  in kB      -1.70215    -1.76926    -1.85055     0.01942    -0.00194     0.24989
  largest force 33.6 meV/Å
```

The last point's cell, positions and forces are:

```
  volume of cell :     1847.98
      direct lattice vectors                 reciprocal lattice vectors
     4.220564476 -0.000452962  0.001353062     0.236929691  0.008767030  0.019907108
    -0.702982946 18.584018968  0.182391542     0.000001695  0.053685246  0.012684562
    -1.769467332 -5.553776010 23.505647457    -0.000013652 -0.000417074  0.042443396

 POSITION                                       TOTAL-FORCE (eV/Angst)
 -----------------------------------------------------------------------------------
     -0.39830      5.52544      6.21665        -0.000930      0.000789      0.001010
     -0.95916      0.08451     17.60810        -0.000013     -0.002007     -0.000815
      2.46244     11.71992      6.31501        -0.001070     -0.001089      0.000324
     -0.29956      6.31272     17.65394         0.001703      0.002624     -0.000511
      2.80412     -0.57828      6.04757        -0.006224     -0.003477      0.004482
     -1.69485     12.49383     17.67151         0.001124     -0.000368      0.001162
      0.95862     13.41621     12.07803         0.027589     -0.015629     -0.011227
      0.12878     -2.06134     11.81378        -0.020477      0.006012     -0.002869
      2.77919      1.01653     11.72448        -0.003022     -0.013731      0.000359
      1.29870      4.15489     11.78948        -0.015934     -0.003847     -0.002014
     -0.18435      7.23877     11.92294        -0.011761     -0.002410      0.005711
      2.53024     10.34643     12.04079        -0.001221      0.014566      0.012449
     -0.53806      0.77201     19.33472         0.002553     -0.001433      0.000704
     -0.42750     -1.64621     17.06560         0.002327      0.002690     -0.001877
      1.52323     13.65679     16.54504        -0.002377     -0.000493     -0.001649
      1.35029      3.76901     20.32265         0.001970     -0.001663      0.000377
      2.77897     -0.87562     13.21775        -0.006320      0.004306     -0.003808
      3.18370      1.17947      6.62473         0.002124     -0.000032      0.001607
      3.25764      4.94673      4.49147         0.000281     -0.000812      0.013561
      1.14476     16.81176      7.36225         0.003671      0.002492      0.001036
      1.23345      2.00837      3.46797        -0.000264      0.000294      0.003522
      3.33943      4.04305      0.86995         0.001559     -0.001091     -0.001565
      0.96297     15.30647     10.58214        -0.005502      0.008808     -0.000125
     -0.54847     14.64114     13.52677        -0.005538      0.004218     -0.004300
      0.08999     -0.17466     10.28611        -0.003526      0.001876      0.002239
     -0.75745      1.70551     22.92508         0.001652      0.000466      0.000276
     -0.88362      6.97880     19.34104         0.002620     -0.000725     -0.001418
     -0.65576      4.52879     17.13566         0.002109      0.001384      0.001588
      2.29233      1.20317     16.41113         0.004016      0.000055     -0.001653
      1.09138      9.95260     20.33901         0.001121     -0.001813     -0.000504
     -0.23441      5.26409     13.28913        -0.004229      0.008117     -0.004109
     -0.83781      7.24512      6.87441         0.007154     -0.024016     -0.005388
      3.01428     11.11851      4.59504         0.000812      0.000455      0.001607
      0.59827      4.30374      7.28817        -0.002117      0.022877     -0.001728
      1.00741      8.15384      3.60199         0.000619      0.000433     -0.001799
      3.11917     10.23322      0.99686         0.000708     -0.001105     -0.001458
      2.79289      2.96794     10.29206        -0.005270      0.005483      0.003419
      1.19452      2.17459     13.15339        -0.009680      0.012913     -0.000500
      1.40433      6.15501     10.45733        -0.001494     -0.014731      0.000321
     -1.03458      7.89019     22.95632         0.002066      0.000999     -0.000018
     -1.15082     13.14697     19.37731         0.004601     -0.000086      0.003435
     -1.22929     10.75563     17.08530         0.001452      0.001455     -0.001864
      0.63392      7.48747     16.47986        -0.000320     -0.004037      0.004600
      1.58252     -2.46413     20.21648         0.002766     -0.001236      0.000212
      0.95470     11.46191     13.50012        -0.007421      0.007853     -0.003104
      2.85221     13.47464      6.90829         0.000277     -0.002285      0.000261
      2.69191     17.36978      4.53255         0.003033     -0.001147     -0.005496
      1.51139     10.50947      7.43955         0.004872      0.002642      0.000269
      0.73003     14.33363      3.64586         0.000943      0.000433      0.000122
      2.85832     16.41558      1.00979         0.001006     -0.000519     -0.001210
     -0.17361      9.20300     10.52782        -0.000354     -0.004204     -0.001964
      2.52046      8.38720     13.43352         0.000547     -0.006511     -0.008496
      2.57565     12.29807     10.65279         0.001714     -0.000566      0.004897
     -0.52734     -4.50188     22.81522         0.001172      0.001194      0.001332
      3.34431      1.19947      1.69614         0.005120     -0.001457     -0.006400
     -0.76819      4.54810     22.10944         0.004442      0.001196      0.004092
      3.12190      7.38390      1.80841         0.003422     -0.001066     -0.000667
     -1.02816     10.73382     22.12490         0.003073      0.000462      0.003123
      2.84705     13.57727      1.84595         0.002776     -0.003028     -0.002381
     -0.53606     -1.65480     21.99167         0.006071     -0.000476      0.002819
 -----------------------------------------------------------------------------------
    total drift:                               -0.014137     -0.021774      0.028582
```

The levels, in eV, are:

```
on the mesh  k = 0.0000 0.0000 0.0000  spin 1  highest filled -0.3895  lowest empty 0.9453
on the mesh  k = 0.0000 0.0000 0.0000  spin 2  highest filled -0.3895  lowest empty 0.8158
```

The gap is 0.8158 − (-0.3895) = 1.2053 eV.

Step 2:

```
point 1
DAV:  24    -0.101893101098E+04   -0.10909E-05   -0.60219E-06  3184   0.329E-02
   1 F= -.10189310E+04 E0= -.10189310E+04  d E =-.542886E-24  mag=     1.9999
  in kB      -3.75996    -3.08677    -3.22051     0.04760    -0.29614    13.86823
  largest force 670.7 meV/Å
point 2
DAV:  15    -0.101927422408E+04    0.55073E-06   -0.21560E-05  4072   0.391E-02
   1 F= -.10192742E+04 E0= -.10192742E+04  d E =-.325501E-35  mag=     2.0000
  in kB      -0.97766    -1.87492     0.45126    -0.04991     0.46455     1.23354
  largest force 109.4 meV/Å
point 3
DAV:  15    -0.101930522907E+04   -0.19639E-06   -0.68274E-06  3160   0.354E-02
   1 F= -.10193052E+04 E0= -.10193052E+04  d E =-.114387E-23  mag=     2.0000
  in kB      -1.59572    -1.52956    -1.91050     0.11448    -0.09074     1.91481
  largest force 49.5 meV/Å
point 4
DAV:  16    -0.101931475405E+04   -0.16043E-07   -0.62362E-06  3048   0.217E-02
   1 F= -.10193148E+04 E0= -.10193148E+04  d E =-.936237E-21  mag=     2.0000
  in kB      -1.90244    -1.49449    -2.74393     0.11932    -0.28762     1.87957
  largest force 56.7 meV/Å
point 5
DAV:  17    -0.101931936784E+04    0.38238E-06   -0.89487E-06  3208   0.191E-02
   1 F= -.10193194E+04 E0= -.10193194E+04  d E =-.306943E-17  mag=     2.0000
  in kB      -1.76831    -1.83408    -2.39619    -0.01145    -0.07631     1.32316
  largest force 55.7 meV/Å
point 6
DAV:  15    -0.101932304403E+04   -0.16076E-05   -0.43831E-06  2800   0.241E-02
   1 F= -.10193230E+04 E0= -.10193230E+04  d E =-.136898E-17  mag=     2.0000
  in kB      -1.68096    -1.83218    -1.63533    -0.02785     0.01626     0.76427
  largest force 34.6 meV/Å
point 7
DAV:  15    -0.101932772564E+04   -0.16525E-06   -0.26011E-06  2680   0.215E-02
   1 F= -.10193277E+04 E0= -.10193277E+04  d E =-.235870E-17  mag=     2.0000
  in kB      -1.56870    -1.59171    -1.29886     0.04602     0.02783     0.74028
  largest force 34.0 meV/Å
point 8
DAV:  12    -0.101932895234E+04    0.54409E-06   -0.23688E-06  2808   0.510E-02
   1 F= -.10193290E+04 E0= -.10193290E+04  d E =-.160464E-15  mag=     2.0000
  in kB      -1.67288    -1.64250    -1.74396     0.02989    -0.03956     1.14243
  largest force 42.5 meV/Å
point 9
DAV:  12    -0.101932920558E+04   -0.19407E-06   -0.21809E-06  2512   0.291E-02
   1 F= -.10193292E+04 E0= -.10193292E+04  d E =-.324024E-14  mag=     2.0000
  in kB      -1.71797    -1.72678    -1.90084    -0.00603    -0.02853     1.26477
  largest force 23.1 meV/Å
point 10
DAV:  11    -0.101932978911E+04    0.16716E-05   -0.40789E-06  2808   0.281E-02
   1 F= -.10193298E+04 E0= -.10193298E+04  d E =-.449348E-14  mag=     2.0000
  in kB      -1.72982    -1.69582    -1.80746     0.04018    -0.03444     1.16829
  largest force 19.0 meV/Å
```

The last point's cell, positions and forces are:

```
  volume of cell :     1850.28
      direct lattice vectors                 reciprocal lattice vectors
     4.212925223 -0.012747981  0.001364647     0.237382871  0.009453412  0.032410781
    -0.766560418 18.571740474  0.197526660     0.000158467  0.053717855  0.012592770
    -3.001148376 -5.521566415 23.591497206    -0.000015058 -0.000450315  0.042280842

 POSITION                                       TOTAL-FORCE (eV/Angst)
 -----------------------------------------------------------------------------------
     -0.49839      5.49521      6.19857         0.000884     -0.000177     -0.000459
     -2.19853      0.05692     17.73331        -0.004817      0.007022      0.004377
      2.38543     11.63724      6.30582         0.001743      0.001090      0.001126
     -1.42648      6.31599     17.69689         0.000524      0.002186      0.001673
      2.81792     -0.64407      6.11998         0.000215     -0.000544     -0.000288
     -2.83134     12.45830     17.76442        -0.000247     -0.000347      0.001418
      0.12445     13.52290     12.11707        -0.002149     -0.011434     -0.012311
     -0.61332     -1.92363     11.90382         0.018566      0.003734      0.001528
      2.09770      1.16524     11.83366         0.003790      0.006469     -0.000458
      0.58110      4.29485     11.83611         0.002590      0.005595     -0.006082
     -0.94526      7.36894     11.95237        -0.002444      0.000661     -0.004363
      1.68511     10.44207     12.03549         0.003219      0.003069      0.001591
     -1.74579      0.74334     19.45286        -0.008849     -0.003106     -0.009128
     -1.67240     -1.67078     17.17974        -0.002956      0.000563      0.000724
      0.39645     13.60217     16.61616        -0.000900     -0.001242     -0.000272
      0.14131      3.75059     20.38646         0.000436      0.000223      0.000631
      2.06900     -0.72792     13.32760         0.002093     -0.002268     -0.002885
      3.17823      1.13448      6.64778        -0.001996     -0.002528      0.001942
      3.19670      4.85827      4.47593        -0.002171      0.000982      0.001171
      1.10812     16.75642      7.48601         0.000364     -0.000208     -0.001127
      1.24634      1.90431      3.47950         0.000116      0.000363      0.000328
      3.37235      3.95474      0.88641         0.000369      0.000428     -0.001199
      0.13806     15.44288     10.66082        -0.001930      0.001335      0.002043
     -1.40713     14.72390     13.57621        -0.001383      0.003908      0.000054
     -0.57300     -0.01392     10.41116        -0.002385     -0.003605      0.001804
     -1.99399      1.67328     22.99627        -0.000432      0.000065      0.001749
     -2.02539      6.95143     19.39071        -0.000126      0.000721     -0.000310
     -1.79842      4.54727     17.13564        -0.001124     -0.002149     -0.001525
      1.01920      1.16284     16.55685         0.013096     -0.004006      0.005395
     -0.10473      9.92496     20.44106        -0.000733      0.000380      0.000198
     -0.97286      5.40405     13.32674        -0.000469      0.000388      0.001814
     -0.97336      7.22224      6.80818        -0.000807     -0.000162      0.000032
      2.95000     11.05003      4.58352        -0.001847      0.002069      0.004489
      0.48940      4.31188      7.31801        -0.001062      0.002092     -0.000232
      0.99142      8.07631      3.59012        -0.000391      0.000741      0.000914
      3.13313     10.15149      0.99043        -0.000750      0.000179      0.000262
      2.12886      3.10511     10.37913         0.000087     -0.002541      0.001945
      0.52394      2.35089     13.24791         0.001929     -0.003124     -0.000091
      0.62574      6.26942     10.47200         0.000116      0.001000      0.000487
     -2.25648      7.85103     23.04283        -0.000696     -0.000506      0.001270
     -2.32324     13.11866     19.47752        -0.001058     -0.000441     -0.000065
     -2.34752     10.72084     17.19112        -0.000405     -0.000226      0.000221
     -0.46524      7.50762     16.56196        -0.002199     -0.000651      0.001671
      0.38631     -2.50116     20.31497         0.000315      0.000298     -0.000565
      0.11646     11.55286     13.50915         0.000856     -0.001399      0.000232
     -1.40881     13.38448      6.93587        -0.004166     -0.006235     -0.001415
      2.64750     17.26038      4.63404        -0.002483     -0.000300      0.003568
      1.39853     10.42327      7.39499         0.000933      0.002438     -0.000787
      0.72992     14.25132      3.65844        -0.000481     -0.000223      0.000129
      2.88343     16.33286      1.04449        -0.000337      0.000042     -0.000079
     -0.95241      9.32910     10.55121        -0.001960      0.001844     -0.001748
      1.69829      8.48418     13.43854         0.000885     -0.000647     -0.000162
      1.70784     12.40331     10.65544        -0.001564      0.004794      0.001419
     -1.74065     -4.53836     22.90100        -0.001356      0.000246      0.002206
      3.35652      1.10394      1.69847         0.004237      0.000234     -0.004359
     -1.97192      4.51878     22.18672        -0.001159     -0.004610     -0.000583
      3.10487      7.29855      1.79690         0.002511     -0.001563      0.000273
     -2.22160     10.69987     22.23500        -0.003159     -0.000939      0.002905
      2.84389     13.48898      1.85577         0.002981     -0.001082     -0.001253
     -1.72641     -1.68557     22.09164        -0.001863      0.001104      0.000158
 -----------------------------------------------------------------------------------
    total drift:                                0.039033     -0.022532      0.006946
```

The levels, in eV, are:

```
on the mesh  k = 0.0000 0.0000 0.0000  spin 1  highest filled -0.3955  lowest empty 0.9380
on the mesh  k = 0.0000 0.0000 0.0000  spin 2  highest filled -0.3958  lowest empty 0.7954
```

The gap is 0.7954 − (-0.3955) = 1.1909 eV.

Step 3:

```
point 1
DAV:  24    -0.101884089205E+04   -0.23879E-05   -0.14037E-05  3712   0.311E-02
   1 F= -.10188409E+04 E0= -.10188409E+04  d E =-.241519E-40  mag=     1.9999
  in kB      -3.77765    -2.96418    -2.86429     0.00187    -0.45319    14.71084
  largest force 673.6 meV/Å
point 2
DAV:  16    -0.101920607789E+04   -0.22062E-05   -0.19331E-05  4440   0.256E-02
   1 F= -.10192061E+04 E0= -.10192061E+04  d E =-.416037E-31  mag=     2.0000
  in kB      -0.83584    -1.75814     0.59809    -0.03694     0.38013     1.58459
  largest force 113.3 meV/Å
point 3
DAV:  12    -0.101923982526E+04    0.12489E-05   -0.27913E-05  5040   0.526E-02
   1 F= -.10192398E+04 E0= -.10192398E+04  d E =-.169634E-19  mag=     2.0000
  in kB      -1.46725    -1.38838    -1.79542     0.15205    -0.17841     2.13390
  largest force 43.8 meV/Å
point 4
DAV:  13    -0.101925532318E+04    0.14390E-05   -0.23181E-05  4376   0.299E-02
   1 F= -.10192553E+04 E0= -.10192553E+04  d E =-.871474E-40  mag=     2.0000
  in kB      -2.14029    -1.82018    -3.12268     0.11694    -0.32067     1.77824
  largest force 67.4 meV/Å
point 5
DAV:  14    -0.101926578770E+04   -0.77365E-06   -0.19748E-05  3928   0.455E-02
   1 F= -.10192658E+04 E0= -.10192658E+04  d E =-.368960E-27  mag=     2.0000
  in kB      -1.92106    -1.89438    -2.67642    -0.02383    -0.10372     0.89313
  largest force 62.6 meV/Å
point 6
DAV:  14    -0.101927056052E+04    0.10558E-05   -0.57046E-06  3168   0.308E-02
   1 F= -.10192706E+04 E0= -.10192706E+04  d E =-.174343E-20  mag=     2.0000
  in kB      -1.61472    -1.64739    -1.77486     0.02867    -0.00773     0.10648
  largest force 44.7 meV/Å
point 7
DAV:  24    -0.101927056053E+04   -0.15288E-05   -0.85393E-06  3416   0.232E-02
   1 F= -.10192706E+04 E0= -.10192706E+04  d E =-.107792E-49  mag=     1.9999
  in kB      -1.55171    -1.58315    -1.70378     0.03361    -0.01238     0.10475
  largest force 46.3 meV/Å
point 8
DAV:  13    -0.101927571484E+04   -0.25947E-05   -0.11355E-05  3512   0.368E-02
   1 F= -.10192757E+04 E0= -.10192757E+04  d E =-.929424E-36  mag=     2.0000
  in kB      -1.71691    -1.73308    -1.90999     0.02074    -0.03439     0.33004
  largest force 47.6 meV/Å
point 9
DAV:  12    -0.101927884169E+04    0.89621E-06   -0.59160E-06  3072   0.485E-02
   1 F= -.10192788E+04 E0= -.10192788E+04  d E =-.381033E-20  mag=     2.0000
  in kB      -1.76054    -1.71873    -1.86061     0.02832    -0.09616     0.50787
  largest force 33.8 meV/Å
point 10
DAV:  13    -0.101928012737E+04    0.16362E-05   -0.17749E-05  4328   0.405E-02
   1 F= -.10192801E+04 E0= -.10192801E+04  d E =-.250127E-17  mag=     2.0000
  in kB      -1.73558    -1.69657    -1.78262     0.05412    -0.10908     0.74916
  largest force 26.8 meV/Å
point 11
DAV:  11    -0.101928283708E+04   -0.19699E-05   -0.17676E-05  4304   0.876E-02
   1 F= -.10192828E+04 E0= -.10192828E+04  d E =-.962590E-16  mag=     2.0000
  in kB      -1.57578    -1.59241    -1.62488     0.03799    -0.01236     0.68663
  largest force 19.4 meV/Å
point 12
DAV:  12    -0.101928187296E+04    0.16647E-05   -0.22305E-05  4304   0.662E-02
   1 F= -.10192819E+04 E0= -.10192819E+04  d E =-.304805E-14  mag=     2.0000
  in kB      -1.62520    -1.67785    -1.74106     0.00998    -0.02016     0.35545
  largest force 42.2 meV/Å
point 13
DAV:  12    -0.101928426403E+04    0.26479E-05   -0.60323E-06  3000   0.411E-02
   1 F= -.10192843E+04 E0= -.10192843E+04  d E =-.248435E-13  mag=     2.0000
  in kB      -1.70272    -1.74172    -1.81371     0.01634    -0.00816     0.60369
  largest force 9.0 meV/Å
```

The last point's cell, positions and forces are:

```
  volume of cell :     1853.04
      direct lattice vectors                 reciprocal lattice vectors
     4.213083690 -0.009501557  0.001503079     0.237361966  0.009873576  0.045231756
    -0.763597370 18.607337732 -0.054651762     0.000116542  0.053786205  0.013340539
    -4.264066448 -5.857935161 23.655194166    -0.000014813  0.000123638  0.042301961

 POSITION                                       TOTAL-FORCE (eV/Angst)
 -----------------------------------------------------------------------------------
     -0.48272      5.54001      6.06864         0.000266     -0.002337     -0.004534
      0.68749     -0.39406     17.67600        -0.001975      0.002109      0.004179
      2.35770     11.67417      6.07103         0.001402     -0.002075     -0.000500
     -2.69321      5.93073     17.64880        -0.004072     -0.000887      0.001944
      2.76532     -0.65786      6.18903         0.002882     -0.000861     -0.001906
      0.02188     12.04162     17.65842        -0.001498      0.001171      0.002652
     -0.44617     13.50198     11.84681         0.002419      0.000954      0.005102
     -1.16023     -1.96964     11.93074        -0.000814      0.001665     -0.000436
      1.54467      1.12223     11.89632        -0.000459      0.003674      0.001480
      0.00825      4.24336     11.84912         0.002113      0.001910     -0.006010
     -1.53138      7.32188     11.86712         0.001272      0.002166     -0.006640
      1.09638     10.40601     11.81970         0.005955      0.006260      0.002467
     -3.06629      0.29622     19.39250        -0.001175     -0.000017     -0.003155
     -3.00065     -2.11349     17.12018        -0.000744     -0.002394     -0.004730
     -0.99357     13.19409     16.53245        -0.003445      0.000313     -0.004597
     -1.13814      3.28514     20.28308        -0.001037     -0.000876     -0.003256
      1.51201     -0.78501     13.36906         0.001235      0.001140      0.002812
     -1.10829      1.13299      6.72602        -0.000037     -0.000908      0.001537
     -1.01388      4.89848      4.35534         0.002043      0.000846      0.002813
      1.05801     16.75856      7.28420        -0.001375     -0.000661      0.001360
      1.22830      1.89381      3.48021        -0.000825     -0.000368      0.001846
      3.34594      3.91815      0.82528        -0.000963     -0.000867     -0.000475
     -0.43099     15.43160     10.39870         0.002370      0.000550     -0.000277
     -1.98223     14.69549     13.31136         0.002407      0.004186      0.001991
     -1.09299     -0.03444     10.48781         0.003549     -0.003094     -0.000208
     -3.26427      1.27191     22.93429        -0.000261     -0.000582     -0.001116
     -3.32025      6.48194     19.36383        -0.002270      0.001578     -0.000211
     -3.03821      4.19187     16.98882        -0.001412     -0.001548     -0.002765
     -0.31008      0.72500     16.50126        -0.000691     -0.000088     -0.006007
     -1.40471      9.49923     20.30510        -0.001421     -0.002998     -0.003192
     -1.54765      5.39285     13.30295         0.002706      0.001333      0.003210
     -0.95547      7.27388      6.65940         0.000426      0.001132      0.001047
     -1.27602     11.12494      4.34108        -0.000215     -0.000716      0.000352
      0.51081      4.36872      7.19472        -0.001787     -0.002106      0.003463
      0.98640      8.10734      3.44639        -0.000775      0.000853      0.001176
      3.11886     10.12548      0.79863        -0.000845      0.000161      0.000369
      1.57038      3.03869     10.41942         0.001093      0.000356     -0.000173
      0.00848      2.34085     13.32355         0.002710      0.000672      0.001684
      0.01362      6.16605     10.41057         0.002110     -0.001167      0.001026
     -3.54638      7.47754     22.94509        -0.000606     -0.000155     -0.001493
     -3.65833     12.70543     19.36430        -0.000403      0.000202      0.000510
      0.51837     10.31451     17.06799        -0.001079     -0.005543     -0.003476
     -1.73629      7.19643     16.59631        -0.000155      0.000234     -0.002294
     -0.90906     -2.92350     20.32007        -0.001029     -0.001683     -0.003219
     -0.43878     11.56160     13.27637         0.001819      0.000475      0.005587
     -1.44413     13.40164      6.74393        -0.000682      0.000534      0.002244
      2.62094     17.30307      4.45212        -0.000662     -0.000698      0.001455
      1.36544     10.43443      7.12286        -0.000614      0.001565      0.001407
      0.70426     14.31581      3.46782        -0.000851     -0.000648      0.002352
      2.84988     16.33684      0.82845        -0.001489     -0.000826     -0.000309
     -1.53402      9.23878     10.39601         0.003575     -0.000360      0.001249
      1.10702      8.49090     13.29803         0.001854      0.000243      0.005448
      1.11636     12.34556     10.39307         0.002174      0.003555     -0.002237
     -3.02321     -4.93201     22.96911        -0.000811     -0.000768     -0.001788
      3.33958      1.08825      1.69897        -0.001111     -0.000331     -0.000716
     -3.24959      4.09790     22.06541        -0.001062     -0.000954      0.001569
      3.09971      7.29700      1.66820        -0.000321     -0.000559      0.000170
     -3.51834     10.30505     22.08580        -0.002847     -0.000988      0.000577
      2.81979     13.50784      1.68446        -0.001696     -0.001220     -0.000178
     -3.01821     -2.10170     22.09474        -0.002867     -0.000550      0.000818
 -----------------------------------------------------------------------------------
    total drift:                               -0.003325     -0.008131     -0.002506
```

The levels, in eV, are:

```
on the mesh  k = 0.0000 0.0000 0.0000  spin 1  highest filled -0.3976  lowest empty 0.9381
on the mesh  k = 0.0000 0.0000 0.0000  spin 2  highest filled -0.3979  lowest empty 0.7899
```

The gap is 0.7899 − (-0.3976) = 1.1875 eV.

The table follows the longest of each kind of bond that the unstrained crystal has, which are the contacts within 1.2 times an atom's nearest distance and under 1 Å longer than the sum of the covalent radii, or else under 1.1 times that sum, counting only a cation's distances to anions. Together, the steps are:

| strain (%) | stress (GPa) | energy (meV/atom) | volume (Å³/atom) | space group | gap on the mesh (eV) | cell's moment (μB) | largest atom's moment (μB) | longest B–Br (Å) | longest Cu–Br (Å) | longest Pb–Br (Å) |
| --- | --- | --- | --- | --- | --- | --- | --- | --- | --- | --- |
| 0.00 | 0.005 | 0.00 | 30.784 | P1 | 1.212 | 2.00 | 0.56 | 1.907 | 2.433 | 3.198 |
| 5.34 | 0.025 | -0.04 | 30.800 | P1 | 1.205 | 2.00 | 0.57 | 1.906 | 2.428 | 3.198 |
| 10.66 | 0.117 | 0.52 | 30.838 | P1 | 1.191 | 2.00 | 0.57 | 1.906 | 2.439 | 3.203 |
| 16.01 | 0.060 | 1.28 | 30.884 | P1 | 1.188 | 2.00 | 0.57 | 1.907 | 2.436 | 3.197 |

In the relaxed steps the other five stresses stay within 0.008 GPa of the unstrained cell's. The first step's rise in stress over its strain is 0.4 GPa, where the elastic tensor, calculated separately, gives 1.6 for a very small one. The work of a step is the mean of stress times volume at its two ends, times its logarithmic strain, summed over the components. Up to step 2 that comes to 0.9 meV per atom, against a rise in energy of 0.5.

The highest stress is 0.12 GPa, at step 2, so the peak lies at a strain between 5.3 and 16.0%. The curve doesn't bend steadily downwards before it, so the steps set no upper limit, and the strength is at least that. At step 3 the bond that has stretched most in proportion, which need not be the longest, is Cu–Br, from 2.42 Å at rest to 2.44.

### All the loads

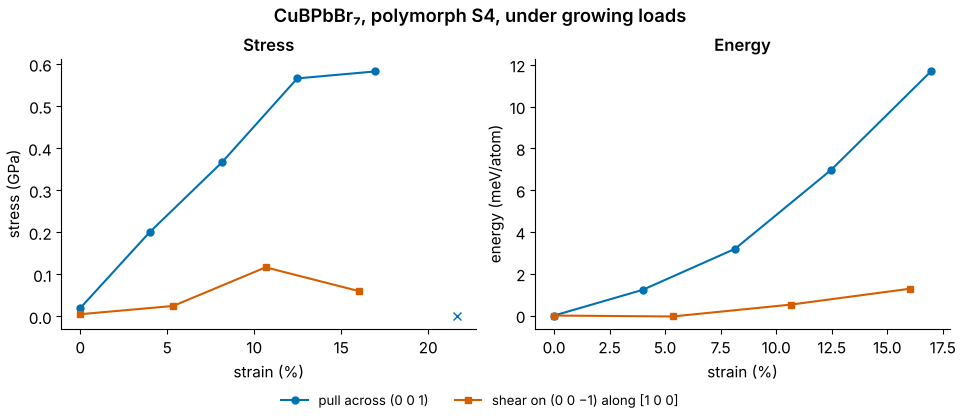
The stress (left) and the energy (right) of polymorph S4 along each load, with the other strains and the atoms relaxed at every step. A curve's peak, which lies near its highest point, is its ideal strength. A curve that ends without a peak gives only a lower bound on its strength. A cross at zero stress marks the strain of a further step, which isn't drawn since its atoms didn't settle.

In the pull across (0 0 1), step 4 stopped short of the limits, with a force of 31 meV/Å. In the pull across (0 0 1), the atoms were still moving when the last step stopped, with a force of 51 meV/Å. By then the volume had changed by +4.0% in that step, so the structure may have been changing into another. In the shear on (0 0 −1) along [1 0 0], step 1 stopped short of the limits, with a force of 34 meV/Å. These strengths are for a perfect crystal at 0 K, with its symmetry kept, and along these loads alone. The weakest direction may be another, and vibrations and flaws would lower them all. Their ranges come from the steps' size alone, and leave out the k-mesh and the functional's error.

## Vibrations at the zone centre, in DFT: polymorph S4 of CuBPbBr7

### The relaxed cell

A calculation with spin can converge on a state that isn't the lowest. With a U, here 3.57 eV on Cu, several fillings of a partly filled shell can each be self-consistent too. So a single point in r²SCAN+rVV10+U came before the relaxation, on a coarse k-mesh and with scf.lower_state_search set to standard. At that setting our DFT code can try other magnetic orders of the same cell and keep a lower one. It doesn't always try any, and no setting proves that a state is the lowest.

That run ended at an energy of -229502.5116 eV, with a net moment of 4.00 μB in its cell. It left the order that it started from, going from parallel moments on 6 Cu to opposed moments (5 Cu up, 1 Cu down). The relaxed cell has a net moment of 4.00 μB, with opposed moments (5 Cu up, 1 Cu down). The table has each atom that was given a starting moment or ended either run with at least 0.3 μB. These moments needn't add up to the cell's.

| Atom | Start (μB) | After the single point (μB) | Relaxed (μB) |
|---|---:|---:|---:|
| Cu1 | 0.46 | 0.46 | 0.46 |
| Cu2 | 0.46 | 0.48 | 0.48 |
| Cu3 | 0.46 | -0.46 | -0.46 |
| Cu4 | 0.46 | 0.48 | 0.48 |
| Cu5 | 0.46 | 0.46 | 0.46 |
| Cu6 | 0.46 | 0.48 | 0.48 |

Frequencies are curvatures of the energy at its minimum, and a low one moves a lot with a small error in the structure. So the cell and the atoms were relaxed again with the settings that give the forces: r²SCAN+rVV10 with a Hubbard U of 3.57 eV on Cu in our DFT code, with projector-augmented waves up to 500 eV and a mesh of 8×2×2 k-points through Γ. All the runs here are without spin–orbit coupling. Our DFT code's steps follow, between which the energy can also shift slightly as the basis follows the cell. The aim was forces under 0.004 eV/Å and stresses under 0.01 GPa.

| Step | Energy above the lowest (meV/atom) | Largest force component (eV/Å) | Pressure (GPa) |
| --- | --- | --- | --- |
| 1 | 0.565 | 0.0622 | -0.174 |
| 2 | 0.212 | 0.0384 | 0.089 |
| 3 | 0.080 | 0.0158 | 0.016 |
| 4 | 0.063 | 0.0130 | 0.001 |
| 5 | 0.041 | 0.0087 | 0.000 |
| 6 | 0.026 | 0.0090 | 0.001 |
| 7 | 0.017 | 0.0039 | 0.000 |
| 8 | 0.017 | 0.0233 | -0.001 |
| 9 | 0.012 | 0.0080 | 0.000 |
| 10 | 0.008 | 0.0024 | -0.001 |
| 11 | 0.005 | 0.0043 | -0.001 |
| 12 | 0.004 | 0.0060 | -0.001 |
| 13 | 0.003 | 0.0044 | 0.000 |
| 14 | 0.002 | 0.0026 | 0.001 |
| 15 | 0.001 | 0.0111 | 0.002 |
| 16 | 0.001 | 0.0047 | 0.000 |
| 17 | 0.000 | 0.0029 | 0.000 |
| 18 | 0.070 | 0.0029 | -0.001 |

The volume went from 31.091 to 30.569 Å³ per atom. The total energy at rest is -3825.0424 eV per atom, which compares only with runs of the same build and settings and the same U. The space group is P1 and the point group 1. The gap on this mesh is 0.67 eV. The primitive cell that it returned, averaged over that symmetry, has these vectors, as rows in Å. They fix the Cartesian axes x, y and z of every tensor below:

```
 4.2118  -0.0029   0.0139
-0.7120  18.6052  -0.0514
-0.4388  -5.8535  23.4210
```

| Atom | Fractional coordinates in the primitive cell | Moment (μB) |
| --- | --- | --- |
| B1 | 0.95136 0.39033 0.26287 | 0.00 |
| B2 | 0.18754 0.22264 0.74660 | 0.00 |
| B3 | 0.72158 0.72054 0.26218 | 0.00 |
| B4 | 0.40458 0.55630 0.74723 | 0.00 |
| B5 | 0.68064 0.05145 0.25645 | 0.00 |
| B6 | 0.10790 0.88899 0.74296 | 0.00 |
| Cu1 | 0.62993 0.86815 0.50193 | 0.46 |
| Cu2 | 0.29562 0.03541 0.50315 | 0.48 |
| Cu3 | 0.94457 0.20077 0.50412 | -0.46 |
| Cu4 | 0.62296 0.36902 0.50436 | 0.48 |
| Cu5 | 0.29853 0.53499 0.50306 | 0.46 |
| Cu6 | 0.97981 0.70358 0.50319 | 0.48 |
| Br1 | 0.30717 0.28097 0.82093 | 0.00 |
| Br2 | 0.29437 0.12243 0.72149 | 0.00 |
| Br3 | 0.87128 0.93769 0.69614 | 0.00 |
| Br4 | 0.79065 0.45403 0.86008 | 0.00 |
| Br5 | 0.93733 0.11536 0.56464 | 0.01 |
| Br6 | 0.78601 0.15350 0.28524 | 0.00 |
| Br7 | 0.81366 0.33142 0.18976 | 0.00 |
| Br8 | 0.44638 0.99763 0.30106 | 0.00 |
| Br9 | 0.31681 0.16024 0.14776 | 0.00 |
| Br10 | 0.81883 0.23030 0.03450 | 0.00 |
| Br11 | 0.63222 0.95184 0.43984 | 0.18 |
| Br12 | 0.29593 0.95287 0.56557 | 0.17 |
| Br13 | 0.29177 0.11933 0.44155 | 0.00 |
| Br14 | 0.28466 0.38221 0.97258 | 0.00 |
| Br15 | 0.27564 0.61400 0.81921 | 0.00 |
| Br16 | 0.31528 0.45283 0.72520 | 0.00 |
| Br17 | 0.95830 0.26890 0.69722 | 0.00 |
| Br18 | 0.78071 0.78654 0.85706 | 0.00 |
| Br19 | 0.28018 0.45174 0.56553 | 0.18 |
| Br20 | 0.86035 0.49177 0.28700 | 0.00 |
| Br21 | 0.82746 0.66313 0.18873 | 0.00 |
| Br22 | 0.17752 0.34388 0.31248 | 0.00 |
| Br23 | 0.31569 0.49078 0.14998 | 0.00 |
| Br24 | 0.82362 0.56371 0.03726 | 0.00 |
| Br25 | 0.95803 0.28454 0.44213 | 0.01 |
| Br26 | 0.59411 0.28420 0.56548 | 0.01 |
| Br27 | 0.65880 0.45351 0.44348 | 0.17 |
| Br28 | 0.27765 0.71497 0.97090 | 0.00 |
| Br29 | 0.26151 0.94572 0.81580 | 0.00 |
| Br30 | 0.19392 0.78747 0.71650 | 0.00 |
| Br31 | 0.62113 0.60523 0.69720 | 0.00 |
| Br32 | 0.78601 0.11838 0.85727 | 0.00 |
| Br33 | 0.62038 0.78422 0.56369 | 0.18 |
| Br34 | 0.85040 0.82195 0.28714 | 0.00 |
| Br35 | 0.81166 0.99849 0.18297 | 0.00 |
| Br36 | 0.48396 0.67347 0.31102 | 0.00 |
| Br37 | 0.31259 0.82362 0.14898 | 0.00 |
| Br38 | 0.81642 0.89582 0.03448 | 0.00 |
| Br39 | 0.31026 0.61744 0.44020 | 0.18 |
| Br40 | 0.97239 0.62122 0.56606 | 0.18 |
| Br41 | 0.99193 0.78776 0.44164 | 0.18 |
| Br42 | 0.28419 0.04784 0.97053 | 0.00 |
| Pb1 | 0.79893 0.09114 0.07229 | 0.00 |
| Pb2 | 0.30729 0.52226 0.93565 | 0.00 |
| Pb3 | 0.79923 0.42308 0.07406 | 0.00 |
| Pb4 | 0.29747 0.85447 0.93293 | 0.00 |
| Pb5 | 0.79587 0.75660 0.07268 | 0.00 |
| Pb6 | 0.30340 0.18733 0.93274 | 0.00 |

The spins are collinear and all under 0.5 μB, with 4.0 μB in the cell: opposed moments (5 Cu up, 1 Cu down), reached from a parallel start; the lowest order of the magnetic calculations needs a larger cell.

The U is the same as in the magnetic calculations, where it is calculated by linear response. A U belongs to its program's projectors, so this one is our DFT code's alone.

### Displaced cells and force constants

Each atom that symmetry doesn't relate to an earlier one was moved by 0.015 Å, in as many directions as its site's symmetry needs, and in both senses unless symmetry turns one into the other. That takes 360 cells, where there would be 360 without symmetry. Runs that left the spin state of the relaxed cell were repeated with whole bands and the net moment held, and only runs in that state are used. Our DFT code returned these energies in eV (at zero smearing) and forces along x, y and z in eV/Å, with the shifts in Å:

```
at rest; energy -229502.542996
B1 0.00034 -0.00041 -0.00114
B2 -0.00039 0.00010 0.00022
B3 -0.00134 0.00105 0.00001
B4 0.00049 -0.00013 0.00000
B5 -0.00239 0.00105 -0.00183
B6 0.00118 0.00103 -0.00037
Cu1 0.00040 -0.00056 -0.00004
Cu2 0.00052 -0.00008 0.00002
Cu3 0.00008 -0.00042 0.00014
Cu4 -0.00022 0.00068 -0.00034
Cu5 0.00011 0.00023 -0.00015
Cu6 0.00021 -0.00009 -0.00054
Br1 -0.00002 -0.00042 0.00000
Br2 0.00067 0.00035 0.00041
Br3 -0.00100 -0.00080 0.00052
Br4 -0.00017 -0.00118 0.00058
Br5 0.00058 -0.00075 -0.00121
Br6 0.00102 -0.00030 0.00047
Br7 -0.00010 -0.00041 0.00086
Br8 0.00042 0.00001 0.00057
Br9 -0.00030 -0.00066 -0.00105
Br10 0.00009 -0.00132 -0.00019
Br11 -0.00033 -0.00031 0.00091
Br12 0.00066 -0.00039 -0.00155
Br13 0.00006 -0.00128 0.00098
Br14 0.00034 0.00052 -0.00032
Br15 -0.00017 0.00032 -0.00045
Br16 -0.00018 0.00053 -0.00041
Br17 0.00054 -0.00001 0.00062
Br18 0.00054 0.00107 -0.00088
Br19 -0.00025 0.00117 -0.00039
Br20 -0.00053 0.00041 0.00024
Br21 -0.00006 -0.00198 0.00006
Br22 -0.00063 -0.00003 -0.00062
Br23 0.00049 0.00044 -0.00050
Br24 -0.00061 -0.00057 0.00086
Br25 -0.00081 0.00031 0.00169
Br26 0.00036 0.00148 -0.00159
Br27 -0.00023 0.00054 0.00148
Br28 0.00014 0.00029 -0.00058
Br29 -0.00053 -0.00190 -0.00024
Br30 -0.00052 -0.00083 0.00042
Br31 0.00004 0.00000 -0.00019
Br32 0.00012 0.00105 -0.00110
Br33 -0.00007 -0.00008 -0.00018
Br34 0.00027 -0.00116 0.00076
Br35 0.00053 -0.00006 0.00095
Br36 0.00032 0.00013 0.00019
Br37 0.00050 0.00290 -0.00096
Br38 -0.00021 0.00056 0.00148
Br39 0.00023 0.00056 -0.00018
Br40 -0.00027 -0.00073 0.00033
Br41 0.00047 -0.00109 0.00007
Br42 -0.00001 0.00026 0.00155
Pb1 0.00001 0.00091 0.00101
Pb2 -0.00005 0.00025 0.00017
Pb3 -0.00011 0.00042 0.00009
Pb4 -0.00002 -0.00038 0.00031
Pb5 -0.00022 -0.00108 -0.00094
Pb6 0.00002 0.00079 -0.00001

B1 moved by 0.01500 -0.00001 0.00005; energy -229502.541934
B1 -0.14200 0.08268 -0.08631
B2 0.00005 0.00010 0.00134
B3 -0.00150 -0.00059 -0.00026
B4 0.00014 -0.00005 0.00084
B5 -0.00235 -0.00171 -0.00387
B6 0.00145 0.00119 0.00037
Cu1 0.00050 -0.00089 -0.00015
Cu2 0.00063 -0.00069 0.00010
Cu3 0.00028 -0.00191 0.00075
Cu4 -0.00060 0.00132 0.00056
Cu5 -0.00020 0.00161 0.00021
Cu6 0.00026 0.00009 -0.00083
Br1 -0.00020 -0.00050 -0.00073
Br2 0.00067 0.00024 0.00024
Br3 -0.00114 -0.00065 0.00033
Br4 -0.00018 -0.00122 0.00011
Br5 0.00058 -0.00033 -0.00131
Br6 0.00098 0.00081 0.00111
Br7 0.03523 0.01775 0.04384
Br8 0.00060 0.00071 0.00053
Br9 0.00023 -0.00084 -0.00098
Br10 -0.00007 -0.00238 -0.00153
Br11 -0.00039 -0.00016 0.00097
Br12 0.00063 -0.00016 -0.00159
Br13 -0.00001 -0.00098 0.00088
Br14 0.00034 0.00081 -0.00130
Br15 0.00000 0.00023 -0.00103
Br16 -0.00019 0.00040 -0.00055
Br17 0.00027 0.00029 0.00030
Br18 0.00054 0.00102 -0.00110
Br19 -0.00017 0.00086 -0.00055
Br20 0.03509 -0.04371 -0.01419
Br21 -0.00021 -0.00173 0.00053
Br22 0.06950 -0.05635 0.05652
Br23 0.00084 0.00096 -0.00149
Br24 -0.00060 0.00043 0.00023
Br25 -0.00050 0.00125 0.00038
Br26 0.00041 0.00164 -0.00194
Br27 -0.00008 0.00018 0.00083
Br28 0.00014 0.00054 -0.00065
Br29 -0.00067 -0.00198 -0.00071
Br30 -0.00050 -0.00101 0.00029
Br31 0.00022 0.00021 -0.00045
Br32 0.00007 0.00081 -0.00169
Br33 -0.00005 0.00002 -0.00017
Br34 0.00054 -0.00015 0.00107
Br35 0.00021 0.00041 0.00250
Br36 0.00059 -0.00017 -0.00050
Br37 0.00049 0.00312 -0.00077
Br38 -0.00021 0.00062 0.00144
Br39 0.00017 0.00014 0.00039
Br40 -0.00010 -0.00118 0.00019
Br41 0.00038 -0.00104 0.00020
Br42 0.00002 -0.00008 0.00143
Pb1 -0.00004 0.00242 0.00069
Pb2 -0.00004 -0.00034 0.00129
Pb3 0.00016 -0.00121 0.00303
Pb4 -0.00003 -0.00034 0.00078
Pb5 -0.00020 -0.00170 -0.00108
Pb6 0.00007 0.00123 0.00141

B1 moved by -0.01500 0.00001 -0.00005; energy -229502.541937
B1 0.14004 -0.08061 0.08151
B2 -0.00083 0.00009 -0.00091
B3 -0.00119 0.00267 0.00030
B4 0.00085 -0.00022 -0.00084
B5 -0.00243 0.00378 0.00020
B6 0.00090 0.00087 -0.00112
Cu1 0.00030 -0.00023 0.00006
Cu2 0.00042 0.00054 -0.00008
Cu3 -0.00013 0.00107 -0.00048
Cu4 0.00016 0.00004 -0.00124
Cu5 0.00042 -0.00114 -0.00051
Cu6 0.00017 -0.00027 -0.00026
Br1 0.00016 -0.00033 0.00073
Br2 0.00067 0.00047 0.00058
Br3 -0.00087 -0.00095 0.00072
Br4 -0.00017 -0.00113 0.00105
Br5 0.00059 -0.00117 -0.00111
Br6 0.00107 -0.00140 -0.00015
Br7 -0.03472 -0.01858 -0.04233
Br8 0.00025 -0.00067 0.00060
Br9 -0.00083 -0.00048 -0.00110
Br10 0.00026 -0.00026 0.00113
Br11 -0.00027 -0.00045 0.00085
Br12 0.00068 -0.00062 -0.00150
Br13 0.00012 -0.00158 0.00107
Br14 0.00034 0.00023 0.00067
Br15 -0.00034 0.00041 0.00013
Br16 -0.00017 0.00066 -0.00029
Br17 0.00080 -0.00030 0.00095
Br18 0.00053 0.00111 -0.00065
Br19 -0.00032 0.00148 -0.00023
Br20 -0.03532 0.04442 0.01463
Br21 0.00009 -0.00223 -0.00043
Br22 -0.06963 0.05353 -0.05497
Br23 0.00014 -0.00009 0.00051
Br24 -0.00062 -0.00157 0.00150
Br25 -0.00111 -0.00061 0.00299
Br26 0.00031 0.00133 -0.00125
Br27 -0.00037 0.00091 0.00212
Br28 0.00015 0.00004 -0.00050
Br29 -0.00037 -0.00182 0.00024
Br30 -0.00055 -0.00065 0.00055
Br31 -0.00014 -0.00023 0.00007
Br32 0.00016 0.00129 -0.00052
Br33 -0.00009 -0.00018 -0.00020
Br34 0.00001 -0.00217 0.00045
Br35 0.00085 -0.00052 -0.00061
Br36 0.00004 0.00044 0.00086
Br37 0.00052 0.00268 -0.00115
Br38 -0.00021 0.00051 0.00153
Br39 0.00030 0.00096 -0.00076
Br40 -0.00043 -0.00029 0.00047
Br41 0.00056 -0.00112 -0.00006
Br42 -0.00003 0.00059 0.00168
Pb1 0.00005 -0.00059 0.00131
Pb2 -0.00006 0.00085 -0.00095
Pb3 -0.00038 0.00202 -0.00285
Pb4 -0.00002 -0.00041 -0.00016
Pb5 -0.00024 -0.00046 -0.00081
Pb6 -0.00004 0.00036 -0.00142

B1 moved by -0.00057 0.01499 -0.00004; energy -229502.540350
B1 0.08817 -0.35160 -0.04560
B2 -0.00037 0.00005 0.00029
B3 0.00177 0.00592 -0.00359
B4 0.00043 -0.00034 0.00002
B5 -0.00094 0.00578 -0.00040
B6 0.00134 0.00132 0.00022
Cu1 0.00008 0.00053 0.00037
Cu2 0.00029 0.00093 -0.00005
Cu3 0.00000 0.00084 -0.00062
Cu4 0.00020 -0.00070 -0.00141
Cu5 0.00062 -0.00232 0.00016
Cu6 -0.00035 0.00045 0.00075
Br1 0.00000 -0.00042 -0.00015
Br2 0.00067 0.00042 0.00045
Br3 -0.00109 -0.00074 0.00039
Br4 -0.00017 -0.00108 0.00082
Br5 0.00065 -0.00112 -0.00116
Br6 0.00050 -0.00199 -0.00103
Br7 0.01650 0.04831 0.05552
Br8 -0.00056 -0.00172 0.00145
Br9 0.00016 -0.00077 -0.00216
Br10 0.00011 -0.00091 -0.00161
Br11 -0.00024 -0.00072 0.00086
Br12 0.00076 -0.00088 -0.00162
Br13 0.00002 -0.00162 0.00115
Br14 0.00033 0.00092 0.00053
Br15 -0.00016 0.00036 -0.00046
Br16 -0.00016 0.00060 -0.00041
Br17 0.00050 0.00001 0.00054
Br18 0.00054 0.00094 -0.00101
Br19 -0.00023 0.00165 -0.00029
Br20 -0.04851 0.20905 0.05797
Br21 -0.00025 -0.00237 0.00122
Br22 -0.05798 0.09438 -0.07263
Br23 0.00062 0.00395 0.00306
Br24 -0.00062 0.00058 0.00138
Br25 -0.00101 -0.00019 0.00266
Br26 0.00037 0.00161 -0.00142
Br27 -0.00024 0.00171 0.00298
Br28 0.00014 -0.00015 -0.00017
Br29 -0.00066 -0.00198 -0.00057
Br30 -0.00048 -0.00107 0.00028
Br31 0.00008 0.00010 -0.00019
Br32 0.00012 0.00091 -0.00161
Br33 0.00003 -0.00057 -0.00043
Br34 -0.00085 -0.00392 0.00050
Br35 0.00066 -0.00068 0.00010
Br36 -0.00155 -0.00113 0.00362
Br37 0.00050 0.00249 -0.00050
Br38 -0.00019 -0.00065 0.00151
Br39 0.00077 0.00107 -0.00191
Br40 -0.00052 0.00002 0.00030
Br41 0.00065 -0.00147 -0.00022
Br42 0.00004 0.00008 0.00052
Pb1 -0.00009 0.00197 0.00328
Pb2 -0.00005 0.00019 -0.00035
Pb3 -0.00012 -0.00702 -0.00055
Pb4 -0.00004 0.00050 0.00055
Pb5 -0.00022 0.00030 -0.00267
Pb6 0.00002 0.00017 0.00132

B1 moved by 0.00057 -0.01499 0.00004; energy -229502.540427
B1 -0.08620 0.33780 0.03389
B2 -0.00041 0.00013 0.00014
B3 -0.00445 -0.00381 0.00363
B4 0.00056 0.00007 -0.00002
B5 -0.00383 -0.00370 -0.00328
B6 0.00101 0.00075 -0.00096
Cu1 0.00072 -0.00165 -0.00046
Cu2 0.00076 -0.00107 0.00008
Cu3 0.00015 -0.00167 0.00088
Cu4 -0.00063 0.00205 0.00073
Cu5 -0.00040 0.00277 -0.00045
Cu6 0.00077 -0.00062 -0.00183
Br1 -0.00004 -0.00041 0.00015
Br2 0.00067 0.00029 0.00038
Br3 -0.00092 -0.00086 0.00065
Br4 -0.00018 -0.00127 0.00034
Br5 0.00052 -0.00039 -0.00126
Br6 0.00154 0.00139 0.00198
Br7 -0.01692 -0.04838 -0.05444
Br8 0.00140 0.00175 -0.00032
Br9 -0.00075 -0.00055 0.00008
Br10 0.00007 -0.00173 0.00120
Br11 -0.00042 0.00011 0.00096
Br12 0.00055 0.00009 -0.00147
Br13 0.00010 -0.00094 0.00080
Br14 0.00035 0.00012 -0.00115
Br15 -0.00019 0.00028 -0.00044
Br16 -0.00020 0.00046 -0.00042
Br17 0.00058 -0.00003 0.00071
Br18 0.00053 0.00119 -0.00074
Br19 -0.00027 0.00069 -0.00050
Br20 0.04280 -0.19348 -0.05178
Br21 0.00013 -0.00159 -0.00111
Br22 0.06031 -0.09696 0.07574
Br23 0.00036 -0.00305 -0.00397
Br24 -0.00060 -0.00172 0.00035
Br25 -0.00060 0.00082 0.00071
Br26 0.00035 0.00135 -0.00177
Br27 -0.00022 -0.00061 -0.00006
Br28 0.00014 0.00073 -0.00098
Br29 -0.00039 -0.00182 0.00009
Br30 -0.00056 -0.00059 0.00057
Br31 0.00001 -0.00011 -0.00019
Br32 0.00012 0.00119 -0.00060
Br33 -0.00017 0.00041 0.00006
Br34 0.00140 0.00158 0.00101
Br35 0.00040 0.00056 0.00179
Br36 0.00217 0.00141 -0.00324
Br37 0.00051 0.00330 -0.00141
Br38 -0.00024 0.00177 0.00145
Br39 -0.00031 0.00003 0.00151
Br40 -0.00001 -0.00149 0.00035
Br41 0.00030 -0.00070 0.00035
Br42 -0.00005 0.00043 0.00258
Pb1 0.00010 -0.00014 -0.00126
Pb2 -0.00005 0.00033 0.00067
Pb3 -0.00009 0.00778 0.00071
Pb4 0.00000 -0.00125 0.00007
Pb5 -0.00021 -0.00245 0.00078
Pb6 0.00001 0.00141 -0.00133

B1 moved by -0.00027 -0.00364 0.01455; energy -229502.540784
B1 -0.09857 0.04470 -0.29329
B2 0.00058 0.00010 0.00273
B3 -0.00018 0.00117 -0.00332
B4 -0.00038 -0.00010 0.00194
B5 -0.00200 -0.00314 -0.00657
B6 0.00188 0.00159 0.00162
Cu1 0.00040 -0.00055 0.00002
Cu2 0.00060 -0.00073 0.00021
Cu3 0.00019 -0.00226 0.00093
Cu4 -0.00057 0.00017 0.00120
Cu5 -0.00062 0.00207 0.00102
Cu6 0.00002 0.00065 -0.00047
Br1 -0.00041 -0.00060 -0.00166
Br2 0.00067 0.00013 0.00005
Br3 -0.00136 -0.00044 0.00001
Br4 -0.00019 -0.00124 -0.00040
Br5 0.00064 -0.00019 -0.00138
Br6 0.00124 0.00133 0.00168
Br7 0.03515 0.04484 0.15073
Br8 0.00035 0.00072 0.00107
Br9 -0.00077 -0.00342 -0.00334
Br10 0.00008 -0.00228 -0.00184
Br11 -0.00040 -0.00026 0.00098
Br12 0.00067 -0.00023 -0.00171
Br13 -0.00007 -0.00087 0.00086
Br14 0.00034 0.00142 -0.00224
Br15 0.00022 0.00014 -0.00179
Br16 -0.00018 0.00030 -0.00071
Br17 -0.00005 0.00065 -0.00014
Br18 0.00055 0.00088 -0.00147
Br19 -0.00020 0.00102 -0.00071
Br20 -0.00569 0.00637 0.02781
Br21 -0.00048 -0.00184 0.00195
Br22 0.06882 -0.09330 0.10960
Br23 0.00020 0.00247 -0.00153
Br24 -0.00065 0.00209 -0.00046
Br25 -0.00076 0.00073 0.00121
Br26 0.00039 0.00199 -0.00211
Br27 0.00045 0.00056 0.00045
Br28 0.00014 0.00061 -0.00043
Br29 -0.00094 -0.00214 -0.00148
Br30 -0.00044 -0.00138 0.00005
Br31 0.00048 0.00058 -0.00079
Br32 0.00009 0.00059 -0.00251
Br33 0.00003 -0.00020 -0.00027
Br34 0.00023 -0.00079 0.00136
Br35 -0.00018 0.00070 0.00446
Br36 -0.00015 -0.00093 0.00106
Br37 0.00048 0.00313 -0.00016
Br38 -0.00019 -0.00017 0.00143
Br39 0.00033 0.00000 0.00014
Br40 -0.00001 -0.00146 -0.00009
Br41 0.00042 -0.00124 0.00013
Br42 -0.00004 -0.00031 0.00013
Pb1 0.00005 0.00441 0.00332
Pb2 -0.00002 -0.00116 0.00252
Pb3 0.00006 -0.00463 0.00773
Pb4 -0.00004 0.00026 0.00156
Pb5 -0.00018 -0.00158 -0.00257
Pb6 0.00002 0.00110 0.00347

B1 moved by 0.00027 0.00364 -0.01455; energy -229502.540804
B1 0.09683 -0.03311 0.29627
B2 -0.00136 0.00008 -0.00230
B3 -0.00252 0.00090 0.00340
B4 0.00137 -0.00016 -0.00194
B5 -0.00278 0.00521 0.00291
B6 0.00047 0.00048 -0.00237
Cu1 0.00040 -0.00058 -0.00011
Cu2 0.00045 0.00058 -0.00018
Cu3 -0.00004 0.00142 -0.00066
Cu4 0.00013 0.00119 -0.00188
Cu5 0.00084 -0.00160 -0.00132
Cu6 0.00041 -0.00083 -0.00062
Br1 0.00037 -0.00023 0.00167
Br2 0.00067 0.00058 0.00077
Br3 -0.00065 -0.00116 0.00103
Br4 -0.00016 -0.00111 0.00156
Br5 0.00053 -0.00131 -0.00104
Br6 0.00080 -0.00191 -0.00072
Br7 -0.03875 -0.05050 -0.15784
Br8 0.00049 -0.00068 0.00006
Br9 0.00017 0.00212 0.00128
Br10 0.00011 -0.00036 0.00145
Br11 -0.00026 -0.00035 0.00084
Br12 0.00064 -0.00055 -0.00138
Br13 0.00019 -0.00169 0.00110
Br14 0.00034 -0.00038 0.00162
Br15 -0.00057 0.00050 0.00090
Br16 -0.00017 0.00076 -0.00013
Br17 0.00113 -0.00067 0.00138
Br18 0.00052 0.00125 -0.00028
Br19 -0.00029 0.00131 -0.00007
Br20 0.00508 -0.00728 -0.02808
Br21 0.00036 -0.00213 -0.00185
Br22 -0.06471 0.08737 -0.10649
Br23 0.00079 -0.00160 0.00056
Br24 -0.00057 -0.00324 0.00219
Br25 -0.00085 -0.00009 0.00215
Br26 0.00033 0.00097 -0.00108
Br27 -0.00090 0.00052 0.00249
Br28 0.00015 -0.00003 -0.00072
Br29 -0.00011 -0.00166 0.00101
Br30 -0.00060 -0.00028 0.00079
Br31 -0.00040 -0.00059 0.00041
Br32 0.00014 0.00151 0.00030
Br33 -0.00017 0.00004 -0.00009
Br34 0.00032 -0.00153 0.00016
Br35 0.00123 -0.00081 -0.00258
Br36 0.00080 0.00121 -0.00072
Br37 0.00053 0.00267 -0.00176
Br38 -0.00024 0.00131 0.00153
Br39 0.00013 0.00110 -0.00051
Br40 -0.00052 -0.00002 0.00074
Br41 0.00053 -0.00092 0.00001
Br42 0.00003 0.00082 0.00298
Pb1 -0.00004 -0.00259 -0.00132
Pb2 -0.00008 0.00168 -0.00219
Pb3 -0.00028 0.00546 -0.00759
Pb4 -0.00001 -0.00102 -0.00094
Pb5 -0.00026 -0.00058 0.00069
Pb6 0.00001 0.00048 -0.00349

B2 moved by 0.01500 -0.00001 0.00005; energy -229502.541925
B1 0.00078 -0.00037 -0.00011
B2 -0.14155 0.08993 -0.07388
B3 -0.00157 0.00120 0.00066
B4 0.00063 -0.00337 -0.00155
B5 -0.00271 0.00114 -0.00107
B6 0.00213 -0.00090 -0.00023
Cu1 0.00050 -0.00048 -0.00030
Cu2 0.00007 0.00076 -0.00008
Cu3 -0.00017 0.00071 0.00125
Cu4 -0.00029 -0.00040 0.00029
Cu5 0.00020 -0.00047 0.00002
Cu6 0.00033 -0.00051 -0.00062
Br1 0.03124 0.01487 0.03722
Br2 0.03859 -0.05189 -0.01726
Br3 -0.00103 0.00063 -0.00012
Br4 0.00030 -0.00119 0.00083
Br5 0.00102 -0.00122 -0.00141
Br6 0.00100 -0.00045 0.00037
Br7 -0.00029 -0.00052 0.00022
Br8 0.00060 0.00020 0.00032
Br9 -0.00030 -0.00071 -0.00149
Br10 0.00008 -0.00110 -0.00114
Br11 -0.00017 -0.00060 0.00080
Br12 0.00049 -0.00064 -0.00119
Br13 0.00005 -0.00158 0.00095
Br14 0.00013 -0.00058 -0.00160
Br15 -0.00053 0.00101 0.00106
Br16 -0.00029 0.00196 -0.00015
Br17 0.07127 -0.05309 0.05514
Br18 0.00053 0.00132 -0.00072
Br19 -0.00031 0.00138 -0.00044
Br20 -0.00052 0.00029 0.00008
Br21 0.00006 -0.00206 -0.00037
Br22 -0.00088 0.00023 -0.00094
Br23 0.00045 0.00022 -0.00103
Br24 -0.00059 -0.00092 0.00087
Br25 -0.00081 0.00024 0.00142
Br26 0.00060 0.00160 -0.00262
Br27 -0.00021 0.00093 0.00133
Br28 0.00014 0.00044 -0.00062
Br29 -0.00044 -0.00168 -0.00005
Br30 -0.00095 0.00027 0.00077
Br31 0.00024 0.00083 -0.00042
Br32 0.00036 0.00139 -0.00208
Br33 -0.00017 -0.00005 -0.00006
Br34 0.00025 -0.00133 0.00064
Br35 0.00069 -0.00011 0.00037
Br36 0.00046 0.00027 0.00003
Br37 0.00051 0.00287 -0.00115
Br38 -0.00021 0.00083 0.00139
Br39 0.00018 0.00088 -0.00025
Br40 -0.00035 -0.00049 0.00037
Br41 0.00051 -0.00101 0.00008
Br42 -0.00001 0.00118 0.00091
Pb1 0.00002 0.00035 0.00211
Pb2 -0.00009 0.00157 -0.00046
Pb3 -0.00005 0.00093 0.00133
Pb4 -0.00001 -0.00108 0.00029
Pb5 -0.00022 -0.00112 -0.00054
Pb6 0.00032 -0.00050 0.00278

B2 moved by -0.01500 0.00001 -0.00005; energy -229502.541923
B1 -0.00010 -0.00044 -0.00217
B2 0.14351 -0.09212 0.07747
B3 -0.00111 0.00090 -0.00064
B4 0.00036 0.00313 0.00157
B5 -0.00207 0.00096 -0.00259
B6 0.00021 0.00298 -0.00052
Cu1 0.00030 -0.00064 0.00022
Cu2 0.00098 -0.00092 0.00011
Cu3 0.00032 -0.00155 -0.00099
Cu4 -0.00015 0.00177 -0.00099
Cu5 0.00002 0.00093 -0.00033
Cu6 0.00010 0.00034 -0.00047
Br1 -0.03201 -0.01584 -0.03744
Br2 -0.03802 0.05225 0.01800
Br3 -0.00098 -0.00224 0.00117
Br4 -0.00064 -0.00118 0.00031
Br5 0.00015 -0.00028 -0.00099
Br6 0.00104 -0.00016 0.00057
Br7 0.00009 -0.00031 0.00149
Br8 0.00023 -0.00017 0.00082
Br9 -0.00029 -0.00062 -0.00060
Br10 0.00010 -0.00153 0.00076
Br11 -0.00049 -0.00001 0.00102
Br12 0.00083 -0.00014 -0.00190
Br13 0.00007 -0.00098 0.00100
Br14 0.00055 0.00164 0.00099
Br15 0.00019 -0.00038 -0.00197
Br16 -0.00007 -0.00092 -0.00069
Br17 -0.07140 0.05589 -0.05671
Br18 0.00054 0.00081 -0.00103
Br19 -0.00018 0.00096 -0.00034
Br20 -0.00053 0.00052 0.00041
Br21 -0.00018 -0.00190 0.00048
Br22 -0.00038 -0.00030 -0.00030
Br23 0.00053 0.00067 0.00003
Br24 -0.00063 -0.00022 0.00085
Br25 -0.00081 0.00039 0.00197
Br26 0.00012 0.00137 -0.00058
Br27 -0.00024 0.00016 0.00164
Br28 0.00014 0.00014 -0.00054
Br29 -0.00061 -0.00212 -0.00043
Br30 -0.00010 -0.00194 0.00007
Br31 -0.00016 -0.00085 0.00004
Br32 -0.00012 0.00072 -0.00015
Br33 0.00003 -0.00011 -0.00030
Br34 0.00030 -0.00100 0.00088
Br35 0.00037 -0.00001 0.00151
Br36 0.00018 -0.00001 0.00034
Br37 0.00050 0.00293 -0.00076
Br38 -0.00021 0.00030 0.00157
Br39 0.00028 0.00023 -0.00012
Br40 -0.00018 -0.00099 0.00028
Br41 0.00043 -0.00116 0.00006
Br42 -0.00001 -0.00068 0.00219
Pb1 -0.00001 0.00147 -0.00009
Pb2 -0.00001 -0.00107 0.00081
Pb3 -0.00017 -0.00009 -0.00116
Pb4 -0.00004 0.00033 0.00033
Pb5 -0.00021 -0.00104 -0.00135
Pb6 -0.00029 0.00212 -0.00281

B2 moved by -0.00057 0.01499 -0.00004; energy -229502.540465
B1 0.00033 -0.00044 -0.00118
B2 0.09533 -0.33223 -0.03661
B3 -0.00145 0.00134 0.00055
B4 0.00165 0.00482 0.00117
B5 -0.00247 0.00083 -0.00185
B6 -0.00195 0.00582 -0.00365
Cu1 -0.00011 0.00004 0.00092
Cu2 0.00097 -0.00102 0.00119
Cu3 0.00054 -0.00336 -0.00087
Cu4 -0.00002 0.00196 -0.00108
Cu5 -0.00005 0.00127 -0.00028
Cu6 -0.00012 0.00105 -0.00025
Br1 0.01400 0.04658 0.05453
Br2 -0.04899 0.19047 0.05473
Br3 0.00094 -0.00221 0.00362
Br4 0.00028 -0.00122 -0.00046
Br5 0.00007 0.00048 -0.00155
Br6 0.00105 -0.00021 0.00049
Br7 -0.00007 -0.00042 0.00079
Br8 0.00046 0.00011 0.00059
Br9 -0.00029 -0.00057 -0.00078
Br10 0.00010 -0.00094 0.00069
Br11 -0.00052 -0.00004 0.00085
Br12 0.00113 -0.00017 -0.00267
Br13 0.00008 -0.00062 0.00072
Br14 0.00038 0.00083 -0.00159
Br15 0.00002 -0.00045 -0.00143
Br16 -0.00056 -0.00117 -0.00153
Br17 -0.05995 0.09648 -0.07497
Br18 0.00051 0.00064 -0.00043
Br19 -0.00021 0.00087 -0.00034
Br20 -0.00054 0.00048 0.00028
Br21 0.00004 -0.00207 -0.00023
Br22 -0.00064 -0.00002 -0.00066
Br23 0.00049 0.00032 -0.00095
Br24 -0.00056 -0.00075 -0.00009
Br25 -0.00088 0.00085 0.00200
Br26 -0.00040 0.00093 -0.00024
Br27 -0.00021 0.00002 0.00163
Br28 0.00017 -0.00091 -0.00053
Br29 -0.00023 -0.00226 0.00091
Br30 0.00053 -0.00353 0.00011
Br31 -0.00079 -0.00172 0.00074
Br32 0.00035 0.00443 0.00277
Br33 0.00013 -0.00042 -0.00040
Br34 0.00022 -0.00141 0.00064
Br35 0.00053 -0.00003 0.00098
Br36 0.00038 0.00017 0.00006
Br37 0.00051 0.00278 -0.00107
Br38 -0.00021 0.00013 0.00189
Br39 0.00037 0.00000 -0.00027
Br40 -0.00017 -0.00123 0.00033
Br41 0.00051 -0.00154 -0.00012
Br42 -0.00002 0.00148 0.00208
Pb1 0.00000 0.00086 0.00045
Pb2 -0.00014 0.00122 0.00226
Pb3 -0.00010 -0.00019 0.00128
Pb4 -0.00003 0.00099 -0.00141
Pb5 -0.00024 -0.00023 -0.00075
Pb6 -0.00013 -0.00689 -0.00100

B2 moved by 0.00057 -0.01499 0.00004; energy -229502.540400
B1 0.00036 -0.00036 -0.00108
B2 -0.09788 0.34475 0.04660
B3 -0.00123 0.00076 -0.00052
B4 -0.00066 -0.00506 -0.00116
B5 -0.00231 0.00126 -0.00180
B6 0.00431 -0.00377 0.00290
Cu1 0.00091 -0.00117 -0.00102
Cu2 0.00008 0.00086 -0.00117
Cu3 -0.00039 0.00254 0.00113
Cu4 -0.00042 -0.00060 0.00039
Cu5 0.00027 -0.00082 -0.00002
Cu6 0.00055 -0.00124 -0.00083
Br1 -0.01390 -0.04817 -0.05400
Br2 0.05558 -0.20386 -0.05971
Br3 -0.00295 0.00064 -0.00257
Br4 -0.00063 -0.00113 0.00161
Br5 0.00110 -0.00197 -0.00080
Br6 0.00099 -0.00040 0.00045
Br7 -0.00014 -0.00040 0.00091
Br8 0.00038 -0.00008 0.00054
Br9 -0.00031 -0.00076 -0.00132
Br10 0.00008 -0.00169 -0.00109
Br11 -0.00014 -0.00058 0.00097
Br12 0.00019 -0.00061 -0.00041
Br13 0.00003 -0.00194 0.00124
Br14 0.00030 0.00022 0.00098
Br15 -0.00036 0.00108 0.00052
Br16 0.00020 0.00221 0.00069
Br17 0.05742 -0.09405 0.07194
Br18 0.00056 0.00149 -0.00133
Br19 -0.00029 0.00147 -0.00044
Br20 -0.00051 0.00032 0.00020
Br21 -0.00017 -0.00189 0.00035
Br22 -0.00062 -0.00004 -0.00058
Br23 0.00049 0.00057 -0.00005
Br24 -0.00066 -0.00039 0.00181
Br25 -0.00073 -0.00023 0.00140
Br26 0.00112 0.00203 -0.00294
Br27 -0.00024 0.00108 0.00134
Br28 0.00011 0.00149 -0.00063
Br29 -0.00082 -0.00153 -0.00138
Br30 -0.00158 0.00187 0.00074
Br31 0.00087 0.00171 -0.00112
Br32 -0.00013 -0.00234 -0.00507
Br33 -0.00027 0.00026 0.00004
Br34 0.00032 -0.00092 0.00088
Br35 0.00052 -0.00010 0.00090
Br36 0.00026 0.00009 0.00031
Br37 0.00050 0.00302 -0.00085
Br38 -0.00021 0.00101 0.00107
Br39 0.00009 0.00111 -0.00009
Br40 -0.00037 -0.00024 0.00033
Br41 0.00044 -0.00063 0.00026
Br42 0.00001 -0.00097 0.00101
Pb1 0.00001 0.00095 0.00157
Pb2 0.00004 -0.00073 -0.00192
Pb3 -0.00012 0.00103 -0.00112
Pb4 -0.00002 -0.00175 0.00204
Pb5 -0.00019 -0.00194 -0.00113
Pb6 0.00016 0.00855 0.00100

B2 moved by -0.00027 -0.00364 0.01455; energy -229502.540759
B1 0.00142 -0.00028 0.00142
B2 -0.09091 0.02957 -0.30250
B3 -0.00204 0.00163 0.00209
B4 0.00115 -0.00469 -0.00413
B5 -0.00328 0.00110 0.00010
B6 -0.00016 0.00124 -0.00388
Cu1 0.00032 0.00000 0.00006
Cu2 -0.00030 0.00136 0.00072
Cu3 -0.00032 -0.00010 0.00181
Cu4 -0.00013 -0.00115 0.00063
Cu5 0.00019 -0.00061 0.00015
Cu6 0.00020 -0.00022 -0.00044
Br1 0.03347 0.04949 0.16286
Br2 -0.00610 0.01116 0.02980
Br3 -0.00046 -0.00187 0.00164
Br4 -0.00067 -0.00402 -0.00159
Br5 0.00129 -0.00092 -0.00200
Br6 0.00100 -0.00060 0.00024
Br7 -0.00056 -0.00068 -0.00077
Br8 0.00092 0.00056 -0.00005
Br9 -0.00031 -0.00071 -0.00203
Br10 0.00010 -0.00042 -0.00215
Br11 -0.00005 -0.00085 0.00054
Br12 0.00052 -0.00079 -0.00119
Br13 0.00003 -0.00144 0.00075
Br14 0.00032 -0.00050 -0.00202
Br15 -0.00094 0.00142 0.00304
Br16 -0.00014 0.00225 0.00015
Br17 0.06463 -0.08657 0.10602
Br18 0.00051 0.00133 0.00001
Br19 -0.00040 0.00149 -0.00042
Br20 -0.00052 0.00014 -0.00015
Br21 0.00032 -0.00224 -0.00125
Br22 -0.00124 0.00062 -0.00145
Br23 0.00049 -0.00005 -0.00199
Br24 -0.00064 -0.00124 -0.00050
Br25 -0.00073 0.00049 0.00121
Br26 0.00125 0.00169 -0.00217
Br27 -0.00020 0.00112 0.00121
Br28 0.00018 -0.00052 -0.00061
Br29 -0.00002 -0.00178 0.00173
Br30 -0.00043 -0.00053 0.00102
Br31 -0.00008 0.00074 0.00018
Br32 0.00010 0.00341 -0.00198
Br33 -0.00010 -0.00024 -0.00014
Br34 0.00018 -0.00175 0.00036
Br35 0.00093 -0.00017 -0.00049
Br36 0.00073 0.00052 -0.00033
Br37 0.00052 0.00272 -0.00156
Br38 -0.00022 0.00089 0.00167
Br39 0.00023 0.00089 -0.00042
Br40 -0.00038 -0.00053 0.00041
Br41 0.00060 -0.00121 -0.00003
Br42 -0.00004 0.00313 0.00016
Pb1 0.00003 -0.00061 0.00346
Pb2 -0.00003 0.00384 0.00233
Pb3 -0.00010 0.00088 0.00370
Pb4 0.00000 -0.00092 -0.00151
Pb5 -0.00024 -0.00043 0.00029
Pb6 0.00011 -0.00502 0.00799

B2 moved by 0.00027 0.00364 -0.01455; energy -229502.540768
B1 -0.00073 -0.00053 -0.00368
B2 0.09296 -0.04169 0.29685
B3 -0.00064 0.00046 -0.00205
B4 -0.00016 0.00446 0.00413
B5 -0.00150 0.00100 -0.00376
B6 0.00248 0.00085 0.00309
Cu1 0.00048 -0.00112 -0.00014
Cu2 0.00135 -0.00152 -0.00069
Cu3 0.00047 -0.00074 -0.00154
Cu4 -0.00031 0.00252 -0.00132
Cu5 0.00003 0.00107 -0.00045
Cu6 0.00022 0.00004 -0.00064
Br1 -0.03048 -0.04540 -0.15337
Br2 0.00695 -0.00878 -0.02815
Br3 -0.00154 0.00025 -0.00057
Br4 0.00033 0.00164 0.00271
Br5 -0.00012 -0.00057 -0.00038
Br6 0.00105 -0.00001 0.00070
Br7 0.00035 -0.00015 0.00248
Br8 -0.00008 -0.00053 0.00118
Br9 -0.00029 -0.00062 -0.00007
Br10 0.00008 -0.00221 0.00175
Br11 -0.00061 0.00024 0.00128
Br12 0.00079 0.00000 -0.00190
Br13 0.00009 -0.00113 0.00120
Br14 0.00035 0.00155 0.00140
Br15 0.00060 -0.00079 -0.00394
Br16 -0.00022 -0.00123 -0.00099
Br17 -0.06890 0.09228 -0.10901
Br18 0.00057 0.00080 -0.00175
Br19 -0.00010 0.00084 -0.00036
Br20 -0.00053 0.00067 0.00063
Br21 -0.00045 -0.00172 0.00136
Br22 -0.00002 -0.00069 0.00021
Br23 0.00049 0.00094 0.00098
Br24 -0.00058 0.00010 0.00222
Br25 -0.00088 0.00014 0.00218
Br26 -0.00053 0.00128 -0.00101
Br27 -0.00025 -0.00003 0.00176
Br28 0.00011 0.00110 -0.00054
Br29 -0.00103 -0.00202 -0.00219
Br30 -0.00061 -0.00115 -0.00018
Br31 0.00016 -0.00076 -0.00056
Br32 0.00013 -0.00129 -0.00026
Br33 -0.00003 0.00008 -0.00022
Br34 0.00036 -0.00058 0.00116
Br35 0.00012 0.00005 0.00237
Br36 -0.00009 -0.00026 0.00070
Br37 0.00049 0.00307 -0.00036
Br38 -0.00021 0.00025 0.00130
Br39 0.00023 0.00022 0.00005
Br40 -0.00015 -0.00094 0.00024
Br41 0.00035 -0.00096 0.00017
Br42 0.00003 -0.00260 0.00293
Pb1 -0.00002 0.00243 -0.00143
Pb2 -0.00006 -0.00334 -0.00197
Pb3 -0.00012 -0.00003 -0.00351
Pb4 -0.00005 0.00016 0.00212
Pb5 -0.00019 -0.00172 -0.00218
Pb6 -0.00007 0.00661 -0.00796

B3 moved by 0.01500 -0.00001 0.00005; energy -229502.541916
B1 0.00019 0.00268 0.00083
B2 -0.00062 -0.00003 -0.00053
B3 -0.14244 -0.07890 0.08205
B4 0.00100 -0.00013 -0.00107
B5 -0.00156 0.00286 -0.00185
B6 0.00086 0.00088 -0.00121
Cu1 0.00071 -0.00186 -0.00041
Cu2 0.00041 -0.00023 0.00025
Cu3 -0.00004 -0.00006 0.00021
Cu4 -0.00032 0.00134 -0.00043
Cu5 -0.00006 0.00136 -0.00073
Cu6 0.00042 -0.00067 -0.00150
Br1 0.00009 -0.00034 0.00049
Br2 0.00064 0.00050 0.00053
Br3 -0.00081 -0.00099 0.00078
Br4 -0.00023 -0.00093 0.00116
Br5 0.00059 -0.00091 -0.00123
Br6 0.00069 -0.00127 0.00012
Br7 -0.00034 -0.00103 -0.00080
Br8 0.00059 -0.00138 0.00111
Br9 -0.00031 -0.00091 -0.00124
Br10 0.00008 -0.00138 -0.00012
Br11 -0.00003 0.00001 0.00057
Br12 0.00053 0.00003 -0.00142
Br13 0.00018 -0.00136 0.00092
Br14 0.00036 0.00086 -0.00023
Br15 -0.00040 0.00042 0.00023
Br16 -0.00020 0.00064 -0.00023
Br17 0.00068 -0.00016 0.00081
Br18 0.00053 0.00112 -0.00040
Br19 -0.00025 0.00075 -0.00027
Br20 -0.00045 -0.00094 -0.00022
Br21 0.03544 -0.02094 -0.04435
Br22 -0.00044 -0.00075 -0.00054
Br23 0.00110 0.00092 -0.00055
Br24 -0.00096 0.00044 0.00210
Br25 -0.00075 0.00019 0.00162
Br26 0.00035 0.00126 -0.00153
Br27 -0.00015 0.00027 0.00147
Br28 0.00012 0.00004 0.00040
Br29 -0.00036 -0.00180 0.00036
Br30 -0.00056 -0.00066 0.00054
Br31 -0.00020 -0.00033 0.00013
Br32 0.00012 0.00110 -0.00088
Br33 -0.00013 0.00023 -0.00004
Br34 0.03380 0.04399 0.01616
Br35 0.00064 -0.00024 0.00076
Br36 0.07090 0.05352 -0.05297
Br37 0.00067 0.00254 -0.00007
Br38 -0.00019 -0.00044 0.00215
Br39 -0.00006 0.00010 0.00084
Br40 -0.00024 -0.00075 0.00050
Br41 0.00057 -0.00054 0.00087
Br42 -0.00001 -0.00001 0.00162
Pb1 -0.00001 0.00155 0.00110
Pb2 0.00006 -0.00022 -0.00122
Pb3 -0.00014 -0.00097 0.00047
Pb4 -0.00003 0.00019 -0.00083
Pb5 0.00000 0.00056 -0.00383
Pb6 0.00002 0.00080 -0.00050

B3 moved by -0.01500 0.00001 -0.00005; energy -229502.541942
B1 0.00051 -0.00352 -0.00311
B2 -0.00016 0.00022 0.00096
B3 0.14257 0.08401 -0.08456
B4 -0.00001 -0.00013 0.00107
B5 -0.00323 -0.00078 -0.00181
B6 0.00149 0.00119 0.00046
Cu1 0.00009 0.00075 0.00033
Cu2 0.00064 0.00008 -0.00022
Cu3 0.00019 -0.00078 0.00006
Cu4 -0.00012 0.00003 -0.00025
Cu5 0.00029 -0.00090 0.00043
Cu6 0.00001 0.00048 0.00042
Br1 -0.00013 -0.00048 -0.00048
Br2 0.00070 0.00021 0.00030
Br3 -0.00120 -0.00061 0.00027
Br4 -0.00012 -0.00143 0.00000
Br5 0.00057 -0.00060 -0.00119
Br6 0.00135 0.00066 0.00082
Br7 0.00014 0.00021 0.00251
Br8 0.00024 0.00141 0.00001
Br9 -0.00028 -0.00042 -0.00085
Br10 0.00010 -0.00125 -0.00026
Br11 -0.00063 -0.00063 0.00125
Br12 0.00079 -0.00082 -0.00168
Br13 -0.00007 -0.00121 0.00104
Br14 0.00033 0.00018 -0.00040
Br15 0.00006 0.00022 -0.00113
Br16 -0.00016 0.00042 -0.00061
Br17 0.00040 0.00014 0.00044
Br18 0.00054 0.00102 -0.00135
Br19 -0.00024 0.00158 -0.00051
Br20 -0.00061 0.00177 0.00072
Br21 -0.03631 0.01695 0.04426
Br22 -0.00082 0.00069 -0.00071
Br23 -0.00011 -0.00002 -0.00044
Br24 -0.00026 -0.00160 -0.00040
Br25 -0.00086 0.00044 0.00177
Br26 0.00037 0.00171 -0.00166
Br27 -0.00030 0.00081 0.00150
Br28 0.00017 0.00055 -0.00155
Br29 -0.00069 -0.00200 -0.00083
Br30 -0.00049 -0.00100 0.00030
Br31 0.00029 0.00032 -0.00052
Br32 0.00012 0.00100 -0.00133
Br33 -0.00002 -0.00039 -0.00033
Br34 -0.03405 -0.04643 -0.01471
Br35 0.00042 0.00012 0.00112
Br36 -0.07153 -0.05610 0.05615
Br37 0.00035 0.00326 -0.00183
Br38 -0.00023 0.00158 0.00081
Br39 0.00052 0.00100 -0.00121
Br40 -0.00029 -0.00072 0.00016
Br41 0.00037 -0.00164 -0.00075
Br42 -0.00001 0.00052 0.00147
Pb1 0.00002 0.00026 0.00092
Pb2 -0.00015 0.00073 0.00156
Pb3 -0.00008 0.00183 -0.00030
Pb4 -0.00002 -0.00094 0.00145
Pb5 -0.00043 -0.00275 0.00194
Pb6 0.00001 0.00079 0.00047

B3 moved by -0.00057 0.01499 -0.00004; energy -229502.540494
B1 -0.00129 0.00429 0.00010
B2 -0.00024 0.00040 0.00092
B3 -0.07842 -0.34015 -0.05272
B4 0.00042 -0.00025 0.00013
B5 0.00099 0.00607 -0.00593
B6 0.00132 0.00081 -0.00025
Cu1 0.00093 -0.00285 0.00039
Cu2 -0.00012 0.00052 0.00119
Cu3 -0.00029 0.00073 0.00050
Cu4 -0.00040 0.00168 -0.00040
Cu5 0.00008 0.00118 -0.00091
Cu6 0.00050 -0.00181 -0.00154
Br1 -0.00014 -0.00051 -0.00039
Br2 0.00073 0.00010 0.00026
Br3 -0.00106 -0.00067 0.00048
Br4 -0.00018 -0.00134 0.00001
Br5 0.00076 -0.00129 -0.00147
Br6 0.00005 -0.00298 0.00023
Br7 -0.00016 -0.00112 -0.00004
Br8 -0.00156 -0.00155 0.00389
Br9 -0.00032 -0.00109 -0.00064
Br10 0.00012 -0.00264 -0.00016
Br11 0.00042 0.00014 -0.00036
Br12 0.00040 0.00027 -0.00158
Br13 0.00025 -0.00167 0.00088
Br14 0.00033 0.00033 -0.00141
Br15 -0.00018 0.00031 -0.00063
Br16 -0.00017 0.00063 -0.00039
Br17 0.00045 0.00003 0.00044
Br18 0.00054 0.00116 -0.00067
Br19 -0.00020 0.00070 -0.00028
Br20 0.00020 -0.00122 -0.00103
Br21 -0.02054 0.04646 0.05670
Br22 0.00032 -0.00171 0.00027
Br23 0.00034 0.00017 -0.00177
Br24 -0.00064 -0.00031 -0.00067
Br25 -0.00072 -0.00007 0.00161
Br26 0.00043 0.00099 -0.00169
Br27 -0.00021 0.00023 0.00155
Br28 0.00012 0.00077 0.00021
Br29 -0.00056 -0.00187 -0.00030
Br30 -0.00055 -0.00076 0.00043
Br31 0.00011 0.00006 -0.00030
Br32 0.00012 0.00091 -0.00126
Br33 -0.00006 0.00041 -0.00017
Br34 0.04522 0.20161 0.05936
Br35 0.00014 -0.00041 0.00261
Br36 0.05239 0.09059 -0.06562
Br37 0.00045 0.00618 0.00252
Br38 -0.00022 0.00172 0.00195
Br39 0.00002 0.00037 0.00070
Br40 -0.00024 -0.00029 0.00032
Br41 0.00036 0.00034 0.00093
Br42 0.00000 -0.00016 0.00195
Pb1 0.00000 0.00240 -0.00076
Pb2 -0.00003 -0.00039 0.00163
Pb3 -0.00010 0.00158 0.00244
Pb4 -0.00002 -0.00050 -0.00011
Pb5 0.00012 -0.00822 -0.00147
Pb6 0.00000 0.00169 0.00027

B3 moved by 0.00057 -0.01499 0.00004; energy -229502.540524
B1 0.00197 -0.00511 -0.00239
B2 -0.00054 -0.00021 -0.00049
B3 0.07422 0.32962 0.04417
B4 0.00057 -0.00002 -0.00013
B5 -0.00576 -0.00396 0.00226
B6 0.00103 0.00125 -0.00050
Cu1 -0.00013 0.00173 -0.00047
Cu2 0.00117 -0.00067 -0.00115
Cu3 0.00044 -0.00157 -0.00023
Cu4 -0.00004 -0.00031 -0.00028
Cu5 0.00014 -0.00071 0.00062
Cu6 -0.00007 0.00161 0.00047
Br1 0.00010 -0.00032 0.00039
Br2 0.00061 0.00061 0.00056
Br3 -0.00095 -0.00093 0.00057
Br4 -0.00016 -0.00101 0.00114
Br5 0.00040 -0.00021 -0.00095
Br6 0.00199 0.00236 0.00071
Br7 -0.00005 0.00030 0.00175
Br8 0.00239 0.00154 -0.00276
Br9 -0.00027 -0.00024 -0.00145
Br10 0.00006 0.00000 -0.00022
Br11 -0.00107 -0.00076 0.00214
Br12 0.00092 -0.00105 -0.00152
Br13 -0.00013 -0.00089 0.00107
Br14 0.00035 0.00071 0.00077
Br15 -0.00017 0.00033 -0.00028
Br16 -0.00019 0.00042 -0.00044
Br17 0.00062 -0.00005 0.00081
Br18 0.00054 0.00097 -0.00108
Br19 -0.00030 0.00162 -0.00050
Br20 -0.00125 0.00204 0.00152
Br21 0.02057 -0.04967 -0.05730
Br22 -0.00158 0.00165 -0.00151
Br23 0.00065 0.00072 0.00077
Br24 -0.00058 -0.00084 0.00237
Br25 -0.00089 0.00070 0.00178
Br26 0.00029 0.00198 -0.00151
Br27 -0.00024 0.00085 0.00142
Br28 0.00017 -0.00018 -0.00134
Br29 -0.00049 -0.00193 -0.00017
Br30 -0.00049 -0.00090 0.00041
Br31 -0.00002 -0.00008 -0.00009
Br32 0.00012 0.00119 -0.00095
Br33 -0.00008 -0.00056 -0.00020
Br34 -0.04005 -0.18999 -0.05216
Br35 0.00092 0.00029 -0.00072
Br36 -0.05502 -0.09234 0.06964
Br37 0.00055 -0.00038 -0.00435
Br38 -0.00020 -0.00059 0.00102
Br39 0.00044 0.00074 -0.00108
Br40 -0.00029 -0.00118 0.00033
Br41 0.00059 -0.00249 -0.00085
Br42 -0.00001 0.00067 0.00115
Pb1 0.00001 -0.00057 0.00278
Pb2 -0.00007 0.00090 -0.00129
Pb3 -0.00012 -0.00073 -0.00225
Pb4 -0.00003 -0.00025 0.00072
Pb5 -0.00055 0.00600 -0.00045
Pb6 0.00003 -0.00010 -0.00030

B3 moved by -0.00027 -0.00364 0.01455; energy -229502.540744
B1 0.00049 -0.00517 -0.00573
B2 0.00020 0.00058 0.00228
B3 0.10407 0.04611 -0.29541
B4 -0.00063 -0.00017 0.00240
B5 -0.00096 0.00129 -0.00545
B6 0.00200 0.00118 0.00158
Cu1 -0.00029 0.00118 0.00114
Cu2 0.00040 0.00054 0.00010
Cu3 0.00006 -0.00043 0.00025
Cu4 -0.00016 0.00005 -0.00014
Cu5 0.00018 -0.00136 0.00060
Cu6 -0.00001 -0.00062 0.00104
Br1 -0.00035 -0.00063 -0.00129
Br2 0.00077 -0.00014 0.00007
Br3 -0.00149 -0.00027 -0.00008
Br4 -0.00018 -0.00169 -0.00088
Br5 0.00067 -0.00075 -0.00129
Br6 0.00087 -0.00006 0.00107
Br7 0.00040 0.00066 0.00448
Br8 -0.00013 -0.00118 0.00182
Br9 -0.00028 -0.00038 -0.00023
Br10 0.00012 -0.00216 -0.00028
Br11 -0.00053 -0.00075 0.00119
Br12 0.00084 -0.00105 -0.00194
Br13 -0.00004 -0.00135 0.00101
Br14 0.00037 -0.00011 -0.00164
Br15 0.00033 0.00009 -0.00200
Br16 -0.00013 0.00033 -0.00081
Br17 0.00018 0.00035 0.00010
Br18 0.00055 0.00101 -0.00186
Br19 -0.00019 0.00162 -0.00053
Br20 -0.00103 0.00239 0.00118
Br21 -0.03834 0.04255 0.15480
Br22 -0.00061 0.00074 -0.00020
Br23 0.00071 -0.00219 -0.00253
Br24 -0.00059 -0.00156 -0.00077
Br25 -0.00085 0.00030 0.00177
Br26 0.00046 0.00161 -0.00183
Br27 -0.00032 0.00090 0.00149
Br28 0.00016 0.00121 -0.00251
Br29 -0.00092 -0.00210 -0.00161
Br30 -0.00047 -0.00113 0.00015
Br31 0.00060 0.00073 -0.00096
Br32 0.00011 0.00086 -0.00169
Br33 -0.00007 -0.00024 -0.00050
Br34 0.00465 0.00591 0.02821
Br35 -0.00003 0.00009 0.00288
Br36 -0.07135 -0.09347 0.10860
Br37 0.00061 0.00506 -0.00219
Br38 -0.00025 0.00326 0.00013
Br39 0.00028 0.00073 -0.00046
Br40 -0.00034 -0.00033 -0.00003
Br41 0.00100 -0.00126 -0.00107
Br42 -0.00001 0.00061 0.00173
Pb1 0.00004 0.00048 -0.00070
Pb2 -0.00005 0.00071 0.00372
Pb3 -0.00018 0.00407 0.00224
Pb4 0.00000 -0.00181 0.00268
Pb5 -0.00031 -0.00622 0.00663
Pb6 -0.00001 0.00139 0.00124

B3 moved by 0.00027 0.00364 -0.01455; energy -229502.540737
B1 0.00021 0.00434 0.00346
B2 -0.00098 -0.00039 -0.00186
B3 -0.10440 -0.03144 0.30136
B4 0.00163 -0.00009 -0.00240
B5 -0.00384 0.00077 0.00184
B6 0.00034 0.00088 -0.00233
Cu1 0.00109 -0.00230 -0.00122
Cu2 0.00066 -0.00069 -0.00007
Cu3 0.00009 -0.00042 0.00002
Cu4 -0.00028 0.00132 -0.00055
Cu5 0.00004 0.00182 -0.00090
Cu6 0.00044 0.00043 -0.00211
Br1 0.00030 -0.00020 0.00129
Br2 0.00057 0.00085 0.00076
Br3 -0.00052 -0.00132 0.00113
Br4 -0.00016 -0.00066 0.00203
Br5 0.00050 -0.00075 -0.00113
Br6 0.00118 -0.00054 -0.00014
Br7 -0.00060 -0.00148 -0.00278
Br8 0.00098 0.00123 -0.00071
Br9 -0.00031 -0.00095 -0.00187
Br10 0.00006 -0.00046 -0.00010
Br11 -0.00013 0.00013 0.00064
Br12 0.00047 0.00027 -0.00116
Br13 0.00016 -0.00122 0.00095
Br14 0.00031 0.00115 0.00101
Br15 -0.00068 0.00055 0.00110
Br16 -0.00022 0.00073 -0.00002
Br17 0.00090 -0.00036 0.00114
Br18 0.00053 0.00112 0.00011
Br19 -0.00030 0.00071 -0.00025
Br20 -0.00002 -0.00154 -0.00069
Br21 0.04180 -0.05143 -0.16408
Br22 -0.00065 -0.00080 -0.00104
Br23 0.00028 0.00311 0.00156
Br24 -0.00063 0.00041 0.00248
Br25 -0.00076 0.00032 0.00162
Br26 0.00026 0.00136 -0.00136
Br27 -0.00014 0.00019 0.00149
Br28 0.00013 -0.00063 0.00137
Br29 -0.00013 -0.00170 0.00114
Br30 -0.00057 -0.00053 0.00069
Br31 -0.00052 -0.00074 0.00058
Br32 0.00012 0.00124 -0.00052
Br33 -0.00007 0.00008 0.00013
Br34 -0.00453 -0.00995 -0.02749
Br35 0.00109 -0.00021 -0.00101
Br36 0.06647 0.08777 -0.10395
Br37 0.00039 0.00072 0.00031
Br38 -0.00018 -0.00214 0.00284
Br39 0.00018 0.00037 0.00009
Br40 -0.00019 -0.00115 0.00068
Br41 -0.00005 -0.00091 0.00119
Br42 -0.00001 -0.00011 0.00137
Pb1 -0.00003 0.00134 0.00273
Pb2 -0.00004 -0.00019 -0.00338
Pb3 -0.00004 -0.00323 -0.00207
Pb4 -0.00005 0.00107 -0.00207
Pb5 -0.00012 0.00405 -0.00856
Pb6 0.00004 0.00020 -0.00128

B4 moved by 0.01500 -0.00001 0.00005; energy -229502.541988
B1 -0.00001 -0.00049 -0.00206
B2 -0.00026 0.00127 0.00117
B3 -0.00084 0.00099 -0.00115
B4 -0.13547 -0.06306 0.09331
B5 -0.00207 0.00087 -0.00265
B6 0.00114 0.00391 0.00178
Cu1 0.00031 0.00009 -0.00023
Cu2 0.00045 0.00017 0.00003
Cu3 0.00002 -0.00050 0.00027
Cu4 0.00007 -0.00020 -0.00054
Cu5 0.00027 -0.00059 -0.00126
Cu6 0.00017 0.00085 -0.00117
Br1 -0.00017 -0.00061 -0.00069
Br2 0.00082 -0.00030 0.00011
Br3 -0.00087 -0.00143 0.00051
Br4 0.00006 -0.00178 0.00143
Br5 0.00065 -0.00068 -0.00128
Br6 0.00104 -0.00009 0.00061
Br7 0.00005 -0.00031 0.00150
Br8 0.00026 -0.00015 0.00078
Br9 -0.00030 -0.00060 -0.00081
Br10 0.00009 -0.00156 -0.00019
Br11 -0.00032 -0.00053 0.00095
Br12 0.00071 -0.00056 -0.00157
Br13 -0.00002 -0.00128 0.00099
Br14 0.00037 -0.00068 0.00033
Br15 0.04153 -0.02170 -0.05030
Br16 0.02920 0.02907 0.00852
Br17 0.00051 0.00067 0.00083
Br18 0.00112 0.00168 -0.00078
Br19 -0.00031 0.00161 0.00019
Br20 -0.00055 0.00054 0.00036
Br21 -0.00027 -0.00186 0.00080
Br22 -0.00042 -0.00027 -0.00033
Br23 0.00049 0.00048 -0.00002
Br24 -0.00062 -0.00091 0.00185
Br25 -0.00088 0.00053 0.00181
Br26 0.00054 0.00165 -0.00186
Br27 -0.00027 0.00084 0.00167
Br28 -0.00019 0.00134 0.00093
Br29 -0.00083 -0.00244 -0.00188
Br30 -0.00046 -0.00213 -0.00022
Br31 0.06405 0.05380 -0.05244
Br32 0.00011 0.00083 -0.00139
Br33 0.00003 -0.00037 -0.00012
Br34 0.00028 -0.00103 0.00096
Br35 0.00035 0.00001 0.00146
Br36 0.00002 -0.00017 0.00053
Br37 0.00044 0.00316 -0.00028
Br38 -0.00020 0.00096 0.00168
Br39 0.00027 0.00057 -0.00001
Br40 -0.00037 -0.00066 0.00119
Br41 0.00049 -0.00148 0.00023
Br42 -0.00002 0.00035 0.00159
Pb1 0.00001 0.00082 0.00051
Pb2 0.00010 0.00253 -0.00285
Pb3 -0.00012 0.00107 -0.00107
Pb4 -0.00004 -0.00203 0.00045
Pb5 -0.00011 -0.00153 -0.00256
Pb6 0.00000 0.00131 0.00039

B4 moved by -0.01500 0.00001 -0.00005; energy -229502.541983
B1 0.00069 -0.00032 -0.00022
B2 -0.00052 -0.00106 -0.00075
B3 -0.00184 0.00110 0.00118
B4 0.13462 0.05924 -0.09216
B5 -0.00271 0.00122 -0.00102
B6 0.00121 -0.00182 -0.00252
Cu1 0.00049 -0.00121 0.00014
Cu2 0.00060 -0.00033 0.00000
Cu3 0.00013 -0.00034 0.00001
Cu4 -0.00050 0.00156 -0.00015
Cu5 -0.00005 0.00105 0.00096
Cu6 0.00026 -0.00103 0.00008
Br1 0.00012 -0.00022 0.00069
Br2 0.00053 0.00101 0.00072
Br3 -0.00113 -0.00017 0.00053
Br4 -0.00041 -0.00057 -0.00030
Br5 0.00052 -0.00082 -0.00113
Br6 0.00101 -0.00052 0.00032
Br7 -0.00026 -0.00051 0.00021
Br8 0.00058 0.00017 0.00035
Br9 -0.00030 -0.00073 -0.00128
Br10 0.00009 -0.00107 -0.00019
Br11 -0.00034 -0.00009 0.00086
Br12 0.00060 -0.00023 -0.00153
Br13 0.00013 -0.00128 0.00096
Br14 0.00031 0.00172 -0.00097
Br15 -0.04128 0.02261 0.05023
Br16 -0.02890 -0.02703 -0.00906
Br17 0.00057 -0.00070 0.00043
Br18 -0.00005 0.00044 -0.00098
Br19 -0.00019 0.00073 -0.00095
Br20 -0.00051 0.00027 0.00012
Br21 0.00015 -0.00209 -0.00068
Br22 -0.00084 0.00021 -0.00091
Br23 0.00049 0.00041 -0.00098
Br24 -0.00060 -0.00024 -0.00013
Br25 -0.00073 0.00010 0.00158
Br26 0.00018 0.00131 -0.00133
Br27 -0.00018 0.00025 0.00130
Br28 0.00048 -0.00074 -0.00206
Br29 -0.00022 -0.00136 0.00140
Br30 -0.00058 0.00045 0.00105
Br31 -0.06336 -0.05151 0.04980
Br32 0.00013 0.00127 -0.00082
Br33 -0.00017 0.00021 -0.00025
Br34 0.00026 -0.00130 0.00056
Br35 0.00071 -0.00013 0.00043
Br36 0.00061 0.00043 -0.00016
Br37 0.00057 0.00264 -0.00163
Br38 -0.00023 0.00017 0.00128
Br39 0.00019 0.00053 -0.00035
Br40 -0.00016 -0.00081 -0.00053
Br41 0.00046 -0.00069 -0.00009
Br42 0.00000 0.00017 0.00151
Pb1 0.00000 0.00101 0.00152
Pb2 -0.00020 -0.00200 0.00320
Pb3 -0.00010 -0.00023 0.00126
Pb4 -0.00001 0.00126 0.00019
Pb5 -0.00032 -0.00062 0.00066
Pb6 0.00003 0.00027 -0.00041

B4 moved by -0.00057 0.01499 -0.00004; energy -229502.540372
B1 0.00044 -0.00060 -0.00112
B2 -0.00363 0.00484 -0.00340
B3 -0.00136 0.00093 -0.00001
B4 -0.05580 -0.34986 -0.03370
B5 -0.00253 0.00135 -0.00129
B6 -0.00037 0.00579 0.00108
Cu1 0.00019 0.00056 -0.00019
Cu2 0.00015 0.00096 0.00028
Cu3 -0.00045 0.00037 0.00113
Cu4 0.00000 -0.00059 0.00042
Cu5 0.00041 -0.00254 -0.00120
Cu6 0.00020 0.00088 -0.00140
Br1 0.00024 -0.00084 0.00125
Br2 0.00188 -0.00232 0.00020
Br3 -0.00003 -0.00248 0.00139
Br4 -0.00006 0.00245 0.00422
Br5 0.00083 -0.00094 -0.00144
Br6 0.00099 -0.00057 0.00033
Br7 -0.00012 -0.00037 0.00087
Br8 0.00047 0.00005 0.00045
Br9 -0.00030 -0.00081 -0.00115
Br10 0.00009 -0.00180 0.00025
Br11 -0.00018 -0.00080 0.00079
Br12 0.00073 -0.00084 -0.00152
Br13 0.00001 -0.00162 0.00089
Br14 0.00035 0.00157 0.00027
Br15 -0.02431 0.04893 0.05637
Br16 0.02558 0.20290 0.04808
Br17 0.00261 -0.00114 0.00413
Br18 0.00035 0.00074 -0.00224
Br19 0.00010 0.00244 -0.00002
Br20 -0.00055 0.00049 0.00025
Br21 -0.00009 -0.00198 -0.00005
Br22 -0.00068 0.00004 -0.00063
Br23 0.00050 0.00054 -0.00022
Br24 -0.00062 -0.00010 0.00184
Br25 -0.00078 0.00044 0.00146
Br26 0.00093 0.00148 -0.00267
Br27 -0.00033 0.00118 0.00156
Br28 0.00011 0.00070 -0.00209
Br29 -0.00064 -0.00257 -0.00113
Br30 0.00016 -0.00255 -0.00103
Br31 0.05374 0.09941 -0.07563
Br32 0.00008 0.00060 -0.00067
Br33 0.00006 -0.00051 -0.00009
Br34 0.00029 -0.00107 0.00081
Br35 0.00066 -0.00013 0.00066
Br36 0.00036 0.00019 0.00013
Br37 0.00050 0.00276 -0.00148
Br38 -0.00022 0.00042 0.00036
Br39 0.00020 0.00134 -0.00020
Br40 -0.00068 -0.00090 0.00196
Br41 0.00056 -0.00170 0.00026
Br42 0.00002 -0.00113 0.00162
Pb1 -0.00001 0.00186 0.00119
Pb2 0.00026 -0.00717 -0.00079
Pb3 -0.00012 0.00037 -0.00052
Pb4 -0.00002 0.00076 0.00279
Pb5 -0.00020 -0.00183 0.00043
Pb6 0.00002 0.00239 -0.00188

B4 moved by 0.00057 -0.01499 0.00004; energy -229502.540307
B1 0.00024 -0.00020 -0.00115
B2 0.00284 -0.00467 0.00381
B3 -0.00132 0.00116 0.00004
B4 0.05696 0.36364 0.04249
B5 -0.00225 0.00074 -0.00237
B6 0.00272 -0.00372 -0.00181
Cu1 0.00061 -0.00170 0.00010
Cu2 0.00090 -0.00112 -0.00026
Cu3 0.00061 -0.00121 -0.00087
Cu4 -0.00043 0.00196 -0.00113
Cu5 -0.00019 0.00303 0.00088
Cu6 0.00023 -0.00106 0.00031
Br1 -0.00029 0.00002 -0.00124
Br2 -0.00054 0.00304 0.00063
Br3 -0.00198 0.00088 -0.00034
Br4 -0.00027 -0.00482 -0.00316
Br5 0.00034 -0.00056 -0.00098
Br6 0.00105 -0.00004 0.00060
Br7 -0.00009 -0.00045 0.00083
Br8 0.00037 -0.00002 0.00068
Br9 -0.00030 -0.00052 -0.00094
Br10 0.00009 -0.00083 -0.00063
Br11 -0.00048 0.00019 0.00104
Br12 0.00058 0.00006 -0.00158
Br13 0.00011 -0.00094 0.00106
Br14 0.00034 -0.00053 -0.00092
Br15 0.02372 -0.04901 -0.05648
Br16 -0.02914 -0.21771 -0.05433
Br17 -0.00155 0.00110 -0.00289
Br18 0.00071 0.00139 0.00048
Br19 -0.00060 -0.00014 -0.00068
Br20 -0.00050 0.00032 0.00023
Br21 -0.00003 -0.00198 0.00016
Br22 -0.00058 -0.00010 -0.00061
Br23 0.00048 0.00034 -0.00080
Br24 -0.00060 -0.00104 -0.00014
Br25 -0.00083 0.00019 0.00193
Br26 -0.00021 0.00149 -0.00051
Br27 -0.00013 -0.00011 0.00142
Br28 0.00018 -0.00012 0.00096
Br29 -0.00041 -0.00123 0.00066
Br30 -0.00121 0.00087 0.00185
Br31 -0.05037 -0.09687 0.07109
Br32 0.00015 0.00150 -0.00154
Br33 -0.00020 0.00036 -0.00028
Br34 0.00025 -0.00126 0.00070
Br35 0.00039 0.00001 0.00123
Br36 0.00028 0.00008 0.00024
Br37 0.00051 0.00304 -0.00043
Br38 -0.00021 0.00072 0.00260
Br39 0.00026 -0.00024 -0.00016
Br40 0.00015 -0.00060 -0.00128
Br41 0.00039 -0.00045 -0.00012
Br42 -0.00004 0.00164 0.00148
Pb1 0.00003 -0.00005 0.00084
Pb2 -0.00036 0.00775 0.00118
Pb3 -0.00010 0.00046 0.00073
Pb4 -0.00003 -0.00153 -0.00216
Pb5 -0.00023 -0.00033 -0.00232
Pb6 0.00001 -0.00081 0.00186

B4 moved by -0.00027 -0.00364 0.01455; energy -229502.540752
B1 0.00114 -0.00030 0.00086
B2 -0.00112 -0.00002 -0.00285
B3 -0.00239 0.00117 0.00246
B4 0.10797 0.04718 -0.29478
B5 -0.00314 0.00151 0.00007
B6 0.00143 -0.00406 -0.00530
Cu1 0.00050 -0.00150 0.00027
Cu2 0.00056 -0.00025 0.00008
Cu3 0.00000 0.00002 0.00016
Cu4 -0.00091 0.00223 0.00045
Cu5 -0.00024 0.00063 0.00159
Cu6 0.00021 -0.00186 0.00046
Br1 0.00029 -0.00031 0.00182
Br2 0.00058 0.00088 0.00099
Br3 -0.00109 0.00013 0.00087
Br4 0.00025 0.00091 -0.00048
Br5 0.00053 -0.00095 -0.00114
Br6 0.00098 -0.00084 0.00012
Br7 -0.00044 -0.00061 -0.00053
Br8 0.00078 0.00037 0.00006
Br9 -0.00030 -0.00084 -0.00160
Br10 0.00009 -0.00094 -0.00001
Br11 -0.00030 -0.00001 0.00078
Br12 0.00058 -0.00020 -0.00151
Br13 0.00020 -0.00140 0.00092
Br14 0.00031 0.00317 -0.00169
Br15 -0.04746 0.04868 0.15472
Br16 0.00200 0.00127 0.02549
Br17 0.00079 -0.00094 0.00110
Br18 0.00074 -0.00154 -0.00282
Br19 0.00023 0.00071 -0.00123
Br20 -0.00049 0.00015 -0.00001
Br21 0.00038 -0.00222 -0.00152
Br22 -0.00111 0.00051 -0.00126
Br23 0.00050 0.00038 -0.00149
Br24 -0.00058 0.00029 -0.00108
Br25 -0.00062 -0.00015 0.00135
Br26 0.00019 0.00111 -0.00134
Br27 -0.00022 0.00027 0.00113
Br28 0.00018 -0.00069 -0.00214
Br29 0.00010 -0.00087 0.00340
Br30 -0.00114 0.00147 0.00187
Br31 -0.06213 -0.09356 0.10886
Br32 0.00013 0.00135 -0.00029
Br33 -0.00025 0.00040 -0.00025
Br34 0.00025 -0.00145 0.00035
Br35 0.00096 -0.00022 -0.00025
Br36 0.00094 0.00076 -0.00055
Br37 0.00052 0.00243 -0.00240
Br38 -0.00018 -0.00005 0.00022
Br39 0.00020 0.00071 -0.00054
Br40 -0.00023 -0.00052 -0.00033
Br41 0.00048 -0.00044 -0.00020
Br42 0.00003 -0.00052 0.00149
Pb1 -0.00002 0.00144 0.00220
Pb2 -0.00022 -0.00470 0.00777
Pb3 -0.00008 -0.00099 0.00248
Pb4 -0.00012 0.00317 0.00234
Pb5 -0.00024 -0.00062 0.00253
Pb6 0.00005 0.00028 -0.00168

B4 moved by 0.00027 0.00364 -0.01455; energy -229502.540756
B1 -0.00045 -0.00051 -0.00312
B2 0.00031 0.00023 0.00323
B3 -0.00029 0.00093 -0.00242
B4 -0.10868 -0.06069 0.29050
B5 -0.00164 0.00058 -0.00373
B6 0.00091 0.00615 0.00455
Cu1 0.00030 0.00037 -0.00036
Cu2 0.00049 0.00009 -0.00005
Cu3 0.00015 -0.00086 0.00012
Cu4 0.00048 -0.00087 -0.00114
Cu5 0.00046 -0.00017 -0.00190
Cu6 0.00022 0.00168 -0.00155
Br1 -0.00033 -0.00052 -0.00180
Br2 0.00077 -0.00018 -0.00016
Br3 -0.00091 -0.00174 0.00018
Br4 -0.00058 -0.00325 0.00161
Br5 0.00064 -0.00055 -0.00127
Br6 0.00106 0.00023 0.00082
Br7 0.00023 -0.00022 0.00223
Br8 0.00006 -0.00034 0.00107
Br9 -0.00030 -0.00048 -0.00049
Br10 0.00009 -0.00169 -0.00037
Br11 -0.00035 -0.00060 0.00104
Br12 0.00074 -0.00058 -0.00158
Br13 -0.00009 -0.00117 0.00103
Br14 0.00037 -0.00212 0.00104
Br15 0.04316 -0.04336 -0.14714
Br16 -0.00207 0.00171 -0.02570
Br17 0.00030 0.00091 0.00017
Br18 0.00033 0.00363 0.00103
Br19 -0.00073 0.00163 0.00047
Br20 -0.00056 0.00066 0.00050
Br21 -0.00050 -0.00174 0.00163
Br22 -0.00015 -0.00057 0.00001
Br23 0.00048 0.00050 0.00048
Br24 -0.00064 -0.00144 0.00279
Br25 -0.00099 0.00078 0.00204
Br26 0.00053 0.00185 -0.00186
Br27 -0.00024 0.00081 0.00184
Br28 0.00011 0.00128 0.00100
Br29 -0.00114 -0.00293 -0.00387
Br30 0.00010 -0.00316 -0.00104
Br31 0.06758 0.10021 -0.11407
Br32 0.00011 0.00075 -0.00191
Br33 0.00011 -0.00056 -0.00012
Br34 0.00029 -0.00088 0.00117
Br35 0.00010 0.00010 0.00213
Br36 -0.00030 -0.00050 0.00092
Br37 0.00049 0.00337 0.00048
Br38 -0.00024 0.00118 0.00273
Br39 0.00026 0.00040 0.00018
Br40 -0.00030 -0.00096 0.00101
Br41 0.00047 -0.00172 0.00034
Br42 -0.00004 0.00103 0.00160
Pb1 0.00003 0.00038 -0.00017
Pb2 0.00011 0.00522 -0.00739
Pb3 -0.00014 0.00183 -0.00229
Pb4 0.00007 -0.00392 -0.00169
Pb5 -0.00020 -0.00154 -0.00442
Pb6 -0.00002 0.00131 0.00164

B5 moved by 0.01500 -0.00001 0.00005; energy -229502.541900
B1 0.00038 0.00104 -0.00037
B2 -0.00071 0.00000 -0.00072
B3 -0.00052 0.00443 0.00235
B4 0.00082 -0.00026 -0.00079
B5 -0.14366 -0.07413 0.08378
B6 0.00062 0.00098 -0.00158
Cu1 0.00045 0.00064 -0.00057
Cu2 0.00078 -0.00052 -0.00074
Cu3 0.00056 -0.00161 -0.00003
Cu4 -0.00029 0.00057 -0.00012
Cu5 0.00004 0.00053 -0.00009
Cu6 0.00010 0.00058 -0.00066
Br1 0.00011 -0.00034 0.00068
Br2 0.00064 0.00049 0.00052
Br3 -0.00072 -0.00113 0.00089
Br4 -0.00017 -0.00113 0.00080
Br5 0.00049 -0.00051 -0.00107
Br6 0.03168 0.03334 0.01432
Br7 -0.00027 -0.00065 0.00023
Br8 0.06969 0.05947 -0.04763
Br9 -0.00008 -0.00128 -0.00020
Br10 0.00013 -0.00271 0.00055
Br11 -0.00060 -0.00114 0.00203
Br12 0.00068 -0.00042 -0.00134
Br13 -0.00037 -0.00099 0.00105
Br14 0.00034 0.00023 -0.00031
Br15 -0.00034 0.00041 0.00005
Br16 -0.00018 0.00070 -0.00028
Br17 0.00074 -0.00020 0.00092
Br18 0.00045 0.00135 -0.00020
Br19 -0.00028 0.00111 -0.00041
Br20 -0.00036 -0.00043 -0.00009
Br21 0.00015 -0.00261 -0.00181
Br22 -0.00055 0.00029 -0.00031
Br23 0.00050 0.00018 -0.00080
Br24 -0.00062 -0.00060 0.00086
Br25 -0.00072 0.00063 0.00133
Br26 0.00021 0.00187 -0.00147
Br27 -0.00016 0.00052 0.00138
Br28 0.00014 0.00075 -0.00053
Br29 -0.00027 -0.00178 0.00053
Br30 -0.00053 -0.00068 0.00061
Br31 -0.00011 -0.00019 0.00001
Br32 0.00012 0.00109 -0.00059
Br33 -0.00006 -0.00053 -0.00004
Br34 -0.00048 -0.00318 0.00011
Br35 0.04121 -0.01946 -0.05015
Br36 0.00012 -0.00053 0.00022
Br37 0.00097 0.00347 -0.00109
Br38 -0.00063 0.00184 0.00303
Br39 0.00029 0.00037 -0.00024
Br40 -0.00026 -0.00097 0.00040
Br41 0.00058 -0.00139 0.00007
Br42 -0.00003 -0.00005 0.00266
Pb1 0.00027 0.00344 -0.00239
Pb2 -0.00004 0.00021 -0.00028
Pb3 -0.00013 0.00113 0.00047
Pb4 0.00010 -0.00097 -0.00132
Pb5 -0.00022 -0.00278 -0.00041
Pb6 0.00000 0.00151 -0.00128

B5 moved by -0.01500 0.00001 -0.00005; energy -229502.541959
B1 0.00031 -0.00186 -0.00188
B2 -0.00007 0.00019 0.00115
B3 -0.00218 -0.00236 -0.00233
B4 0.00017 0.00000 0.00079
B5 0.14133 0.08012 -0.08878
B6 0.00173 0.00108 0.00083
Cu1 0.00036 -0.00177 0.00048
Cu2 0.00027 0.00037 0.00077
Cu3 -0.00041 0.00078 0.00030
Cu4 -0.00015 0.00079 -0.00057
Cu5 0.00018 -0.00007 -0.00021
Cu6 0.00033 -0.00076 -0.00043
Br1 -0.00015 -0.00049 -0.00068
Br2 0.00070 0.00022 0.00031
Br3 -0.00129 -0.00047 0.00015
Br4 -0.00017 -0.00122 0.00036
Br5 0.00068 -0.00099 -0.00135
Br6 -0.03039 -0.03462 -0.01366
Br7 0.00006 -0.00017 0.00147
Br8 -0.06997 -0.06243 0.05125
Br9 -0.00051 -0.00006 -0.00186
Br10 0.00005 0.00008 -0.00093
Br11 -0.00005 0.00053 -0.00022
Br12 0.00063 -0.00037 -0.00176
Br13 0.00049 -0.00158 0.00089
Br14 0.00034 0.00081 -0.00032
Br15 0.00000 0.00023 -0.00095
Br16 -0.00017 0.00036 -0.00055
Br17 0.00033 0.00019 0.00033
Br18 0.00062 0.00078 -0.00156
Br19 -0.00021 0.00122 -0.00037
Br20 -0.00069 0.00125 0.00057
Br21 -0.00027 -0.00134 0.00193
Br22 -0.00070 -0.00034 -0.00094
Br23 0.00048 0.00070 -0.00020
Br24 -0.00060 -0.00055 0.00086
Br25 -0.00090 -0.00001 0.00206
Br26 0.00051 0.00109 -0.00172
Br27 -0.00029 0.00057 0.00159
Br28 0.00014 -0.00017 -0.00062
Br29 -0.00078 -0.00202 -0.00100
Br30 -0.00052 -0.00099 0.00023
Br31 0.00019 0.00018 -0.00040
Br32 0.00011 0.00101 -0.00161
Br33 -0.00008 0.00037 -0.00033
Br34 0.00103 0.00087 0.00141
Br35 -0.04074 0.01913 0.05116
Br36 0.00053 0.00080 0.00014
Br37 0.00005 0.00234 -0.00081
Br38 0.00020 -0.00072 -0.00009
Br39 0.00017 0.00074 -0.00013
Br40 -0.00027 -0.00050 0.00026
Br41 0.00037 -0.00078 0.00007
Br42 0.00001 0.00056 0.00044
Pb1 -0.00025 -0.00166 0.00440
Pb2 -0.00005 0.00030 0.00061
Pb3 -0.00009 -0.00028 -0.00029
Pb4 -0.00015 0.00022 0.00194
Pb5 -0.00021 0.00063 -0.00150
Pb6 0.00003 0.00008 0.00126

B5 moved by -0.00057 0.01499 -0.00004; energy -229502.540418
B1 -0.00238 0.00417 -0.00434
B2 -0.00029 -0.00012 0.00024
B3 0.00044 0.00601 0.00150
B4 0.00031 0.00017 0.00058
B5 -0.07422 -0.34999 -0.05521
B6 0.00117 0.00101 -0.00035
Cu1 0.00045 0.00050 -0.00072
Cu2 0.00089 -0.00172 -0.00073
Cu3 0.00084 -0.00273 0.00104
Cu4 -0.00100 0.00138 0.00085
Cu5 -0.00019 0.00133 0.00023
Cu6 0.00000 0.00101 -0.00061
Br1 -0.00004 -0.00038 -0.00001
Br2 0.00063 0.00043 0.00042
Br3 -0.00102 -0.00080 0.00047
Br4 -0.00017 -0.00131 0.00044
Br5 0.00055 -0.00022 -0.00123
Br6 0.03582 0.20470 0.06964
Br7 0.00014 -0.00080 0.00194
Br8 0.05841 0.10406 -0.06641
Br9 -0.00027 0.00273 0.00276
Br10 0.00009 -0.00009 0.00030
Br11 -0.00074 -0.00070 0.00179
Br12 0.00068 -0.00016 -0.00142
Br13 -0.00071 -0.00012 0.00098
Br14 0.00034 0.00008 0.00006
Br15 -0.00004 0.00022 -0.00076
Br16 -0.00020 0.00029 -0.00055
Br17 0.00049 0.00011 0.00064
Br18 0.00054 0.00096 -0.00133
Br19 -0.00013 0.00069 -0.00064
Br20 0.00041 -0.00212 0.00005
Br21 0.00000 -0.00271 -0.00097
Br22 0.00115 -0.00120 0.00242
Br23 0.00048 0.00002 -0.00008
Br24 -0.00058 -0.00180 0.00087
Br25 0.00000 0.00066 0.00018
Br26 0.00013 0.00225 -0.00175
Br27 -0.00011 0.00021 0.00123
Br28 0.00014 0.00017 -0.00164
Br29 -0.00051 -0.00192 -0.00033
Br30 -0.00052 -0.00077 0.00045
Br31 0.00010 0.00005 -0.00032
Br32 0.00012 0.00114 -0.00087
Br33 0.00000 -0.00055 -0.00009
Br34 -0.00076 -0.00292 -0.00052
Br35 -0.02045 0.04302 0.04885
Br36 -0.00065 -0.00155 0.00103
Br37 0.00036 0.00266 -0.00230
Br38 -0.00023 0.00093 0.00037
Br39 0.00035 0.00005 -0.00023
Br40 -0.00015 -0.00128 0.00024
Br41 0.00050 -0.00147 0.00016
Br42 -0.00003 0.00062 0.00239
Pb1 0.00030 -0.00663 0.00007
Pb2 -0.00007 0.00112 0.00043
Pb3 -0.00011 0.00182 -0.00159
Pb4 -0.00002 -0.00106 0.00150
Pb5 -0.00023 -0.00025 0.00138
Pb6 0.00001 0.00076 -0.00050

B5 moved by 0.00057 -0.01499 0.00004; energy -229502.540441
B1 0.00307 -0.00496 0.00209
B2 -0.00049 0.00030 0.00018
B3 -0.00313 -0.00392 -0.00148
B4 0.00069 -0.00044 -0.00058
B5 0.06980 0.34069 0.04093
B6 0.00118 0.00105 -0.00040
Cu1 0.00035 -0.00162 0.00063
Cu2 0.00016 0.00156 0.00076
Cu3 -0.00069 0.00189 -0.00075
Cu4 0.00056 -0.00001 -0.00153
Cu5 0.00041 -0.00087 -0.00053
Cu6 0.00042 -0.00119 -0.00047
Br1 0.00000 -0.00045 0.00002
Br2 0.00071 0.00028 0.00041
Br3 -0.00098 -0.00080 0.00058
Br4 -0.00017 -0.00104 0.00072
Br5 0.00062 -0.00128 -0.00119
Br6 -0.03014 -0.19145 -0.06217
Br7 -0.00035 -0.00003 -0.00024
Br8 -0.06160 -0.10729 0.07179
Br9 -0.00033 -0.00405 -0.00477
Br10 0.00009 -0.00253 -0.00068
Br11 0.00008 0.00010 0.00002
Br12 0.00064 -0.00062 -0.00167
Br13 0.00083 -0.00245 0.00091
Br14 0.00034 0.00095 -0.00070
Br15 -0.00031 0.00042 -0.00014
Br16 -0.00016 0.00077 -0.00027
Br17 0.00059 -0.00012 0.00061
Br18 0.00054 0.00117 -0.00043
Br19 -0.00036 0.00164 -0.00014
Br20 -0.00147 0.00292 0.00043
Br21 -0.00013 -0.00125 0.00108
Br22 -0.00240 0.00114 -0.00367
Br23 0.00050 0.00087 -0.00092
Br24 -0.00064 0.00065 0.00086
Br25 -0.00162 -0.00005 0.00318
Br26 0.00059 0.00072 -0.00144
Br27 -0.00034 0.00087 0.00174
Br28 0.00015 0.00041 0.00049
Br29 -0.00054 -0.00188 -0.00014
Br30 -0.00053 -0.00089 0.00039
Br31 -0.00002 -0.00007 -0.00006
Br32 0.00011 0.00096 -0.00134
Br33 -0.00014 0.00038 -0.00027
Br34 0.00131 0.00061 0.00205
Br35 0.02153 -0.04232 -0.04711
Br36 0.00129 0.00181 -0.00066
Br37 0.00066 0.00314 0.00039
Br38 -0.00019 0.00020 0.00256
Br39 0.00012 0.00105 -0.00013
Br40 -0.00038 -0.00019 0.00041
Br41 0.00045 -0.00069 -0.00003
Br42 0.00001 -0.00011 0.00073
Pb1 -0.00029 0.00837 0.00192
Pb2 -0.00003 -0.00061 -0.00010
Pb3 -0.00011 -0.00097 0.00177
Pb4 -0.00003 0.00031 -0.00086
Pb5 -0.00021 -0.00190 -0.00327
Pb6 0.00002 0.00084 0.00047

B5 moved by -0.00027 -0.00364 0.01455; energy -229502.540786
B1 -0.00094 -0.00025 -0.00480
B2 0.00032 0.00016 0.00217
B3 -0.00181 -0.00424 -0.00505
B4 -0.00026 0.00029 0.00188
B5 0.10408 0.04856 -0.28689
B6 0.00227 0.00114 0.00206
Cu1 0.00050 -0.00199 0.00070
Cu2 0.00040 -0.00063 0.00130
Cu3 -0.00067 0.00127 0.00113
Cu4 -0.00027 0.00114 -0.00020
Cu5 0.00007 0.00020 -0.00003
Cu6 0.00030 -0.00078 -0.00030
Br1 -0.00031 -0.00056 -0.00141
Br2 0.00070 0.00013 0.00019
Br3 -0.00158 -0.00014 -0.00025
Br4 -0.00018 -0.00134 0.00006
Br5 0.00068 -0.00088 -0.00153
Br6 0.00652 0.01589 0.03222
Br7 0.00034 -0.00025 0.00285
Br8 -0.06735 -0.09837 0.09763
Br9 0.00008 0.00177 -0.00186
Br10 0.00004 0.00170 -0.00162
Br11 -0.00005 0.00002 0.00055
Br12 0.00059 -0.00007 -0.00191
Br13 0.00058 -0.00115 0.00038
Br14 0.00034 0.00091 -0.00007
Br15 0.00024 0.00009 -0.00161
Br16 -0.00018 0.00006 -0.00076
Br17 0.00008 0.00046 0.00002
Br18 0.00056 0.00054 -0.00234
Br19 -0.00014 0.00108 -0.00047
Br20 -0.00043 0.00071 0.00087
Br21 -0.00056 -0.00095 0.00373
Br22 -0.00016 -0.00123 0.00049
Br23 0.00046 0.00076 0.00043
Br24 -0.00059 -0.00129 0.00090
Br25 -0.00089 0.00004 0.00210
Br26 0.00054 0.00093 -0.00196
Br27 -0.00028 0.00045 0.00152
Br28 0.00017 -0.00048 -0.00161
Br29 -0.00103 -0.00214 -0.00180
Br30 -0.00052 -0.00113 0.00004
Br31 0.00038 0.00041 -0.00068
Br32 0.00011 0.00100 -0.00208
Br33 -0.00007 0.00045 -0.00041
Br34 0.00113 0.00140 0.00234
Br35 -0.04389 0.03744 0.15110
Br36 0.00044 0.00109 0.00053
Br37 0.00071 0.00040 -0.00249
Br38 -0.00019 -0.00069 -0.00023
Br39 0.00018 0.00064 -0.00012
Br40 -0.00020 -0.00059 0.00011
Br41 0.00035 -0.00069 0.00005
Br42 0.00001 0.00113 -0.00047
Pb1 -0.00017 -0.00524 0.00930
Pb2 -0.00007 0.00083 0.00123
Pb3 -0.00008 -0.00025 -0.00182
Pb4 -0.00005 0.00030 0.00388
Pb5 -0.00030 0.00270 0.00058
Pb6 0.00004 -0.00074 0.00243

B5 moved by 0.00027 0.00364 -0.01455; energy -229502.540825
B1 0.00165 -0.00058 0.00258
B2 -0.00111 0.00003 -0.00175
B3 -0.00088 0.00633 0.00509
B4 0.00125 -0.00056 -0.00189
B5 -0.10800 -0.03482 0.29050
B6 0.00007 0.00092 -0.00282
Cu1 0.00031 0.00086 -0.00078
Cu2 0.00065 0.00048 -0.00127
Cu3 0.00082 -0.00210 -0.00085
Cu4 -0.00016 0.00022 -0.00049
Cu5 0.00015 0.00025 -0.00027
Cu6 0.00013 0.00060 -0.00079
Br1 0.00026 -0.00027 0.00142
Br2 0.00064 0.00058 0.00064
Br3 -0.00042 -0.00146 0.00130
Br4 -0.00017 -0.00101 0.00110
Br5 0.00049 -0.00062 -0.00090
Br6 -0.00478 -0.01797 -0.03223
Br7 -0.00055 -0.00057 -0.00117
Br8 0.06331 0.09256 -0.09329
Br9 -0.00069 -0.00312 -0.00020
Br10 0.00014 -0.00434 0.00125
Br11 -0.00061 -0.00062 0.00126
Br12 0.00072 -0.00071 -0.00119
Br13 -0.00045 -0.00143 0.00154
Br14 0.00034 0.00013 -0.00057
Br15 -0.00059 0.00055 0.00072
Br16 -0.00018 0.00100 -0.00007
Br17 0.00100 -0.00048 0.00123
Br18 0.00051 0.00159 0.00059
Br19 -0.00036 0.00125 -0.00032
Br20 -0.00063 0.00011 -0.00039
Br21 0.00043 -0.00301 -0.00364
Br22 -0.00111 0.00118 -0.00176
Br23 0.00052 0.00013 -0.00144
Br24 -0.00063 0.00015 0.00082
Br25 -0.00073 0.00058 0.00129
Br26 0.00018 0.00204 -0.00123
Br27 -0.00018 0.00063 0.00145
Br28 0.00012 0.00106 0.00047
Br29 -0.00001 -0.00166 0.00134
Br30 -0.00053 -0.00053 0.00080
Br31 -0.00029 -0.00042 0.00030
Br32 0.00012 0.00110 -0.00012
Br33 -0.00008 -0.00061 0.00004
Br34 -0.00058 -0.00370 -0.00082
Br35 0.04925 -0.04190 -0.15868
Br36 0.00020 -0.00082 -0.00017
Br37 0.00030 0.00544 0.00061
Br38 -0.00024 0.00182 0.00317
Br39 0.00028 0.00047 -0.00024
Br40 -0.00033 -0.00088 0.00055
Br41 0.00060 -0.00147 0.00010
Br42 -0.00003 -0.00062 0.00358
Pb1 0.00019 0.00705 -0.00733
Pb2 -0.00003 -0.00032 -0.00090
Pb3 -0.00014 0.00109 0.00202
Pb4 0.00000 -0.00105 -0.00325
Pb5 -0.00013 -0.00486 -0.00249
Pb6 -0.00001 0.00234 -0.00247

B6 moved by 0.01500 -0.00001 0.00005; energy -229502.541917
B1 0.00062 -0.00022 -0.00036
B2 0.00058 -0.00301 -0.00191
B3 -0.00166 0.00118 0.00090
B4 0.00046 -0.00166 -0.00013
B5 -0.00295 0.00102 -0.00071
B6 -0.14408 0.08018 -0.08632
Cu1 0.00012 0.00056 0.00096
Cu2 0.00070 -0.00115 0.00063
Cu3 0.00017 -0.00123 0.00032
Cu4 -0.00013 0.00027 -0.00038
Cu5 0.00025 0.00027 -0.00037
Cu6 -0.00014 0.00098 -0.00056
Br1 0.00008 0.00018 0.00183
Br2 -0.00022 0.00216 0.00086
Br3 0.07139 -0.05677 0.05282
Br4 -0.00016 -0.00094 0.00080
Br5 0.00048 -0.00045 -0.00126
Br6 0.00104 -0.00044 0.00030
Br7 -0.00024 -0.00050 0.00037
Br8 0.00071 0.00034 0.00022
Br9 -0.00035 -0.00092 -0.00166
Br10 0.00012 -0.00168 -0.00032
Br11 -0.00036 -0.00030 0.00075
Br12 0.00103 -0.00031 -0.00270
Br13 0.00005 -0.00079 0.00076
Br14 0.00034 0.00056 -0.00036
Br15 -0.00034 0.00055 -0.00001
Br16 -0.00006 0.00152 -0.00018
Br17 0.00038 0.00059 0.00062
Br18 0.00094 0.00171 -0.00188
Br19 -0.00032 0.00123 -0.00032
Br20 -0.00051 0.00023 0.00010
Br21 0.00009 -0.00208 -0.00057
Br22 -0.00078 0.00012 -0.00083
Br23 0.00050 0.00039 -0.00073
Br24 -0.00061 -0.00032 0.00080
Br25 -0.00083 0.00060 0.00165
Br26 0.00032 0.00172 -0.00158
Br27 -0.00021 0.00065 0.00150
Br28 0.00015 0.00136 -0.00125
Br29 0.03736 0.01768 0.04860
Br30 0.03288 -0.04256 -0.01458
Br31 0.00047 -0.00020 -0.00090
Br32 0.00063 0.00066 -0.00108
Br33 0.00011 -0.00059 -0.00054
Br34 0.00024 -0.00135 0.00064
Br35 0.00077 -0.00012 0.00021
Br36 0.00053 0.00034 -0.00009
Br37 0.00051 0.00286 -0.00145
Br38 -0.00021 0.00089 0.00046
Br39 0.00035 0.00024 -0.00029
Br40 -0.00051 -0.00097 0.00079
Br41 0.00059 -0.00156 -0.00011
Br42 -0.00021 -0.00087 0.00017
Pb1 0.00007 0.00136 0.00251
Pb2 -0.00003 -0.00038 -0.00003
Pb3 -0.00011 0.00048 0.00057
Pb4 0.00025 -0.00218 0.00340
Pb5 -0.00021 -0.00171 0.00023
Pb6 -0.00003 0.00240 -0.00036

B6 moved by -0.01500 0.00001 -0.00005; energy -229502.541867
B1 0.00006 -0.00059 -0.00193
B2 -0.00136 0.00322 0.00236
B3 -0.00101 0.00091 -0.00088
B4 0.00053 0.00142 0.00013
B5 -0.00183 0.00107 -0.00296
B6 0.14941 -0.08165 0.08781
Cu1 0.00068 -0.00168 -0.00105
Cu2 0.00035 0.00101 -0.00060
Cu3 -0.00002 0.00039 -0.00005
Cu4 -0.00031 0.00110 -0.00030
Cu5 -0.00003 0.00019 0.00007
Cu6 0.00057 -0.00117 -0.00053
Br1 -0.00013 -0.00101 -0.00185
Br2 0.00157 -0.00148 -0.00004
Br3 -0.07489 0.05832 -0.05472
Br4 -0.00018 -0.00142 0.00035
Br5 0.00069 -0.00106 -0.00116
Br6 0.00100 -0.00017 0.00064
Br7 0.00004 -0.00032 0.00135
Br8 0.00012 -0.00031 0.00091
Br9 -0.00025 -0.00040 -0.00043
Br10 0.00006 -0.00095 -0.00006
Br11 -0.00030 -0.00031 0.00108
Br12 0.00027 -0.00049 -0.00037
Br13 0.00007 -0.00177 0.00119
Br14 0.00034 0.00048 -0.00028
Br15 -0.00001 0.00009 -0.00089
Br16 -0.00030 -0.00047 -0.00066
Br17 0.00070 -0.00061 0.00062
Br18 0.00014 0.00044 0.00010
Br19 -0.00017 0.00110 -0.00046
Br20 -0.00055 0.00058 0.00038
Br21 -0.00021 -0.00188 0.00070
Br22 -0.00048 -0.00019 -0.00040
Br23 0.00048 0.00050 -0.00027
Br24 -0.00061 -0.00083 0.00092
Br25 -0.00078 0.00003 0.00174
Br26 0.00040 0.00124 -0.00162
Br27 -0.00024 0.00043 0.00148
Br28 0.00013 -0.00078 0.00010
Br29 -0.03909 -0.02133 -0.04846
Br30 -0.03475 0.04111 0.01551
Br31 -0.00038 0.00018 0.00052
Br32 -0.00038 0.00143 -0.00114
Br33 -0.00025 0.00044 0.00018
Br34 0.00031 -0.00098 0.00088
Br35 0.00028 0.00000 0.00168
Br36 0.00011 -0.00008 0.00046
Br37 0.00050 0.00294 -0.00047
Br38 -0.00022 0.00025 0.00250
Br39 0.00011 0.00087 -0.00008
Br40 -0.00002 -0.00050 -0.00014
Br41 0.00036 -0.00060 0.00025
Br42 0.00019 0.00139 0.00295
Pb1 -0.00006 0.00045 -0.00050
Pb2 -0.00007 0.00090 0.00036
Pb3 -0.00010 0.00037 -0.00038
Pb4 -0.00030 0.00146 -0.00278
Pb5 -0.00023 -0.00044 -0.00212
Pb6 0.00006 -0.00083 0.00034

B6 moved by -0.00057 0.01499 -0.00004; energy -229502.540465
B1 0.00049 -0.00012 -0.00052
B2 -0.00237 0.00495 0.00165
B3 -0.00148 0.00082 0.00007
B4 0.00337 0.00477 -0.00398
B5 -0.00242 0.00103 -0.00177
B6 0.08757 -0.33337 -0.03905
Cu1 0.00084 -0.00343 -0.00104
Cu2 0.00056 0.00099 -0.00078
Cu3 -0.00010 0.00069 -0.00004
Cu4 -0.00051 0.00184 -0.00008
Cu5 -0.00048 0.00100 0.00087
Cu6 0.00061 -0.00135 0.00061
Br1 0.00000 -0.00113 -0.00101
Br2 0.00188 -0.00144 -0.00087
Br3 -0.06519 0.09850 -0.07238
Br4 -0.00021 -0.00158 0.00100
Br5 0.00065 -0.00122 -0.00107
Br6 0.00102 -0.00024 0.00049
Br7 -0.00022 -0.00051 0.00050
Br8 0.00045 0.00004 0.00048
Br9 -0.00031 -0.00079 -0.00153
Br10 0.00013 -0.00148 -0.00122
Br11 -0.00030 0.00020 0.00097
Br12 0.00029 -0.00062 -0.00002
Br13 0.00015 -0.00189 0.00119
Br14 0.00036 -0.00067 -0.00031
Br15 -0.00042 -0.00003 0.00084
Br16 -0.00097 -0.00220 -0.00050
Br17 0.00146 -0.00165 0.00144
Br18 0.00065 0.00444 0.00228
Br19 -0.00009 0.00080 -0.00060
Br20 -0.00048 0.00016 0.00011
Br21 -0.00003 -0.00194 0.00004
Br22 -0.00070 0.00004 -0.00076
Br23 0.00050 0.00032 -0.00064
Br24 -0.00061 -0.00099 0.00125
Br25 -0.00069 -0.00013 0.00158
Br26 0.00036 0.00104 -0.00151
Br27 -0.00019 0.00006 0.00128
Br28 0.00012 0.00137 -0.00010
Br29 0.01744 0.04318 0.05100
Br30 -0.04138 0.18954 0.05704
Br31 -0.00179 -0.00141 0.00336
Br32 0.00042 0.00088 -0.00227
Br33 -0.00030 0.00134 -0.00019
Br34 0.00031 -0.00105 0.00076
Br35 0.00051 -0.00008 0.00079
Br36 0.00039 0.00022 0.00018
Br37 0.00050 0.00299 -0.00073
Br38 -0.00023 0.00096 0.00226
Br39 0.00015 0.00079 -0.00034
Br40 0.00034 -0.00059 -0.00090
Br41 0.00031 -0.00022 0.00009
Br42 0.00000 0.00066 0.00027
Pb1 0.00002 0.00030 0.00227
Pb2 -0.00005 0.00160 -0.00150
Pb3 -0.00013 0.00127 0.00035
Pb4 0.00007 -0.00724 -0.00017
Pb5 -0.00021 -0.00116 -0.00142
Pb6 -0.00005 0.00175 0.00226

B6 moved by 0.00057 -0.01499 0.00004; energy -229502.540374
B1 0.00020 -0.00069 -0.00175
B2 0.00158 -0.00475 -0.00122
B3 -0.00120 0.00128 -0.00003
B4 -0.00238 -0.00505 0.00397
B5 -0.00237 0.00107 -0.00188
B6 -0.08580 0.34773 0.04842
Cu1 -0.00003 0.00232 0.00094
Cu2 0.00049 -0.00115 0.00081
Cu3 0.00025 -0.00154 0.00031
Cu4 0.00007 -0.00047 -0.00060
Cu5 0.00070 -0.00054 -0.00117
Cu6 -0.00018 0.00116 -0.00171
Br1 -0.00005 0.00030 0.00101
Br2 -0.00053 0.00213 0.00169
Br3 0.05925 -0.09729 0.06911
Br4 -0.00014 -0.00077 0.00016
Br5 0.00051 -0.00029 -0.00135
Br6 0.00103 -0.00037 0.00044
Br7 0.00001 -0.00032 0.00120
Br8 0.00039 -0.00001 0.00065
Br9 -0.00029 -0.00053 -0.00056
Br10 0.00005 -0.00114 0.00084
Br11 -0.00036 -0.00081 0.00086
Br12 0.00101 -0.00017 -0.00305
Br13 -0.00004 -0.00067 0.00077
Br14 0.00032 0.00172 -0.00034
Br15 0.00007 0.00068 -0.00173
Br16 0.00062 0.00327 -0.00032
Br17 -0.00038 0.00164 -0.00019
Br18 0.00042 -0.00232 -0.00411
Br19 -0.00041 0.00153 -0.00018
Br20 -0.00057 0.00065 0.00037
Br21 -0.00009 -0.00202 0.00006
Br22 -0.00056 -0.00011 -0.00049
Br23 0.00048 0.00057 -0.00037
Br24 -0.00061 -0.00015 0.00047
Br25 -0.00092 0.00075 0.00182
Br26 0.00036 0.00193 -0.00168
Br27 -0.00027 0.00102 0.00169
Br28 0.00017 -0.00079 -0.00106
Br29 -0.01836 -0.04779 -0.05114
Br30 0.04471 -0.20552 -0.06233
Br31 0.00189 0.00140 -0.00374
Br32 -0.00018 0.00122 0.00006
Br33 0.00015 -0.00150 -0.00010
Br34 0.00024 -0.00128 0.00076
Br35 0.00054 -0.00005 0.00109
Br36 0.00025 0.00004 0.00019
Br37 0.00050 0.00281 -0.00120
Br38 -0.00019 0.00018 0.00069
Br39 0.00032 0.00032 -0.00003
Br40 -0.00087 -0.00088 0.00157
Br41 0.00064 -0.00195 0.00006
Br42 -0.00001 -0.00015 0.00285
Pb1 -0.00001 0.00152 -0.00028
Pb2 -0.00004 -0.00110 0.00185
Pb3 -0.00009 -0.00044 -0.00017
Pb4 -0.00012 0.00656 0.00083
Pb5 -0.00022 -0.00101 -0.00045
Pb6 0.00008 -0.00018 -0.00228

B6 moved by -0.00027 -0.00364 0.01455; energy -229502.540846
B1 0.00102 0.00013 0.00085
B2 0.00021 -0.00418 -0.00435
B3 -0.00211 0.00119 0.00194
B4 0.00191 0.00020 -0.00357
B5 -0.00354 0.00104 0.00054
B6 -0.09852 0.02925 -0.28990
Cu1 0.00004 -0.00023 0.00144
Cu2 0.00066 -0.00181 0.00090
Cu3 0.00015 -0.00134 0.00041
Cu4 -0.00023 0.00053 -0.00025
Cu5 0.00004 0.00074 -0.00005
Cu6 -0.00046 0.00140 0.00019
Br1 0.00027 0.00045 0.00359
Br2 -0.00031 0.00229 0.00126
Br3 0.06236 -0.08576 0.09783
Br4 -0.00016 -0.00091 0.00138
Br5 0.00042 -0.00039 -0.00124
Br6 0.00105 -0.00059 0.00012
Br7 -0.00046 -0.00066 -0.00037
Br8 0.00103 0.00068 -0.00019
Br9 -0.00032 -0.00113 -0.00243
Br10 0.00008 -0.00191 -0.00152
Br11 -0.00034 -0.00009 0.00062
Br12 0.00078 0.00002 -0.00229
Br13 0.00011 -0.00065 0.00069
Br14 0.00037 -0.00023 -0.00038
Br15 -0.00070 0.00049 0.00147
Br16 -0.00035 0.00072 0.00016
Br17 0.00061 0.00057 0.00114
Br18 0.00024 0.00300 -0.00195
Br19 -0.00029 0.00108 -0.00039
Br20 -0.00046 -0.00010 -0.00011
Br21 0.00027 -0.00217 -0.00130
Br22 -0.00099 0.00034 -0.00115
Br23 0.00051 0.00026 -0.00108
Br24 -0.00061 -0.00025 0.00102
Br25 -0.00078 0.00062 0.00153
Br26 0.00029 0.00169 -0.00154
Br27 -0.00016 0.00048 0.00139
Br28 0.00010 0.00293 -0.00192
Br29 0.04291 0.04447 0.15717
Br30 -0.00714 0.01239 0.03090
Br31 -0.00047 -0.00120 0.00102
Br32 -0.00026 -0.00159 -0.00321
Br33 0.00037 -0.00035 -0.00094
Br34 0.00023 -0.00147 0.00049
Br35 0.00104 -0.00019 -0.00064
Br36 0.00081 0.00063 -0.00040
Br37 0.00050 0.00285 -0.00193
Br38 -0.00021 0.00147 -0.00045
Br39 0.00045 -0.00001 -0.00055
Br40 -0.00031 -0.00114 0.00070
Br41 0.00052 -0.00140 -0.00026
Br42 -0.00002 -0.00075 -0.00007
Pb1 0.00002 0.00126 0.00444
Pb2 -0.00001 -0.00025 -0.00148
Pb3 -0.00013 0.00105 0.00131
Pb4 0.00017 -0.00527 0.00785
Pb5 -0.00019 -0.00250 0.00139
Pb6 0.00004 0.00431 0.00212

B6 moved by 0.00027 0.00364 -0.01455; energy -229502.540881
B1 -0.00033 -0.00094 -0.00312
B2 -0.00100 0.00438 0.00478
B3 -0.00057 0.00090 -0.00191
B4 -0.00089 -0.00044 0.00353
B5 -0.00124 0.00106 -0.00419
B6 0.10249 -0.03867 0.28299
Cu1 0.00077 -0.00090 -0.00153
Cu2 0.00038 0.00166 -0.00087
Cu3 0.00000 0.00050 -0.00014
Cu4 -0.00021 0.00084 -0.00044
Cu5 0.00018 -0.00028 -0.00025
Cu6 0.00089 -0.00159 -0.00128
Br1 -0.00032 -0.00128 -0.00358
Br2 0.00166 -0.00161 -0.00045
Br3 -0.06942 0.08952 -0.10025
Br4 -0.00018 -0.00144 -0.00023
Br5 0.00074 -0.00112 -0.00118
Br6 0.00099 -0.00003 0.00082
Br7 0.00025 -0.00016 0.00207
Br8 -0.00019 -0.00065 0.00132
Br9 -0.00028 -0.00020 0.00033
Br10 0.00010 -0.00073 0.00114
Br11 -0.00032 -0.00052 0.00121
Br12 0.00052 -0.00080 -0.00078
Br13 0.00001 -0.00191 0.00127
Br14 0.00031 0.00126 -0.00026
Br15 0.00035 0.00015 -0.00235
Br16 -0.00001 0.00032 -0.00099
Br17 0.00046 -0.00059 0.00011
Br18 0.00083 -0.00085 0.00016
Br19 -0.00020 0.00125 -0.00039
Br20 -0.00059 0.00090 0.00060
Br21 -0.00039 -0.00179 0.00141
Br22 -0.00027 -0.00040 -0.00009
Br23 0.00047 0.00063 0.00007
Br24 -0.00061 -0.00089 0.00070
Br25 -0.00083 0.00001 0.00186
Br26 0.00043 0.00127 -0.00165
Br27 -0.00029 0.00060 0.00158
Br28 0.00018 -0.00233 0.00076
Br29 -0.04012 -0.04368 -0.14890
Br30 0.00570 -0.01250 -0.02922
Br31 0.00055 0.00117 -0.00138
Br32 0.00051 0.00366 0.00097
Br33 -0.00051 0.00021 0.00060
Br34 0.00032 -0.00086 0.00102
Br35 0.00001 0.00007 0.00252
Br36 -0.00016 -0.00037 0.00077
Br37 0.00051 0.00295 0.00001
Br38 -0.00022 -0.00032 0.00340
Br39 0.00001 0.00112 0.00018
Br40 -0.00021 -0.00033 -0.00005
Br41 0.00043 -0.00076 0.00040
Br42 0.00000 0.00127 0.00318
Pb1 -0.00001 0.00056 -0.00242
Pb2 -0.00008 0.00076 0.00181
Pb3 -0.00009 -0.00020 -0.00111
Pb4 -0.00022 0.00453 -0.00718
Pb5 -0.00024 0.00032 -0.00326
Pb6 -0.00001 -0.00272 -0.00213

Cu1 moved by 0.01500 -0.00001 0.00005; energy -229502.542549
B1 0.00044 -0.00072 -0.00121
B2 -0.00029 -0.00041 0.00000
B3 -0.00102 0.00160 -0.00055
B4 0.00041 -0.00035 0.00005
B5 -0.00235 0.00109 -0.00172
B6 0.00090 0.00145 -0.00064
Cu1 -0.06008 0.03934 0.04526
Cu2 0.00162 -0.00317 0.00146
Cu3 -0.00001 -0.00095 0.00027
Cu4 -0.00016 0.00026 -0.00034
Cu5 -0.00006 -0.00043 0.00019
Cu6 0.00145 -0.00343 0.00078
Br1 0.00001 -0.00029 0.00025
Br2 0.00053 0.00071 0.00039
Br3 -0.00087 -0.00091 0.00064
Br4 -0.00017 -0.00113 0.00064
Br5 0.00051 -0.00043 -0.00164
Br6 0.00100 -0.00037 0.00045
Br7 -0.00010 -0.00036 0.00093
Br8 0.00034 -0.00001 0.00054
Br9 -0.00030 -0.00065 -0.00102
Br10 0.00009 -0.00129 -0.00010
Br11 0.00521 -0.00021 -0.00066
Br12 0.02274 -0.01704 -0.02276
Br13 0.00043 -0.00156 0.00093
Br14 0.00034 0.00057 -0.00022
Br15 -0.00015 0.00035 -0.00049
Br16 -0.00017 0.00060 -0.00040
Br17 0.00052 0.00006 0.00063
Br18 0.00054 0.00105 -0.00084
Br19 -0.00027 0.00139 -0.00038
Br20 -0.00057 0.00056 0.00028
Br21 -0.00017 -0.00203 0.00038
Br22 -0.00068 0.00006 -0.00066
Br23 0.00049 0.00049 -0.00040
Br24 -0.00061 -0.00055 0.00095
Br25 -0.00080 0.00045 0.00172
Br26 0.00034 0.00170 -0.00162
Br27 -0.00022 0.00074 0.00145
Br28 0.00014 0.00025 -0.00050
Br29 -0.00050 -0.00193 -0.00016
Br30 -0.00037 -0.00107 0.00040
Br31 0.00010 0.00012 -0.00022
Br32 0.00012 0.00107 -0.00099
Br33 0.00496 0.00078 -0.00216
Br34 0.00022 -0.00130 0.00080
Br35 0.00054 -0.00007 0.00090
Br36 0.00009 -0.00033 0.00042
Br37 0.00051 0.00288 -0.00088
Br38 -0.00021 0.00048 0.00154
Br39 0.00008 0.00124 -0.00060
Br40 0.00026 -0.00075 0.00006
Br41 0.02565 -0.01875 -0.02242
Br42 -0.00001 0.00020 0.00161
Pb1 0.00000 0.00093 0.00094
Pb2 -0.00005 0.00019 0.00004
Pb3 -0.00011 0.00034 -0.00011
Pb4 -0.00003 -0.00028 0.00020
Pb5 -0.00022 -0.00098 -0.00117
Pb6 0.00002 0.00079 -0.00027

Cu1 moved by -0.01500 0.00001 -0.00005; energy -229502.542539
B1 0.00024 -0.00009 -0.00106
B2 -0.00049 0.00060 0.00043
B3 -0.00165 0.00050 0.00057
B4 0.00059 0.00009 -0.00005
B5 -0.00243 0.00100 -0.00195
B6 0.00145 0.00060 -0.00010
Cu1 0.06049 -0.04034 -0.04518
Cu2 -0.00055 0.00303 -0.00144
Cu3 0.00016 0.00011 -0.00001
Cu4 -0.00028 0.00111 -0.00034
Cu5 0.00028 0.00090 -0.00049
Cu6 -0.00104 0.00323 -0.00186
Br1 -0.00005 -0.00054 -0.00025
Br2 0.00082 0.00000 0.00044
Br3 -0.00114 -0.00068 0.00040
Br4 -0.00018 -0.00122 0.00051
Br5 0.00065 -0.00107 -0.00077
Br6 0.00105 -0.00023 0.00049
Br7 -0.00011 -0.00047 0.00078
Br8 0.00050 0.00004 0.00059
Br9 -0.00030 -0.00068 -0.00107
Br10 0.00009 -0.00134 -0.00029
Br11 -0.00587 -0.00058 0.00261
Br12 -0.02234 0.01724 0.02092
Br13 -0.00032 -0.00099 0.00103
Br14 0.00034 0.00047 -0.00042
Br15 -0.00020 0.00029 -0.00041
Br16 -0.00019 0.00045 -0.00042
Br17 0.00055 -0.00008 0.00061
Br18 0.00054 0.00108 -0.00091
Br19 -0.00022 0.00094 -0.00040
Br20 -0.00048 0.00025 0.00020
Br21 0.00004 -0.00193 -0.00026
Br22 -0.00057 -0.00012 -0.00058
Br23 0.00049 0.00039 -0.00060
Br24 -0.00061 -0.00059 0.00077
Br25 -0.00081 0.00017 0.00167
Br26 0.00038 0.00126 -0.00157
Br27 -0.00024 0.00034 0.00152
Br28 0.00014 0.00033 -0.00065
Br29 -0.00055 -0.00186 -0.00032
Br30 -0.00067 -0.00058 0.00044
Br31 -0.00002 -0.00013 -0.00016
Br32 0.00012 0.00103 -0.00122
Br33 -0.00510 -0.00076 0.00168
Br34 0.00032 -0.00104 0.00072
Br35 0.00052 -0.00005 0.00099
Br36 0.00056 0.00059 -0.00004
Br37 0.00050 0.00292 -0.00104
Br38 -0.00021 0.00065 0.00142
Br39 0.00039 -0.00014 0.00023
Br40 -0.00079 -0.00073 0.00059
Br41 -0.02342 0.01547 0.02112
Br42 -0.00001 0.00032 0.00149
Pb1 0.00001 0.00088 0.00108
Pb2 -0.00005 0.00031 0.00029
Pb3 -0.00011 0.00050 0.00029
Pb4 -0.00002 -0.00047 0.00042
Pb5 -0.00022 -0.00118 -0.00072
Pb6 0.00001 0.00079 0.00025

Cu1 moved by -0.00057 0.01499 -0.00004; energy -229502.541921
B1 0.00001 0.00069 -0.00085
B2 -0.00031 0.00072 0.00095
B3 -0.00266 -0.00131 0.00122
B4 0.00115 0.00103 -0.00066
B5 -0.00118 0.00215 -0.00300
B6 0.00230 -0.00182 -0.00071
Cu1 0.04224 -0.14112 0.02379
Cu2 -0.00276 0.01021 0.00168
Cu3 -0.00040 0.00210 0.00025
Cu4 -0.00059 0.00279 -0.00031
Cu5 -0.00055 0.00309 0.00006
Cu6 -0.00312 0.01044 0.00113
Br1 -0.00015 -0.00057 -0.00060
Br2 0.00083 -0.00016 0.00041
Br3 -0.00153 0.00020 0.00034
Br4 -0.00018 -0.00129 0.00054
Br5 0.00017 -0.00173 -0.00102
Br6 0.00090 -0.00055 0.00051
Br7 -0.00014 -0.00060 0.00055
Br8 -0.00026 -0.00101 0.00090
Br9 -0.00030 -0.00072 -0.00090
Br10 0.00010 -0.00152 -0.00023
Br11 0.00009 0.04275 -0.02988
Br12 -0.01658 0.01853 0.01575
Br13 0.00016 -0.00232 0.00066
Br14 0.00035 0.00035 -0.00047
Br15 -0.00034 0.00019 -0.00006
Br16 -0.00030 0.00007 -0.00041
Br17 0.00044 -0.00004 0.00039
Br18 0.00053 0.00118 -0.00061
Br19 -0.00002 0.00018 -0.00052
Br20 -0.00035 -0.00026 0.00012
Br21 0.00021 -0.00165 -0.00042
Br22 -0.00046 -0.00029 -0.00047
Br23 0.00050 0.00036 -0.00069
Br24 -0.00061 -0.00058 0.00079
Br25 -0.00063 -0.00051 0.00150
Br26 0.00034 0.00056 -0.00157
Br27 -0.00014 -0.00060 0.00153
Br28 0.00014 0.00032 -0.00045
Br29 -0.00057 -0.00152 0.00002
Br30 -0.00095 0.00079 0.00086
Br31 -0.00036 -0.00064 0.00017
Br32 0.00012 0.00108 -0.00122
Br33 0.00060 0.04087 -0.02949
Br34 0.00062 -0.00013 0.00060
Br35 0.00012 -0.00015 0.00184
Br36 0.00105 0.00122 -0.00059
Br37 0.00050 0.00306 -0.00085
Br38 -0.00022 0.00075 0.00171
Br39 0.00041 -0.00090 -0.00059
Br40 0.00005 -0.00229 0.00010
Br41 -0.01785 0.01725 0.01633
Br42 -0.00001 0.00040 0.00167
Pb1 0.00000 0.00106 0.00051
Pb2 -0.00005 0.00047 0.00012
Pb3 -0.00011 0.00062 0.00045
Pb4 -0.00002 -0.00059 -0.00017
Pb5 -0.00021 -0.00138 -0.00100
Pb6 0.00001 0.00077 0.00030

Cu1 moved by 0.00057 -0.01499 0.00004; energy -229502.541939
B1 0.00068 -0.00149 -0.00141
B2 -0.00047 -0.00054 -0.00053
B3 -0.00002 0.00340 -0.00118
B4 -0.00016 -0.00130 0.00066
B5 -0.00360 -0.00006 -0.00066
B6 0.00005 0.00388 -0.00004
Cu1 -0.04137 0.13989 -0.02403
Cu2 0.00376 -0.01026 -0.00166
Cu3 0.00055 -0.00294 0.00002
Cu4 0.00015 -0.00141 -0.00037
Cu5 0.00077 -0.00262 -0.00036
Cu6 0.00359 -0.01073 -0.00220
Br1 0.00011 -0.00026 0.00061
Br2 0.00052 0.00087 0.00042
Br3 -0.00047 -0.00180 0.00070
Br4 -0.00016 -0.00107 0.00061
Br5 0.00098 0.00025 -0.00140
Br6 0.00115 -0.00006 0.00043
Br7 -0.00007 -0.00022 0.00115
Br8 0.00110 0.00104 0.00024
Br9 -0.00029 -0.00060 -0.00119
Br10 0.00009 -0.00111 -0.00015
Br11 -0.00083 -0.04090 0.02946
Br12 0.01706 -0.01893 -0.01801
Br13 -0.00005 -0.00022 0.00129
Br14 0.00034 0.00070 -0.00017
Br15 -0.00001 0.00044 -0.00083
Br16 -0.00006 0.00100 -0.00042
Br17 0.00064 0.00002 0.00086
Br18 0.00055 0.00095 -0.00114
Br19 -0.00048 0.00214 -0.00026
Br20 -0.00070 0.00106 0.00037
Br21 -0.00034 -0.00231 0.00053
Br22 -0.00080 0.00023 -0.00077
Br23 0.00048 0.00053 -0.00031
Br24 -0.00061 -0.00056 0.00093
Br25 -0.00098 0.00112 0.00190
Br26 0.00038 0.00240 -0.00162
Br27 -0.00031 0.00168 0.00144
Br28 0.00014 0.00027 -0.00071
Br29 -0.00048 -0.00228 -0.00049
Br30 -0.00009 -0.00245 -0.00002
Br31 0.00044 0.00062 -0.00055
Br32 0.00011 0.00102 -0.00099
Br33 -0.00072 -0.04350 0.03140
Br34 -0.00007 -0.00220 0.00092
Br35 0.00094 0.00003 0.00005
Br36 -0.00041 -0.00095 0.00096
Br37 0.00051 0.00274 -0.00107
Br38 -0.00021 0.00038 0.00125
Br39 0.00008 0.00199 0.00021
Br40 -0.00058 0.00079 0.00056
Br41 0.01960 -0.01968 -0.01690
Br42 0.00000 0.00012 0.00143
Pb1 0.00001 0.00076 0.00151
Pb2 -0.00005 0.00004 0.00022
Pb3 -0.00011 0.00022 -0.00026
Pb4 -0.00003 -0.00017 0.00079
Pb5 -0.00022 -0.00078 -0.00088
Pb6 0.00002 0.00081 -0.00032

Cu1 moved by -0.00027 -0.00364 0.01455; energy -229502.542060
B1 0.00032 -0.00026 -0.00104
B2 -0.00066 0.00089 0.00037
B3 -0.00139 0.00200 0.00101
B4 0.00016 -0.00056 0.00043
B5 -0.00320 0.00011 -0.00099
B6 0.00188 0.00078 0.00100
Cu1 0.03614 0.05700 -0.11385
Cu2 0.00271 -0.00088 -0.00834
Cu3 0.00041 -0.00086 -0.00103
Cu4 -0.00014 0.00020 -0.00038
Cu5 0.00053 -0.00031 -0.00146
Cu6 0.00231 -0.00080 -0.00859
Br1 -0.00001 -0.00056 -0.00016
Br2 0.00083 -0.00002 0.00037
Br3 -0.00163 -0.00025 0.00055
Br4 -0.00017 -0.00122 0.00039
Br5 0.00084 -0.00139 -0.00011
Br6 0.00116 0.00005 0.00046
Br7 -0.00010 -0.00044 0.00082
Br8 0.00085 0.00058 0.00037
Br9 -0.00030 -0.00067 -0.00129
Br10 0.00009 -0.00125 -0.00049
Br11 -0.00163 -0.03589 0.03765
Br12 -0.01731 0.00952 0.02485
Br13 -0.00032 -0.00030 0.00184
Br14 0.00034 0.00051 -0.00055
Br15 -0.00011 0.00034 -0.00064
Br16 -0.00010 0.00076 -0.00044
Br17 0.00066 -0.00020 0.00075
Br18 0.00054 0.00104 -0.00127
Br19 -0.00028 0.00135 -0.00033
Br20 -0.00053 0.00041 0.00018
Br21 0.00009 -0.00221 -0.00065
Br22 -0.00061 -0.00011 -0.00063
Br23 0.00049 0.00034 -0.00071
Br24 -0.00061 -0.00061 0.00060
Br25 -0.00083 0.00051 0.00180
Br26 0.00036 0.00167 -0.00150
Br27 -0.00027 0.00085 0.00156
Br28 0.00015 0.00049 -0.00101
Br29 -0.00087 -0.00196 -0.00121
Br30 -0.00058 -0.00103 0.00033
Br31 0.00023 0.00017 -0.00042
Br32 0.00011 0.00092 -0.00140
Br33 -0.00149 -0.03945 0.03859
Br34 0.00014 -0.00189 0.00062
Br35 0.00076 0.00001 0.00040
Br36 0.00033 0.00017 0.00000
Br37 0.00051 0.00282 -0.00138
Br38 -0.00021 0.00073 0.00101
Br39 0.00035 0.00008 0.00106
Br40 -0.00068 0.00044 0.00139
Br41 -0.01882 0.00752 0.02551
Br42 -0.00001 0.00027 0.00120
Pb1 0.00001 0.00073 0.00169
Pb2 -0.00005 0.00022 0.00064
Pb3 -0.00011 0.00054 0.00051
Pb4 -0.00003 -0.00062 0.00131
Pb5 -0.00022 -0.00120 -0.00001
Pb6 0.00001 0.00090 0.00058

Cu1 moved by 0.00027 0.00364 -0.01455; energy -229502.542058
B1 0.00036 -0.00055 -0.00123
B2 -0.00012 -0.00070 0.00006
B3 -0.00129 0.00007 -0.00098
B4 0.00084 0.00029 -0.00043
B5 -0.00158 0.00199 -0.00267
B6 0.00047 0.00126 -0.00173
Cu1 -0.03528 -0.05818 0.11363
Cu2 -0.00164 0.00070 0.00837
Cu3 -0.00026 0.00001 0.00129
Cu4 -0.00030 0.00117 -0.00031
Cu5 -0.00031 0.00078 0.00116
Cu6 -0.00191 0.00066 0.00749
Br1 -0.00004 -0.00027 0.00017
Br2 0.00052 0.00073 0.00046
Br3 -0.00038 -0.00133 0.00048
Br4 -0.00017 -0.00114 0.00076
Br5 0.00032 -0.00013 -0.00231
Br6 0.00089 -0.00067 0.00048
Br7 -0.00010 -0.00038 0.00088
Br8 -0.00001 -0.00055 0.00076
Br9 -0.00030 -0.00066 -0.00080
Br10 0.00009 -0.00138 0.00011
Br11 0.00101 0.03798 -0.03752
Br12 0.01789 -0.00971 -0.02744
Br13 0.00045 -0.00228 0.00011
Br14 0.00034 0.00053 -0.00009
Br15 -0.00024 0.00030 -0.00025
Br16 -0.00026 0.00030 -0.00039
Br17 0.00042 0.00018 0.00050
Br18 0.00053 0.00109 -0.00048
Br19 -0.00022 0.00098 -0.00045
Br20 -0.00052 0.00040 0.00031
Br21 -0.00021 -0.00175 0.00076
Br22 -0.00065 0.00004 -0.00061
Br23 0.00049 0.00055 -0.00030
Br24 -0.00061 -0.00053 0.00113
Br25 -0.00077 0.00011 0.00159
Br26 0.00037 0.00129 -0.00170
Br27 -0.00018 0.00023 0.00142
Br28 0.00014 0.00009 -0.00014
Br29 -0.00018 -0.00184 0.00073
Br30 -0.00046 -0.00063 0.00051
Br31 -0.00015 -0.00019 0.00004
Br32 0.00012 0.00118 -0.00081
Br33 0.00126 0.03657 -0.03727
Br34 0.00041 -0.00043 0.00090
Br35 0.00030 -0.00014 0.00149
Br36 0.00031 0.00010 0.00037
Br37 0.00050 0.00298 -0.00054
Br38 -0.00022 0.00040 0.00195
Br39 0.00013 0.00104 -0.00143
Br40 0.00014 -0.00192 -0.00073
Br41 0.02049 -0.01019 -0.02574
Br42 -0.00001 0.00025 0.00190
Pb1 0.00000 0.00108 0.00032
Pb2 -0.00005 0.00029 -0.00030
Pb3 -0.00011 0.00030 -0.00032
Pb4 -0.00002 -0.00014 -0.00069
Pb5 -0.00021 -0.00096 -0.00188
Pb6 0.00002 0.00069 -0.00061

Cu2 moved by 0.01500 -0.00001 0.00005; energy -229502.542551
B1 0.00045 -0.00063 -0.00111
B2 -0.00084 0.00052 -0.00053
B3 -0.00145 0.00039 -0.00028
B4 0.00042 -0.00050 -0.00006
B5 -0.00214 0.00143 -0.00186
B6 0.00135 0.00108 -0.00021
Cu1 0.00147 -0.00378 0.00139
Cu2 -0.05983 0.04088 0.04605
Cu3 0.00041 -0.00237 0.00127
Cu4 -0.00024 -0.00019 -0.00006
Cu5 0.00017 -0.00021 -0.00017
Cu6 0.00008 -0.00082 -0.00032
Br1 0.00012 -0.00047 0.00043
Br2 0.00075 0.00029 0.00046
Br3 -0.00100 -0.00066 0.00027
Br4 -0.00017 -0.00111 0.00070
Br5 0.02440 -0.01752 -0.02366
Br6 0.00099 -0.00053 0.00042
Br7 -0.00012 -0.00038 0.00085
Br8 0.00025 -0.00017 0.00059
Br9 -0.00030 -0.00068 -0.00103
Br10 0.00009 -0.00134 -0.00010
Br11 0.02379 -0.01843 -0.02332
Br12 0.00536 -0.00008 -0.00259
Br13 0.00507 -0.00179 0.00047
Br14 0.00034 0.00056 -0.00020
Br15 -0.00018 0.00038 -0.00040
Br16 -0.00016 0.00069 -0.00035
Br17 0.00084 -0.00003 0.00137
Br18 0.00054 0.00107 -0.00087
Br19 -0.00027 0.00135 -0.00040
Br20 -0.00055 0.00050 0.00027
Br21 -0.00011 -0.00182 0.00037
Br22 -0.00069 0.00006 -0.00067
Br23 0.00049 0.00050 -0.00041
Br24 -0.00061 -0.00052 0.00099
Br25 0.00002 -0.00026 0.00132
Br26 0.00049 0.00144 -0.00176
Br27 -0.00024 0.00082 0.00147
Br28 0.00014 0.00031 -0.00048
Br29 -0.00058 -0.00193 -0.00035
Br30 -0.00050 -0.00091 0.00040
Br31 0.00011 0.00013 -0.00025
Br32 0.00012 0.00102 -0.00101
Br33 0.00035 -0.00012 -0.00041
Br34 0.00037 -0.00064 0.00094
Br35 0.00050 -0.00010 0.00096
Br36 0.00033 0.00020 0.00020
Br37 0.00050 0.00291 -0.00083
Br38 -0.00021 0.00049 0.00153
Br39 0.00018 0.00085 -0.00020
Br40 -0.00033 -0.00040 0.00033
Br41 0.00045 -0.00065 -0.00032
Br42 -0.00001 0.00014 0.00160
Pb1 0.00000 0.00101 0.00093
Pb2 -0.00005 0.00014 -0.00006
Pb3 -0.00011 0.00034 -0.00009
Pb4 -0.00003 -0.00034 0.00029
Pb5 -0.00021 -0.00106 -0.00123
Pb6 0.00002 0.00092 -0.00030

Cu2 moved by -0.01500 0.00001 -0.00005; energy -229502.542534
B1 0.00023 -0.00018 -0.00116
B2 0.00007 -0.00034 0.00097
B3 -0.00122 0.00169 0.00031
B4 0.00057 0.00025 0.00006
B5 -0.00264 0.00067 -0.00181
B6 0.00100 0.00099 -0.00054
Cu1 -0.00069 0.00265 -0.00147
Cu2 0.06115 -0.04106 -0.04616
Cu3 -0.00025 0.00154 -0.00102
Cu4 -0.00020 0.00155 -0.00062
Cu5 0.00005 0.00068 -0.00013
Cu6 0.00034 0.00064 -0.00076
Br1 -0.00016 -0.00036 -0.00043
Br2 0.00059 0.00042 0.00036
Br3 -0.00100 -0.00094 0.00078
Br4 -0.00018 -0.00125 0.00046
Br5 -0.02449 0.01712 0.02270
Br6 0.00105 -0.00009 0.00052
Br7 -0.00009 -0.00044 0.00086
Br8 0.00058 0.00019 0.00055
Br9 -0.00030 -0.00065 -0.00107
Br10 0.00009 -0.00129 -0.00029
Br11 -0.02347 0.01678 0.02382
Br12 -0.00405 -0.00053 -0.00063
Br13 -0.00494 -0.00097 0.00163
Br14 0.00034 0.00048 -0.00044
Br15 -0.00016 0.00026 -0.00050
Br16 -0.00020 0.00036 -0.00048
Br17 0.00024 0.00002 -0.00013
Br18 0.00054 0.00106 -0.00088
Br19 -0.00023 0.00098 -0.00037
Br20 -0.00050 0.00031 0.00021
Br21 -0.00001 -0.00214 -0.00026
Br22 -0.00057 -0.00012 -0.00057
Br23 0.00049 0.00039 -0.00060
Br24 -0.00061 -0.00063 0.00074
Br25 -0.00164 0.00087 0.00208
Br26 0.00023 0.00153 -0.00143
Br27 -0.00021 0.00027 0.00150
Br28 0.00015 0.00027 -0.00067
Br29 -0.00046 -0.00187 -0.00013
Br30 -0.00054 -0.00075 0.00044
Br31 -0.00002 -0.00014 -0.00014
Br32 0.00012 0.00108 -0.00120
Br33 -0.00049 -0.00005 0.00004
Br34 0.00017 -0.00168 0.00058
Br35 0.00055 -0.00003 0.00093
Br36 0.00031 0.00006 0.00018
Br37 0.00051 0.00289 -0.00109
Br38 -0.00021 0.00064 0.00143
Br39 0.00028 0.00026 -0.00017
Br40 -0.00020 -0.00107 0.00032
Br41 0.00050 -0.00152 0.00046
Br42 -0.00001 0.00038 0.00149
Pb1 0.00001 0.00081 0.00109
Pb2 -0.00005 0.00036 0.00040
Pb3 -0.00011 0.00051 0.00027
Pb4 -0.00002 -0.00042 0.00033
Pb5 -0.00022 -0.00109 -0.00066
Pb6 0.00001 0.00066 0.00029

Cu2 moved by -0.00057 0.01499 -0.00004; energy -229502.541917
B1 -0.00028 0.00058 -0.00158
B2 0.00047 -0.00083 0.00151
B3 -0.00150 0.00166 0.00080
B4 0.00075 0.00093 0.00010
B5 -0.00284 -0.00063 -0.00283
B6 0.00010 0.00206 -0.00193
Cu1 -0.00272 0.00962 0.00158
Cu2 0.04340 -0.14207 0.02581
Cu3 -0.00172 0.00744 0.00215
Cu4 -0.00098 0.00332 -0.00028
Cu5 -0.00029 0.00247 -0.00011
Cu6 -0.00049 0.00282 -0.00041
Br1 -0.00024 -0.00030 -0.00059
Br2 0.00046 0.00056 0.00006
Br3 -0.00053 -0.00190 0.00087
Br4 -0.00018 -0.00129 0.00041
Br5 -0.01851 0.01767 0.01621
Br6 0.00131 0.00084 0.00089
Br7 0.00000 -0.00052 0.00105
Br8 0.00060 0.00033 0.00082
Br9 -0.00030 -0.00059 -0.00075
Br10 0.00009 -0.00138 -0.00009
Br11 -0.01753 0.01797 0.01843
Br12 0.00153 0.04163 -0.03239
Br13 0.00012 0.04294 -0.03191
Br14 0.00034 0.00045 -0.00042
Br15 -0.00014 0.00015 -0.00060
Br16 -0.00030 -0.00004 -0.00051
Br17 0.00007 0.00061 0.00018
Br18 0.00053 0.00104 -0.00064
Br19 0.00003 0.00016 -0.00048
Br20 -0.00038 -0.00006 0.00018
Br21 0.00011 -0.00218 -0.00062
Br22 -0.00029 -0.00046 -0.00027
Br23 0.00049 0.00032 -0.00059
Br24 -0.00061 -0.00073 0.00071
Br25 -0.00139 0.00061 0.00157
Br26 -0.00047 0.00174 -0.00197
Br27 -0.00015 -0.00049 0.00155
Br28 0.00015 0.00012 -0.00057
Br29 -0.00011 -0.00192 0.00082
Br30 -0.00044 -0.00098 0.00053
Br31 -0.00014 -0.00034 0.00000
Br32 0.00013 0.00120 -0.00105
Br33 0.00007 -0.00105 -0.00043
Br34 0.00009 -0.00180 0.00082
Br35 0.00040 0.00015 0.00154
Br36 0.00046 0.00027 -0.00004
Br37 0.00050 0.00297 -0.00103
Br38 -0.00022 0.00074 0.00168
Br39 0.00060 -0.00095 -0.00021
Br40 0.00013 -0.00218 0.00019
Br41 0.00023 -0.00215 0.00001
Br42 -0.00001 0.00047 0.00180
Pb1 0.00001 0.00081 0.00038
Pb2 -0.00006 0.00049 0.00046
Pb3 -0.00011 0.00067 0.00017
Pb4 -0.00002 -0.00030 -0.00033
Pb5 -0.00022 -0.00118 -0.00070
Pb6 0.00001 0.00052 0.00003

Cu2 moved by 0.00057 -0.01499 0.00004; energy -229502.541919
B1 0.00096 -0.00138 -0.00069
B2 -0.00124 0.00101 -0.00108
B3 -0.00118 0.00044 -0.00077
B4 0.00025 -0.00119 -0.00009
B5 -0.00194 0.00272 -0.00084
B6 0.00225 0.00000 0.00119
Cu1 0.00357 -0.01086 -0.00167
Cu2 -0.04247 0.14213 -0.02566
Cu3 0.00186 -0.00822 -0.00189
Cu4 0.00054 -0.00195 -0.00041
Cu5 0.00051 -0.00199 -0.00019
Cu6 0.00092 -0.00298 -0.00067
Br1 0.00019 -0.00053 0.00059
Br2 0.00088 0.00015 0.00077
Br3 -0.00147 0.00031 0.00016
Br4 -0.00017 -0.00107 0.00075
Br5 0.01891 -0.01893 -0.01796
Br6 0.00074 -0.00145 0.00005
Br7 -0.00021 -0.00030 0.00066
Br8 0.00023 -0.00029 0.00033
Br9 -0.00030 -0.00074 -0.00134
Br10 0.00009 -0.00125 -0.00029
Br11 0.01772 -0.01897 -0.01741
Br12 -0.00011 -0.04492 0.03163
Br13 -0.00012 -0.04298 0.03154
Br14 0.00034 0.00059 -0.00021
Br15 -0.00021 0.00049 -0.00030
Br16 -0.00006 0.00110 -0.00032
Br17 0.00101 -0.00063 0.00106
Br18 0.00054 0.00109 -0.00111
Br19 -0.00053 0.00217 -0.00030
Br20 -0.00067 0.00087 0.00030
Br21 -0.00023 -0.00179 0.00073
Br22 -0.00097 0.00039 -0.00097
Br23 0.00049 0.00056 -0.00042
Br24 -0.00061 -0.00042 0.00101
Br25 -0.00023 0.00001 0.00183
Br26 0.00120 0.00123 -0.00124
Br27 -0.00030 0.00157 0.00142
Br28 0.00014 0.00046 -0.00059
Br29 -0.00094 -0.00188 -0.00129
Br30 -0.00061 -0.00068 0.00031
Br31 0.00022 0.00032 -0.00038
Br32 0.00011 0.00090 -0.00115
Br33 -0.00020 0.00087 0.00006
Br34 0.00046 -0.00053 0.00070
Br35 0.00065 -0.00027 0.00035
Br36 0.00018 0.00000 0.00041
Br37 0.00050 0.00283 -0.00089
Br38 -0.00020 0.00039 0.00128
Br39 -0.00013 0.00205 -0.00015
Br40 -0.00065 0.00070 0.00046
Br41 0.00074 -0.00004 0.00013
Br42 0.00000 0.00004 0.00130
Pb1 0.00000 0.00101 0.00163
Pb2 -0.00004 0.00003 -0.00012
Pb3 -0.00011 0.00018 0.00001
Pb4 -0.00003 -0.00045 0.00095
Pb5 -0.00021 -0.00098 -0.00118
Pb6 0.00002 0.00106 -0.00006

Cu2 moved by -0.00027 -0.00364 0.01455; energy -229502.542018
B1 0.00058 -0.00070 -0.00085
B2 -0.00068 0.00145 0.00090
B3 -0.00107 0.00207 0.00021
B4 0.00045 -0.00012 0.00011
B5 -0.00302 0.00070 -0.00050
B6 0.00203 0.00004 0.00071
Cu1 0.00255 -0.00129 -0.00839
Cu2 0.03686 0.05970 -0.11885
Cu3 0.00183 -0.00031 -0.00819
Cu4 0.00023 0.00021 -0.00152
Cu5 0.00022 -0.00029 -0.00018
Cu6 0.00071 -0.00059 -0.00177
Br1 -0.00008 -0.00070 -0.00057
Br2 0.00101 -0.00051 0.00024
Br3 -0.00151 -0.00024 0.00037
Br4 -0.00018 -0.00127 0.00040
Br5 -0.01981 0.00848 0.02538
Br6 0.00104 -0.00044 0.00027
Br7 -0.00014 -0.00040 0.00074
Br8 0.00075 0.00074 0.00063
Br9 -0.00030 -0.00068 -0.00141
Br10 0.00009 -0.00113 -0.00060
Br11 -0.01933 0.00997 0.02796
Br12 -0.00019 -0.04144 0.03919
Br13 -0.00030 -0.03887 0.03865
Br14 0.00035 0.00048 -0.00055
Br15 -0.00017 0.00030 -0.00049
Br16 -0.00015 0.00058 -0.00046
Br17 0.00063 -0.00003 0.00075
Br18 0.00054 0.00106 -0.00115
Br19 -0.00038 0.00153 -0.00030
Br20 -0.00060 0.00059 0.00022
Br21 -0.00005 -0.00216 -0.00014
Br22 -0.00075 0.00007 -0.00079
Br23 0.00049 0.00040 -0.00067
Br24 -0.00061 -0.00060 0.00066
Br25 -0.00104 0.00095 0.00266
Br26 0.00057 0.00071 -0.00031
Br27 -0.00019 0.00062 0.00151
Br28 0.00015 0.00038 -0.00088
Br29 -0.00078 -0.00185 -0.00087
Br30 -0.00068 -0.00046 0.00040
Br31 0.00006 -0.00003 -0.00025
Br32 0.00012 0.00095 -0.00150
Br33 -0.00057 0.00066 0.00081
Br34 0.00011 -0.00167 0.00076
Br35 0.00084 -0.00005 0.00004
Br36 0.00017 -0.00015 0.00032
Br37 0.00051 0.00278 -0.00126
Br38 -0.00021 0.00059 0.00111
Br39 0.00010 0.00091 -0.00008
Br40 -0.00032 -0.00047 0.00041
Br41 0.00057 -0.00149 0.00139
Br42 -0.00001 0.00039 0.00111
Pb1 0.00001 0.00065 0.00198
Pb2 -0.00005 0.00035 0.00054
Pb3 -0.00011 0.00042 0.00050
Pb4 -0.00003 -0.00055 0.00105
Pb5 -0.00022 -0.00099 -0.00034
Pb6 0.00002 0.00072 0.00086

Cu2 moved by 0.00027 0.00364 -0.01455; energy -229502.542017
B1 0.00011 -0.00011 -0.00143
B2 -0.00010 -0.00125 -0.00047
B3 -0.00161 0.00002 -0.00018
B4 0.00054 -0.00014 -0.00011
B5 -0.00175 0.00141 -0.00316
B6 0.00033 0.00202 -0.00145
Cu1 -0.00178 0.00021 0.00829
Cu2 -0.03576 -0.05977 0.11886
Cu3 -0.00170 -0.00048 0.00846
Cu4 -0.00066 0.00114 0.00083
Cu5 0.00000 0.00074 -0.00013
Cu6 -0.00028 0.00040 0.00069
Br1 0.00004 -0.00013 0.00056
Br2 0.00033 0.00121 0.00058
Br3 -0.00050 -0.00135 0.00066
Br4 -0.00017 -0.00109 0.00076
Br5 0.02023 -0.00947 -0.02739
Br6 0.00100 -0.00018 0.00067
Br7 -0.00006 -0.00042 0.00097
Br8 0.00009 -0.00073 0.00051
Br9 -0.00030 -0.00065 -0.00068
Br10 0.00009 -0.00151 0.00022
Br11 0.01944 -0.01117 -0.02664
Br12 0.00147 0.03783 -0.04047
Br13 0.00041 0.03907 -0.03839
Br14 0.00034 0.00056 -0.00009
Br15 -0.00018 0.00034 -0.00041
Br16 -0.00021 0.00047 -0.00037
Br17 0.00045 0.00001 0.00050
Br18 0.00053 0.00107 -0.00060
Br19 -0.00011 0.00080 -0.00048
Br20 -0.00046 0.00022 0.00026
Br21 -0.00007 -0.00180 0.00025
Br22 -0.00051 -0.00013 -0.00045
Br23 0.00049 0.00048 -0.00034
Br24 -0.00061 -0.00055 0.00106
Br25 -0.00055 -0.00034 0.00071
Br26 0.00015 0.00223 -0.00287
Br27 -0.00027 0.00046 0.00145
Br28 0.00014 0.00020 -0.00027
Br29 -0.00027 -0.00195 0.00040
Br30 -0.00037 -0.00120 0.00044
Br31 0.00003 0.00002 -0.00014
Br32 0.00012 0.00115 -0.00071
Br33 0.00042 -0.00081 -0.00116
Br34 0.00044 -0.00066 0.00076
Br35 0.00021 -0.00007 0.00186
Br36 0.00047 0.00042 0.00005
Br37 0.00050 0.00302 -0.00066
Br38 -0.00022 0.00054 0.00185
Br39 0.00036 0.00019 -0.00029
Br40 -0.00021 -0.00101 0.00024
Br41 0.00039 -0.00065 -0.00126
Br42 -0.00001 0.00012 0.00199
Pb1 0.00000 0.00117 0.00005
Pb2 -0.00005 0.00016 -0.00020
Pb3 -0.00011 0.00043 -0.00030
Pb4 -0.00002 -0.00021 -0.00043
Pb5 -0.00021 -0.00117 -0.00154
Pb6 0.00002 0.00086 -0.00088

Cu3 moved by 0.01500 -0.00001 0.00005; energy -229502.542555
B1 0.00055 -0.00048 -0.00103
B2 -0.00063 0.00055 -0.00008
B3 -0.00146 0.00068 -0.00009
B4 0.00044 -0.00066 -0.00021
B5 -0.00190 0.00184 -0.00239
B6 0.00127 0.00087 -0.00034
Cu1 0.00031 -0.00104 0.00017
Cu2 0.00085 -0.00185 0.00138
Cu3 -0.05894 0.03867 0.04395
Cu4 -0.00027 -0.00114 0.00101
Cu5 0.00001 -0.00027 0.00009
Cu6 0.00026 -0.00044 -0.00050
Br1 0.00003 -0.00045 0.00016
Br2 0.00078 0.00009 0.00049
Br3 -0.00104 -0.00072 0.00048
Br4 -0.00017 -0.00115 0.00070
Br5 0.00545 -0.00043 -0.00230
Br6 0.00096 -0.00050 0.00046
Br7 -0.00018 -0.00041 0.00072
Br8 -0.00001 -0.00033 0.00132
Br9 -0.00030 -0.00070 -0.00096
Br10 0.00009 -0.00143 -0.00011
Br11 -0.00031 -0.00046 0.00069
Br12 0.00152 -0.00123 -0.00171
Br13 0.02522 -0.01918 -0.02360
Br14 0.00034 0.00048 -0.00026
Br15 -0.00023 0.00044 -0.00023
Br16 -0.00010 0.00089 -0.00043
Br17 0.00057 -0.00019 0.00066
Br18 0.00054 0.00111 -0.00080
Br19 -0.00028 0.00114 -0.00065
Br20 -0.00054 0.00041 0.00022
Br21 -0.00007 -0.00192 0.00014
Br22 -0.00083 0.00017 -0.00069
Br23 0.00049 0.00046 -0.00048
Br24 -0.00061 -0.00053 0.00096
Br25 0.00439 0.00079 0.00088
Br26 0.02282 -0.01427 -0.02158
Br27 0.00035 -0.00046 0.00126
Br28 0.00014 0.00034 -0.00045
Br29 -0.00054 -0.00188 -0.00026
Br30 -0.00054 -0.00077 0.00044
Br31 0.00006 0.00007 -0.00021
Br32 0.00012 0.00103 -0.00106
Br33 -0.00002 -0.00004 -0.00022
Br34 0.00033 -0.00098 0.00083
Br35 0.00035 -0.00018 0.00137
Br36 0.00038 0.00024 0.00015
Br37 0.00050 0.00296 -0.00083
Br38 -0.00021 0.00059 0.00160
Br39 0.00029 0.00064 -0.00023
Br40 -0.00029 -0.00062 0.00034
Br41 0.00047 -0.00097 0.00007
Br42 -0.00001 0.00020 0.00165
Pb1 0.00000 0.00107 0.00072
Pb2 -0.00005 0.00023 -0.00009
Pb3 -0.00011 0.00043 0.00005
Pb4 -0.00002 -0.00043 0.00015
Pb5 -0.00021 -0.00118 -0.00119
Pb6 0.00001 0.00091 -0.00017

Cu3 moved by -0.01500 0.00001 -0.00005; energy -229502.542553
B1 0.00014 -0.00034 -0.00124
B2 -0.00015 -0.00037 0.00051
B3 -0.00122 0.00141 0.00012
B4 0.00055 0.00040 0.00022
B5 -0.00287 0.00026 -0.00127
B6 0.00108 0.00121 -0.00040
Cu1 0.00049 -0.00007 -0.00026
Cu2 0.00019 0.00170 -0.00133
Cu3 0.05907 -0.03950 -0.04357
Cu4 -0.00015 0.00249 -0.00172
Cu5 0.00021 0.00072 -0.00040
Cu6 0.00016 0.00026 -0.00058
Br1 -0.00007 -0.00038 -0.00016
Br2 0.00056 0.00062 0.00034
Br3 -0.00096 -0.00087 0.00056
Br4 -0.00017 -0.00121 0.00046
Br5 -0.00429 -0.00090 -0.00026
Br6 0.00108 -0.00011 0.00049
Br7 -0.00003 -0.00041 0.00099
Br8 0.00084 0.00035 -0.00018
Br9 -0.00029 -0.00063 -0.00113
Br10 0.00009 -0.00120 -0.00027
Br11 -0.00034 -0.00016 0.00113
Br12 -0.00020 0.00045 -0.00139
Br13 -0.02397 0.01554 0.02415
Br14 0.00034 0.00057 -0.00038
Br15 -0.00012 0.00020 -0.00068
Br16 -0.00026 0.00017 -0.00040
Br17 0.00051 0.00018 0.00058
Br18 0.00054 0.00102 -0.00095
Br19 -0.00022 0.00121 -0.00013
Br20 -0.00052 0.00041 0.00027
Br21 -0.00006 -0.00204 -0.00002
Br22 -0.00044 -0.00023 -0.00056
Br23 0.00049 0.00043 -0.00052
Br24 -0.00061 -0.00061 0.00076
Br25 -0.00599 -0.00033 0.00264
Br26 -0.02320 0.01830 0.01969
Br27 -0.00081 0.00155 0.00171
Br28 0.00015 0.00024 -0.00070
Br29 -0.00051 -0.00193 -0.00022
Br30 -0.00050 -0.00090 0.00040
Br31 0.00002 -0.00008 -0.00018
Br32 0.00012 0.00107 -0.00115
Br33 -0.00012 -0.00012 -0.00015
Br34 0.00021 -0.00135 0.00069
Br35 0.00071 0.00005 0.00052
Br36 0.00026 0.00002 0.00022
Br37 0.00051 0.00284 -0.00108
Br38 -0.00021 0.00055 0.00136
Br39 0.00018 0.00046 -0.00013
Br40 -0.00024 -0.00085 0.00031
Br41 0.00047 -0.00120 0.00007
Br42 -0.00001 0.00032 0.00145
Pb1 0.00001 0.00075 0.00130
Pb2 -0.00005 0.00028 0.00043
Pb3 -0.00011 0.00041 0.00013
Pb4 -0.00003 -0.00033 0.00047
Pb5 -0.00022 -0.00097 -0.00070
Pb6 0.00002 0.00067 0.00015

Cu3 moved by -0.00057 0.01499 -0.00004; energy -229502.541919
B1 -0.00115 0.00079 -0.00277
B2 0.00075 -0.00283 -0.00015
B3 -0.00097 0.00223 0.00031
B4 0.00041 0.00067 0.00066
B5 -0.00361 -0.00134 -0.00069
B6 0.00037 0.00212 -0.00106
Cu1 -0.00013 0.00196 0.00012
Cu2 -0.00144 0.00774 0.00198
Cu3 0.04108 -0.14157 0.02303
Cu4 -0.00206 0.00859 0.00131
Cu5 -0.00041 0.00275 -0.00005
Cu6 -0.00024 0.00219 -0.00050
Br1 -0.00013 0.00000 0.00023
Br2 0.00022 0.00201 0.00097
Br3 -0.00061 -0.00133 0.00093
Br4 -0.00017 -0.00115 0.00047
Br5 0.00177 0.04093 -0.03104
Br6 0.00134 0.00068 0.00028
Br7 0.00031 -0.00044 0.00188
Br8 0.00110 0.00104 -0.00028
Br9 -0.00029 -0.00048 -0.00091
Br10 0.00008 -0.00112 0.00006
Br11 -0.00105 -0.00013 0.00055
Br12 0.00004 -0.00057 -0.00170
Br13 -0.01815 0.01747 0.01921
Br14 0.00034 0.00065 -0.00017
Br15 0.00000 0.00012 -0.00100
Br16 -0.00035 -0.00012 -0.00042
Br17 0.00012 0.00102 0.00070
Br18 0.00054 0.00096 -0.00090
Br19 -0.00100 0.00143 -0.00068
Br20 -0.00034 -0.00001 0.00035
Br21 -0.00003 -0.00219 -0.00025
Br22 0.00020 -0.00110 0.00010
Br23 0.00049 0.00039 -0.00031
Br24 -0.00060 -0.00079 0.00083
Br25 0.00092 0.04337 -0.03019
Br26 -0.01785 0.01968 0.01571
Br27 -0.00081 0.00068 0.00146
Br28 0.00015 0.00011 -0.00072
Br29 -0.00035 -0.00201 0.00014
Br30 -0.00034 -0.00130 0.00038
Br31 0.00008 0.00001 -0.00030
Br32 0.00013 0.00118 -0.00080
Br33 0.00003 -0.00099 -0.00013
Br34 0.00005 -0.00190 0.00060
Br35 0.00077 0.00031 0.00052
Br36 0.00015 -0.00017 0.00031
Br37 0.00051 0.00281 -0.00116
Br38 -0.00022 0.00055 0.00142
Br39 0.00035 -0.00042 -0.00022
Br40 -0.00013 -0.00166 0.00021
Br41 0.00056 -0.00204 0.00002
Br42 -0.00001 0.00027 0.00170
Pb1 0.00001 0.00059 0.00092
Pb2 -0.00005 0.00027 0.00045
Pb3 -0.00010 0.00057 -0.00049
Pb4 -0.00003 -0.00016 0.00025
Pb5 -0.00023 -0.00087 -0.00059
Pb6 0.00002 0.00057 -0.00055

Cu3 moved by 0.00057 -0.01499 0.00004; energy -229502.541931
B1 0.00183 -0.00161 0.00049
B2 -0.00153 0.00302 0.00059
B3 -0.00170 -0.00014 -0.00029
B4 0.00057 -0.00094 -0.00065
B5 -0.00117 0.00343 -0.00297
B6 0.00198 -0.00006 0.00032
Cu1 0.00093 -0.00308 -0.00020
Cu2 0.00249 -0.00790 -0.00195
Cu3 -0.04095 0.14082 -0.02280
Cu4 0.00162 -0.00722 -0.00200
Cu5 0.00063 -0.00229 -0.00025
Cu6 0.00066 -0.00237 -0.00059
Br1 0.00009 -0.00083 -0.00023
Br2 0.00112 -0.00130 -0.00015
Br3 -0.00140 -0.00027 0.00011
Br4 -0.00018 -0.00120 0.00069
Br5 -0.00052 -0.04507 0.03090
Br6 0.00070 -0.00128 0.00067
Br7 -0.00052 -0.00038 -0.00017
Br8 -0.00027 -0.00100 0.00142
Br9 -0.00031 -0.00085 -0.00118
Br10 0.00010 -0.00152 -0.00043
Br11 0.00040 -0.00051 0.00128
Br12 0.00129 -0.00024 -0.00140
Br13 0.01909 -0.02037 -0.01800
Br14 0.00035 0.00039 -0.00047
Br15 -0.00034 0.00051 0.00009
Br16 -0.00001 0.00117 -0.00042
Br17 0.00096 -0.00104 0.00053
Br18 0.00054 0.00118 -0.00085
Br19 0.00051 0.00092 -0.00012
Br20 -0.00071 0.00083 0.00013
Br21 -0.00010 -0.00177 0.00037
Br22 -0.00146 0.00103 -0.00134
Br23 0.00049 0.00050 -0.00070
Br24 -0.00062 -0.00035 0.00090
Br25 -0.00256 -0.04024 0.03132
Br26 0.01772 -0.01632 -0.01816
Br27 0.00034 0.00043 0.00152
Br28 0.00014 0.00047 -0.00043
Br29 -0.00070 -0.00180 -0.00062
Br30 -0.00070 -0.00037 0.00046
Br31 0.00001 -0.00001 -0.00009
Br32 0.00011 0.00092 -0.00141
Br33 -0.00017 0.00084 -0.00024
Br34 0.00049 -0.00043 0.00092
Br35 0.00028 -0.00043 0.00138
Br36 0.00049 0.00043 0.00007
Br37 0.00050 0.00299 -0.00076
Br38 -0.00021 0.00059 0.00155
Br39 0.00012 0.00153 -0.00014
Br40 -0.00040 0.00018 0.00044
Br41 0.00039 -0.00013 0.00013
Br42 -0.00001 0.00024 0.00140
Pb1 0.00000 0.00124 0.00111
Pb2 -0.00004 0.00024 -0.00012
Pb3 -0.00012 0.00028 0.00068
Pb4 -0.00002 -0.00059 0.00038
Pb5 -0.00021 -0.00128 -0.00130
Pb6 0.00002 0.00102 0.00052

Cu3 moved by -0.00027 -0.00364 0.01455; energy -229502.542097
B1 0.00130 -0.00141 -0.00011
B2 0.00042 -0.00014 0.00177
B3 -0.00135 0.00113 0.00015
B4 0.00064 0.00065 0.00012
B5 -0.00227 0.00246 -0.00089
B6 0.00155 0.00061 0.00003
Cu1 0.00067 -0.00104 -0.00122
Cu2 0.00214 0.00005 -0.00829
Cu3 0.03443 0.05637 -0.10901
Cu4 0.00164 0.00050 -0.00871
Cu5 0.00047 -0.00028 -0.00124
Cu6 0.00031 -0.00061 -0.00063
Br1 -0.00033 -0.00048 -0.00105
Br2 0.00067 0.00017 0.00024
Br3 -0.00122 -0.00065 0.00033
Br4 -0.00018 -0.00132 0.00028
Br5 -0.00081 -0.03936 0.03628
Br6 0.00077 -0.00122 0.00020
Br7 -0.00035 -0.00037 0.00024
Br8 0.00023 0.00009 0.00085
Br9 -0.00031 -0.00076 -0.00149
Br10 0.00009 -0.00115 -0.00068
Br11 0.00015 -0.00119 0.00192
Br12 0.00051 0.00061 -0.00081
Br13 -0.01845 0.00757 0.02690
Br14 0.00035 0.00053 -0.00070
Br15 -0.00015 0.00017 -0.00060
Br16 -0.00022 0.00017 -0.00044
Br17 0.00000 0.00066 0.00034
Br18 0.00054 0.00103 -0.00106
Br19 0.00016 0.00032 0.00062
Br20 -0.00071 0.00084 0.00022
Br21 -0.00006 -0.00200 0.00002
Br22 -0.00117 0.00055 -0.00099
Br23 0.00049 0.00043 -0.00078
Br24 -0.00061 -0.00050 0.00055
Br25 -0.00245 -0.03467 0.03798
Br26 -0.01685 0.00975 0.02245
Br27 -0.00051 0.00139 0.00210
Br28 0.00015 0.00028 -0.00080
Br29 -0.00060 -0.00188 -0.00043
Br30 -0.00062 -0.00060 0.00041
Br31 -0.00005 -0.00026 -0.00009
Br32 0.00012 0.00102 -0.00153
Br33 -0.00007 0.00014 -0.00015
Br34 0.00027 -0.00114 0.00071
Br35 0.00070 -0.00033 0.00025
Br36 0.00031 0.00009 0.00015
Br37 0.00051 0.00280 -0.00117
Br38 -0.00021 0.00053 0.00121
Br39 0.00022 0.00078 -0.00010
Br40 -0.00029 -0.00053 0.00043
Br41 0.00046 -0.00086 0.00017
Br42 -0.00001 0.00047 0.00109
Pb1 0.00001 0.00078 0.00200
Pb2 -0.00005 0.00037 0.00076
Pb3 -0.00011 0.00026 0.00085
Pb4 -0.00003 -0.00041 0.00079
Pb5 -0.00022 -0.00097 -0.00052
Pb6 0.00001 0.00052 0.00108

Cu3 moved by 0.00027 0.00364 -0.01455; energy -229502.542089
B1 -0.00060 0.00058 -0.00216
B2 -0.00120 0.00032 -0.00135
B3 -0.00133 0.00097 -0.00012
B4 0.00034 -0.00093 -0.00011
B5 -0.00251 -0.00038 -0.00277
B6 0.00080 0.00146 -0.00077
Cu1 0.00013 -0.00007 0.00113
Cu2 -0.00107 -0.00021 0.00833
Cu3 -0.03444 -0.05716 0.10947
Cu4 -0.00209 0.00086 0.00803
Cu5 -0.00025 0.00073 0.00094
Cu6 0.00012 0.00043 -0.00046
Br1 0.00028 -0.00034 0.00106
Br2 0.00067 0.00054 0.00059
Br3 -0.00079 -0.00095 0.00072
Br4 -0.00016 -0.00103 0.00088
Br5 0.00194 0.03515 -0.03712
Br6 0.00127 0.00061 0.00075
Br7 0.00014 -0.00045 0.00146
Br8 0.00062 -0.00006 0.00028
Br9 -0.00029 -0.00057 -0.00060
Br10 0.00009 -0.00149 0.00031
Br11 -0.00082 0.00062 -0.00010
Br12 0.00078 -0.00137 -0.00228
Br13 0.01934 -0.01071 -0.02541
Br14 0.00033 0.00052 0.00006
Br15 -0.00019 0.00047 -0.00030
Br16 -0.00013 0.00089 -0.00040
Br17 0.00107 -0.00067 0.00090
Br18 0.00053 0.00110 -0.00069
Br19 -0.00064 0.00197 -0.00140
Br20 -0.00035 -0.00003 0.00026
Br21 -0.00006 -0.00196 0.00010
Br22 -0.00010 -0.00060 -0.00026
Br23 0.00049 0.00045 -0.00023
Br24 -0.00061 -0.00065 0.00117
Br25 0.00095 0.03801 -0.03628
Br26 0.01690 -0.00625 -0.02527
Br27 0.00008 -0.00035 0.00086
Br28 0.00014 0.00030 -0.00035
Br29 -0.00045 -0.00192 -0.00005
Br30 -0.00042 -0.00107 0.00043
Br31 0.00014 0.00025 -0.00030
Br32 0.00012 0.00108 -0.00067
Br33 -0.00007 -0.00029 -0.00022
Br34 0.00027 -0.00119 0.00080
Br35 0.00035 0.00022 0.00164
Br36 0.00033 0.00016 0.00022
Br37 0.00050 0.00300 -0.00075
Br38 -0.00022 0.00060 0.00175
Br39 0.00025 0.00032 -0.00026
Br40 -0.00023 -0.00096 0.00022
Br41 0.00048 -0.00130 -0.00003
Br42 -0.00001 0.00004 0.00202
Pb1 0.00001 0.00104 0.00001
Pb2 -0.00004 0.00014 -0.00043
Pb3 -0.00011 0.00059 -0.00066
Pb4 -0.00002 -0.00034 -0.00016
Pb5 -0.00021 -0.00119 -0.00137
Pb6 0.00002 0.00106 -0.00111

Cu4 moved by 0.01500 -0.00001 0.00005; energy -229502.542518
B1 -0.00003 0.00000 -0.00140
B2 -0.00046 0.00029 0.00035
B3 -0.00144 0.00086 0.00003
B4 0.00078 0.00009 -0.00065
B5 -0.00246 0.00026 -0.00208
B6 0.00126 0.00074 -0.00046
Cu1 0.00046 -0.00094 -0.00006
Cu2 0.00051 -0.00084 0.00028
Cu3 0.00001 -0.00227 0.00157
Cu4 -0.06360 0.03981 0.05256
Cu5 0.00087 -0.00291 0.00140
Cu6 0.00004 -0.00069 -0.00019
Br1 0.00001 -0.00046 0.00003
Br2 0.00070 0.00027 0.00039
Br3 -0.00104 -0.00070 0.00049
Br4 -0.00017 -0.00118 0.00069
Br5 0.00137 -0.00129 -0.00152
Br6 0.00117 0.00026 0.00055
Br7 -0.00006 -0.00046 0.00096
Br8 0.00048 0.00015 0.00053
Br9 -0.00030 -0.00064 -0.00090
Br10 0.00009 -0.00139 -0.00010
Br11 -0.00035 -0.00014 0.00092
Br12 0.00061 -0.00014 -0.00157
Br13 0.00018 -0.00137 0.00074
Br14 0.00034 0.00042 -0.00023
Br15 -0.00030 0.00032 -0.00014
Br16 -0.00016 0.00052 -0.00028
Br17 0.00073 -0.00017 0.00064
Br18 0.00054 0.00112 -0.00076
Br19 0.02528 -0.01792 -0.02457
Br20 -0.00042 0.00015 0.00021
Br21 -0.00004 -0.00195 0.00003
Br22 -0.00031 -0.00010 -0.00039
Br23 0.00049 0.00043 -0.00045
Br24 -0.00061 -0.00062 0.00097
Br25 0.02425 -0.01943 -0.02297
Br26 0.00568 0.00382 -0.00466
Br27 0.00488 0.00386 -0.00204
Br28 0.00014 0.00032 -0.00046
Br29 -0.00052 -0.00185 -0.00017
Br30 -0.00056 -0.00070 0.00048
Br31 -0.00001 -0.00024 0.00016
Br32 0.00012 0.00106 -0.00106
Br33 -0.00011 0.00014 -0.00021
Br34 0.00030 -0.00109 0.00078
Br35 0.00044 0.00009 0.00123
Br36 0.00038 0.00022 0.00017
Br37 0.00050 0.00295 -0.00087
Br38 -0.00022 0.00062 0.00161
Br39 0.00080 0.00050 -0.00049
Br40 -0.00025 -0.00030 -0.00017
Br41 0.00044 -0.00081 0.00005
Br42 -0.00001 0.00026 0.00168
Pb1 0.00001 0.00093 0.00068
Pb2 -0.00005 0.00034 -0.00013
Pb3 -0.00011 0.00053 -0.00007
Pb4 -0.00002 -0.00047 0.00008
Pb5 -0.00021 -0.00116 -0.00111
Pb6 0.00001 0.00085 -0.00014

Cu4 moved by -0.01500 0.00001 -0.00005; energy -229502.542524
B1 0.00072 -0.00079 -0.00087
B2 -0.00032 -0.00009 0.00007
B3 -0.00124 0.00123 0.00000
B4 0.00020 -0.00036 0.00066
B5 -0.00232 0.00183 -0.00158
B6 0.00109 0.00132 -0.00029
Cu1 0.00034 -0.00019 -0.00003
Cu2 0.00054 0.00069 -0.00025
Cu3 0.00013 0.00141 -0.00129
Cu4 0.06329 -0.03855 -0.05331
Cu5 -0.00062 0.00338 -0.00171
Cu6 0.00039 0.00051 -0.00090
Br1 -0.00005 -0.00037 -0.00003
Br2 0.00064 0.00044 0.00044
Br3 -0.00096 -0.00089 0.00055
Br4 -0.00017 -0.00117 0.00046
Br5 -0.00021 -0.00020 -0.00091
Br6 0.00088 -0.00086 0.00039
Br7 -0.00015 -0.00037 0.00075
Br8 0.00036 -0.00012 0.00061
Br9 -0.00030 -0.00069 -0.00118
Br10 0.00009 -0.00124 -0.00028
Br11 -0.00031 -0.00047 0.00090
Br12 0.00070 -0.00064 -0.00152
Br13 -0.00007 -0.00119 0.00121
Br14 0.00034 0.00062 -0.00041
Br15 -0.00005 0.00032 -0.00076
Br16 -0.00019 0.00054 -0.00055
Br17 0.00035 0.00015 0.00061
Br18 0.00054 0.00101 -0.00099
Br19 -0.02693 0.02140 0.02525
Br20 -0.00063 0.00065 0.00027
Br21 -0.00008 -0.00201 0.00008
Br22 -0.00095 0.00004 -0.00085
Br23 0.00049 0.00045 -0.00055
Br24 -0.00061 -0.00053 0.00075
Br25 -0.02484 0.01897 0.02498
Br26 -0.00492 -0.00066 0.00134
Br27 -0.00538 -0.00295 0.00511
Br28 0.00015 0.00026 -0.00069
Br29 -0.00053 -0.00195 -0.00030
Br30 -0.00048 -0.00097 0.00036
Br31 0.00010 0.00023 -0.00055
Br32 0.00012 0.00104 -0.00115
Br33 -0.00004 -0.00029 -0.00016
Br34 0.00025 -0.00124 0.00074
Br35 0.00061 -0.00021 0.00065
Br36 0.00026 0.00004 0.00020
Br37 0.00051 0.00285 -0.00104
Br38 -0.00021 0.00051 0.00136
Br39 -0.00034 0.00061 0.00013
Br40 -0.00027 -0.00117 0.00082
Br41 0.00051 -0.00136 0.00009
Br42 -0.00001 0.00025 0.00143
Pb1 0.00000 0.00089 0.00133
Pb2 -0.00005 0.00017 0.00047
Pb3 -0.00011 0.00031 0.00025
Pb4 -0.00003 -0.00028 0.00054
Pb5 -0.00022 -0.00101 -0.00078
Pb6 0.00002 0.00073 0.00011

Cu4 moved by -0.00057 0.01499 -0.00004; energy -229502.541892
B1 0.00100 -0.00176 -0.00198
B2 -0.00146 0.00132 -0.00139
B3 -0.00068 0.00207 -0.00037
B4 -0.00040 -0.00144 0.00127
B5 -0.00250 0.00177 -0.00118
B6 0.00076 0.00218 -0.00025
Cu1 -0.00002 0.00153 -0.00003
Cu2 -0.00034 0.00255 0.00017
Cu3 -0.00173 0.00745 0.00184
Cu4 0.04107 -0.14641 0.01889
Cu5 -0.00318 0.01095 0.00150
Cu6 -0.00047 0.00268 -0.00036
Br1 0.00038 -0.00049 0.00123
Br2 0.00084 0.00006 0.00053
Br3 -0.00082 -0.00116 0.00072
Br4 -0.00017 -0.00102 0.00062
Br5 -0.00002 -0.00037 -0.00134
Br6 0.00087 -0.00100 0.00056
Br7 -0.00001 -0.00019 0.00147
Br8 0.00052 0.00007 0.00046
Br9 -0.00029 -0.00059 -0.00110
Br10 0.00008 -0.00114 0.00001
Br11 -0.00006 -0.00129 0.00075
Br12 0.00086 -0.00138 -0.00152
Br13 -0.00091 -0.00080 0.00080
Br14 0.00033 0.00075 -0.00006
Br15 0.00010 0.00047 -0.00105
Br16 -0.00009 0.00089 -0.00076
Br17 0.00108 -0.00127 0.00082
Br18 0.00054 0.00095 -0.00106
Br19 -0.02122 0.02167 0.02017
Br20 -0.00099 0.00151 0.00060
Br21 -0.00018 -0.00211 0.00026
Br22 -0.00100 -0.00005 -0.00046
Br23 0.00048 0.00052 -0.00021
Br24 -0.00061 -0.00061 0.00096
Br25 -0.01992 0.02067 0.02109
Br26 0.00316 0.04305 -0.03071
Br27 0.00346 0.04528 -0.03119
Br28 0.00014 0.00023 -0.00069
Br29 -0.00054 -0.00208 -0.00042
Br30 -0.00031 -0.00147 0.00029
Br31 0.00056 0.00087 -0.00074
Br32 0.00011 0.00102 -0.00088
Br33 0.00024 -0.00147 -0.00013
Br34 0.00009 -0.00168 0.00071
Br35 0.00072 -0.00022 0.00032
Br36 -0.00005 -0.00034 0.00044
Br37 0.00051 0.00279 -0.00104
Br38 -0.00021 0.00041 0.00133
Br39 0.00035 -0.00041 -0.00058
Br40 -0.00045 -0.00167 0.00007
Br41 0.00082 -0.00236 0.00004
Br42 0.00000 0.00005 0.00157
Pb1 0.00000 0.00082 0.00122
Pb2 -0.00004 -0.00003 0.00023
Pb3 -0.00010 0.00028 -0.00052
Pb4 -0.00003 -0.00013 0.00063
Pb5 -0.00022 -0.00085 -0.00087
Pb6 0.00002 0.00092 -0.00069

Cu4 moved by 0.00057 -0.01499 0.00004; energy -229502.541872
B1 -0.00032 0.00096 -0.00030
B2 0.00069 -0.00114 0.00183
B3 -0.00200 0.00002 0.00040
B4 0.00139 0.00119 -0.00128
B5 -0.00228 0.00033 -0.00249
B6 0.00159 -0.00012 -0.00049
Cu1 0.00083 -0.00267 -0.00006
Cu2 0.00139 -0.00271 -0.00013
Cu3 0.00190 -0.00835 -0.00157
Cu4 -0.04144 0.14761 -0.01951
Cu5 0.00335 -0.01038 -0.00181
Cu6 0.00090 -0.00288 -0.00072
Br1 -0.00043 -0.00034 -0.00123
Br2 0.00050 0.00065 0.00029
Br3 -0.00118 -0.00044 0.00032
Br4 -0.00018 -0.00134 0.00054
Br5 0.00120 -0.00113 -0.00110
Br6 0.00118 0.00038 0.00038
Br7 -0.00020 -0.00063 0.00023
Br8 0.00032 -0.00005 0.00068
Br9 -0.00031 -0.00074 -0.00099
Br10 0.00010 -0.00149 -0.00039
Br11 -0.00059 0.00068 0.00107
Br12 0.00046 0.00061 -0.00157
Br13 0.00102 -0.00176 0.00117
Br14 0.00035 0.00029 -0.00058
Br15 -0.00044 0.00017 0.00015
Br16 -0.00027 0.00017 -0.00007
Br17 -0.00001 0.00126 0.00042
Br18 0.00053 0.00118 -0.00069
Br19 0.01980 -0.01894 -0.02009
Br20 -0.00006 -0.00071 -0.00012
Br21 0.00006 -0.00185 -0.00015
Br22 -0.00025 -0.00002 -0.00077
Br23 0.00050 0.00037 -0.00080
Br24 -0.00061 -0.00053 0.00077
Br25 0.01919 -0.02045 -0.01857
Br26 -0.00254 -0.04262 0.02977
Br27 -0.00378 -0.04159 0.03185
Br28 0.00014 0.00036 -0.00047
Br29 -0.00051 -0.00172 -0.00005
Br30 -0.00073 -0.00019 0.00056
Br31 -0.00047 -0.00089 0.00036
Br32 0.00012 0.00108 -0.00133
Br33 -0.00038 0.00132 -0.00024
Br34 0.00045 -0.00065 0.00081
Br35 0.00034 0.00009 0.00157
Br36 0.00069 0.00060 -0.00007
Br37 0.00050 0.00301 -0.00088
Br38 -0.00022 0.00072 0.00164
Br39 0.00011 0.00154 0.00021
Br40 -0.00010 0.00022 0.00060
Br41 0.00013 0.00020 0.00010
Br42 -0.00001 0.00046 0.00153
Pb1 0.00001 0.00100 0.00080
Pb2 -0.00005 0.00054 0.00010
Pb3 -0.00012 0.00056 0.00071
Pb4 -0.00002 -0.00062 0.00000
Pb5 -0.00021 -0.00131 -0.00101
Pb6 0.00001 0.00066 0.00067

Cu4 moved by -0.00027 -0.00364 0.01455; energy -229502.542034
B1 0.00106 -0.00108 0.00038
B2 0.00049 -0.00090 0.00141
B3 -0.00158 0.00075 0.00030
B4 0.00051 0.00093 0.00069
B5 -0.00215 0.00206 -0.00154
B6 0.00123 0.00101 -0.00024
Cu1 0.00050 -0.00103 -0.00007
Cu2 0.00101 -0.00062 -0.00118
Cu3 0.00189 -0.00068 -0.00825
Cu4 0.04318 0.05558 -0.11700
Cu5 0.00241 -0.00070 -0.00830
Cu6 0.00062 -0.00061 -0.00179
Br1 -0.00025 -0.00035 -0.00073
Br2 0.00049 0.00075 0.00036
Br3 -0.00101 -0.00081 0.00047
Br4 -0.00017 -0.00128 0.00020
Br5 0.00034 -0.00016 -0.00040
Br6 0.00092 -0.00078 0.00038
Br7 -0.00040 -0.00042 -0.00011
Br8 0.00026 -0.00027 0.00070
Br9 -0.00030 -0.00080 -0.00136
Br10 0.00009 -0.00129 -0.00057
Br11 -0.00047 0.00003 0.00102
Br12 0.00069 -0.00028 -0.00147
Br13 0.00042 -0.00210 0.00225
Br14 0.00035 0.00065 -0.00077
Br15 -0.00006 0.00010 -0.00097
Br16 -0.00023 -0.00025 -0.00030
Br17 0.00011 0.00063 0.00045
Br18 0.00054 0.00098 -0.00105
Br19 -0.02230 0.01323 0.02753
Br20 -0.00056 0.00043 0.00012
Br21 -0.00003 -0.00196 -0.00005
Br22 -0.00096 0.00066 -0.00084
Br23 0.00049 0.00043 -0.00088
Br24 -0.00061 -0.00039 0.00046
Br25 -0.02020 0.01122 0.02833
Br26 -0.00292 -0.03689 0.03627
Br27 -0.00376 -0.03736 0.03886
Br28 0.00015 0.00026 -0.00080
Br29 -0.00053 -0.00191 -0.00027
Br30 -0.00056 -0.00076 0.00036
Br31 0.00007 -0.00017 -0.00028
Br32 0.00012 0.00104 -0.00138
Br33 -0.00017 0.00028 -0.00013
Br34 0.00035 -0.00098 0.00075
Br35 0.00055 -0.00023 0.00072
Br36 0.00043 0.00025 0.00002
Br37 0.00051 0.00286 -0.00112
Br38 -0.00021 0.00054 0.00127
Br39 -0.00008 0.00140 0.00094
Br40 -0.00024 -0.00111 0.00162
Br41 0.00042 -0.00086 0.00013
Br42 -0.00001 0.00036 0.00123
Pb1 0.00000 0.00099 0.00165
Pb2 -0.00005 0.00019 0.00100
Pb3 -0.00011 0.00018 0.00107
Pb4 -0.00003 -0.00029 0.00069
Pb5 -0.00022 -0.00108 -0.00054
Pb6 0.00001 0.00059 0.00077

Cu4 moved by 0.00027 0.00364 -0.01455; energy -229502.542049
B1 -0.00038 0.00028 -0.00266
B2 -0.00127 0.00109 -0.00098
B3 -0.00110 0.00135 -0.00027
B4 0.00048 -0.00118 -0.00068
B5 -0.00263 0.00004 -0.00212
B6 0.00112 0.00105 -0.00050
Cu1 0.00030 -0.00009 -0.00001
Cu2 0.00003 0.00048 0.00121
Cu3 -0.00171 -0.00021 0.00853
Cu4 -0.04366 -0.05420 0.11632
Cu5 -0.00215 0.00111 0.00800
Cu6 -0.00020 0.00043 0.00070
Br1 0.00021 -0.00047 0.00074
Br2 0.00086 -0.00004 0.00046
Br3 -0.00099 -0.00079 0.00058
Br4 -0.00017 -0.00107 0.00096
Br5 0.00081 -0.00133 -0.00200
Br6 0.00113 0.00017 0.00057
Br7 0.00020 -0.00040 0.00183
Br8 0.00058 0.00030 0.00044
Br9 -0.00029 -0.00053 -0.00073
Br10 0.00009 -0.00135 0.00019
Br11 -0.00018 -0.00064 0.00080
Br12 0.00063 -0.00051 -0.00162
Br13 -0.00031 -0.00042 -0.00031
Br14 0.00034 0.00040 0.00013
Br15 -0.00029 0.00054 0.00007
Br16 -0.00013 0.00130 -0.00054
Br17 0.00096 -0.00065 0.00079
Br18 0.00054 0.00115 -0.00070
Br19 0.02103 -0.01032 -0.02788
Br20 -0.00050 0.00037 0.00036
Br21 -0.00010 -0.00200 0.00016
Br22 -0.00030 -0.00073 -0.00038
Br23 0.00049 0.00046 -0.00013
Br24 -0.00061 -0.00076 0.00126
Br25 0.01933 -0.01119 -0.02537
Br26 0.00344 0.03718 -0.03783
Br27 0.00357 0.04117 -0.03755
Br28 0.00014 0.00033 -0.00035
Br29 -0.00052 -0.00189 -0.00021
Br30 -0.00049 -0.00090 0.00047
Br31 0.00002 0.00015 -0.00011
Br32 0.00011 0.00106 -0.00082
Br33 0.00003 -0.00044 -0.00024
Br34 0.00020 -0.00135 0.00077
Br35 0.00050 0.00011 0.00117
Br36 0.00021 0.00002 0.00035
Br37 0.00050 0.00294 -0.00080
Br38 -0.00022 0.00059 0.00169
Br39 0.00055 -0.00031 -0.00131
Br40 -0.00030 -0.00038 -0.00096
Br41 0.00052 -0.00130 0.00002
Br42 -0.00001 0.00016 0.00187
Pb1 0.00001 0.00084 0.00037
Pb2 -0.00005 0.00031 -0.00066
Pb3 -0.00011 0.00066 -0.00088
Pb4 -0.00002 -0.00047 -0.00007
Pb5 -0.00021 -0.00107 -0.00134
Pb6 0.00002 0.00099 -0.00080

Cu5 moved by 0.01500 -0.00001 0.00005; energy -229502.542537
B1 0.00003 0.00010 -0.00178
B2 -0.00029 -0.00006 0.00026
B3 -0.00152 0.00100 0.00008
B4 0.00065 0.00017 -0.00027
B5 -0.00246 0.00074 -0.00195
B6 0.00132 0.00045 -0.00058
Cu1 0.00023 -0.00123 0.00021
Cu2 0.00059 -0.00048 0.00002
Cu3 -0.00003 -0.00094 0.00037
Cu4 0.00051 -0.00256 0.00118
Cu5 -0.06141 0.04107 0.04739
Cu6 0.00121 -0.00326 0.00095
Br1 -0.00005 -0.00039 -0.00005
Br2 0.00064 0.00041 0.00042
Br3 -0.00104 -0.00070 0.00049
Br4 -0.00017 -0.00119 0.00062
Br5 0.00060 -0.00060 -0.00121
Br6 0.00106 -0.00015 0.00053
Br7 0.00001 -0.00044 0.00120
Br8 0.00046 0.00010 0.00055
Br9 -0.00030 -0.00061 -0.00094
Br10 0.00009 -0.00130 -0.00009
Br11 -0.00035 -0.00008 0.00092
Br12 0.00065 -0.00019 -0.00158
Br13 0.00002 -0.00106 0.00092
Br14 0.00034 0.00047 -0.00023
Br15 -0.00020 0.00030 -0.00035
Br16 -0.00028 0.00030 -0.00034
Br17 0.00048 0.00008 0.00061
Br18 0.00054 0.00109 -0.00076
Br19 0.00549 0.00270 -0.00306
Br20 -0.00052 0.00030 0.00025
Br21 0.00001 -0.00198 -0.00005
Br22 -0.00056 -0.00045 -0.00031
Br23 0.00049 0.00042 -0.00042
Br24 -0.00061 -0.00067 0.00093
Br25 -0.00091 0.00078 0.00117
Br26 0.00077 0.00110 -0.00174
Br27 0.02548 -0.01777 -0.02067
Br28 0.00014 0.00025 -0.00052
Br29 -0.00049 -0.00177 0.00000
Br30 -0.00066 -0.00042 0.00047
Br31 0.00004 0.00000 -0.00021
Br32 0.00012 0.00109 -0.00104
Br33 -0.00023 0.00047 -0.00056
Br34 0.00027 -0.00119 0.00074
Br35 0.00051 -0.00001 0.00104
Br36 0.00051 0.00032 0.00011
Br37 0.00050 0.00292 -0.00094
Br38 -0.00022 0.00060 0.00158
Br39 0.00545 0.00146 -0.00224
Br40 0.02263 -0.01934 -0.02229
Br41 0.00086 -0.00114 -0.00017
Br42 -0.00001 0.00030 0.00166
Pb1 0.00001 0.00083 0.00079
Pb2 -0.00005 0.00036 0.00004
Pb3 -0.00011 0.00054 -0.00014
Pb4 -0.00002 -0.00039 0.00006
Pb5 -0.00022 -0.00107 -0.00099
Pb6 0.00002 0.00074 -0.00015

Cu5 moved by -0.01500 0.00001 -0.00005; energy -229502.542536
B1 0.00065 -0.00089 -0.00050
B2 -0.00048 0.00025 0.00017
B3 -0.00116 0.00108 -0.00004
B4 0.00034 -0.00044 0.00027
B5 -0.00232 0.00135 -0.00172
B6 0.00103 0.00162 -0.00016
Cu1 0.00057 0.00010 -0.00030
Cu2 0.00047 0.00031 0.00000
Cu3 0.00018 0.00010 -0.00010
Cu4 -0.00097 0.00392 -0.00186
Cu5 0.06123 -0.04049 -0.04758
Cu6 -0.00076 0.00309 -0.00204
Br1 0.00000 -0.00044 0.00004
Br2 0.00070 0.00030 0.00040
Br3 -0.00097 -0.00089 0.00055
Br4 -0.00017 -0.00116 0.00054
Br5 0.00057 -0.00089 -0.00121
Br6 0.00098 -0.00046 0.00041
Br7 -0.00021 -0.00039 0.00051
Br8 0.00038 -0.00008 0.00059
Br9 -0.00030 -0.00072 -0.00115
Br10 0.00009 -0.00133 -0.00029
Br11 -0.00031 -0.00052 0.00090
Br12 0.00066 -0.00059 -0.00151
Br13 0.00009 -0.00150 0.00103
Br14 0.00034 0.00057 -0.00040
Br15 -0.00015 0.00034 -0.00056
Br16 -0.00007 0.00076 -0.00049
Br17 0.00060 -0.00009 0.00064
Br18 0.00054 0.00104 -0.00099
Br19 -0.00598 -0.00020 0.00217
Br20 -0.00054 0.00051 0.00023
Br21 -0.00013 -0.00198 0.00016
Br22 -0.00069 0.00037 -0.00092
Br23 0.00049 0.00047 -0.00058
Br24 -0.00061 -0.00048 0.00080
Br25 -0.00070 -0.00016 0.00222
Br26 -0.00003 0.00185 -0.00146
Br27 -0.02465 0.01772 0.02222
Br28 0.00014 0.00034 -0.00064
Br29 -0.00056 -0.00203 -0.00048
Br30 -0.00039 -0.00125 0.00037
Br31 0.00005 0.00000 -0.00018
Br32 0.00012 0.00101 -0.00117
Br33 0.00008 -0.00063 0.00019
Br34 0.00028 -0.00114 0.00078
Br35 0.00055 -0.00011 0.00086
Br36 0.00013 -0.00005 0.00026
Br37 0.00050 0.00288 -0.00098
Br38 -0.00021 0.00054 0.00139
Br39 -0.00501 -0.00054 0.00200
Br40 -0.02404 0.01889 0.02421
Br41 0.00008 -0.00102 0.00031
Br42 -0.00001 0.00021 0.00144
Pb1 0.00000 0.00099 0.00122
Pb2 -0.00005 0.00015 0.00030
Pb3 -0.00011 0.00031 0.00033
Pb4 -0.00003 -0.00036 0.00056
Pb5 -0.00022 -0.00109 -0.00089
Pb6 0.00002 0.00084 0.00012

Cu5 moved by -0.00057 0.01499 -0.00004; energy -229502.541917
B1 0.00172 -0.00291 0.00018
B2 -0.00109 0.00112 -0.00041
B3 -0.00020 0.00203 -0.00136
B4 -0.00032 -0.00295 -0.00030
B5 -0.00209 0.00217 -0.00157
B6 0.00121 0.00182 0.00035
Cu1 -0.00026 0.00228 0.00008
Cu2 0.00008 0.00214 0.00003
Cu3 -0.00042 0.00210 0.00022
Cu4 -0.00337 0.01129 0.00127
Cu5 0.04292 -0.14246 0.02166
Cu6 -0.00312 0.01043 0.00091
Br1 0.00013 -0.00053 0.00038
Br2 0.00088 -0.00007 0.00040
Br3 -0.00111 -0.00078 0.00041
Br4 -0.00016 -0.00106 0.00085
Br5 0.00070 -0.00168 -0.00127
Br6 0.00084 -0.00098 0.00031
Br7 -0.00040 -0.00007 0.00032
Br8 0.00026 -0.00030 0.00069
Br9 -0.00030 -0.00075 -0.00124
Br10 0.00009 -0.00132 -0.00027
Br11 -0.00013 -0.00136 0.00079
Br12 0.00084 -0.00156 -0.00156
Br13 0.00008 -0.00230 0.00118
Br14 0.00034 0.00054 -0.00020
Br15 -0.00016 0.00074 -0.00028
Br16 0.00019 0.00212 0.00013
Br17 0.00095 -0.00055 0.00090
Br18 0.00054 0.00109 -0.00100
Br19 0.00109 0.04077 -0.02906
Br20 -0.00083 0.00150 0.00011
Br21 -0.00046 -0.00202 0.00103
Br22 -0.00130 0.00115 -0.00154
Br23 0.00049 0.00060 -0.00040
Br24 -0.00061 -0.00037 0.00109
Br25 -0.00113 -0.00050 0.00156
Br26 0.00042 0.00051 -0.00204
Br27 -0.01911 0.01935 0.01808
Br28 0.00014 0.00042 -0.00046
Br29 -0.00069 -0.00209 -0.00085
Br30 -0.00031 -0.00144 0.00040
Br31 0.00052 0.00094 -0.00014
Br32 0.00011 0.00094 -0.00115
Br33 0.00000 -0.00140 -0.00030
Br34 0.00011 -0.00151 0.00089
Br35 0.00059 -0.00023 0.00066
Br36 -0.00031 -0.00061 0.00037
Br37 0.00050 0.00285 -0.00079
Br38 -0.00021 0.00038 0.00143
Br39 0.00146 0.04389 -0.03169
Br40 -0.01941 0.02014 0.01962
Br41 0.00072 -0.00252 -0.00011
Br42 -0.00001 0.00008 0.00140
Pb1 0.00000 0.00109 0.00136
Pb2 -0.00004 0.00003 -0.00031
Pb3 -0.00011 0.00011 0.00005
Pb4 -0.00003 -0.00038 0.00062
Pb5 -0.00021 -0.00097 -0.00145
Pb6 0.00002 0.00102 -0.00005

Cu5 moved by 0.00057 -0.01499 0.00004; energy -229502.541911
B1 -0.00104 0.00210 -0.00246
B2 0.00032 -0.00093 0.00084
B3 -0.00248 0.00006 0.00139
B4 0.00132 0.00270 0.00031
B5 -0.00269 -0.00008 -0.00210
B6 0.00114 0.00024 -0.00110
Cu1 0.00106 -0.00342 -0.00017
Cu2 0.00097 -0.00231 0.00000
Cu3 0.00057 -0.00294 0.00005
Cu4 0.00298 -0.01004 -0.00195
Cu5 -0.04264 0.14281 -0.02210
Cu6 0.00350 -0.01050 -0.00200
Br1 -0.00018 -0.00030 -0.00038
Br2 0.00046 0.00078 0.00042
Br3 -0.00090 -0.00082 0.00064
Br4 -0.00018 -0.00130 0.00030
Br5 0.00046 0.00019 -0.00116
Br6 0.00121 0.00037 0.00062
Br7 0.00020 -0.00075 0.00139
Br8 0.00058 0.00033 0.00044
Br9 -0.00030 -0.00057 -0.00086
Br10 0.00009 -0.00131 -0.00011
Br11 -0.00053 0.00076 0.00103
Br12 0.00047 0.00079 -0.00153
Br13 0.00003 -0.00026 0.00078
Br14 0.00034 0.00050 -0.00044
Br15 -0.00018 -0.00010 -0.00063
Br16 -0.00056 -0.00107 -0.00097
Br17 0.00013 0.00054 0.00034
Br18 0.00053 0.00104 -0.00075
Br19 -0.00161 -0.04087 0.03052
Br20 -0.00022 -0.00069 0.00037
Br21 0.00033 -0.00194 -0.00091
Br22 0.00004 -0.00121 0.00030
Br23 0.00049 0.00028 -0.00061
Br24 -0.00061 -0.00077 0.00063
Br25 -0.00046 0.00111 0.00183
Br26 0.00031 0.00243 -0.00116
Br27 0.01954 -0.01860 -0.01586
Br28 0.00015 0.00016 -0.00070
Br29 -0.00035 -0.00171 0.00037
Br30 -0.00073 -0.00022 0.00045
Br31 -0.00043 -0.00095 -0.00024
Br32 0.00012 0.00116 -0.00106
Br33 -0.00016 0.00126 -0.00007
Br34 0.00043 -0.00082 0.00063
Br35 0.00046 0.00011 0.00123
Br36 0.00095 0.00087 0.00000
Br37 0.00050 0.00295 -0.00113
Br38 -0.00022 0.00076 0.00153
Br39 -0.00099 -0.04039 0.02905
Br40 0.01798 -0.02117 -0.01805
Br41 0.00022 0.00038 0.00025
Br42 -0.00001 0.00043 0.00170
Pb1 0.00001 0.00072 0.00065
Pb2 -0.00006 0.00048 0.00066
Pb3 -0.00011 0.00074 0.00015
Pb4 -0.00002 -0.00037 0.00000
Pb5 -0.00022 -0.00120 -0.00043
Pb6 0.00001 0.00057 0.00002

Cu5 moved by -0.00027 -0.00364 0.01455; energy -229502.542047
B1 0.00037 0.00049 -0.00018
B2 -0.00005 -0.00027 0.00064
B3 -0.00218 0.00005 0.00090
B4 -0.00039 -0.00051 0.00155
B5 -0.00240 0.00115 -0.00168
B6 0.00094 0.00184 -0.00020
Cu1 0.00090 -0.00102 -0.00133
Cu2 0.00062 -0.00057 0.00000
Cu3 0.00044 -0.00092 -0.00095
Cu4 0.00205 -0.00015 -0.00848
Cu5 0.03786 0.05632 -0.11540
Cu6 0.00247 -0.00121 -0.00884
Br1 -0.00008 -0.00039 -0.00020
Br2 0.00058 0.00056 0.00039
Br3 -0.00086 -0.00105 0.00063
Br4 -0.00017 -0.00121 0.00018
Br5 0.00054 -0.00053 -0.00115
Br6 0.00105 -0.00027 0.00038
Br7 -0.00026 -0.00063 0.00011
Br8 0.00040 -0.00004 0.00054
Br9 -0.00030 -0.00078 -0.00126
Br10 0.00009 -0.00136 -0.00045
Br11 -0.00035 -0.00013 0.00102
Br12 0.00059 -0.00009 -0.00147
Br13 0.00006 -0.00105 0.00098
Br14 0.00034 0.00072 -0.00077
Br15 0.00015 0.00024 -0.00134
Br16 -0.00013 0.00037 -0.00038
Br17 0.00035 0.00016 0.00042
Br18 0.00054 0.00093 -0.00117
Br19 -0.00240 -0.03693 0.03838
Br20 -0.00037 -0.00031 0.00012
Br21 0.00017 -0.00191 -0.00053
Br22 -0.00066 0.00001 -0.00077
Br23 0.00049 0.00036 -0.00093
Br24 -0.00061 -0.00040 0.00039
Br25 -0.00065 -0.00020 0.00278
Br26 -0.00008 0.00244 -0.00063
Br27 -0.01931 0.00937 0.02651
Br28 0.00015 0.00031 -0.00094
Br29 -0.00054 -0.00205 -0.00040
Br30 -0.00042 -0.00120 0.00038
Br31 0.00042 0.00046 -0.00066
Br32 0.00012 0.00101 -0.00129
Br33 0.00006 -0.00062 0.00118
Br34 0.00046 -0.00073 0.00075
Br35 0.00053 -0.00008 0.00090
Br36 0.00073 0.00067 0.00006
Br37 0.00050 0.00289 -0.00122
Br38 -0.00021 0.00064 0.00118
Br39 -0.00170 -0.03590 0.03766
Br40 -0.01935 0.01072 0.02750
Br41 -0.00009 -0.00004 0.00098
Br42 -0.00001 0.00024 0.00132
Pb1 0.00000 0.00103 0.00144
Pb2 -0.00005 0.00002 0.00117
Pb3 -0.00011 0.00030 0.00106
Pb4 -0.00003 -0.00026 0.00091
Pb5 -0.00022 -0.00125 -0.00025
Pb6 0.00002 0.00076 0.00047

Cu5 moved by 0.00027 0.00364 -0.01455; energy -229502.542053
B1 0.00032 -0.00132 -0.00209
B2 -0.00073 0.00046 -0.00021
B3 -0.00050 0.00204 -0.00087
B4 0.00138 0.00023 -0.00153
B5 -0.00238 0.00094 -0.00199
B6 0.00141 0.00022 -0.00054
Cu1 -0.00009 -0.00011 0.00124
Cu2 0.00043 0.00040 0.00003
Cu3 -0.00029 0.00007 0.00122
Cu4 -0.00252 0.00156 0.00779
Cu5 -0.03755 -0.05606 0.11503
Cu6 -0.00201 0.00099 0.00776
Br1 0.00004 -0.00043 0.00020
Br2 0.00077 0.00016 0.00044
Br3 -0.00115 -0.00055 0.00041
Br4 -0.00017 -0.00114 0.00097
Br5 0.00063 -0.00097 -0.00127
Br6 0.00099 -0.00034 0.00056
Br7 0.00005 -0.00019 0.00160
Br8 0.00044 0.00007 0.00059
Br9 -0.00029 -0.00055 -0.00083
Br10 0.00009 -0.00127 0.00007
Br11 -0.00031 -0.00047 0.00080
Br12 0.00072 -0.00069 -0.00161
Br13 0.00005 -0.00151 0.00098
Br14 0.00034 0.00033 0.00013
Br15 -0.00049 0.00040 0.00044
Br16 -0.00023 0.00069 -0.00045
Br17 0.00073 -0.00017 0.00082
Br18 0.00053 0.00120 -0.00058
Br19 0.00177 0.03656 -0.03744
Br20 -0.00069 0.00113 0.00037
Br21 -0.00029 -0.00205 0.00064
Br22 -0.00060 -0.00007 -0.00046
Br23 0.00049 0.00052 -0.00008
Br24 -0.00061 -0.00075 0.00133
Br25 -0.00096 0.00084 0.00062
Br26 0.00080 0.00054 -0.00256
Br27 0.01955 -0.00878 -0.02387
Br28 0.00014 0.00028 -0.00022
Br29 -0.00051 -0.00175 -0.00008
Br30 -0.00063 -0.00046 0.00046
Br31 -0.00033 -0.00046 0.00026
Br32 0.00012 0.00109 -0.00092
Br33 -0.00021 0.00045 -0.00153
Br34 0.00009 -0.00160 0.00076
Br35 0.00052 -0.00004 0.00099
Br36 -0.00009 -0.00041 0.00031
Br37 0.00051 0.00291 -0.00070
Br38 -0.00022 0.00049 0.00178
Br39 0.00226 0.03976 -0.03982
Br40 0.01809 -0.01158 -0.02636
Br41 0.00104 -0.00212 -0.00085
Br42 -0.00001 0.00028 0.00178
Pb1 0.00001 0.00079 0.00058
Pb2 -0.00005 0.00049 -0.00083
Pb3 -0.00011 0.00055 -0.00087
Pb4 -0.00002 -0.00049 -0.00028
Pb5 -0.00022 -0.00091 -0.00163
Pb6 0.00002 0.00082 -0.00049

Cu6 moved by 0.01500 -0.00001 0.00005; energy -229502.542551
B1 0.00039 -0.00096 -0.00148
B2 -0.00027 -0.00024 0.00013
B3 -0.00114 0.00134 -0.00014
B4 0.00044 -0.00015 0.00000
B5 -0.00250 0.00083 -0.00180
B6 0.00082 0.00142 -0.00097
Cu1 0.00165 -0.00386 0.00130
Cu2 0.00039 -0.00079 0.00034
Cu3 0.00013 -0.00087 0.00012
Cu4 -0.00040 -0.00001 -0.00009
Cu5 0.00108 -0.00305 0.00134
Cu6 -0.05954 0.03968 0.04581
Br1 -0.00002 -0.00036 0.00007
Br2 0.00060 0.00052 0.00046
Br3 -0.00067 -0.00107 0.00088
Br4 -0.00017 -0.00116 0.00059
Br5 0.00056 -0.00049 -0.00125
Br6 0.00105 -0.00022 0.00050
Br7 -0.00005 -0.00030 0.00113
Br8 0.00049 0.00013 0.00054
Br9 -0.00030 -0.00061 -0.00097
Br10 0.00009 -0.00126 -0.00008
Br11 0.00023 -0.00032 0.00067
Br12 0.00054 0.00016 -0.00195
Br13 0.00002 -0.00096 0.00095
Br14 0.00034 0.00055 -0.00022
Br15 -0.00009 0.00033 -0.00059
Br16 -0.00020 0.00045 -0.00045
Br17 0.00048 0.00010 0.00060
Br18 0.00053 0.00104 -0.00079
Br19 0.00017 0.00102 -0.00061
Br20 -0.00057 0.00081 0.00035
Br21 -0.00009 -0.00201 0.00010
Br22 -0.00064 0.00002 -0.00062
Br23 0.00049 0.00046 -0.00038
Br24 -0.00061 -0.00064 0.00092
Br25 -0.00082 0.00053 0.00168
Br26 0.00033 0.00178 -0.00160
Br27 -0.00030 0.00104 0.00112
Br28 0.00014 0.00019 -0.00052
Br29 -0.00038 -0.00194 0.00013
Br30 -0.00050 -0.00089 0.00045
Br31 0.00020 0.00020 -0.00014
Br32 0.00012 0.00111 -0.00099
Br33 0.02365 -0.01703 -0.02171
Br34 0.00018 -0.00142 0.00082
Br35 0.00055 -0.00003 0.00092
Br36 0.00024 0.00016 0.00018
Br37 0.00050 0.00289 -0.00093
Br38 -0.00021 0.00052 0.00157
Br39 0.02297 -0.01783 -0.02290
Br40 0.00480 0.00008 -0.00160
Br41 0.00570 -0.00016 -0.00215
Br42 -0.00001 0.00029 0.00165
Pb1 0.00001 0.00084 0.00086
Pb2 -0.00005 0.00028 0.00013
Pb3 -0.00011 0.00043 -0.00018
Pb4 -0.00002 -0.00027 0.00005
Pb5 -0.00022 -0.00098 -0.00104
Pb6 0.00002 0.00069 -0.00023

Cu6 moved by -0.01500 0.00001 -0.00005; energy -229502.542543
B1 0.00030 0.00015 -0.00080
B2 -0.00051 0.00043 0.00031
B3 -0.00154 0.00076 0.00017
B4 0.00055 -0.00011 0.00000
B5 -0.00228 0.00126 -0.00186
B6 0.00153 0.00064 0.00023
Cu1 -0.00084 0.00276 -0.00139
Cu2 0.00066 0.00064 -0.00031
Cu3 0.00003 0.00003 0.00015
Cu4 -0.00004 0.00137 -0.00058
Cu5 -0.00088 0.00349 -0.00163
Cu6 0.06036 -0.03998 -0.04707
Br1 -0.00002 -0.00047 -0.00007
Br2 0.00074 0.00019 0.00037
Br3 -0.00134 -0.00053 0.00015
Br4 -0.00017 -0.00119 0.00056
Br5 0.00061 -0.00101 -0.00117
Br6 0.00100 -0.00038 0.00044
Br7 -0.00015 -0.00052 0.00058
Br8 0.00035 -0.00010 0.00060
Br9 -0.00030 -0.00072 -0.00113
Br10 0.00009 -0.00137 -0.00031
Br11 -0.00089 -0.00029 0.00115
Br12 0.00077 -0.00095 -0.00114
Br13 0.00009 -0.00160 0.00100
Br14 0.00034 0.00050 -0.00042
Br15 -0.00025 0.00031 -0.00031
Br16 -0.00016 0.00061 -0.00038
Br17 0.00059 -0.00012 0.00065
Br18 0.00054 0.00109 -0.00097
Br19 -0.00067 0.00131 -0.00017
Br20 -0.00048 0.00001 0.00013
Br21 -0.00003 -0.00195 0.00001
Br22 -0.00062 -0.00008 -0.00062
Br23 0.00049 0.00043 -0.00063
Br24 -0.00061 -0.00051 0.00081
Br25 -0.00079 0.00009 0.00171
Br26 0.00039 0.00118 -0.00159
Br27 -0.00015 0.00005 0.00185
Br28 0.00014 0.00040 -0.00063
Br29 -0.00067 -0.00186 -0.00062
Br30 -0.00055 -0.00078 0.00039
Br31 -0.00011 -0.00021 -0.00024
Br32 0.00011 0.00099 -0.00122
Br33 -0.02506 0.01798 0.02278
Br34 0.00036 -0.00092 0.00069
Br35 0.00051 -0.00009 0.00097
Br36 0.00040 0.00010 0.00019
Br37 0.00050 0.00291 -0.00099
Br38 -0.00021 0.00061 0.00139
Br39 -0.02163 0.01794 0.02130
Br40 -0.00532 -0.00135 0.00212
Br41 -0.00476 -0.00220 0.00241
Br42 -0.00001 0.00023 0.00144
Pb1 0.00000 0.00098 0.00116
Pb2 -0.00005 0.00023 0.00020
Pb3 -0.00011 0.00042 0.00037
Pb4 -0.00003 -0.00049 0.00057
Pb5 -0.00021 -0.00118 -0.00085
Pb6 0.00001 0.00089 0.00021

Cu6 moved by -0.00057 0.01499 -0.00004; energy -229502.541915
B1 0.00052 0.00016 -0.00023
B2 -0.00082 0.00123 0.00036
B3 -0.00192 -0.00069 -0.00097
B4 0.00144 0.00087 -0.00155
B5 -0.00171 0.00218 -0.00225
B6 0.00226 -0.00019 0.00091
Cu1 -0.00300 0.01008 0.00172
Cu2 -0.00020 0.00282 0.00020
Cu3 -0.00028 0.00186 0.00016
Cu4 -0.00081 0.00346 -0.00021
Cu5 -0.00308 0.01063 0.00121
Cu6 0.04196 -0.14243 0.02381
Br1 -0.00002 -0.00059 -0.00019
Br2 0.00093 -0.00028 0.00033
Br3 -0.00154 0.00009 0.00000
Br4 -0.00017 -0.00120 0.00082
Br5 0.00083 -0.00212 -0.00112
Br6 0.00086 -0.00081 0.00038
Br7 -0.00029 -0.00059 0.00013
Br8 0.00004 -0.00055 0.00085
Br9 -0.00031 -0.00080 -0.00115
Br10 0.00009 -0.00148 -0.00035
Br11 -0.00025 -0.00149 0.00070
Br12 0.00058 -0.00140 -0.00197
Br13 0.00030 -0.00257 0.00102
Br14 0.00035 0.00034 -0.00033
Br15 -0.00059 0.00030 0.00063
Br16 -0.00024 0.00038 -0.00022
Br17 0.00073 -0.00040 0.00074
Br18 0.00054 0.00122 -0.00083
Br19 -0.00023 0.00017 -0.00062
Br20 -0.00035 -0.00022 0.00024
Br21 -0.00016 -0.00168 0.00066
Br22 -0.00078 0.00017 -0.00082
Br23 0.00049 0.00052 -0.00060
Br24 -0.00062 -0.00038 0.00106
Br25 -0.00055 -0.00094 0.00160
Br26 0.00059 0.00021 -0.00167
Br27 -0.00040 -0.00042 0.00129
Br28 0.00013 0.00052 -0.00031
Br29 -0.00082 -0.00175 -0.00085
Br30 -0.00073 -0.00049 0.00009
Br31 -0.00035 -0.00110 0.00009
Br32 0.00011 0.00093 -0.00130
Br33 -0.01941 0.01869 0.01701
Br34 0.00076 0.00006 0.00129
Br35 0.00041 -0.00019 0.00117
Br36 0.00065 0.00016 0.00050
Br37 0.00050 0.00298 -0.00064
Br38 -0.00021 0.00053 0.00159
Br39 -0.01696 0.02004 0.01701
Br40 0.00066 0.04050 -0.02929
Br41 0.00144 0.04250 -0.03166
Br42 -0.00001 0.00019 0.00144
Pb1 0.00000 0.00117 0.00110
Pb2 -0.00005 0.00033 -0.00048
Pb3 -0.00011 0.00032 0.00039
Pb4 -0.00002 -0.00066 0.00037
Pb5 -0.00021 -0.00122 -0.00158
Pb6 0.00001 0.00104 0.00032

Cu6 moved by 0.00057 -0.01499 0.00004; energy -229502.541917
B1 0.00016 -0.00097 -0.00205
B2 0.00004 -0.00104 0.00008
B3 -0.00076 0.00278 0.00099
B4 -0.00046 -0.00114 0.00156
B5 -0.00307 -0.00009 -0.00142
B6 0.00009 0.00226 -0.00165
Cu1 0.00375 -0.01109 -0.00182
Cu2 0.00125 -0.00298 -0.00017
Cu3 0.00043 -0.00270 0.00012
Cu4 0.00037 -0.00210 -0.00047
Cu5 0.00335 -0.01030 -0.00151
Cu6 -0.04160 0.14233 -0.02476
Br1 -0.00003 -0.00023 0.00019
Br2 0.00041 0.00099 0.00049
Br3 -0.00047 -0.00169 0.00104
Br4 -0.00017 -0.00116 0.00034
Br5 0.00034 0.00061 -0.00131
Br6 0.00118 0.00020 0.00056
Br7 0.00008 -0.00023 0.00158
Br8 0.00080 0.00057 0.00028
Br9 -0.00029 -0.00053 -0.00094
Br10 0.00009 -0.00115 -0.00003
Br11 -0.00042 0.00090 0.00112
Br12 0.00071 0.00063 -0.00111
Br13 -0.00018 0.00000 0.00094
Br14 0.00034 0.00070 -0.00031
Br15 0.00025 0.00034 -0.00154
Br16 -0.00012 0.00068 -0.00061
Br17 0.00034 0.00038 0.00051
Br18 0.00053 0.00091 -0.00092
Br19 -0.00026 0.00213 -0.00015
Br20 -0.00070 0.00103 0.00024
Br21 0.00003 -0.00228 -0.00054
Br22 -0.00048 -0.00023 -0.00042
Br23 0.00049 0.00037 -0.00041
Br24 -0.00060 -0.00077 0.00066
Br25 -0.00107 0.00157 0.00180
Br26 0.00013 0.00276 -0.00153
Br27 -0.00003 0.00149 0.00167
Br28 0.00015 0.00007 -0.00084
Br29 -0.00023 -0.00205 0.00037
Br30 -0.00031 -0.00118 0.00074
Br31 0.00044 0.00110 -0.00048
Br32 0.00012 0.00117 -0.00091
Br33 0.01846 -0.01858 -0.01666
Br34 -0.00021 -0.00239 0.00023
Br35 0.00064 0.00007 0.00073
Br36 -0.00002 0.00009 -0.00012
Br37 0.00051 0.00282 -0.00128
Br38 -0.00022 0.00061 0.00138
Br39 0.01828 -0.01937 -0.01824
Br40 -0.00116 -0.04437 0.03223
Br41 -0.00050 -0.04216 0.02953
Br42 -0.00001 0.00032 0.00166
Pb1 0.00001 0.00065 0.00094
Pb2 -0.00005 0.00018 0.00083
Pb3 -0.00011 0.00052 -0.00019
Pb4 -0.00003 -0.00009 0.00026
Pb5 -0.00023 -0.00093 -0.00030
Pb6 0.00002 0.00055 -0.00034

Cu6 moved by -0.00027 -0.00364 0.01455; energy -229502.542031
B1 0.00003 0.00071 -0.00096
B2 -0.00036 0.00010 0.00035
B3 -0.00213 0.00047 0.00156
B4 -0.00035 -0.00123 0.00116
B5 -0.00266 0.00071 -0.00151
B6 0.00090 0.00245 0.00035
Cu1 0.00251 -0.00141 -0.00811
Cu2 0.00092 -0.00063 -0.00123
Cu3 0.00020 -0.00092 0.00005
Cu4 0.00028 0.00021 -0.00157
Cu5 0.00232 -0.00076 -0.00843
Cu6 0.03710 0.05843 -0.11675
Br1 -0.00002 -0.00043 -0.00004
Br2 0.00066 0.00040 0.00035
Br3 -0.00086 -0.00098 0.00062
Br4 -0.00017 -0.00119 0.00029
Br5 0.00046 -0.00038 -0.00115
Br6 0.00110 -0.00011 0.00045
Br7 -0.00011 -0.00062 0.00063
Br8 0.00056 0.00016 0.00040
Br9 -0.00030 -0.00071 -0.00122
Br10 0.00009 -0.00135 -0.00041
Br11 -0.00068 0.00080 0.00188
Br12 0.00085 -0.00093 -0.00030
Br13 0.00003 -0.00109 0.00103
Br14 0.00034 0.00062 -0.00065
Br15 0.00007 0.00038 -0.00112
Br16 -0.00004 0.00095 -0.00045
Br17 0.00053 0.00000 0.00058
Br18 0.00054 0.00097 -0.00128
Br19 -0.00078 0.00212 0.00054
Br20 -0.00035 -0.00016 0.00021
Br21 0.00022 -0.00201 -0.00085
Br22 -0.00047 -0.00035 -0.00048
Br23 0.00049 0.00031 -0.00083
Br24 -0.00061 -0.00054 0.00047
Br25 -0.00094 0.00069 0.00183
Br26 0.00034 0.00162 -0.00149
Br27 -0.00008 -0.00001 0.00279
Br28 0.00015 0.00043 -0.00103
Br29 -0.00063 -0.00219 -0.00081
Br30 -0.00034 -0.00172 0.00025
Br31 0.00045 0.00066 -0.00048
Br32 0.00011 0.00096 -0.00129
Br33 -0.02033 0.00937 0.02600
Br34 0.00032 -0.00120 0.00067
Br35 0.00058 -0.00003 0.00080
Br36 0.00063 0.00082 -0.00020
Br37 0.00050 0.00288 -0.00134
Br38 -0.00021 0.00075 0.00106
Br39 -0.01739 0.01019 0.02589
Br40 -0.00185 -0.04031 0.04032
Br41 -0.00120 -0.03772 0.03740
Br42 -0.00001 0.00021 0.00131
Pb1 0.00001 0.00090 0.00144
Pb2 -0.00004 0.00007 0.00094
Pb3 -0.00011 0.00051 0.00075
Pb4 -0.00003 -0.00043 0.00119
Pb5 -0.00022 -0.00132 0.00003
Pb6 0.00001 0.00089 0.00039

Cu6 moved by 0.00027 0.00364 -0.01455; energy -229502.542047
B1 0.00066 -0.00153 -0.00130
B2 -0.00042 0.00008 0.00007
B3 -0.00053 0.00165 -0.00154
B4 0.00133 0.00095 -0.00116
B5 -0.00212 0.00139 -0.00215
B6 0.00144 -0.00037 -0.00110
Cu1 -0.00168 0.00026 0.00803
Cu2 0.00013 0.00047 0.00126
Cu3 -0.00005 0.00008 0.00022
Cu4 -0.00072 0.00115 0.00089
Cu5 -0.00213 0.00125 0.00812
Cu6 -0.03668 -0.05846 0.11561
Br1 -0.00002 -0.00040 0.00004
Br2 0.00068 0.00031 0.00048
Br3 -0.00114 -0.00063 0.00043
Br4 -0.00017 -0.00116 0.00086
Br5 0.00071 -0.00113 -0.00127
Br6 0.00095 -0.00050 0.00049
Br7 -0.00010 -0.00020 0.00108
Br8 0.00028 -0.00013 0.00073
Br9 -0.00030 -0.00062 -0.00087
Br10 0.00009 -0.00129 0.00003
Br11 0.00002 -0.00141 -0.00007
Br12 0.00045 0.00013 -0.00278
Br13 0.00008 -0.00148 0.00092
Br14 0.00034 0.00042 0.00001
Br15 -0.00042 0.00026 0.00022
Br16 -0.00031 0.00012 -0.00038
Br17 0.00055 -0.00002 0.00066
Br18 0.00053 0.00116 -0.00047
Br19 0.00028 0.00022 -0.00131
Br20 -0.00070 0.00097 0.00028
Br21 -0.00035 -0.00195 0.00097
Br22 -0.00079 0.00029 -0.00076
Br23 0.00049 0.00057 -0.00018
Br24 -0.00061 -0.00061 0.00125
Br25 -0.00067 -0.00006 0.00156
Br26 0.00038 0.00134 -0.00170
Br27 -0.00036 0.00111 0.00017
Br28 0.00014 0.00015 -0.00012
Br29 -0.00041 -0.00161 0.00034
Br30 -0.00070 0.00005 0.00058
Br31 -0.00036 -0.00066 0.00009
Br32 0.00012 0.00114 -0.00091
Br33 0.01947 -0.00902 -0.02599
Br34 0.00023 -0.00114 0.00085
Br35 0.00048 -0.00009 0.00108
Br36 0.00000 -0.00058 0.00059
Br37 0.00050 0.00292 -0.00058
Br38 -0.00022 0.00039 0.00190
Br39 0.01857 -0.00966 -0.02672
Br40 0.00124 0.03606 -0.03786
Br41 0.00225 0.03827 -0.03892
Br42 -0.00001 0.00030 0.00179
Pb1 0.00000 0.00092 0.00058
Pb2 -0.00005 0.00044 -0.00060
Pb3 -0.00011 0.00034 -0.00056
Pb4 -0.00002 -0.00032 -0.00056
Pb5 -0.00022 -0.00084 -0.00191
Pb6 0.00002 0.00070 -0.00042

Br1 moved by 0.01500 -0.00001 0.00005; energy -229502.542746
B1 0.00016 -0.00039 -0.00155
B2 0.03158 0.01556 0.03823
B3 -0.00122 0.00093 -0.00036
B4 0.00034 0.00014 0.00040
B5 -0.00225 0.00103 -0.00214
B6 0.00129 0.00105 -0.00004
Cu1 0.00043 -0.00069 -0.00006
Cu2 0.00067 -0.00029 -0.00011
Cu3 0.00013 -0.00053 -0.00021
Cu4 -0.00019 0.00110 -0.00048
Cu5 0.00009 0.00039 -0.00018
Cu6 0.00021 -0.00009 -0.00054
Br1 -0.03323 -0.01058 -0.05667
Br2 -0.00653 -0.00212 -0.00121
Br3 -0.00111 -0.00086 0.00043
Br4 0.00257 0.00006 0.00125
Br5 0.00047 -0.00069 -0.00105
Br6 0.00103 -0.00025 0.00051
Br7 -0.00003 -0.00037 0.00113
Br8 0.00034 -0.00007 0.00066
Br9 -0.00029 -0.00066 -0.00092
Br10 0.00011 -0.00150 -0.00005
Br11 -0.00038 -0.00021 0.00098
Br12 0.00066 -0.00030 -0.00155
Br13 0.00007 -0.00125 0.00101
Br14 0.00035 0.00076 0.00045
Br15 -0.00007 0.00021 -0.00083
Br16 -0.00014 0.00044 -0.00032
Br17 0.00410 -0.00381 0.02024
Br18 0.00054 0.00105 -0.00097
Br19 -0.00020 0.00110 -0.00040
Br20 -0.00052 0.00042 0.00030
Br21 -0.00013 -0.00193 0.00029
Br22 -0.00052 -0.00015 -0.00048
Br23 0.00055 0.00056 -0.00018
Br24 -0.00050 -0.00042 0.00107
Br25 -0.00080 0.00029 0.00177
Br26 0.00037 0.00123 -0.00111
Br27 -0.00024 0.00041 0.00153
Br28 0.00013 0.00046 -0.00055
Br29 -0.00057 -0.00194 -0.00046
Br30 -0.00051 -0.00089 0.00036
Br31 0.00012 0.00005 -0.00029
Br32 0.00254 0.00068 -0.00115
Br33 -0.00006 -0.00004 -0.00020
Br34 0.00029 -0.00105 0.00083
Br35 0.00046 -0.00004 0.00116
Br36 0.00025 0.00007 0.00027
Br37 0.00050 0.00294 -0.00085
Br38 -0.00021 0.00057 0.00147
Br39 0.00023 0.00050 -0.00015
Br40 -0.00024 -0.00077 0.00030
Br41 0.00045 -0.00105 0.00009
Br42 0.00006 -0.00003 0.00168
Pb1 0.00000 0.00110 0.00070
Pb2 -0.00027 -0.00058 -0.00013
Pb3 -0.00020 0.00038 -0.00065
Pb4 -0.00003 -0.00039 0.00051
Pb5 -0.00021 -0.00124 -0.00117
Pb6 -0.00043 0.00171 -0.00062

Br1 moved by -0.01500 0.00001 -0.00005; energy -229502.542751
B1 0.00052 -0.00042 -0.00073
B2 -0.03167 -0.01528 -0.03753
B3 -0.00145 0.00116 0.00038
B4 0.00064 -0.00040 -0.00038
B5 -0.00252 0.00107 -0.00153
B6 0.00107 0.00100 -0.00069
Cu1 0.00037 -0.00043 -0.00003
Cu2 0.00039 0.00013 0.00013
Cu3 0.00003 -0.00031 0.00048
Cu4 -0.00025 0.00027 -0.00021
Cu5 0.00013 0.00007 -0.00013
Cu6 0.00022 -0.00010 -0.00054
Br1 0.03227 0.00939 0.05641
Br2 0.00787 0.00297 0.00220
Br3 -0.00090 -0.00073 0.00061
Br4 -0.00290 -0.00231 -0.00006
Br5 0.00070 -0.00082 -0.00136
Br6 0.00102 -0.00036 0.00043
Br7 -0.00017 -0.00045 0.00058
Br8 0.00049 0.00009 0.00048
Br9 -0.00030 -0.00067 -0.00117
Br10 0.00007 -0.00113 -0.00033
Br11 -0.00028 -0.00040 0.00085
Br12 0.00065 -0.00048 -0.00154
Br13 0.00005 -0.00131 0.00095
Br14 0.00032 0.00030 -0.00106
Br15 -0.00027 0.00043 -0.00008
Br16 -0.00022 0.00062 -0.00051
Br17 -0.00285 0.00385 -0.01920
Br18 0.00053 0.00108 -0.00079
Br19 -0.00030 0.00123 -0.00038
Br20 -0.00053 0.00039 0.00018
Br21 0.00000 -0.00203 -0.00017
Br22 -0.00074 0.00008 -0.00076
Br23 0.00043 0.00033 -0.00081
Br24 -0.00072 -0.00072 0.00065
Br25 -0.00081 0.00033 0.00162
Br26 0.00035 0.00173 -0.00207
Br27 -0.00021 0.00067 0.00144
Br28 0.00016 0.00013 -0.00060
Br29 -0.00048 -0.00186 -0.00003
Br30 -0.00054 -0.00076 0.00048
Br31 -0.00004 -0.00006 -0.00010
Br32 -0.00230 0.00133 -0.00104
Br33 -0.00008 -0.00012 -0.00017
Br34 0.00025 -0.00127 0.00068
Br35 0.00059 -0.00008 0.00073
Br36 0.00039 0.00019 0.00010
Br37 0.00051 0.00286 -0.00107
Br38 -0.00021 0.00056 0.00149
Br39 0.00023 0.00061 -0.00021
Br40 -0.00029 -0.00070 0.00036
Br41 0.00050 -0.00112 0.00005
Br42 -0.00007 0.00053 0.00142
Pb1 0.00001 0.00073 0.00131
Pb2 0.00017 0.00106 0.00047
Pb3 -0.00002 0.00046 0.00081
Pb4 -0.00002 -0.00037 0.00013
Pb5 -0.00022 -0.00092 -0.00072
Pb6 0.00046 -0.00006 0.00057

Br1 moved by -0.00057 0.01499 -0.00004; energy -229502.542438
B1 0.00026 -0.00042 -0.00132
B2 0.01333 0.04784 0.05898
B3 -0.00127 0.00096 -0.00022
B4 0.00030 -0.00058 -0.00002
B5 -0.00232 0.00108 -0.00196
B6 0.00176 0.00034 0.00034
Cu1 0.00052 -0.00071 -0.00023
Cu2 0.00047 0.00004 -0.00024
Cu3 0.00004 0.00000 0.00018
Cu4 -0.00026 0.00059 -0.00029
Cu5 0.00014 0.00011 -0.00016
Cu6 0.00027 -0.00027 -0.00060
Br1 -0.00831 -0.07459 -0.07064
Br2 0.00035 0.01557 0.02404
Br3 -0.00129 -0.00050 -0.00004
Br4 0.00038 0.00396 0.00293
Br5 0.00068 -0.00093 -0.00109
Br6 0.00102 -0.00030 0.00048
Br7 -0.00007 -0.00039 0.00099
Br8 0.00038 -0.00004 0.00061
Br9 -0.00030 -0.00070 -0.00103
Br10 0.00007 -0.00145 -0.00015
Br11 -0.00030 -0.00035 0.00094
Br12 0.00054 -0.00039 -0.00129
Br13 0.00005 -0.00137 0.00103
Br14 0.00017 0.00152 0.00120
Br15 -0.00018 0.00032 -0.00049
Br16 -0.00017 0.00061 -0.00020
Br17 -0.00489 -0.00511 -0.01021
Br18 0.00054 0.00110 -0.00101
Br19 -0.00025 0.00119 -0.00038
Br20 -0.00052 0.00041 0.00026
Br21 -0.00011 -0.00195 0.00019
Br22 -0.00058 -0.00008 -0.00055
Br23 0.00048 0.00052 -0.00029
Br24 -0.00064 -0.00042 0.00100
Br25 -0.00080 0.00021 0.00169
Br26 0.00043 0.00158 -0.00175
Br27 -0.00023 0.00060 0.00148
Br28 0.00014 0.00050 -0.00061
Br29 -0.00062 -0.00190 -0.00053
Br30 -0.00069 -0.00045 0.00044
Br31 0.00019 0.00020 -0.00033
Br32 -0.00019 0.00518 -0.00337
Br33 -0.00010 -0.00001 -0.00016
Br34 0.00029 -0.00108 0.00081
Br35 0.00050 -0.00006 0.00103
Br36 0.00028 0.00010 0.00024
Br37 0.00050 0.00293 -0.00091
Br38 -0.00021 0.00060 0.00139
Br39 0.00021 0.00063 -0.00015
Br40 -0.00028 -0.00067 0.00033
Br41 0.00046 -0.00099 0.00012
Br42 -0.00001 -0.00008 0.00147
Pb1 0.00001 0.00110 0.00099
Pb2 -0.00007 0.00070 0.00077
Pb3 -0.00009 0.00047 -0.00046
Pb4 -0.00003 -0.00055 0.00072
Pb5 -0.00021 -0.00127 -0.00103
Pb6 0.00029 0.00665 -0.00292

Br1 moved by 0.00057 -0.01499 0.00004; energy -229502.542452
B1 0.00042 -0.00039 -0.00096
B2 -0.01441 -0.04693 -0.05942
B3 -0.00140 0.00113 0.00023
B4 0.00068 0.00031 0.00003
B5 -0.00246 0.00101 -0.00171
B6 0.00059 0.00172 -0.00108
Cu1 0.00028 -0.00042 0.00014
Cu2 0.00058 -0.00020 0.00027
Cu3 0.00012 -0.00084 0.00009
Cu4 -0.00017 0.00078 -0.00039
Cu5 0.00009 0.00035 -0.00014
Cu6 0.00016 0.00009 -0.00049
Br1 0.00846 0.07343 0.07150
Br2 0.00102 -0.01515 -0.02374
Br3 -0.00071 -0.00109 0.00108
Br4 -0.00071 -0.00614 -0.00168
Br5 0.00049 -0.00057 -0.00132
Br6 0.00103 -0.00030 0.00046
Br7 -0.00013 -0.00044 0.00073
Br8 0.00046 0.00007 0.00053
Br9 -0.00030 -0.00063 -0.00106
Br10 0.00011 -0.00120 -0.00027
Br11 -0.00036 -0.00027 0.00088
Br12 0.00077 -0.00040 -0.00180
Br13 0.00007 -0.00120 0.00092
Br14 0.00051 -0.00046 -0.00175
Br15 -0.00016 0.00032 -0.00043
Br16 -0.00018 0.00047 -0.00063
Br17 0.00602 0.00501 0.01161
Br18 0.00053 0.00104 -0.00074
Br19 -0.00024 0.00114 -0.00040
Br20 -0.00053 0.00039 0.00022
Br21 -0.00002 -0.00201 -0.00007
Br22 -0.00068 0.00001 -0.00069
Br23 0.00050 0.00037 -0.00070
Br24 -0.00058 -0.00072 0.00073
Br25 -0.00081 0.00042 0.00170
Br26 0.00029 0.00138 -0.00143
Br27 -0.00023 0.00048 0.00149
Br28 0.00015 0.00010 -0.00055
Br29 -0.00043 -0.00190 0.00005
Br30 -0.00036 -0.00121 0.00040
Br31 -0.00010 -0.00020 -0.00005
Br32 0.00044 -0.00322 0.00121
Br33 -0.00004 -0.00015 -0.00021
Br34 0.00026 -0.00124 0.00071
Br35 0.00055 -0.00006 0.00085
Br36 0.00036 0.00016 0.00013
Br37 0.00051 0.00287 -0.00101
Br38 -0.00021 0.00054 0.00157
Br39 0.00025 0.00048 -0.00021
Br40 -0.00026 -0.00080 0.00033
Br41 0.00049 -0.00117 0.00003
Br42 0.00000 0.00064 0.00161
Pb1 0.00001 0.00071 0.00105
Pb2 -0.00003 -0.00021 -0.00043
Pb3 -0.00013 0.00039 0.00060
Pb4 -0.00002 -0.00022 -0.00009
Pb5 -0.00022 -0.00091 -0.00086
Pb6 -0.00027 -0.00518 0.00312

Br1 moved by -0.00027 -0.00364 0.01455; energy -229502.541629
B1 -0.00034 -0.00059 -0.00282
B2 0.02964 0.04024 0.15236
B3 -0.00088 0.00071 -0.00130
B4 -0.00013 0.00118 0.00210
B5 -0.00174 0.00105 -0.00321
B6 0.00281 0.00030 0.00285
Cu1 0.00062 -0.00110 -0.00030
Cu2 0.00095 -0.00066 -0.00062
Cu3 0.00024 -0.00029 -0.00086
Cu4 -0.00018 0.00189 -0.00079
Cu5 0.00006 0.00062 -0.00026
Cu6 0.00027 -0.00023 -0.00061
Br1 -0.04950 -0.05133 -0.20031
Br2 0.00122 0.01632 0.01018
Br3 -0.00172 0.00029 -0.00087
Br4 0.00038 0.00124 0.00192
Br5 0.00017 -0.00086 -0.00082
Br6 0.00103 -0.00013 0.00063
Br7 0.00020 -0.00022 0.00189
Br8 0.00005 -0.00038 0.00101
Br9 -0.00029 -0.00059 -0.00028
Br10 0.00007 -0.00143 0.00164
Br11 -0.00049 -0.00004 0.00116
Br12 0.00057 -0.00012 -0.00141
Br13 0.00007 -0.00129 0.00115
Br14 0.00042 0.00188 0.00380
Br15 0.00024 -0.00007 -0.00210
Br16 -0.00011 0.00015 -0.00052
Br17 0.01902 -0.00303 0.03550
Br18 0.00056 0.00093 -0.00150
Br19 -0.00010 0.00098 -0.00043
Br20 -0.00054 0.00065 0.00052
Br21 -0.00031 -0.00182 0.00090
Br22 -0.00025 -0.00043 -0.00010
Br23 0.00054 0.00067 0.00028
Br24 -0.00056 -0.00033 0.00168
Br25 -0.00083 0.00016 0.00197
Br26 0.00022 0.00080 -0.00051
Br27 -0.00027 0.00018 0.00165
Br28 0.00012 0.00059 -0.00047
Br29 -0.00099 -0.00199 -0.00190
Br30 -0.00077 -0.00068 0.00002
Br31 0.00028 0.00004 -0.00063
Br32 -0.00026 -0.00381 -0.00065
Br33 -0.00007 0.00011 -0.00020
Br34 0.00033 -0.00081 0.00100
Br35 0.00024 0.00001 0.00195
Br36 0.00005 -0.00013 0.00052
Br37 0.00049 0.00299 -0.00054
Br38 -0.00021 0.00016 0.00141
Br39 0.00021 0.00043 -0.00004
Br40 -0.00020 -0.00079 0.00024
Br41 0.00038 -0.00089 0.00017
Br42 0.00003 -0.00317 0.00284
Pb1 -0.00002 0.00190 -0.00100
Pb2 -0.00011 -0.00110 -0.00151
Pb3 -0.00018 0.00001 -0.00163
Pb4 -0.00005 0.00023 0.00163
Pb5 -0.00021 -0.00124 -0.00184
Pb6 -0.00016 0.00287 -0.00293

Br1 moved by 0.00027 0.00364 -0.01455; energy -229502.541583
B1 0.00102 -0.00023 0.00053
B2 -0.03329 -0.04502 -0.16145
B3 -0.00179 0.00139 0.00132
B4 0.00113 -0.00139 -0.00207
B5 -0.00303 0.00105 -0.00047
B6 -0.00045 0.00177 -0.00356
Cu1 0.00019 -0.00002 0.00021
Cu2 0.00010 0.00050 0.00064
Cu3 -0.00009 -0.00054 0.00113
Cu4 -0.00026 -0.00052 0.00010
Cu5 0.00016 -0.00016 -0.00004
Cu6 0.00016 0.00005 -0.00047
Br1 0.05296 0.05560 0.21046
Br2 0.00008 -0.01569 -0.00926
Br3 -0.00029 -0.00188 0.00190
Br4 -0.00073 -0.00362 -0.00082
Br5 0.00099 -0.00064 -0.00158
Br6 0.00102 -0.00048 0.00031
Br7 -0.00041 -0.00060 -0.00017
Br8 0.00078 0.00041 0.00013
Br9 -0.00030 -0.00074 -0.00180
Br10 0.00011 -0.00119 -0.00198
Br11 -0.00017 -0.00057 0.00066
Br12 0.00074 -0.00066 -0.00168
Br13 0.00004 -0.00127 0.00081
Br14 0.00026 -0.00077 -0.00429
Br15 -0.00058 0.00070 0.00118
Br16 -0.00025 0.00089 -0.00033
Br17 -0.01852 0.00308 -0.03513
Br18 0.00051 0.00120 -0.00026
Br19 -0.00039 0.00135 -0.00035
Br20 -0.00051 0.00017 -0.00003
Br21 0.00018 -0.00214 -0.00078
Br22 -0.00101 0.00036 -0.00114
Br23 0.00044 0.00022 -0.00127
Br24 -0.00066 -0.00081 0.00003
Br25 -0.00078 0.00046 0.00142
Br26 0.00050 0.00217 -0.00267
Br27 -0.00019 0.00091 0.00132
Br28 0.00016 -0.00002 -0.00069
Br29 -0.00006 -0.00181 0.00141
Br30 -0.00028 -0.00099 0.00082
Br31 -0.00020 -0.00007 0.00025
Br32 0.00049 0.00586 -0.00160
Br33 -0.00007 -0.00026 -0.00016
Br34 0.00022 -0.00152 0.00052
Br35 0.00081 -0.00013 -0.00006
Br36 0.00059 0.00039 -0.00015
Br37 0.00051 0.00280 -0.00137
Br38 -0.00021 0.00096 0.00155
Br39 0.00025 0.00067 -0.00032
Br40 -0.00033 -0.00069 0.00041
Br41 0.00056 -0.00127 -0.00003
Br42 -0.00004 0.00359 0.00028
Pb1 0.00003 -0.00006 0.00299
Pb2 0.00001 0.00159 0.00190
Pb3 -0.00005 0.00081 0.00180
Pb4 0.00000 -0.00096 -0.00099
Pb5 -0.00023 -0.00090 -0.00005
Pb6 0.00019 -0.00131 0.00295

Br2 moved by 0.01500 -0.00001 0.00005; energy -229502.542714
B1 0.00034 -0.00040 -0.00113
B2 0.03829 -0.05053 -0.01834
B3 -0.00137 0.00111 0.00014
B4 0.00064 0.00110 0.00021
B5 -0.00242 0.00100 -0.00181
B6 0.00028 0.00221 -0.00111
Cu1 0.00025 -0.00041 0.00015
Cu2 0.00061 -0.00029 0.00032
Cu3 0.00019 -0.00087 0.00003
Cu4 -0.00019 0.00085 -0.00049
Cu5 0.00008 0.00044 -0.00020
Cu6 0.00014 0.00017 -0.00049
Br1 -0.00721 -0.00104 0.00026
Br2 -0.03839 0.07067 0.01298
Br3 -0.00021 -0.00021 0.00124
Br4 -0.00040 -0.00148 0.00018
Br5 0.00067 -0.00097 -0.00069
Br6 0.00103 -0.00029 0.00047
Br7 -0.00010 -0.00041 0.00084
Br8 0.00043 0.00004 0.00056
Br9 -0.00029 -0.00065 -0.00101
Br10 0.00016 -0.00125 -0.00007
Br11 -0.00036 -0.00025 0.00089
Br12 0.00083 -0.00041 -0.00181
Br13 0.00005 -0.00112 0.00094
Br14 0.00036 0.00073 -0.00042
Br15 -0.00012 0.00011 -0.00070
Br16 -0.00017 -0.00012 -0.00062
Br17 0.00602 -0.01940 0.00436
Br18 0.00054 0.00098 -0.00081
Br19 -0.00026 0.00111 -0.00036
Br20 -0.00053 0.00041 0.00024
Br21 -0.00004 -0.00200 -0.00001
Br22 -0.00063 -0.00003 -0.00063
Br23 0.00049 0.00044 -0.00057
Br24 -0.00063 -0.00056 0.00061
Br25 -0.00082 0.00037 0.00175
Br26 0.00030 0.00150 -0.00128
Br27 -0.00022 0.00047 0.00151
Br28 0.00015 0.00005 -0.00059
Br29 -0.00040 -0.00195 0.00011
Br30 -0.00033 -0.00129 0.00033
Br31 -0.00014 -0.00044 0.00004
Br32 0.00206 0.00123 -0.00004
Br33 -0.00003 -0.00016 -0.00023
Br34 0.00026 -0.00121 0.00073
Br35 0.00053 -0.00005 0.00094
Br36 0.00034 0.00014 0.00015
Br37 0.00051 0.00287 -0.00100
Br38 -0.00021 0.00048 0.00154
Br39 0.00026 0.00043 -0.00019
Br40 -0.00025 -0.00084 0.00034
Br41 0.00049 -0.00119 0.00003
Br42 0.00003 0.00038 0.00163
Pb1 0.00000 0.00090 0.00093
Pb2 -0.00003 0.00034 0.00081
Pb3 -0.00011 0.00026 0.00025
Pb4 -0.00003 -0.00010 0.00002
Pb5 -0.00022 -0.00092 -0.00087
Pb6 -0.00019 0.00002 -0.00006

Br2 moved by -0.01500 0.00001 -0.00005; energy -229502.542698
B1 0.00035 -0.00041 -0.00113
B2 -0.03834 0.05103 0.01886
B3 -0.00131 0.00099 -0.00010
B4 0.00036 -0.00135 -0.00021
B5 -0.00236 0.00109 -0.00185
B6 0.00207 -0.00012 0.00036
Cu1 0.00054 -0.00071 -0.00023
Cu2 0.00044 0.00013 -0.00028
Cu3 -0.00003 0.00002 0.00024
Cu4 -0.00025 0.00052 -0.00019
Cu5 0.00014 0.00002 -0.00010
Cu6 0.00029 -0.00035 -0.00059
Br1 0.00721 0.00004 -0.00041
Br2 0.03882 -0.07032 -0.01208
Br3 -0.00180 -0.00141 -0.00020
Br4 0.00006 -0.00088 0.00097
Br5 0.00050 -0.00053 -0.00173
Br6 0.00101 -0.00032 0.00047
Br7 -0.00011 -0.00041 0.00086
Br8 0.00040 -0.00001 0.00057
Br9 -0.00031 -0.00068 -0.00108
Br10 0.00002 -0.00138 -0.00031
Br11 -0.00030 -0.00036 0.00094
Br12 0.00049 -0.00037 -0.00129
Br13 0.00006 -0.00144 0.00101
Br14 0.00032 0.00032 -0.00023
Br15 -0.00023 0.00052 -0.00020
Br16 -0.00019 0.00117 -0.00022
Br17 -0.00477 0.01964 -0.00318
Br18 0.00054 0.00115 -0.00093
Br19 -0.00024 0.00122 -0.00042
Br20 -0.00053 0.00040 0.00024
Br21 -0.00008 -0.00196 0.00012
Br22 -0.00063 -0.00003 -0.00062
Br23 0.00049 0.00045 -0.00044
Br24 -0.00059 -0.00059 0.00110
Br25 -0.00079 0.00025 0.00164
Br26 0.00042 0.00146 -0.00190
Br27 -0.00023 0.00061 0.00147
Br28 0.00014 0.00052 -0.00056
Br29 -0.00065 -0.00185 -0.00058
Br30 -0.00072 -0.00038 0.00051
Br31 0.00022 0.00042 -0.00042
Br32 -0.00182 0.00086 -0.00208
Br33 -0.00011 0.00000 -0.00015
Br34 0.00028 -0.00112 0.00078
Br35 0.00052 -0.00007 0.00095
Br36 0.00030 0.00012 0.00021
Br37 0.00050 0.00292 -0.00092
Br38 -0.00021 0.00065 0.00142
Br39 0.00020 0.00067 -0.00017
Br40 -0.00029 -0.00063 0.00032
Br41 0.00046 -0.00098 0.00011
Br42 -0.00005 0.00014 0.00147
Pb1 0.00001 0.00091 0.00109
Pb2 -0.00007 0.00018 -0.00045
Pb3 -0.00011 0.00057 -0.00006
Pb4 -0.00002 -0.00065 0.00059
Pb5 -0.00021 -0.00123 -0.00101
Pb6 0.00022 0.00153 0.00004

Br2 moved by -0.00057 0.01499 -0.00004; energy -229502.541073
B1 0.00023 -0.00034 -0.00135
B2 -0.05651 0.20420 0.06186
B3 -0.00119 0.00079 -0.00056
B4 -0.00017 -0.00288 -0.00015
B5 -0.00225 0.00113 -0.00204
B6 0.00300 -0.00071 0.00125
Cu1 0.00076 -0.00107 -0.00056
Cu2 0.00047 0.00012 -0.00084
Cu3 -0.00019 0.00124 0.00035
Cu4 -0.00031 0.00038 0.00000
Cu5 0.00016 -0.00020 -0.00005
Cu6 0.00038 -0.00072 -0.00065
Br1 -0.00237 0.01495 0.02039
Br2 0.07558 -0.25669 -0.07449
Br3 -0.00043 0.00380 -0.00031
Br4 -0.00013 -0.00029 0.00178
Br5 0.00048 -0.00120 -0.00116
Br6 0.00101 -0.00029 0.00049
Br7 -0.00008 -0.00039 0.00106
Br8 0.00035 -0.00009 0.00061
Br9 -0.00030 -0.00070 -0.00114
Br10 0.00009 -0.00167 -0.00081
Br11 -0.00029 -0.00034 0.00100
Br12 0.00033 -0.00021 -0.00087
Br13 0.00005 -0.00165 0.00114
Br14 0.00037 0.00006 0.00088
Br15 -0.00022 0.00073 -0.00019
Br16 -0.00006 0.00176 0.00004
Br17 -0.01730 0.03201 -0.00406
Br18 0.00055 0.00129 -0.00104
Br19 -0.00021 0.00127 -0.00046
Br20 -0.00051 0.00035 0.00025
Br21 -0.00017 -0.00189 0.00039
Br22 -0.00055 -0.00012 -0.00051
Br23 0.00050 0.00055 -0.00007
Br24 -0.00062 -0.00051 0.00175
Br25 -0.00076 0.00002 0.00158
Br26 0.00063 0.00137 -0.00223
Br27 -0.00025 0.00068 0.00144
Br28 0.00012 0.00110 -0.00051
Br29 -0.00066 -0.00188 -0.00076
Br30 -0.00117 0.00042 0.00058
Br31 0.00053 0.00101 -0.00082
Br32 0.00009 -0.00045 -0.00431
Br33 -0.00016 0.00015 -0.00013
Br34 0.00031 -0.00095 0.00088
Br35 0.00047 -0.00006 0.00107
Br36 0.00024 0.00006 0.00033
Br37 0.00050 0.00301 -0.00078
Br38 -0.00021 0.00089 0.00134
Br39 0.00016 0.00080 -0.00013
Br40 -0.00029 -0.00050 0.00028
Br41 0.00042 -0.00077 0.00018
Br42 0.00000 -0.00007 0.00128
Pb1 0.00001 0.00091 0.00120
Pb2 -0.00002 -0.00069 -0.00194
Pb3 -0.00013 0.00096 -0.00099
Pb4 -0.00002 -0.00124 0.00106
Pb5 -0.00020 -0.00169 -0.00130
Pb6 -0.00004 0.00428 0.00077

Br2 moved by 0.00057 -0.01499 0.00004; energy -229502.541138
B1 0.00045 -0.00047 -0.00092
B2 0.05065 -0.19005 -0.05564
B3 -0.00149 0.00130 0.00059
B4 0.00116 0.00263 0.00016
B5 -0.00252 0.00096 -0.00163
B6 -0.00068 0.00279 -0.00202
Cu1 0.00003 -0.00006 0.00047
Cu2 0.00059 -0.00030 0.00086
Cu3 0.00035 -0.00207 -0.00009
Cu4 -0.00013 0.00099 -0.00068
Cu5 0.00006 0.00067 -0.00025
Cu6 0.00004 0.00055 -0.00043
Br1 0.00227 -0.01560 -0.02004
Br2 -0.06849 0.24270 0.06938
Br3 -0.00163 -0.00557 0.00135
Br4 -0.00021 -0.00207 -0.00063
Br5 0.00069 -0.00031 -0.00122
Br6 0.00103 -0.00031 0.00045
Br7 -0.00012 -0.00043 0.00065
Br8 0.00049 0.00011 0.00053
Br9 -0.00029 -0.00063 -0.00095
Br10 0.00009 -0.00096 0.00043
Br11 -0.00037 -0.00027 0.00082
Br12 0.00099 -0.00058 -0.00223
Br13 0.00006 -0.00091 0.00081
Br14 0.00032 0.00098 -0.00151
Br15 -0.00013 -0.00009 -0.00072
Br16 -0.00030 -0.00071 -0.00088
Br17 0.01783 -0.03127 0.00516
Br18 0.00053 0.00084 -0.00070
Br19 -0.00029 0.00107 -0.00032
Br20 -0.00054 0.00046 0.00023
Br21 0.00004 -0.00207 -0.00027
Br22 -0.00071 0.00005 -0.00073
Br23 0.00048 0.00034 -0.00093
Br24 -0.00060 -0.00063 -0.00003
Br25 -0.00085 0.00060 0.00182
Br26 0.00009 0.00159 -0.00095
Br27 -0.00021 0.00040 0.00153
Br28 0.00017 -0.00052 -0.00064
Br29 -0.00039 -0.00194 0.00030
Br30 0.00013 -0.00210 0.00026
Br31 -0.00045 -0.00102 0.00044
Br32 0.00014 0.00257 0.00207
Br33 0.00002 -0.00031 -0.00023
Br34 0.00023 -0.00138 0.00064
Br35 0.00058 -0.00006 0.00082
Br36 0.00040 0.00020 0.00005
Br37 0.00051 0.00279 -0.00114
Br38 -0.00021 0.00024 0.00162
Br39 0.00030 0.00030 -0.00024
Br40 -0.00023 -0.00097 0.00038
Br41 0.00052 -0.00140 -0.00004
Br42 -0.00001 0.00060 0.00181
Pb1 0.00000 0.00091 0.00082
Pb2 -0.00008 0.00120 0.00229
Pb3 -0.00009 -0.00011 0.00118
Pb4 -0.00003 0.00049 -0.00045
Pb5 -0.00023 -0.00046 -0.00059
Pb6 0.00007 -0.00270 -0.00077

Br2 moved by -0.00027 -0.00364 0.01455; energy -229502.542724
B1 0.00021 -0.00040 -0.00144
B2 -0.00545 0.00796 0.02850
B3 -0.00126 0.00097 -0.00023
B4 0.00035 0.00030 0.00055
B5 -0.00232 0.00103 -0.00201
B6 0.00116 0.00022 -0.00024
Cu1 0.00030 -0.00045 0.00003
Cu2 0.00059 -0.00047 -0.00004
Cu3 0.00021 -0.00028 0.00005
Cu4 -0.00022 0.00087 -0.00044
Cu5 0.00011 0.00032 -0.00020
Cu6 0.00022 -0.00002 -0.00060
Br1 -0.00094 0.01917 0.01057
Br2 -0.00360 -0.00992 -0.04021
Br3 -0.00123 -0.00077 0.00012
Br4 -0.00002 -0.00062 0.00101
Br5 0.00131 -0.00160 0.00035
Br6 0.00103 -0.00027 0.00049
Br7 -0.00005 -0.00038 0.00105
Br8 0.00037 -0.00003 0.00062
Br9 -0.00029 -0.00068 -0.00097
Br10 0.00010 -0.00150 0.00003
Br11 -0.00039 -0.00021 0.00094
Br12 0.00081 -0.00032 -0.00177
Br13 0.00009 -0.00122 0.00100
Br14 0.00033 0.00064 0.00009
Br15 -0.00008 0.00021 -0.00089
Br16 -0.00015 0.00037 -0.00047
Br17 0.00936 -0.01586 -0.00329
Br18 0.00055 0.00110 -0.00111
Br19 -0.00023 0.00114 -0.00038
Br20 -0.00052 0.00042 0.00028
Br21 -0.00011 -0.00195 0.00020
Br22 -0.00055 -0.00012 -0.00051
Br23 0.00049 0.00051 -0.00029
Br24 -0.00060 -0.00045 0.00111
Br25 -0.00083 0.00025 0.00175
Br26 0.00033 0.00157 -0.00155
Br27 -0.00023 0.00048 0.00152
Br28 0.00014 0.00057 -0.00064
Br29 -0.00047 -0.00168 -0.00021
Br30 -0.00059 -0.00051 0.00046
Br31 0.00010 -0.00005 -0.00030
Br32 0.00081 -0.00001 0.00339
Br33 -0.00010 -0.00012 -0.00013
Br34 0.00028 -0.00109 0.00081
Br35 0.00049 -0.00005 0.00108
Br36 0.00028 0.00009 0.00024
Br37 0.00050 0.00293 -0.00092
Br38 -0.00021 0.00058 0.00134
Br39 0.00023 0.00050 -0.00014
Br40 -0.00026 -0.00077 0.00033
Br41 0.00047 -0.00115 0.00006
Br42 0.00002 -0.00019 0.00166
Pb1 0.00000 0.00116 0.00081
Pb2 -0.00006 -0.00042 -0.00034
Pb3 -0.00011 0.00041 -0.00043
Pb4 -0.00003 -0.00050 0.00095
Pb5 -0.00021 -0.00127 -0.00102
Pb6 -0.00009 0.00153 -0.00060

Br2 moved by 0.00027 0.00364 -0.01455; energy -229502.542714
B1 0.00048 -0.00041 -0.00083
B2 0.00507 -0.00903 -0.02876
B3 -0.00142 0.00113 0.00026
B4 0.00064 -0.00054 -0.00055
B5 -0.00246 0.00106 -0.00166
B6 0.00114 0.00189 -0.00060
Cu1 0.00051 -0.00068 -0.00011
Cu2 0.00046 0.00031 0.00007
Cu3 -0.00006 -0.00058 0.00022
Cu4 -0.00021 0.00050 -0.00024
Cu5 0.00011 0.00014 -0.00009
Cu6 0.00020 -0.00016 -0.00048
Br1 0.00091 -0.01975 -0.01054
Br2 0.00461 0.01166 0.04149
Br3 -0.00076 -0.00086 0.00098
Br4 -0.00033 -0.00174 0.00014
Br5 -0.00018 0.00013 -0.00286
Br6 0.00102 -0.00034 0.00045
Br7 -0.00016 -0.00044 0.00065
Br8 0.00046 0.00006 0.00052
Br9 -0.00030 -0.00065 -0.00113
Br10 0.00009 -0.00113 -0.00042
Br11 -0.00027 -0.00041 0.00088
Br12 0.00050 -0.00046 -0.00132
Br13 0.00003 -0.00134 0.00095
Br14 0.00036 0.00040 -0.00074
Br15 -0.00026 0.00043 -0.00001
Br16 -0.00021 0.00068 -0.00036
Br17 -0.00832 0.01584 0.00465
Br18 0.00053 0.00103 -0.00064
Br19 -0.00026 0.00120 -0.00040
Br20 -0.00053 0.00039 0.00020
Br21 -0.00002 -0.00201 -0.00008
Br22 -0.00071 0.00006 -0.00072
Br23 0.00049 0.00037 -0.00072
Br24 -0.00062 -0.00070 0.00061
Br25 -0.00079 0.00038 0.00164
Br26 0.00039 0.00140 -0.00163
Br27 -0.00023 0.00060 0.00146
Br28 0.00015 0.00001 -0.00051
Br29 -0.00057 -0.00211 -0.00023
Br30 -0.00045 -0.00118 0.00039
Br31 -0.00002 0.00003 -0.00008
Br32 -0.00055 0.00208 -0.00543
Br33 -0.00004 -0.00004 -0.00024
Br34 0.00026 -0.00124 0.00071
Br35 0.00056 -0.00007 0.00081
Br36 0.00036 0.00017 0.00013
Br37 0.00051 0.00287 -0.00100
Br38 -0.00022 0.00055 0.00163
Br39 0.00023 0.00060 -0.00023
Br40 -0.00027 -0.00070 0.00032
Br41 0.00048 -0.00102 0.00009
Br42 -0.00004 0.00072 0.00144
Pb1 0.00001 0.00066 0.00122
Pb2 -0.00004 0.00093 0.00068
Pb3 -0.00011 0.00044 0.00063
Pb4 -0.00002 -0.00025 -0.00034
Pb5 -0.00022 -0.00088 -0.00087
Pb6 0.00012 0.00003 0.00060

Br3 moved by 0.01500 -0.00001 0.00005; energy -229502.542324
B1 0.00021 -0.00050 -0.00153
B2 -0.00042 0.00206 0.00126
B3 -0.00114 0.00100 -0.00050
B4 0.00063 0.00085 0.00015
B5 -0.00210 0.00103 -0.00243
B6 0.07497 -0.06011 0.05582
Cu1 0.00054 -0.00109 -0.00081
Cu2 0.00052 0.00040 -0.00039
Cu3 0.00004 -0.00003 0.00001
Cu4 -0.00026 0.00086 -0.00031
Cu5 0.00008 0.00012 -0.00003
Cu6 0.00055 -0.00062 -0.00052
Br1 -0.00012 -0.00071 -0.00082
Br2 0.00147 0.00099 0.00034
Br3 -0.08831 0.07931 -0.07788
Br4 -0.00018 -0.00132 0.00047
Br5 0.00059 -0.00088 -0.00114
Br6 0.00101 -0.00022 0.00057
Br7 -0.00004 -0.00036 0.00111
Br8 0.00027 -0.00015 0.00075
Br9 -0.00030 -0.00054 -0.00077
Br10 0.00009 -0.00113 -0.00024
Br11 -0.00031 -0.00038 0.00104
Br12 0.00167 0.00040 -0.00260
Br13 0.00005 -0.00144 0.00105
Br14 0.00034 0.00039 -0.00028
Br15 -0.00005 0.00017 -0.00071
Br16 -0.00028 -0.00005 -0.00059
Br17 0.00057 -0.00040 0.00067
Br18 0.00051 0.00101 -0.00044
Br19 -0.00020 0.00116 -0.00044
Br20 -0.00054 0.00050 0.00031
Br21 -0.00015 -0.00193 0.00042
Br22 -0.00055 -0.00011 -0.00051
Br23 0.00049 0.00046 -0.00038
Br24 -0.00061 -0.00078 0.00092
Br25 -0.00079 0.00017 0.00172
Br26 0.00039 0.00137 -0.00161
Br27 -0.00024 0.00052 0.00148
Br28 0.00015 -0.00043 -0.00012
Br29 0.00707 -0.00745 0.01865
Br30 0.00363 -0.01820 0.00473
Br31 -0.00002 -0.00029 0.00012
Br32 0.00020 0.00121 -0.00124
Br33 -0.00053 0.00076 0.00090
Br34 0.00029 -0.00108 0.00083
Br35 0.00039 -0.00003 0.00132
Br36 0.00019 0.00000 0.00035
Br37 0.00050 0.00293 -0.00065
Br38 -0.00023 0.00046 0.00219
Br39 0.00014 0.00077 -0.00009
Br40 -0.00018 -0.00056 0.00012
Br41 0.00046 -0.00089 0.00015
Br42 -0.00004 0.00095 0.00207
Pb1 0.00001 0.00057 0.00034
Pb2 -0.00006 0.00073 0.00021
Pb3 -0.00011 0.00049 -0.00017
Pb4 -0.00001 0.00059 -0.00170
Pb5 -0.00022 -0.00071 -0.00168
Pb6 0.00000 0.00016 0.00050

Br3 moved by -0.01500 0.00001 -0.00005; energy -229502.542359
B1 0.00048 -0.00031 -0.00074
B2 -0.00037 -0.00187 -0.00084
B3 -0.00154 0.00110 0.00053
B4 0.00036 -0.00112 -0.00015
B5 -0.00268 0.00106 -0.00123
B6 -0.07130 0.05910 -0.05372
Cu1 0.00027 -0.00003 0.00073
Cu2 0.00052 -0.00055 0.00042
Cu3 0.00011 -0.00082 0.00026
Cu4 -0.00018 0.00050 -0.00038
Cu5 0.00015 0.00034 -0.00027
Cu6 -0.00013 0.00044 -0.00057
Br1 0.00008 -0.00012 0.00082
Br2 -0.00012 -0.00025 0.00050
Br3 0.08548 -0.07762 0.07572
Br4 -0.00016 -0.00103 0.00068
Br5 0.00058 -0.00062 -0.00128
Br6 0.00103 -0.00039 0.00037
Br7 -0.00017 -0.00046 0.00060
Br8 0.00057 0.00018 0.00039
Br9 -0.00030 -0.00079 -0.00132
Br10 0.00009 -0.00151 -0.00014
Br11 -0.00035 -0.00023 0.00078
Br12 -0.00038 -0.00116 -0.00054
Br13 0.00007 -0.00113 0.00090
Br14 0.00034 0.00065 -0.00036
Br15 -0.00030 0.00047 -0.00019
Br16 -0.00007 0.00111 -0.00024
Br17 0.00050 0.00038 0.00057
Br18 0.00056 0.00112 -0.00131
Br19 -0.00029 0.00117 -0.00034
Br20 -0.00051 0.00031 0.00018
Br21 0.00002 -0.00203 -0.00031
Br22 -0.00071 0.00005 -0.00073
Br23 0.00049 0.00043 -0.00063
Br24 -0.00061 -0.00037 0.00080
Br25 -0.00082 0.00045 0.00167
Br26 0.00033 0.00160 -0.00158
Br27 -0.00021 0.00057 0.00149
Br28 0.00013 0.00102 -0.00103
Br29 -0.00835 0.00356 -0.01879
Br30 -0.00492 0.01633 -0.00383
Br31 0.00010 0.00028 -0.00050
Br32 0.00004 0.00089 -0.00097
Br33 0.00040 -0.00091 -0.00126
Br34 0.00026 -0.00125 0.00069
Br35 0.00066 -0.00009 0.00057
Br36 0.00045 0.00026 0.00002
Br37 0.00050 0.00287 -0.00126
Br38 -0.00020 0.00068 0.00077
Br39 0.00032 0.00034 -0.00027
Br40 -0.00035 -0.00092 0.00053
Br41 0.00049 -0.00127 -0.00001
Br42 0.00002 -0.00043 0.00103
Pb1 0.00000 0.00125 0.00168
Pb2 -0.00004 -0.00022 0.00013
Pb3 -0.00011 0.00035 0.00035
Pb4 -0.00004 -0.00134 0.00232
Pb5 -0.00021 -0.00145 -0.00021
Pb6 0.00003 0.00142 -0.00053

Br3 moved by -0.00057 0.01499 -0.00004; energy -229502.541987
B1 0.00050 -0.00033 -0.00073
B2 0.00107 -0.00138 -0.00125
B3 -0.00154 0.00117 0.00061
B4 -0.00015 -0.00188 0.00052
B5 -0.00274 0.00103 -0.00113
B6 -0.05699 0.09759 -0.06793
Cu1 0.00028 0.00048 0.00079
Cu2 0.00066 -0.00120 0.00034
Cu3 0.00015 -0.00097 0.00017
Cu4 -0.00012 0.00032 -0.00044
Cu5 0.00021 0.00025 -0.00040
Cu6 -0.00006 0.00080 -0.00052
Br1 -0.00009 -0.00010 0.00124
Br2 0.00127 0.00514 0.00168
Br3 0.07833 -0.13005 0.08141
Br4 -0.00016 -0.00099 0.00060
Br5 0.00042 -0.00061 -0.00102
Br6 0.00104 -0.00040 0.00036
Br7 -0.00017 -0.00046 0.00059
Br8 0.00060 0.00021 0.00036
Br9 -0.00030 -0.00078 -0.00132
Br10 0.00009 -0.00145 -0.00018
Br11 -0.00038 -0.00035 0.00083
Br12 0.00139 0.00036 -0.00398
Br13 0.00004 -0.00081 0.00082
Br14 0.00034 0.00075 -0.00039
Br15 -0.00026 0.00051 -0.00039
Br16 0.00008 0.00154 -0.00024
Br17 0.00025 0.00045 0.00053
Br18 0.00049 0.00076 -0.00174
Br19 -0.00032 0.00122 -0.00030
Br20 -0.00052 0.00033 0.00017
Br21 0.00003 -0.00205 -0.00036
Br22 -0.00072 0.00005 -0.00074
Br23 0.00049 0.00042 -0.00065
Br24 -0.00061 -0.00035 0.00072
Br25 -0.00084 0.00054 0.00170
Br26 0.00033 0.00167 -0.00156
Br27 -0.00021 0.00063 0.00151
Br28 0.00014 0.00078 -0.00111
Br29 -0.00514 -0.00646 -0.00660
Br30 -0.01982 0.03086 -0.00770
Br31 0.00028 0.00073 -0.00105
Br32 0.00010 0.00068 -0.00120
Br33 0.00074 0.00065 0.00154
Br34 0.00025 -0.00130 0.00068
Br35 0.00069 -0.00009 0.00051
Br36 0.00045 0.00026 0.00000
Br37 0.00050 0.00285 -0.00132
Br38 -0.00021 0.00067 0.00070
Br39 0.00031 0.00034 -0.00022
Br40 -0.00040 -0.00099 0.00065
Br41 0.00062 -0.00150 -0.00006
Br42 0.00001 -0.00034 0.00120
Pb1 0.00000 0.00123 0.00167
Pb2 -0.00004 -0.00034 0.00041
Pb3 -0.00011 0.00030 0.00041
Pb4 -0.00004 -0.00035 0.00234
Pb5 -0.00021 -0.00143 -0.00009
Pb6 0.00002 0.00139 -0.00042

Br3 moved by 0.00057 -0.01499 0.00004; energy -229502.541992
B1 0.00019 -0.00048 -0.00155
B2 -0.00181 0.00153 0.00166
B3 -0.00114 0.00092 -0.00058
B4 0.00113 0.00161 -0.00052
B5 -0.00204 0.00106 -0.00253
B6 0.06333 -0.09838 0.07166
Cu1 0.00052 -0.00156 -0.00088
Cu2 0.00039 0.00104 -0.00031
Cu3 0.00000 0.00012 0.00010
Cu4 -0.00031 0.00104 -0.00025
Cu5 0.00002 0.00020 0.00010
Cu6 0.00050 -0.00099 -0.00058
Br1 0.00004 -0.00072 -0.00121
Br2 0.00013 -0.00424 -0.00081
Br3 -0.08487 0.13186 -0.08478
Br4 -0.00018 -0.00136 0.00056
Br5 0.00075 -0.00089 -0.00140
Br6 0.00101 -0.00021 0.00058
Br7 -0.00003 -0.00036 0.00112
Br8 0.00024 -0.00018 0.00077
Br9 -0.00030 -0.00055 -0.00078
Br10 0.00009 -0.00118 -0.00019
Br11 -0.00028 -0.00026 0.00099
Br12 -0.00008 -0.00116 0.00086
Br13 0.00008 -0.00175 0.00113
Br14 0.00034 0.00030 -0.00024
Br15 -0.00009 0.00013 -0.00052
Br16 -0.00044 -0.00048 -0.00059
Br17 0.00082 -0.00045 0.00071
Br18 0.00059 0.00138 -0.00003
Br19 -0.00017 0.00111 -0.00048
Br20 -0.00053 0.00048 0.00031
Br21 -0.00016 -0.00191 0.00048
Br22 -0.00054 -0.00012 -0.00050
Br23 0.00049 0.00046 -0.00036
Br24 -0.00061 -0.00080 0.00101
Br25 -0.00078 0.00009 0.00169
Br26 0.00039 0.00130 -0.00163
Br27 -0.00024 0.00046 0.00146
Br28 0.00015 -0.00018 -0.00005
Br29 0.00398 0.00278 0.00585
Br30 0.01938 -0.03338 0.00875
Br31 -0.00019 -0.00073 0.00067
Br32 0.00013 0.00141 -0.00099
Br33 -0.00091 -0.00081 -0.00191
Br34 0.00030 -0.00103 0.00084
Br35 0.00037 -0.00003 0.00138
Br36 0.00019 0.00000 0.00037
Br37 0.00050 0.00295 -0.00060
Br38 -0.00022 0.00046 0.00225
Br39 0.00016 0.00077 -0.00014
Br40 -0.00013 -0.00048 0.00001
Br41 0.00033 -0.00068 0.00020
Br42 -0.00002 0.00084 0.00189
Pb1 0.00001 0.00060 0.00036
Pb2 -0.00006 0.00085 -0.00008
Pb3 -0.00011 0.00054 -0.00022
Pb4 -0.00001 -0.00042 -0.00167
Pb5 -0.00022 -0.00073 -0.00179
Pb6 0.00001 0.00021 0.00038

Br3 moved by -0.00027 -0.00364 0.01455; energy -229502.541850
B1 0.00012 -0.00056 -0.00177
B2 -0.00138 0.00338 0.00238
B3 -0.00105 0.00098 -0.00072
B4 0.00063 0.00110 0.00043
B5 -0.00196 0.00100 -0.00276
B6 0.06810 -0.09024 0.10014
Cu1 0.00054 -0.00096 -0.00024
Cu2 0.00025 0.00051 -0.00012
Cu3 0.00002 0.00009 0.00003
Cu4 -0.00027 0.00096 -0.00033
Cu5 0.00006 0.00011 -0.00002
Cu6 0.00062 -0.00077 -0.00057
Br1 -0.00009 -0.00103 -0.00179
Br2 0.00121 -0.00160 -0.00051
Br3 -0.09530 0.10900 -0.13366
Br4 -0.00018 -0.00142 0.00031
Br5 0.00071 -0.00084 -0.00138
Br6 0.00101 -0.00016 0.00062
Br7 0.00001 -0.00033 0.00126
Br8 0.00020 -0.00022 0.00084
Br9 -0.00030 -0.00046 -0.00058
Br10 0.00008 -0.00099 -0.00014
Br11 -0.00034 -0.00023 0.00091
Br12 -0.00109 -0.00204 0.00240
Br13 0.00008 -0.00171 0.00118
Br14 0.00034 0.00044 -0.00033
Br15 0.00000 0.00013 -0.00092
Br16 -0.00031 -0.00025 -0.00068
Br17 0.00079 -0.00079 0.00071
Br18 0.00068 0.00066 -0.00026
Br19 -0.00018 0.00114 -0.00045
Br20 -0.00054 0.00055 0.00035
Br21 -0.00019 -0.00190 0.00058
Br22 -0.00051 -0.00016 -0.00045
Br23 0.00048 0.00047 -0.00033
Br24 -0.00061 -0.00086 0.00087
Br25 -0.00080 0.00014 0.00173
Br26 0.00038 0.00133 -0.00158
Br27 -0.00025 0.00049 0.00149
Br28 0.00017 -0.00087 0.00009
Br29 0.01999 -0.01071 0.03228
Br30 0.00745 -0.01164 -0.00322
Br31 -0.00005 -0.00031 0.00016
Br32 0.00018 0.00152 -0.00112
Br33 0.00031 0.00191 0.00225
Br34 0.00029 -0.00105 0.00086
Br35 0.00032 0.00000 0.00153
Br36 0.00014 -0.00006 0.00041
Br37 0.00051 0.00294 -0.00052
Br38 -0.00023 0.00034 0.00250
Br39 0.00012 0.00084 -0.00004
Br40 -0.00015 -0.00053 0.00007
Br41 0.00038 -0.00088 0.00017
Br42 -0.00008 0.00123 0.00228
Pb1 0.00002 0.00044 -0.00014
Pb2 -0.00007 0.00092 0.00049
Pb3 -0.00011 0.00043 -0.00025
Pb4 0.00008 0.00145 -0.00297
Pb5 -0.00023 -0.00047 -0.00200
Pb6 0.00002 -0.00046 0.00052

Br3 moved by 0.00027 0.00364 -0.01455; energy -229502.541853
B1 0.00057 -0.00025 -0.00049
B2 0.00058 -0.00319 -0.00194
B3 -0.00163 0.00111 0.00076
B4 0.00035 -0.00137 -0.00042
B5 -0.00283 0.00109 -0.00090
B6 -0.06073 0.08690 -0.09743
Cu1 0.00026 -0.00015 0.00014
Cu2 0.00081 -0.00068 0.00015
Cu3 0.00013 -0.00094 0.00024
Cu4 -0.00017 0.00041 -0.00036
Cu5 0.00016 0.00035 -0.00029
Cu6 -0.00020 0.00061 -0.00051
Br1 0.00004 0.00021 0.00180
Br2 0.00013 0.00228 0.00131
Br3 0.08763 -0.10517 0.13087
Br4 -0.00016 -0.00093 0.00084
Br5 0.00045 -0.00066 -0.00104
Br6 0.00103 -0.00045 0.00032
Br7 -0.00022 -0.00049 0.00045
Br8 0.00065 0.00025 0.00029
Br9 -0.00030 -0.00087 -0.00152
Br10 0.00010 -0.00164 -0.00025
Br11 -0.00032 -0.00039 0.00092
Br12 0.00248 0.00132 -0.00566
Br13 0.00004 -0.00084 0.00077
Br14 0.00034 0.00060 -0.00031
Br15 -0.00034 0.00051 0.00002
Br16 -0.00004 0.00131 -0.00015
Br17 0.00029 0.00077 0.00053
Br18 0.00040 0.00147 -0.00151
Br19 -0.00031 0.00119 -0.00033
Br20 -0.00051 0.00025 0.00013
Br21 0.00006 -0.00206 -0.00047
Br22 -0.00075 0.00009 -0.00079
Br23 0.00050 0.00041 -0.00068
Br24 -0.00061 -0.00029 0.00085
Br25 -0.00081 0.00049 0.00166
Br26 0.00034 0.00164 -0.00161
Br27 -0.00021 0.00059 0.00148
Br28 0.00012 0.00146 -0.00125
Br29 -0.02043 0.00675 -0.03198
Br30 -0.00851 0.01012 0.00392
Br31 0.00014 0.00030 -0.00055
Br32 0.00006 0.00057 -0.00110
Br33 -0.00047 -0.00213 -0.00268
Br34 0.00025 -0.00128 0.00066
Br35 0.00073 -0.00012 0.00035
Br36 0.00051 0.00032 -0.00004
Br37 0.00050 0.00286 -0.00140
Br38 -0.00020 0.00080 0.00045
Br39 0.00034 0.00026 -0.00033
Br40 -0.00039 -0.00095 0.00059
Br41 0.00058 -0.00129 -0.00004
Br42 0.00006 -0.00072 0.00081
Pb1 -0.00001 0.00138 0.00219
Pb2 -0.00003 -0.00041 -0.00015
Pb3 -0.00011 0.00042 0.00046
Pb4 -0.00012 -0.00220 0.00363
Pb5 -0.00020 -0.00169 0.00014
Pb6 0.00001 0.00206 -0.00052

Br4 moved by 0.01500 -0.00001 0.00005; energy -229502.542626
B1 0.00033 -0.00040 -0.00116
B2 0.00009 0.00054 -0.00018
B3 -0.00139 0.00103 -0.00002
B4 0.00073 0.00002 0.00046
B5 -0.00239 0.00105 -0.00184
B6 0.00119 0.00100 -0.00036
Cu1 0.00041 -0.00057 -0.00005
Cu2 0.00053 -0.00008 0.00001
Cu3 0.00008 -0.00042 0.00013
Cu4 -0.00022 0.00069 -0.00035
Cu5 0.00011 0.00024 -0.00015
Cu6 0.00022 -0.00009 -0.00055
Br1 0.00271 0.00018 0.00077
Br2 0.00044 0.00040 0.00058
Br3 -0.00101 -0.00079 0.00051
Br4 -0.04915 -0.00388 -0.00251
Br5 0.00058 -0.00075 -0.00120
Br6 0.00102 -0.00030 0.00047
Br7 -0.00009 -0.00041 0.00087
Br8 0.00042 0.00001 0.00057
Br9 -0.00029 -0.00067 -0.00105
Br10 0.00011 -0.00132 -0.00022
Br11 -0.00033 -0.00030 0.00091
Br12 0.00065 -0.00039 -0.00154
Br13 0.00006 -0.00128 0.00098
Br14 0.00361 0.00043 -0.00029
Br15 0.00217 0.00175 -0.00079
Br16 0.00204 -0.00011 0.00025
Br17 0.00060 -0.00003 0.00071
Br18 0.00056 0.00110 -0.00084
Br19 -0.00025 0.00116 -0.00040
Br20 -0.00052 0.00040 0.00024
Br21 0.00001 -0.00196 0.00002
Br22 -0.00062 -0.00004 -0.00061
Br23 0.00128 0.00040 -0.00047
Br24 0.01014 -0.00072 0.00112
Br25 -0.00081 0.00031 0.00170
Br26 0.00036 0.00148 -0.00159
Br27 -0.00023 0.00054 0.00148
Br28 -0.00034 0.00000 -0.00063
Br29 -0.00053 -0.00190 -0.00024
Br30 -0.00053 -0.00081 0.00043
Br31 0.00004 0.00003 -0.00037
Br32 0.00015 0.00105 -0.00114
Br33 -0.00007 -0.00008 -0.00018
Br34 0.00028 -0.00116 0.00076
Br35 0.00053 -0.00006 0.00095
Br36 0.00031 0.00013 0.00020
Br37 0.00048 0.00291 -0.00096
Br38 -0.00026 0.00057 0.00148
Br39 0.00023 0.00055 -0.00018
Br40 -0.00027 -0.00074 0.00032
Br41 0.00047 -0.00108 0.00007
Br42 -0.00001 0.00025 0.00154
Pb1 0.00001 0.00091 0.00102
Pb2 0.02695 0.00139 0.00184
Pb3 -0.00045 0.00053 0.00010
Pb4 -0.00008 -0.00037 0.00023
Pb5 -0.00008 -0.00115 -0.00096
Pb6 0.00004 0.00083 0.00005

Br4 moved by -0.01500 0.00001 -0.00005; energy -229502.542631
B1 0.00035 -0.00041 -0.00112
B2 -0.00085 -0.00039 0.00060
B3 -0.00128 0.00106 0.00003
B4 0.00025 -0.00023 -0.00046
B5 -0.00239 0.00104 -0.00183
B6 0.00116 0.00107 -0.00037
Cu1 0.00040 -0.00055 -0.00004
Cu2 0.00052 -0.00007 0.00002
Cu3 0.00008 -0.00043 0.00014
Cu4 -0.00022 0.00068 -0.00034
Cu5 0.00011 0.00022 -0.00015
Cu6 0.00021 -0.00009 -0.00054
Br1 -0.00276 -0.00113 -0.00081
Br2 0.00090 0.00032 0.00025
Br3 -0.00099 -0.00081 0.00053
Br4 0.04879 0.00068 0.00178
Br5 0.00059 -0.00075 -0.00121
Br6 0.00102 -0.00030 0.00047
Br7 -0.00011 -0.00041 0.00085
Br8 0.00042 0.00001 0.00057
Br9 -0.00030 -0.00066 -0.00104
Br10 0.00007 -0.00132 -0.00018
Br11 -0.00033 -0.00031 0.00091
Br12 0.00066 -0.00040 -0.00155
Br13 0.00006 -0.00128 0.00097
Br14 -0.00292 0.00051 -0.00026
Br15 -0.00252 -0.00102 -0.00016
Br16 -0.00239 0.00118 -0.00119
Br17 0.00047 0.00002 0.00053
Br18 0.00051 0.00103 -0.00092
Br19 -0.00024 0.00117 -0.00038
Br20 -0.00054 0.00041 0.00024
Br21 -0.00014 -0.00200 0.00010
Br22 -0.00063 -0.00003 -0.00063
Br23 -0.00030 0.00048 -0.00054
Br24 -0.01136 -0.00045 0.00073
Br25 -0.00081 0.00031 0.00169
Br26 0.00036 0.00149 -0.00160
Br27 -0.00023 0.00055 0.00149
Br28 0.00063 0.00064 -0.00052
Br29 -0.00053 -0.00190 -0.00024
Br30 -0.00052 -0.00085 0.00041
Br31 0.00005 -0.00005 -0.00001
Br32 0.00009 0.00105 -0.00108
Br33 -0.00007 -0.00008 -0.00018
Br34 0.00026 -0.00116 0.00076
Br35 0.00053 -0.00006 0.00094
Br36 0.00032 0.00013 0.00017
Br37 0.00053 0.00289 -0.00096
Br38 -0.00017 0.00058 0.00147
Br39 0.00023 0.00056 -0.00019
Br40 -0.00026 -0.00073 0.00033
Br41 0.00047 -0.00109 0.00007
Br42 -0.00001 0.00027 0.00155
Pb1 0.00000 0.00090 0.00100
Pb2 -0.02703 0.00007 0.00035
Pb3 0.00023 0.00035 0.00010
Pb4 0.00003 -0.00041 0.00042
Pb5 -0.00035 -0.00102 -0.00094
Pb6 -0.00001 0.00074 -0.00004

Br4 moved by -0.00057 0.01499 -0.00004; energy -229502.542772
B1 0.00030 -0.00031 -0.00117
B2 -0.00041 0.00002 -0.00267
B3 -0.00109 0.00089 -0.00054
B4 -0.00013 0.00347 0.00300
B5 -0.00234 0.00091 -0.00203
B6 0.00141 0.00064 -0.00020
Cu1 0.00045 -0.00067 -0.00011
Cu2 0.00059 -0.00018 -0.00010
Cu3 0.00011 -0.00040 0.00000
Cu4 -0.00022 0.00084 -0.00041
Cu5 0.00010 0.00035 -0.00015
Cu6 0.00023 -0.00011 -0.00056
Br1 0.00103 0.00457 0.00371
Br2 0.00038 0.00123 0.00119
Br3 -0.00115 -0.00062 0.00032
Br4 -0.00048 -0.02861 -0.02291
Br5 0.00053 -0.00077 -0.00114
Br6 0.00104 -0.00019 0.00053
Br7 -0.00010 -0.00044 0.00092
Br8 0.00041 0.00001 0.00058
Br9 -0.00030 -0.00062 -0.00109
Br10 0.00011 -0.00120 -0.00057
Br11 -0.00036 -0.00026 0.00096
Br12 0.00064 -0.00034 -0.00151
Br13 0.00006 -0.00128 0.00101
Br14 0.00021 -0.00032 -0.00611
Br15 0.00136 0.00437 -0.00456
Br16 -0.00060 -0.00109 -0.00185
Br17 0.00070 -0.00042 0.00101
Br18 0.00054 0.00119 -0.00085
Br19 -0.00024 0.00111 -0.00040
Br20 -0.00052 0.00037 0.00022
Br21 -0.00019 -0.00190 0.00031
Br22 -0.00060 -0.00008 -0.00059
Br23 0.00045 -0.00030 -0.00096
Br24 -0.00105 -0.00167 0.00577
Br25 -0.00081 0.00029 0.00173
Br26 0.00033 0.00143 -0.00149
Br27 -0.00023 0.00048 0.00150
Br28 0.00021 0.00063 -0.00073
Br29 -0.00055 -0.00188 -0.00036
Br30 -0.00059 -0.00061 0.00050
Br31 0.00011 -0.00037 -0.00077
Br32 0.00014 0.00119 -0.00145
Br33 -0.00008 -0.00004 -0.00018
Br34 0.00028 -0.00104 0.00087
Br35 0.00047 -0.00003 0.00104
Br36 0.00018 0.00002 0.00039
Br37 0.00051 0.00304 -0.00068
Br38 -0.00021 0.00110 0.00147
Br39 0.00023 0.00051 -0.00015
Br40 -0.00025 -0.00075 0.00030
Br41 0.00045 -0.00104 0.00010
Br42 -0.00002 0.00086 0.00137
Pb1 0.00002 0.00042 0.00114
Pb2 -0.00068 0.01750 0.02467
Pb3 -0.00010 0.00354 0.00167
Pb4 -0.00001 -0.00126 0.00043
Pb5 -0.00022 -0.00216 -0.00153
Pb6 -0.00002 -0.00004 0.00111

Br4 moved by 0.00057 -0.01499 0.00004; energy -229502.542805
B1 0.00039 -0.00050 -0.00109
B2 -0.00038 0.00016 0.00314
B3 -0.00159 0.00120 0.00058
B4 0.00112 -0.00374 -0.00303
B5 -0.00244 0.00118 -0.00163
B6 0.00093 0.00143 -0.00055
Cu1 0.00035 -0.00045 0.00003
Cu2 0.00046 0.00003 0.00014
Cu3 0.00005 -0.00045 0.00028
Cu4 -0.00021 0.00052 -0.00028
Cu5 0.00012 0.00011 -0.00015
Cu6 0.00020 -0.00007 -0.00052
Br1 -0.00111 -0.00557 -0.00382
Br2 0.00097 -0.00053 -0.00038
Br3 -0.00086 -0.00098 0.00073
Br4 0.00021 0.02673 0.02406
Br5 0.00064 -0.00073 -0.00128
Br6 0.00101 -0.00043 0.00041
Br7 -0.00011 -0.00038 0.00079
Br8 0.00043 0.00002 0.00055
Br9 -0.00030 -0.00071 -0.00100
Br10 0.00007 -0.00144 0.00020
Br11 -0.00030 -0.00035 0.00086
Br12 0.00067 -0.00044 -0.00158
Br13 0.00006 -0.00128 0.00095
Br14 0.00047 0.00133 0.00556
Br15 -0.00167 -0.00357 0.00358
Br16 0.00024 0.00216 0.00103
Br17 0.00038 0.00040 0.00023
Br18 0.00053 0.00094 -0.00090
Br19 -0.00025 0.00122 -0.00038
Br20 -0.00053 0.00044 0.00026
Br21 0.00007 -0.00206 -0.00020
Br22 -0.00066 0.00002 -0.00065
Br23 0.00053 0.00119 -0.00004
Br24 -0.00017 0.00056 -0.00410
Br25 -0.00080 0.00034 0.00166
Br26 0.00039 0.00154 -0.00171
Br27 -0.00023 0.00060 0.00147
Br28 0.00008 -0.00010 -0.00043
Br29 -0.00050 -0.00192 -0.00011
Br30 -0.00045 -0.00105 0.00034
Br31 -0.00002 0.00036 0.00038
Br32 0.00009 0.00090 -0.00076
Br33 -0.00007 -0.00011 -0.00019
Br34 0.00027 -0.00129 0.00065
Br35 0.00058 -0.00009 0.00085
Br36 0.00046 0.00025 -0.00002
Br37 0.00050 0.00275 -0.00124
Br38 -0.00021 0.00003 0.00149
Br39 0.00023 0.00059 -0.00021
Br40 -0.00028 -0.00072 0.00036
Br41 0.00049 -0.00112 0.00004
Br42 0.00000 -0.00036 0.00173
Pb1 -0.00001 0.00141 0.00087
Pb2 0.00052 -0.01739 -0.02417
Pb3 -0.00012 -0.00274 -0.00151
Pb4 -0.00004 0.00053 0.00017
Pb5 -0.00021 0.00000 -0.00034
Pb6 0.00006 0.00164 -0.00115

Br4 moved by -0.00027 -0.00364 0.01455; energy -229502.542598
B1 -0.00010 -0.00021 -0.00205
B2 -0.00014 -0.00090 -0.00147
B3 -0.00083 0.00056 -0.00141
B4 0.00148 0.00258 -0.00088
B5 -0.00219 0.00095 -0.00233
B6 0.00133 0.00155 0.00049
Cu1 0.00045 -0.00056 -0.00022
Cu2 0.00062 -0.00021 -0.00017
Cu3 0.00018 -0.00053 -0.00015
Cu4 -0.00010 0.00069 -0.00069
Cu5 0.00015 0.00047 -0.00048
Cu6 0.00023 0.00015 -0.00076
Br1 0.00027 0.00061 0.00102
Br2 0.00036 0.00129 0.00093
Br3 -0.00107 -0.00083 0.00031
Br4 -0.00058 -0.01785 -0.06010
Br5 0.00052 -0.00072 -0.00113
Br6 0.00105 -0.00014 0.00054
Br7 0.00003 -0.00035 0.00155
Br8 0.00031 -0.00010 0.00068
Br9 -0.00030 -0.00071 -0.00105
Br10 0.00011 -0.00218 -0.00082
Br11 -0.00038 -0.00028 0.00101
Br12 0.00065 -0.00035 -0.00150
Br13 0.00003 -0.00124 0.00104
Br14 0.00037 -0.00374 0.00425
Br15 -0.00101 -0.00284 0.00085
Br16 0.00058 -0.00233 0.00418
Br17 0.00041 -0.00004 0.00041
Br18 0.00053 0.00071 -0.00189
Br19 -0.00036 0.00110 -0.00029
Br20 -0.00051 0.00034 0.00032
Br21 -0.00036 -0.00177 0.00081
Br22 -0.00035 -0.00035 -0.00026
Br23 0.00049 0.00019 0.00029
Br24 -0.00081 -0.00133 0.00656
Br25 -0.00086 0.00035 0.00185
Br26 0.00029 0.00150 -0.00141
Br27 -0.00024 0.00050 0.00160
Br28 -0.00003 0.00323 -0.00093
Br29 -0.00066 -0.00206 -0.00078
Br30 -0.00050 -0.00104 0.00013
Br31 -0.00036 -0.00087 0.00042
Br32 0.00013 0.00106 -0.00201
Br33 -0.00005 -0.00011 -0.00015
Br34 0.00032 -0.00075 0.00107
Br35 0.00041 -0.00002 0.00130
Br36 0.00005 -0.00010 0.00056
Br37 0.00049 0.00311 -0.00065
Br38 -0.00022 0.00139 0.00086
Br39 0.00022 0.00042 -0.00002
Br40 -0.00026 -0.00083 0.00047
Br41 0.00044 -0.00114 0.00017
Br42 -0.00001 0.00048 0.00121
Pb1 0.00001 0.00114 0.00103
Pb2 0.00014 0.02221 0.04537
Pb3 -0.00014 0.00307 -0.00131
Pb4 -0.00003 -0.00133 0.00248
Pb5 -0.00016 -0.00297 -0.00148
Pb6 -0.00002 0.00114 0.00258

Br4 moved by 0.00027 0.00364 -0.01455; energy -229502.542574
B1 0.00079 -0.00060 -0.00021
B2 -0.00064 0.00110 0.00189
B3 -0.00185 0.00154 0.00146
B4 -0.00050 -0.00288 0.00086
B5 -0.00259 0.00115 -0.00133
B6 0.00102 0.00051 -0.00125
Cu1 0.00035 -0.00056 0.00013
Cu2 0.00043 0.00006 0.00020
Cu3 -0.00003 -0.00031 0.00043
Cu4 -0.00033 0.00068 0.00001
Cu5 0.00007 -0.00001 0.00018
Cu6 0.00020 -0.00033 -0.00032
Br1 -0.00032 -0.00143 -0.00100
Br2 0.00098 -0.00059 -0.00010
Br3 -0.00094 -0.00077 0.00074
Br4 0.00031 0.01469 0.06075
Br5 0.00065 -0.00078 -0.00129
Br6 0.00100 -0.00047 0.00040
Br7 -0.00024 -0.00047 0.00015
Br8 0.00053 0.00013 0.00045
Br9 -0.00030 -0.00062 -0.00104
Br10 0.00007 -0.00045 0.00045
Br11 -0.00028 -0.00033 0.00081
Br12 0.00066 -0.00043 -0.00160
Br13 0.00008 -0.00133 0.00092
Br14 0.00031 0.00470 -0.00477
Br15 0.00067 0.00352 -0.00174
Br16 -0.00098 0.00347 -0.00521
Br17 0.00068 0.00002 0.00084
Br18 0.00055 0.00143 0.00015
Br19 -0.00014 0.00123 -0.00049
Br20 -0.00055 0.00047 0.00016
Br21 0.00024 -0.00219 -0.00070
Br22 -0.00091 0.00029 -0.00098
Br23 0.00049 0.00070 -0.00131
Br24 -0.00042 0.00021 -0.00483
Br25 -0.00075 0.00028 0.00153
Br26 0.00043 0.00146 -0.00179
Br27 -0.00021 0.00059 0.00137
Br28 0.00032 -0.00266 -0.00022
Br29 -0.00039 -0.00174 0.00031
Br30 -0.00055 -0.00062 0.00071
Br31 0.00044 0.00086 -0.00081
Br32 0.00010 0.00104 -0.00019
Br33 -0.00009 -0.00005 -0.00021
Br34 0.00022 -0.00159 0.00044
Br35 0.00064 -0.00010 0.00058
Br36 0.00059 0.00037 -0.00019
Br37 0.00052 0.00268 -0.00127
Br38 -0.00020 -0.00026 0.00210
Br39 0.00024 0.00069 -0.00035
Br40 -0.00027 -0.00065 0.00019
Br41 0.00051 -0.00103 -0.00003
Br42 0.00000 0.00004 0.00189
Pb1 0.00000 0.00067 0.00099
Pb2 -0.00027 -0.02092 -0.04448
Pb3 -0.00008 -0.00225 0.00151
Pb4 -0.00002 0.00057 -0.00187
Pb5 -0.00027 0.00083 -0.00040
Pb6 0.00005 0.00043 -0.00263

Br5 moved by 0.01500 -0.00001 0.00005; energy -229502.542702
B1 0.00033 -0.00034 -0.00107
B2 0.00005 -0.00041 0.00082
B3 -0.00133 0.00123 0.00015
B4 0.00056 0.00011 0.00001
B5 -0.00248 0.00101 -0.00174
B6 0.00107 0.00110 -0.00052
Cu1 0.00033 -0.00098 0.00012
Cu2 0.02559 -0.01838 -0.02520
Cu3 0.00495 0.00064 -0.00064
Cu4 0.00057 0.00010 -0.00071
Cu5 0.00013 0.00035 -0.00016
Cu6 0.00019 0.00015 -0.00061
Br1 -0.00014 -0.00033 -0.00040
Br2 0.00075 0.00026 0.00117
Br3 -0.00100 -0.00096 0.00062
Br4 -0.00017 -0.00123 0.00050
Br5 -0.04006 0.02250 0.03014
Br6 0.00104 -0.00029 0.00046
Br7 -0.00011 -0.00043 0.00081
Br8 0.00045 0.00009 0.00051
Br9 -0.00030 -0.00066 -0.00109
Br10 0.00009 -0.00128 -0.00028
Br11 -0.00085 0.00175 0.00289
Br12 0.00442 -0.00683 0.00089
Br13 0.00606 0.00341 -0.00864
Br14 0.00034 0.00049 -0.00041
Br15 -0.00018 0.00028 -0.00046
Br16 -0.00018 0.00044 -0.00047
Br17 -0.00014 -0.00032 -0.00053
Br18 0.00054 0.00106 -0.00087
Br19 -0.00034 0.00133 -0.00043
Br20 -0.00052 0.00037 0.00022
Br21 -0.00004 -0.00203 -0.00007
Br22 -0.00062 -0.00006 -0.00063
Br23 0.00049 0.00041 -0.00057
Br24 -0.00061 -0.00060 0.00078
Br25 -0.00223 0.00050 0.00133
Br26 0.00309 -0.00354 -0.00108
Br27 -0.00034 0.00064 0.00154
Br28 0.00015 0.00026 -0.00062
Br29 -0.00047 -0.00190 -0.00011
Br30 -0.00053 -0.00081 0.00044
Br31 -0.00001 -0.00012 -0.00013
Br32 0.00012 0.00108 -0.00118
Br33 -0.00012 0.00003 -0.00019
Br34 0.00024 -0.00132 0.00069
Br35 0.00055 -0.00007 0.00088
Br36 0.00033 0.00012 0.00016
Br37 0.00051 0.00289 -0.00102
Br38 -0.00021 0.00059 0.00146
Br39 0.00026 0.00043 -0.00017
Br40 -0.00028 -0.00077 0.00034
Br41 0.00048 -0.00120 0.00015
Br42 -0.00001 0.00036 0.00149
Pb1 0.00001 0.00084 0.00112
Pb2 -0.00005 0.00034 0.00032
Pb3 -0.00011 0.00045 0.00024
Pb4 -0.00002 -0.00039 0.00030
Pb5 -0.00022 -0.00107 -0.00080
Pb6 0.00001 0.00067 0.00024

Br5 moved by -0.01500 0.00001 -0.00005; energy -229502.542690
B1 0.00035 -0.00047 -0.00121
B2 -0.00082 0.00060 -0.00039
B3 -0.00135 0.00086 -0.00012
B4 0.00043 -0.00038 0.00000
B5 -0.00229 0.00109 -0.00192
B6 0.00128 0.00097 -0.00022
Cu1 0.00048 -0.00016 -0.00021
Cu2 -0.02331 0.01726 0.02391
Cu3 -0.00480 -0.00175 0.00111
Cu4 -0.00101 0.00127 0.00003
Cu5 0.00010 0.00010 -0.00014
Cu6 0.00024 -0.00034 -0.00047
Br1 0.00009 -0.00050 0.00040
Br2 0.00058 0.00045 -0.00033
Br3 -0.00101 -0.00063 0.00042
Br4 -0.00017 -0.00112 0.00066
Br5 0.04008 -0.02268 -0.03113
Br6 0.00100 -0.00032 0.00048
Br7 -0.00010 -0.00039 0.00090
Br8 0.00039 -0.00007 0.00063
Br9 -0.00030 -0.00067 -0.00101
Br10 0.00009 -0.00135 -0.00010
Br11 0.00020 -0.00241 -0.00113
Br12 -0.00316 0.00589 -0.00397
Br13 -0.00608 -0.00591 0.01040
Br14 0.00034 0.00055 -0.00023
Br15 -0.00017 0.00035 -0.00045
Br16 -0.00018 0.00061 -0.00036
Br17 0.00124 0.00028 0.00174
Br18 0.00054 0.00107 -0.00088
Br19 -0.00015 0.00100 -0.00035
Br20 -0.00053 0.00044 0.00026
Br21 -0.00009 -0.00192 0.00019
Br22 -0.00064 -0.00001 -0.00061
Br23 0.00049 0.00047 -0.00044
Br24 -0.00061 -0.00054 0.00095
Br25 0.00062 0.00015 0.00203
Br26 -0.00231 0.00657 -0.00215
Br27 -0.00012 0.00045 0.00143
Br28 0.00014 0.00032 -0.00053
Br29 -0.00058 -0.00190 -0.00036
Br30 -0.00052 -0.00086 0.00040
Br31 0.00010 0.00011 -0.00025
Br32 0.00012 0.00102 -0.00102
Br33 -0.00003 -0.00018 -0.00018
Br34 0.00031 -0.00101 0.00083
Br35 0.00050 -0.00005 0.00101
Br36 0.00031 0.00014 0.00021
Br37 0.00050 0.00291 -0.00089
Br38 -0.00021 0.00054 0.00150
Br39 0.00021 0.00068 -0.00020
Br40 -0.00025 -0.00070 0.00031
Br41 0.00047 -0.00096 -0.00001
Br42 -0.00001 0.00015 0.00161
Pb1 0.00000 0.00098 0.00090
Pb2 -0.00005 0.00017 0.00002
Pb3 -0.00011 0.00039 -0.00004
Pb4 -0.00003 -0.00036 0.00033
Pb5 -0.00021 -0.00109 -0.00108
Pb6 0.00002 0.00092 -0.00027

Br5 moved by -0.00057 0.01499 -0.00004; energy -229502.542312
B1 0.00077 -0.00076 -0.00063
B2 -0.00087 0.00132 0.00031
B3 -0.00150 0.00050 -0.00013
B4 0.00056 -0.00033 -0.00025
B5 -0.00215 0.00159 -0.00182
B6 0.00148 0.00057 -0.00010
Cu1 0.00073 -0.00154 -0.00095
Cu2 -0.01732 0.01808 0.01387
Cu3 0.00023 0.04389 -0.02870
Cu4 -0.00079 0.00107 0.00035
Cu5 0.00025 -0.00071 -0.00016
Cu6 0.00048 -0.00146 -0.00049
Br1 0.00005 -0.00059 -0.00015
Br2 0.00045 -0.00009 -0.00063
Br3 -0.00113 -0.00066 0.00045
Br4 -0.00017 -0.00119 0.00061
Br5 0.02417 -0.08993 0.01467
Br6 0.00093 -0.00060 0.00045
Br7 -0.00023 -0.00040 0.00054
Br8 0.00029 -0.00018 0.00052
Br9 -0.00030 -0.00072 -0.00114
Br10 0.00009 -0.00133 -0.00032
Br11 0.00124 0.00155 0.00423
Br12 -0.00443 0.01592 -0.00231
Br13 0.00455 -0.00768 -0.00565
Br14 0.00034 0.00047 -0.00037
Br15 -0.00024 0.00037 -0.00026
Br16 -0.00014 0.00070 -0.00040
Br17 0.00051 0.00150 0.00365
Br18 0.00054 0.00110 -0.00088
Br19 -0.00016 0.00102 -0.00033
Br20 -0.00057 0.00050 0.00022
Br21 -0.00008 -0.00187 0.00023
Br22 -0.00087 0.00033 -0.00090
Br23 0.00049 0.00047 -0.00056
Br24 -0.00061 -0.00051 0.00087
Br25 -0.00075 -0.00111 0.00162
Br26 -0.00571 0.01600 -0.00021
Br27 -0.00018 0.00083 0.00147
Br28 0.00014 0.00035 -0.00054
Br29 -0.00060 -0.00186 -0.00039
Br30 -0.00059 -0.00064 0.00043
Br31 0.00002 -0.00004 -0.00016
Br32 0.00011 0.00100 -0.00125
Br33 -0.00012 0.00024 -0.00012
Br34 0.00037 -0.00077 0.00082
Br35 0.00052 -0.00014 0.00090
Br36 0.00038 0.00024 0.00017
Br37 0.00050 0.00291 -0.00090
Br38 -0.00021 0.00055 0.00147
Br39 0.00005 0.00144 -0.00033
Br40 -0.00046 -0.00016 0.00048
Br41 0.00035 -0.00035 0.00008
Br42 -0.00001 0.00028 0.00144
Pb1 0.00000 0.00096 0.00119
Pb2 -0.00005 0.00027 0.00008
Pb3 -0.00011 0.00036 0.00028
Pb4 -0.00002 -0.00045 0.00038
Pb5 -0.00021 -0.00110 -0.00106
Pb6 0.00002 0.00084 0.00027

Br5 moved by 0.00057 -0.01499 0.00004; energy -229502.542346
B1 -0.00007 -0.00006 -0.00163
B2 0.00010 -0.00113 0.00013
B3 -0.00118 0.00160 0.00016
B4 0.00043 0.00006 0.00026
B5 -0.00263 0.00051 -0.00184
B6 0.00087 0.00149 -0.00064
Cu1 0.00008 0.00039 0.00086
Cu2 0.01910 -0.01856 -0.01452
Cu3 -0.00012 -0.04206 0.02668
Cu4 0.00036 0.00030 -0.00104
Cu5 -0.00003 0.00116 -0.00015
Cu6 -0.00004 0.00127 -0.00060
Br1 -0.00009 -0.00024 0.00014
Br2 0.00089 0.00081 0.00145
Br3 -0.00088 -0.00093 0.00058
Br4 -0.00017 -0.00116 0.00055
Br5 -0.02365 0.08612 -0.01419
Br6 0.00112 -0.00001 0.00049
Br7 0.00002 -0.00042 0.00117
Br8 0.00055 0.00021 0.00061
Br9 -0.00030 -0.00061 -0.00095
Br10 0.00009 -0.00130 -0.00006
Br11 -0.00190 -0.00219 -0.00249
Br12 0.00589 -0.01705 -0.00079
Br13 -0.00447 0.00499 0.00773
Br14 0.00034 0.00057 -0.00026
Br15 -0.00011 0.00027 -0.00065
Br16 -0.00022 0.00036 -0.00043
Br17 0.00056 -0.00148 -0.00233
Br18 0.00054 0.00103 -0.00087
Br19 -0.00033 0.00131 -0.00044
Br20 -0.00048 0.00031 0.00026
Br21 -0.00004 -0.00209 -0.00011
Br22 -0.00040 -0.00039 -0.00035
Br23 0.00049 0.00042 -0.00044
Br24 -0.00061 -0.00064 0.00085
Br25 -0.00085 0.00179 0.00170
Br26 0.00626 -0.01267 -0.00294
Br27 -0.00027 0.00026 0.00150
Br28 0.00015 0.00024 -0.00061
Br29 -0.00046 -0.00194 -0.00010
Br30 -0.00045 -0.00102 0.00041
Br31 0.00007 0.00003 -0.00023
Br32 0.00013 0.00110 -0.00096
Br33 -0.00003 -0.00037 -0.00024
Br34 0.00018 -0.00156 0.00070
Br35 0.00053 0.00001 0.00099
Br36 0.00026 0.00002 0.00021
Br37 0.00051 0.00289 -0.00102
Br38 -0.00021 0.00058 0.00149
Br39 0.00041 -0.00032 -0.00003
Br40 -0.00008 -0.00129 0.00017
Br41 0.00060 -0.00182 0.00006
Br42 -0.00001 0.00024 0.00165
Pb1 0.00001 0.00086 0.00084
Pb2 -0.00005 0.00024 0.00026
Pb3 -0.00011 0.00048 -0.00009
Pb4 -0.00003 -0.00030 0.00025
Pb5 -0.00022 -0.00105 -0.00082
Pb6 0.00001 0.00074 -0.00029

Br5 moved by -0.00027 -0.00364 0.01455; energy -229502.542301
B1 0.00015 -0.00028 -0.00143
B2 -0.00048 -0.00058 -0.00074
B3 -0.00132 0.00092 -0.00010
B4 0.00040 -0.00032 0.00007
B5 -0.00231 0.00090 -0.00216
B6 0.00105 0.00128 -0.00043
Cu1 -0.00011 -0.00014 0.00132
Cu2 -0.01797 0.01148 0.02698
Cu3 -0.00117 -0.03957 0.03525
Cu4 -0.00039 0.00048 0.00026
Cu5 0.00008 0.00040 -0.00010
Cu6 0.00011 0.00033 -0.00047
Br1 0.00011 -0.00025 0.00046
Br2 0.00123 0.00052 0.00232
Br3 -0.00090 -0.00064 0.00042
Br4 -0.00017 -0.00110 0.00067
Br5 0.02534 0.03376 -0.08511
Br6 0.00103 -0.00019 0.00053
Br7 -0.00004 -0.00040 0.00103
Br8 0.00040 -0.00005 0.00059
Br9 -0.00030 -0.00064 -0.00092
Br10 0.00009 -0.00137 0.00001
Br11 0.00083 0.00226 0.00241
Br12 0.00230 -0.00302 -0.00566
Br13 -0.01063 -0.00633 0.02440
Br14 0.00034 0.00057 -0.00018
Br15 -0.00015 0.00034 -0.00051
Br16 -0.00019 0.00053 -0.00038
Br17 0.00033 0.00208 0.00378
Br18 0.00054 0.00106 -0.00084
Br19 -0.00026 0.00121 -0.00038
Br20 -0.00051 0.00038 0.00026
Br21 -0.00008 -0.00194 0.00015
Br22 -0.00052 -0.00019 -0.00047
Br23 0.00049 0.00047 -0.00039
Br24 -0.00061 -0.00057 0.00097
Br25 -0.00103 0.00051 0.00054
Br26 0.00331 -0.00203 -0.00531
Br27 -0.00013 0.00043 0.00134
Br28 0.00014 0.00029 -0.00050
Br29 -0.00052 -0.00192 -0.00024
Br30 -0.00046 -0.00099 0.00040
Br31 0.00011 0.00012 -0.00025
Br32 0.00012 0.00107 -0.00091
Br33 0.00000 -0.00031 -0.00022
Br34 0.00028 -0.00109 0.00079
Br35 0.00047 -0.00002 0.00114
Br36 0.00031 0.00013 0.00019
Br37 0.00050 0.00292 -0.00088
Br38 -0.00021 0.00054 0.00156
Br39 0.00030 0.00021 -0.00007
Br40 -0.00015 -0.00095 0.00021
Br41 0.00066 -0.00144 -0.00016
Br42 -0.00001 0.00014 0.00171
Pb1 0.00000 0.00100 0.00070
Pb2 -0.00005 0.00015 0.00000
Pb3 -0.00011 0.00042 -0.00018
Pb4 -0.00003 -0.00032 0.00020
Pb5 -0.00021 -0.00109 -0.00112
Pb6 0.00002 0.00089 -0.00051

Br5 moved by 0.00027 0.00364 -0.01455; energy -229502.542316
B1 0.00054 -0.00053 -0.00085
B2 -0.00030 0.00074 0.00115
B3 -0.00136 0.00116 0.00013
B4 0.00058 0.00005 -0.00007
B5 -0.00247 0.00119 -0.00152
B6 0.00129 0.00079 -0.00032
Cu1 0.00090 -0.00098 -0.00139
Cu2 0.01965 -0.01220 -0.02727
Cu3 0.00140 0.04135 -0.03655
Cu4 -0.00004 0.00088 -0.00095
Cu5 0.00014 0.00006 -0.00020
Cu6 0.00032 -0.00050 -0.00061
Br1 -0.00016 -0.00057 -0.00045
Br2 0.00014 0.00019 -0.00139
Br3 -0.00110 -0.00095 0.00063
Br4 -0.00018 -0.00125 0.00049
Br5 -0.02521 -0.03755 0.08506
Br6 0.00101 -0.00042 0.00042
Br7 -0.00016 -0.00042 0.00068
Br8 0.00043 0.00007 0.00055
Br9 -0.00030 -0.00069 -0.00117
Br10 0.00009 -0.00126 -0.00039
Br11 -0.00147 -0.00293 -0.00064
Br12 -0.00104 0.00237 0.00251
Br13 0.01107 0.00392 -0.02302
Br14 0.00034 0.00047 -0.00046
Br15 -0.00020 0.00030 -0.00039
Br16 -0.00017 0.00053 -0.00044
Br17 0.00075 -0.00203 -0.00245
Br18 0.00054 0.00107 -0.00091
Br19 -0.00023 0.00112 -0.00040
Br20 -0.00055 0.00043 0.00022
Br21 -0.00004 -0.00201 -0.00003
Br22 -0.00073 0.00012 -0.00077
Br23 0.00049 0.00042 -0.00061
Br24 -0.00061 -0.00058 0.00076
Br25 -0.00058 0.00017 0.00284
Br26 -0.00258 0.00489 0.00217
Br27 -0.00033 0.00066 0.00163
Br28 0.00014 0.00029 -0.00065
Br29 -0.00053 -0.00188 -0.00023
Br30 -0.00058 -0.00068 0.00044
Br31 -0.00002 -0.00013 -0.00013
Br32 0.00011 0.00104 -0.00129
Br33 -0.00014 0.00015 -0.00014
Br34 0.00026 -0.00123 0.00072
Br35 0.00058 -0.00010 0.00076
Br36 0.00033 0.00013 0.00018
Br37 0.00051 0.00287 -0.00104
Br38 -0.00021 0.00059 0.00141
Br39 0.00016 0.00090 -0.00029
Br40 -0.00038 -0.00052 0.00044
Br41 0.00030 -0.00073 0.00030
Br42 -0.00001 0.00038 0.00139
Pb1 0.00001 0.00083 0.00132
Pb2 -0.00005 0.00036 0.00034
Pb3 -0.00011 0.00042 0.00036
Pb4 -0.00002 -0.00044 0.00042
Pb5 -0.00022 -0.00106 -0.00077
Pb6 0.00002 0.00070 0.00048

Br6 moved by 0.01500 -0.00001 0.00005; energy -229502.542803
B1 0.00031 -0.00094 -0.00103
B2 -0.00041 0.00012 0.00020
B3 -0.00167 0.00006 -0.00039
B4 0.00051 -0.00017 -0.00005
B5 0.02901 0.03563 0.01337
B6 0.00119 0.00103 -0.00035
Cu1 0.00037 -0.00069 0.00006
Cu2 0.00049 0.00021 0.00011
Cu3 0.00002 -0.00010 -0.00005
Cu4 -0.00007 0.00053 -0.00049
Cu5 0.00015 0.00004 -0.00017
Cu6 0.00024 -0.00025 -0.00050
Br1 -0.00002 -0.00042 0.00001
Br2 0.00068 0.00034 0.00042
Br3 -0.00101 -0.00079 0.00052
Br4 -0.00017 -0.00116 0.00061
Br5 0.00060 -0.00085 -0.00122
Br6 -0.02684 -0.05115 -0.00908
Br7 -0.00008 -0.00039 0.00085
Br8 0.00218 0.01869 -0.00198
Br9 0.00128 -0.00103 -0.00049
Br10 0.00012 -0.00135 -0.00020
Br11 -0.00026 -0.00024 0.00072
Br12 0.00065 -0.00044 -0.00157
Br13 0.00014 -0.00141 0.00110
Br14 0.00034 0.00056 -0.00031
Br15 -0.00018 0.00033 -0.00042
Br16 -0.00018 0.00055 -0.00040
Br17 0.00055 -0.00003 0.00062
Br18 0.00055 0.00105 -0.00088
Br19 -0.00028 0.00127 -0.00035
Br20 -0.00053 0.00060 0.00029
Br21 -0.00008 -0.00183 0.00037
Br22 -0.00016 0.00088 -0.00056
Br23 0.00049 0.00051 -0.00049
Br24 -0.00061 -0.00048 0.00090
Br25 -0.00101 0.00041 0.00228
Br26 0.00040 0.00139 -0.00157
Br27 -0.00024 0.00061 0.00149
Br28 0.00013 0.00024 -0.00044
Br29 -0.00053 -0.00190 -0.00025
Br30 -0.00052 -0.00084 0.00041
Br31 0.00004 -0.00001 -0.00018
Br32 0.00013 0.00105 -0.00112
Br33 -0.00007 -0.00002 -0.00020
Br34 0.00041 -0.00051 0.00101
Br35 -0.00659 -0.00315 -0.00332
Br36 0.00047 0.00042 0.00008
Br37 0.00032 0.00290 -0.00078
Br38 -0.00016 0.00039 0.00138
Br39 0.00022 0.00064 -0.00020
Br40 -0.00028 -0.00065 0.00033
Br41 0.00048 -0.00104 0.00004
Br42 0.00005 0.00026 0.00146
Pb1 -0.00016 0.00113 0.00113
Pb2 -0.00005 0.00020 0.00010
Pb3 -0.00011 0.00027 0.00014
Pb4 -0.00004 -0.00027 0.00031
Pb5 -0.00020 -0.00097 -0.00131
Pb6 0.00001 0.00075 0.00002

Br6 moved by -0.01500 0.00001 -0.00005; energy -229502.542777
B1 0.00039 0.00010 -0.00123
B2 -0.00037 0.00007 0.00023
B3 -0.00101 0.00202 0.00042
B4 0.00048 -0.00010 0.00005
B5 -0.03306 -0.03289 -0.01676
B6 0.00116 0.00104 -0.00040
Cu1 0.00043 -0.00044 -0.00015
Cu2 0.00056 -0.00036 -0.00007
Cu3 0.00013 -0.00073 0.00032
Cu4 -0.00036 0.00083 -0.00020
Cu5 0.00007 0.00041 -0.00014
Cu6 0.00019 0.00007 -0.00058
Br1 -0.00003 -0.00041 -0.00001
Br2 0.00066 0.00037 0.00041
Br3 -0.00099 -0.00081 0.00053
Br4 -0.00017 -0.00119 0.00055
Br5 0.00057 -0.00066 -0.00120
Br6 0.02798 0.04983 0.00964
Br7 -0.00013 -0.00044 0.00085
Br8 -0.00117 -0.01880 0.00315
Br9 -0.00188 -0.00029 -0.00168
Br10 0.00006 -0.00129 -0.00018
Br11 -0.00040 -0.00037 0.00110
Br12 0.00066 -0.00035 -0.00153
Br13 -0.00003 -0.00117 0.00085
Br14 0.00034 0.00049 -0.00033
Br15 -0.00016 0.00031 -0.00048
Br16 -0.00018 0.00051 -0.00042
Br17 0.00053 0.00001 0.00062
Br18 0.00053 0.00108 -0.00087
Br19 -0.00022 0.00107 -0.00043
Br20 -0.00052 0.00022 0.00019
Br21 -0.00005 -0.00213 -0.00026
Br22 -0.00110 -0.00090 -0.00068
Br23 0.00049 0.00038 -0.00052
Br24 -0.00061 -0.00066 0.00082
Br25 -0.00062 0.00021 0.00111
Br26 0.00032 0.00157 -0.00162
Br27 -0.00022 0.00048 0.00148
Br28 0.00016 0.00034 -0.00070
Br29 -0.00052 -0.00190 -0.00022
Br30 -0.00052 -0.00083 0.00043
Br31 0.00005 0.00000 -0.00020
Br32 0.00011 0.00105 -0.00109
Br33 -0.00006 -0.00014 -0.00017
Br34 0.00014 -0.00181 0.00052
Br35 0.00761 0.00318 0.00535
Br36 0.00018 -0.00015 0.00029
Br37 0.00069 0.00291 -0.00112
Br38 -0.00026 0.00074 0.00159
Br39 0.00024 0.00047 -0.00017
Br40 -0.00025 -0.00082 0.00033
Br41 0.00047 -0.00113 0.00010
Br42 -0.00007 0.00025 0.00163
Pb1 0.00017 0.00072 0.00089
Pb2 -0.00005 0.00030 0.00024
Pb3 -0.00011 0.00057 0.00006
Pb4 -0.00001 -0.00049 0.00030
Pb5 -0.00023 -0.00120 -0.00060
Pb6 0.00002 0.00084 -0.00004

Br6 moved by -0.00057 0.01499 -0.00004; energy -229502.541183
B1 0.00145 -0.00203 0.00014
B2 -0.00054 0.00018 -0.00007
B3 -0.00229 -0.00163 -0.00042
B4 0.00071 -0.00039 -0.00061
B5 0.02852 0.19226 0.06222
B6 0.00104 0.00109 -0.00065
Cu1 0.00033 -0.00081 0.00026
Cu2 0.00031 0.00104 0.00016
Cu3 -0.00012 0.00055 -0.00055
Cu4 0.00034 0.00002 -0.00098
Cu5 0.00026 -0.00043 -0.00028
Cu6 0.00029 -0.00059 -0.00047
Br1 0.00003 -0.00041 0.00018
Br2 0.00069 0.00037 0.00045
Br3 -0.00092 -0.00089 0.00065
Br4 -0.00017 -0.00106 0.00078
Br5 0.00060 -0.00105 -0.00117
Br6 -0.04628 -0.24119 -0.08057
Br7 -0.00020 -0.00039 0.00051
Br8 0.01681 0.03165 -0.00164
Br9 -0.00094 -0.00211 -0.00421
Br10 0.00007 -0.00166 -0.00042
Br11 -0.00011 -0.00025 0.00046
Br12 0.00066 -0.00061 -0.00157
Br13 0.00019 -0.00167 0.00129
Br14 0.00034 0.00084 -0.00043
Br15 -0.00031 0.00041 -0.00010
Br16 -0.00017 0.00074 -0.00028
Br17 0.00062 -0.00013 0.00068
Br18 0.00052 0.00118 -0.00042
Br19 -0.00036 0.00153 -0.00023
Br20 -0.00098 0.00149 0.00033
Br21 -0.00004 -0.00162 0.00032
Br22 -0.00038 0.00282 -0.00127
Br23 0.00049 0.00067 -0.00064
Br24 -0.00063 0.00023 0.00096
Br25 -0.00121 0.00061 0.00320
Br26 0.00047 0.00118 -0.00145
Br27 -0.00025 0.00078 0.00150
Br28 0.00013 0.00036 0.00031
Br29 -0.00048 -0.00187 0.00001
Br30 -0.00052 -0.00087 0.00043
Br31 -0.00004 -0.00009 -0.00004
Br32 0.00011 0.00102 -0.00116
Br33 -0.00010 0.00005 -0.00021
Br34 0.00061 0.00014 0.00147
Br35 0.00016 0.01367 0.02128
Br36 0.00089 0.00113 -0.00037
Br37 0.00053 0.00373 0.00020
Br38 -0.00026 0.00016 0.00279
Br39 0.00019 0.00084 -0.00022
Br40 -0.00034 -0.00045 0.00038
Br41 0.00051 -0.00096 -0.00002
Br42 -0.00003 -0.00010 0.00096
Pb1 0.00010 0.00440 0.00173
Pb2 -0.00003 -0.00036 -0.00024
Pb3 -0.00011 -0.00043 0.00077
Pb4 -0.00001 0.00014 -0.00085
Pb5 -0.00018 -0.00205 -0.00304
Pb6 0.00002 0.00080 0.00010

Br6 moved by 0.00057 -0.01499 0.00004; energy -229502.541122
B1 -0.00075 0.00121 -0.00240
B2 -0.00024 0.00001 0.00050
B3 -0.00039 0.00371 0.00044
B4 0.00028 0.00013 0.00062
B5 -0.03687 -0.20389 -0.07239
B6 0.00131 0.00097 -0.00009
Cu1 0.00047 -0.00032 -0.00034
Cu2 0.00074 -0.00121 -0.00012
Cu3 0.00026 -0.00137 0.00084
Cu4 -0.00077 0.00135 0.00030
Cu5 -0.00004 0.00089 -0.00002
Cu6 0.00014 0.00040 -0.00062
Br1 -0.00008 -0.00042 -0.00019
Br2 0.00066 0.00034 0.00038
Br3 -0.00109 -0.00071 0.00040
Br4 -0.00017 -0.00130 0.00038
Br5 0.00057 -0.00046 -0.00125
Br6 0.05238 0.25513 0.08823
Br7 -0.00001 -0.00042 0.00118
Br8 -0.01647 -0.03244 0.00284
Br9 0.00034 0.00076 0.00214
Br10 0.00011 -0.00098 0.00003
Br11 -0.00055 -0.00036 0.00135
Br12 0.00065 -0.00018 -0.00153
Br13 -0.00007 -0.00089 0.00065
Br14 0.00035 0.00021 -0.00022
Br15 -0.00003 0.00023 -0.00080
Br16 -0.00019 0.00032 -0.00055
Br17 0.00045 0.00011 0.00056
Br18 0.00055 0.00095 -0.00133
Br19 -0.00014 0.00081 -0.00055
Br20 -0.00008 -0.00066 0.00015
Br21 -0.00009 -0.00234 -0.00021
Br22 -0.00085 -0.00277 0.00004
Br23 0.00049 0.00022 -0.00036
Br24 -0.00059 -0.00137 0.00076
Br25 -0.00041 0.00001 0.00020
Br26 0.00025 0.00178 -0.00174
Br27 -0.00021 0.00030 0.00147
Br28 0.00016 0.00023 -0.00146
Br29 -0.00057 -0.00193 -0.00048
Br30 -0.00053 -0.00079 0.00041
Br31 0.00012 0.00008 -0.00034
Br32 0.00012 0.00108 -0.00104
Br33 -0.00004 -0.00021 -0.00016
Br34 -0.00007 -0.00246 0.00005
Br35 0.00088 -0.01393 -0.01972
Br36 -0.00025 -0.00087 0.00074
Br37 0.00048 0.00207 -0.00211
Br38 -0.00017 0.00097 0.00017
Br39 0.00027 0.00027 -0.00014
Br40 -0.00019 -0.00102 0.00027
Br41 0.00044 -0.00121 0.00016
Br42 0.00001 0.00062 0.00213
Pb1 -0.00009 -0.00257 0.00029
Pb2 -0.00006 0.00086 0.00058
Pb3 -0.00011 0.00127 -0.00057
Pb4 -0.00004 -0.00089 0.00147
Pb5 -0.00025 -0.00011 0.00114
Pb6 0.00001 0.00078 -0.00012

Br6 moved by -0.00027 -0.00364 0.01455; energy -229502.542729
B1 0.00071 -0.00145 -0.00054
B2 -0.00045 0.00009 0.00005
B3 -0.00145 0.00147 0.00067
B4 0.00059 -0.00020 -0.00023
B5 0.00240 0.01713 0.03043
B6 0.00104 0.00103 -0.00066
Cu1 0.00040 -0.00046 -0.00012
Cu2 0.00053 0.00005 -0.00012
Cu3 0.00011 -0.00085 -0.00002
Cu4 -0.00028 0.00094 -0.00026
Cu5 0.00013 0.00025 -0.00024
Cu6 0.00023 -0.00006 -0.00060
Br1 0.00000 -0.00040 0.00013
Br2 0.00067 0.00037 0.00043
Br3 -0.00093 -0.00088 0.00062
Br4 -0.00017 -0.00115 0.00061
Br5 0.00057 -0.00070 -0.00117
Br6 0.00468 -0.02152 -0.04247
Br7 -0.00007 -0.00019 0.00067
Br8 -0.00717 -0.01501 -0.00475
Br9 0.00032 -0.00171 0.00270
Br10 0.00010 -0.00182 -0.00009
Br11 -0.00034 -0.00027 0.00090
Br12 0.00066 -0.00043 -0.00150
Br13 0.00012 -0.00146 0.00100
Br14 0.00034 0.00053 -0.00050
Br15 -0.00023 0.00035 -0.00032
Br16 -0.00018 0.00060 -0.00037
Br17 0.00058 -0.00005 0.00067
Br18 0.00053 0.00115 -0.00065
Br19 -0.00025 0.00111 -0.00039
Br20 -0.00069 0.00082 0.00024
Br21 0.00000 -0.00207 -0.00039
Br22 -0.00060 0.00096 -0.00094
Br23 0.00050 0.00048 -0.00077
Br24 -0.00062 -0.00026 0.00078
Br25 -0.00046 0.00086 0.00226
Br26 0.00035 0.00155 -0.00162
Br27 -0.00024 0.00048 0.00156
Br28 0.00014 0.00045 -0.00036
Br29 -0.00047 -0.00187 -0.00004
Br30 -0.00052 -0.00081 0.00046
Br31 0.00001 -0.00005 -0.00014
Br32 0.00012 0.00103 -0.00103
Br33 -0.00007 -0.00011 -0.00016
Br34 0.00027 -0.00135 0.00058
Br35 -0.00154 0.01952 0.01274
Br36 0.00036 0.00008 0.00006
Br37 0.00047 0.00340 -0.00061
Br38 -0.00022 0.00074 0.00200
Br39 0.00022 0.00054 -0.00015
Br40 -0.00027 -0.00075 0.00037
Br41 0.00048 -0.00110 0.00008
Br42 0.00001 0.00007 0.00176
Pb1 -0.00001 0.00184 0.00032
Pb2 -0.00004 0.00004 0.00012
Pb3 -0.00011 0.00027 0.00083
Pb4 -0.00002 -0.00042 -0.00025
Pb5 -0.00020 -0.00184 -0.00140
Pb6 0.00001 0.00105 -0.00020

Br6 moved by 0.00027 0.00364 -0.01455; energy -229502.542715
B1 0.00003 0.00060 -0.00163
B2 -0.00033 0.00010 0.00038
B3 -0.00124 0.00060 -0.00064
B4 0.00040 -0.00007 0.00023
B5 -0.00694 -0.01394 -0.03329
B6 0.00131 0.00103 -0.00009
Cu1 0.00040 -0.00067 0.00004
Cu2 0.00051 -0.00020 0.00015
Cu3 0.00004 0.00001 0.00029
Cu4 -0.00015 0.00043 -0.00043
Cu5 0.00009 0.00021 -0.00006
Cu6 0.00020 -0.00013 -0.00048
Br1 -0.00004 -0.00043 -0.00012
Br2 0.00068 0.00034 0.00040
Br3 -0.00107 -0.00072 0.00043
Br4 -0.00017 -0.00120 0.00055
Br5 0.00060 -0.00081 -0.00125
Br6 -0.00289 0.01998 0.04294
Br7 -0.00015 -0.00064 0.00100
Br8 0.00800 0.01508 0.00576
Br9 -0.00095 0.00040 -0.00494
Br10 0.00008 -0.00082 -0.00029
Br11 -0.00032 -0.00034 0.00092
Br12 0.00065 -0.00035 -0.00159
Br13 0.00000 -0.00113 0.00097
Br14 0.00034 0.00051 -0.00014
Br15 -0.00012 0.00029 -0.00058
Br16 -0.00018 0.00046 -0.00046
Br17 0.00050 0.00003 0.00057
Br18 0.00054 0.00098 -0.00110
Br19 -0.00024 0.00122 -0.00039
Br20 -0.00038 0.00001 0.00023
Br21 -0.00012 -0.00189 0.00050
Br22 -0.00068 -0.00098 -0.00038
Br23 0.00048 0.00041 -0.00024
Br24 -0.00060 -0.00088 0.00094
Br25 -0.00114 -0.00022 0.00114
Br26 0.00037 0.00142 -0.00157
Br27 -0.00021 0.00060 0.00141
Br28 0.00015 0.00014 -0.00079
Br29 -0.00058 -0.00193 -0.00043
Br30 -0.00052 -0.00085 0.00038
Br31 0.00008 0.00004 -0.00024
Br32 0.00012 0.00107 -0.00117
Br33 -0.00007 -0.00005 -0.00021
Br34 0.00027 -0.00096 0.00094
Br35 0.00264 -0.01993 -0.01092
Br36 0.00028 0.00019 0.00031
Br37 0.00054 0.00241 -0.00130
Br38 -0.00021 0.00040 0.00097
Br39 0.00024 0.00057 -0.00021
Br40 -0.00026 -0.00072 0.00029
Br41 0.00047 -0.00106 0.00006
Br42 -0.00003 0.00045 0.00134
Pb1 0.00002 0.00000 0.00167
Pb2 -0.00006 0.00046 0.00021
Pb3 -0.00011 0.00057 -0.00063
Pb4 -0.00003 -0.00034 0.00087
Pb5 -0.00024 -0.00032 -0.00050
Pb6 0.00002 0.00054 0.00017

Br7 moved by 0.01500 -0.00001 0.00005; energy -229502.542712
B1 0.03497 0.01796 0.04271
B2 -0.00058 0.00012 -0.00025
B3 -0.00158 0.00099 0.00051
B4 0.00065 -0.00014 -0.00035
B5 -0.00256 0.00129 -0.00132
B6 0.00104 0.00091 -0.00078
Cu1 0.00041 -0.00060 -0.00005
Cu2 0.00051 0.00003 0.00000
Cu3 0.00000 -0.00001 -0.00002
Cu4 -0.00017 0.00078 -0.00063
Cu5 0.00022 -0.00007 -0.00039
Cu6 0.00026 -0.00027 -0.00060
Br1 0.00005 -0.00038 0.00032
Br2 0.00068 0.00038 0.00047
Br3 -0.00094 -0.00087 0.00062
Br4 -0.00016 -0.00117 0.00072
Br5 0.00058 -0.00087 -0.00118
Br6 0.00105 -0.00040 0.00049
Br7 -0.03738 -0.01503 -0.06306
Br8 0.00052 0.00007 0.00043
Br9 0.00266 0.00008 -0.00050
Br10 0.00014 -0.00104 0.00065
Br11 -0.00032 -0.00030 0.00089
Br12 0.00065 -0.00041 -0.00152
Br13 0.00009 -0.00136 0.00098
Br14 0.00037 0.00033 -0.00011
Br15 -0.00025 0.00035 -0.00021
Br16 -0.00018 0.00058 -0.00036
Br17 0.00066 -0.00014 0.00077
Br18 0.00053 0.00111 -0.00076
Br19 -0.00026 0.00119 -0.00033
Br20 -0.00784 -0.00094 0.00007
Br21 0.00002 -0.00198 -0.00024
Br22 0.00422 -0.00362 0.01933
Br23 0.00303 0.00057 -0.00067
Br24 -0.00054 -0.00099 0.00103
Br25 -0.00085 0.00003 0.00200
Br26 0.00034 0.00138 -0.00148
Br27 -0.00025 0.00060 0.00181
Br28 0.00014 0.00029 -0.00060
Br29 -0.00044 -0.00185 0.00001
Br30 -0.00054 -0.00071 0.00050
Br31 -0.00004 -0.00011 -0.00009
Br32 0.00018 0.00118 -0.00077
Br33 -0.00009 -0.00004 -0.00016
Br34 0.00029 -0.00119 0.00069
Br35 0.00064 -0.00014 0.00051
Br36 0.00044 0.00030 0.00000
Br37 0.00051 0.00288 -0.00108
Br38 -0.00022 0.00075 0.00151
Br39 0.00021 0.00067 -0.00018
Br40 -0.00031 -0.00061 0.00041
Br41 0.00048 -0.00104 0.00006
Br42 0.00011 0.00042 0.00179
Pb1 -0.00024 -0.00002 0.00063
Pb2 -0.00006 0.00047 -0.00018
Pb3 -0.00054 0.00150 -0.00066
Pb4 -0.00002 -0.00055 0.00007
Pb5 -0.00022 -0.00108 -0.00069
Pb6 -0.00006 0.00074 -0.00081

Br7 moved by -0.01500 0.00001 -0.00005; energy -229502.542711
B1 -0.03498 -0.01870 -0.04484
B2 -0.00020 0.00007 0.00069
B3 -0.00109 0.00112 -0.00050
B4 0.00033 -0.00013 0.00036
B5 -0.00222 0.00080 -0.00236
B6 0.00131 0.00116 0.00004
Cu1 0.00040 -0.00052 -0.00003
Cu2 0.00054 -0.00018 0.00003
Cu3 0.00015 -0.00084 0.00029
Cu4 -0.00026 0.00058 -0.00005
Cu5 0.00000 0.00053 0.00009
Cu6 0.00016 0.00010 -0.00049
Br1 -0.00009 -0.00045 -0.00033
Br2 0.00067 0.00033 0.00035
Br3 -0.00107 -0.00073 0.00042
Br4 -0.00018 -0.00118 0.00043
Br5 0.00059 -0.00063 -0.00124
Br6 0.00099 -0.00021 0.00046
Br7 0.03807 0.01442 0.06460
Br8 0.00032 -0.00004 0.00070
Br9 -0.00327 -0.00152 -0.00164
Br10 0.00005 -0.00160 -0.00106
Br11 -0.00034 -0.00031 0.00094
Br12 0.00066 -0.00037 -0.00158
Br13 0.00002 -0.00120 0.00097
Br14 0.00031 0.00072 -0.00053
Br15 -0.00010 0.00029 -0.00069
Br16 -0.00018 0.00048 -0.00047
Br17 0.00042 0.00012 0.00047
Br18 0.00054 0.00102 -0.00100
Br19 -0.00024 0.00114 -0.00045
Br20 0.00676 0.00160 0.00026
Br21 -0.00015 -0.00198 0.00036
Br22 -0.00565 0.00350 -0.02032
Br23 -0.00206 0.00041 -0.00036
Br24 -0.00068 -0.00014 0.00069
Br25 -0.00077 0.00059 0.00139
Br26 0.00038 0.00159 -0.00171
Br27 -0.00020 0.00049 0.00116
Br28 0.00014 0.00030 -0.00056
Br29 -0.00061 -0.00195 -0.00049
Br30 -0.00050 -0.00095 0.00034
Br31 0.00012 0.00010 -0.00030
Br32 0.00006 0.00092 -0.00145
Br33 -0.00005 -0.00012 -0.00021
Br34 0.00025 -0.00115 0.00083
Br35 0.00041 0.00002 0.00139
Br36 0.00019 -0.00005 0.00038
Br37 0.00050 0.00291 -0.00084
Br38 -0.00020 0.00038 0.00146
Br39 0.00025 0.00043 -0.00018
Br40 -0.00022 -0.00086 0.00024
Br41 0.00046 -0.00113 0.00009
Br42 -0.00013 0.00009 0.00130
Pb1 0.00025 0.00186 0.00138
Pb2 -0.00004 0.00003 0.00053
Pb3 0.00032 -0.00073 0.00087
Pb4 -0.00003 -0.00020 0.00056
Pb5 -0.00021 -0.00108 -0.00121
Pb6 0.00009 0.00085 0.00081

Br7 moved by -0.00057 0.01499 -0.00004; energy -229502.542432
B1 0.01706 0.04759 0.05889
B2 -0.00048 0.00008 -0.00004
B3 -0.00195 0.00033 0.00089
B4 0.00059 -0.00009 -0.00017
B5 -0.00262 0.00064 -0.00180
B6 0.00109 0.00094 -0.00064
Cu1 0.00046 -0.00075 -0.00012
Cu2 0.00056 -0.00019 0.00000
Cu3 0.00008 -0.00047 0.00018
Cu4 -0.00026 0.00089 -0.00029
Cu5 0.00008 0.00059 -0.00028
Cu6 0.00032 -0.00025 -0.00080
Br1 0.00001 -0.00039 0.00018
Br2 0.00067 0.00038 0.00045
Br3 -0.00096 -0.00084 0.00059
Br4 -0.00017 -0.00121 0.00063
Br5 0.00057 -0.00074 -0.00120
Br6 0.00105 -0.00029 0.00071
Br7 -0.01318 -0.07542 -0.07177
Br8 0.00058 0.00021 0.00042
Br9 -0.00027 0.00432 0.00138
Br10 -0.00002 -0.00043 0.00106
Br11 -0.00034 -0.00024 0.00092
Br12 0.00064 -0.00032 -0.00152
Br13 0.00007 -0.00126 0.00097
Br14 0.00034 0.00040 -0.00012
Br15 -0.00021 0.00033 -0.00033
Br16 -0.00018 0.00053 -0.00039
Br17 0.00060 -0.00007 0.00071
Br18 0.00054 0.00109 -0.00081
Br19 -0.00026 0.00110 -0.00039
Br20 0.00092 0.01690 0.02449
Br21 0.00004 -0.00197 -0.00029
Br22 -0.00583 -0.00498 -0.01128
Br23 0.00069 0.00481 -0.00297
Br24 -0.00061 -0.00112 0.00085
Br25 -0.00079 0.00029 0.00167
Br26 0.00035 0.00143 -0.00157
Br27 -0.00028 0.00037 0.00127
Br28 0.00014 0.00029 -0.00067
Br29 -0.00047 -0.00187 -0.00008
Br30 -0.00054 -0.00075 0.00047
Br31 0.00000 -0.00008 -0.00014
Br32 0.00011 0.00114 -0.00088
Br33 -0.00010 0.00002 -0.00013
Br34 0.00045 -0.00078 0.00075
Br35 0.00053 -0.00006 0.00086
Br36 0.00058 0.00045 -0.00048
Br37 0.00051 0.00292 -0.00112
Br38 -0.00021 0.00076 0.00146
Br39 0.00016 0.00051 0.00018
Br40 -0.00023 -0.00083 0.00036
Br41 0.00045 -0.00100 0.00011
Br42 -0.00006 0.00041 0.00169
Pb1 0.00004 0.00131 0.00165
Pb2 -0.00005 0.00050 0.00005
Pb3 0.00006 0.00581 -0.00268
Pb4 -0.00002 -0.00054 0.00020
Pb5 -0.00022 -0.00120 -0.00050
Pb6 0.00003 0.00078 -0.00060

Br7 moved by 0.00057 -0.01499 0.00004; energy -229502.542443
B1 -0.01600 -0.04910 -0.06019
B2 -0.00029 0.00010 0.00047
B3 -0.00073 0.00178 -0.00086
B4 0.00040 -0.00017 0.00017
B5 -0.00215 0.00146 -0.00187
B6 0.00126 0.00113 -0.00010
Cu1 0.00034 -0.00037 0.00003
Cu2 0.00049 0.00004 0.00003
Cu3 0.00007 -0.00038 0.00009
Cu4 -0.00017 0.00047 -0.00040
Cu5 0.00014 -0.00012 -0.00002
Cu6 0.00010 0.00008 -0.00029
Br1 -0.00006 -0.00044 -0.00019
Br2 0.00067 0.00034 0.00038
Br3 -0.00105 -0.00076 0.00046
Br4 -0.00017 -0.00114 0.00053
Br5 0.00060 -0.00077 -0.00122
Br6 0.00100 -0.00033 0.00023
Br7 0.01264 0.07488 0.07248
Br8 0.00026 -0.00019 0.00072
Br9 -0.00032 -0.00583 -0.00356
Br10 0.00021 -0.00222 -0.00152
Br11 -0.00032 -0.00037 0.00090
Br12 0.00067 -0.00046 -0.00157
Br13 0.00004 -0.00130 0.00099
Br14 0.00035 0.00066 -0.00048
Br15 -0.00014 0.00031 -0.00057
Br16 -0.00018 0.00053 -0.00044
Br17 0.00048 0.00006 0.00053
Br18 0.00054 0.00104 -0.00094
Br19 -0.00023 0.00124 -0.00040
Br20 -0.00197 -0.01577 -0.02346
Br21 -0.00016 -0.00199 0.00040
Br22 0.00450 0.00501 0.00988
Br23 0.00030 -0.00378 0.00192
Br24 -0.00061 -0.00006 0.00089
Br25 -0.00082 0.00034 0.00172
Br26 0.00037 0.00154 -0.00162
Br27 -0.00017 0.00071 0.00169
Br28 0.00014 0.00028 -0.00048
Br29 -0.00058 -0.00193 -0.00040
Br30 -0.00051 -0.00092 0.00036
Br31 0.00009 0.00007 -0.00025
Br32 0.00013 0.00096 -0.00135
Br33 -0.00004 -0.00018 -0.00024
Br34 0.00009 -0.00156 0.00076
Br35 0.00052 -0.00006 0.00104
Br36 0.00006 -0.00020 0.00085
Br37 0.00050 0.00287 -0.00080
Br38 -0.00021 0.00036 0.00151
Br39 0.00030 0.00060 -0.00055
Br40 -0.00030 -0.00065 0.00029
Br41 0.00050 -0.00116 0.00003
Br42 0.00004 0.00010 0.00140
Pb1 -0.00003 0.00053 0.00036
Pb2 -0.00005 0.00002 0.00027
Pb3 -0.00027 -0.00488 0.00266
Pb4 -0.00003 -0.00019 0.00043
Pb5 -0.00021 -0.00094 -0.00139
Pb6 0.00000 0.00079 0.00061

Br7 moved by -0.00027 -0.00364 0.01455; energy -229502.541649
B1 0.03828 0.04524 0.15645
B2 -0.00097 0.00001 -0.00135
B3 -0.00279 0.00030 0.00314
B4 0.00109 -0.00010 -0.00129
B5 -0.00294 0.00216 0.00038
B6 0.00073 0.00070 -0.00160
Cu1 0.00046 -0.00081 -0.00012
Cu2 0.00051 0.00013 -0.00005
Cu3 -0.00005 0.00057 -0.00023
Cu4 -0.00010 0.00123 -0.00116
Cu5 0.00045 -0.00035 -0.00097
Cu6 0.00045 -0.00074 -0.00087
Br1 0.00023 -0.00028 0.00101
Br2 0.00066 0.00055 0.00065
Br3 -0.00077 -0.00103 0.00085
Br4 -0.00016 -0.00110 0.00128
Br5 0.00055 -0.00105 -0.00111
Br6 0.00103 -0.00062 0.00018
Br7 -0.05913 -0.05724 -0.20284
Br8 0.00067 0.00007 0.00009
Br9 0.00020 0.00197 0.00056
Br10 0.00024 -0.00032 0.00301
Br11 -0.00030 -0.00024 0.00086
Br12 0.00063 -0.00040 -0.00144
Br13 0.00016 -0.00148 0.00099
Br14 0.00033 0.00030 0.00129
Br15 -0.00043 0.00043 0.00044
Br16 -0.00018 0.00065 -0.00022
Br17 0.00089 -0.00039 0.00108
Br18 0.00053 0.00117 -0.00047
Br19 -0.00027 0.00116 -0.00021
Br20 0.00126 0.01649 0.00908
Br21 0.00032 -0.00208 -0.00152
Br22 0.01867 -0.00316 0.03425
Br23 -0.00007 -0.00465 0.00041
Br24 -0.00060 -0.00339 0.00195
Br25 -0.00084 -0.00010 0.00210
Br26 0.00032 0.00115 -0.00129
Br27 -0.00033 0.00063 0.00237
Br28 0.00015 -0.00004 -0.00063
Br29 -0.00027 -0.00175 0.00054
Br30 -0.00058 -0.00050 0.00064
Br31 -0.00026 -0.00041 0.00022
Br32 0.00017 0.00126 -0.00038
Br33 -0.00016 0.00012 -0.00008
Br34 0.00050 -0.00099 0.00036
Br35 0.00091 -0.00030 -0.00069
Br36 0.00103 0.00101 -0.00120
Br37 0.00052 0.00280 -0.00150
Br38 -0.00023 0.00090 0.00159
Br39 0.00010 0.00082 0.00011
Br40 -0.00036 -0.00042 0.00061
Br41 0.00048 -0.00089 0.00006
Br42 0.00004 0.00044 0.00245
Pb1 -0.00008 -0.00041 -0.00087
Pb2 -0.00007 0.00114 -0.00160
Pb3 -0.00028 0.00253 -0.00325
Pb4 -0.00002 -0.00061 -0.00056
Pb5 -0.00025 -0.00062 0.00022
Pb6 -0.00004 0.00057 -0.00168

Br7 moved by 0.00027 0.00364 -0.01455; energy -229502.541661
B1 -0.03435 -0.04117 -0.14987
B2 0.00020 0.00018 0.00180
B3 0.00013 0.00179 -0.00314
B4 -0.00011 -0.00016 0.00131
B5 -0.00185 -0.00011 -0.00408
B6 0.00162 0.00136 0.00087
Cu1 0.00034 -0.00031 0.00004
Cu2 0.00054 -0.00029 0.00009
Cu3 0.00021 -0.00142 0.00051
Cu4 -0.00033 0.00013 0.00048
Cu5 -0.00023 0.00081 0.00068
Cu6 -0.00003 0.00057 -0.00021
Br1 -0.00028 -0.00055 -0.00102
Br2 0.00068 0.00016 0.00017
Br3 -0.00124 -0.00056 0.00019
Br4 -0.00018 -0.00125 -0.00014
Br5 0.00062 -0.00045 -0.00131
Br6 0.00103 0.00003 0.00079
Br7 0.05505 0.05143 0.19507
Br8 0.00018 -0.00003 0.00104
Br9 -0.00081 -0.00328 -0.00260
Br10 -0.00006 -0.00237 -0.00351
Br11 -0.00036 -0.00037 0.00097
Br12 0.00068 -0.00039 -0.00165
Br13 -0.00004 -0.00109 0.00096
Br14 0.00035 0.00074 -0.00196
Br15 0.00009 0.00020 -0.00136
Br16 -0.00018 0.00041 -0.00061
Br17 0.00018 0.00038 0.00016
Br18 0.00055 0.00096 -0.00128
Br19 -0.00022 0.00118 -0.00057
Br20 -0.00227 -0.01562 -0.00871
Br21 -0.00045 -0.00188 0.00166
Br22 -0.01935 0.00303 -0.03466
Br23 0.00106 0.00561 -0.00138
Br24 -0.00063 0.00233 -0.00025
Br25 -0.00077 0.00073 0.00128
Br26 0.00040 0.00182 -0.00190
Br27 -0.00012 0.00045 0.00060
Br28 0.00014 0.00064 -0.00052
Br29 -0.00078 -0.00205 -0.00103
Br30 -0.00047 -0.00117 0.00020
Br31 0.00035 0.00041 -0.00060
Br32 0.00006 0.00084 -0.00184
Br33 0.00002 -0.00028 -0.00029
Br34 0.00005 -0.00133 0.00117
Br35 0.00014 0.00018 0.00260
Br36 -0.00040 -0.00075 0.00159
Br37 0.00049 0.00301 -0.00040
Br38 -0.00020 0.00025 0.00137
Br39 0.00036 0.00029 -0.00048
Br40 -0.00017 -0.00105 0.00004
Br41 0.00046 -0.00128 0.00008
Br42 -0.00006 0.00006 0.00067
Pb1 0.00009 0.00225 0.00285
Pb2 -0.00002 -0.00064 0.00197
Pb3 0.00006 -0.00168 0.00343
Pb4 -0.00003 -0.00015 0.00119
Pb5 -0.00018 -0.00157 -0.00212
Pb6 0.00007 0.00104 0.00167

Br8 moved by 0.01500 -0.00001 0.00005; energy -229502.542401
B1 0.00052 -0.00137 -0.00145
B2 -0.00021 0.00014 0.00075
B3 -0.00117 -0.00091 -0.00103
B4 0.00034 -0.00008 0.00038
B5 0.06794 0.06478 -0.05309
B6 0.00146 0.00108 0.00027
Cu1 0.00032 -0.00124 0.00022
Cu2 0.00036 0.00010 0.00039
Cu3 -0.00035 0.00024 0.00009
Cu4 -0.00016 0.00078 -0.00048
Cu5 0.00015 0.00007 -0.00021
Cu6 0.00028 -0.00047 -0.00049
Br1 -0.00010 -0.00046 -0.00038
Br2 0.00069 0.00029 0.00035
Br3 -0.00115 -0.00063 0.00033
Br4 -0.00017 -0.00119 0.00046
Br5 0.00061 -0.00088 -0.00126
Br6 0.00258 0.01642 -0.00317
Br7 0.00000 -0.00025 0.00115
Br8 -0.08006 -0.08383 0.07528
Br9 -0.00028 -0.00059 -0.00146
Br10 0.00008 -0.00048 -0.00068
Br11 -0.00022 -0.00026 0.00102
Br12 0.00063 -0.00035 -0.00165
Br13 0.00041 -0.00210 -0.00065
Br14 0.00034 0.00075 -0.00037
Br15 -0.00009 0.00028 -0.00070
Br16 -0.00018 0.00046 -0.00047
Br17 0.00042 0.00010 0.00045
Br18 0.00054 0.00093 -0.00117
Br19 -0.00023 0.00119 -0.00038
Br20 -0.00069 0.00097 0.00044
Br21 -0.00021 -0.00168 0.00082
Br22 -0.00066 0.00027 -0.00082
Br23 0.00048 0.00060 -0.00038
Br24 -0.00061 -0.00041 0.00083
Br25 -0.00091 0.00014 0.00188
Br26 0.00045 0.00122 -0.00167
Br27 -0.00027 0.00055 0.00157
Br28 0.00015 0.00007 -0.00046
Br29 -0.00066 -0.00196 -0.00063
Br30 -0.00052 -0.00093 0.00031
Br31 0.00012 0.00009 -0.00029
Br32 0.00011 0.00102 -0.00142
Br33 -0.00007 0.00016 -0.00025
Br34 0.00155 -0.00185 0.00108
Br35 0.00772 0.00680 -0.01817
Br36 0.00035 0.00055 0.00011
Br37 0.00056 0.00281 -0.00065
Br38 -0.00020 -0.00021 0.00092
Br39 0.00019 0.00065 -0.00014
Br40 -0.00027 -0.00061 0.00029
Br41 0.00042 -0.00092 0.00007
Br42 -0.00001 0.00034 0.00079
Pb1 0.00009 -0.00022 0.00310
Pb2 -0.00005 0.00015 0.00041
Pb3 -0.00010 -0.00010 0.00002
Pb4 -0.00004 0.00004 0.00100
Pb5 -0.00023 -0.00045 -0.00160
Pb6 0.00002 0.00040 0.00078

Br8 moved by -0.01500 0.00001 -0.00005; energy -229502.542391
B1 0.00017 0.00057 -0.00082
B2 -0.00057 0.00004 -0.00032
B3 -0.00153 0.00301 0.00107
B4 0.00065 -0.00018 -0.00038
B5 -0.07174 -0.05976 0.04703
B6 0.00088 0.00099 -0.00102
Cu1 0.00049 0.00012 -0.00032
Cu2 0.00069 -0.00026 -0.00037
Cu3 0.00050 -0.00109 0.00018
Cu4 -0.00028 0.00058 -0.00020
Cu5 0.00007 0.00039 -0.00009
Cu6 0.00015 0.00029 -0.00059
Br1 0.00005 -0.00037 0.00039
Br2 0.00066 0.00043 0.00048
Br3 -0.00086 -0.00097 0.00071
Br4 -0.00017 -0.00116 0.00069
Br5 0.00056 -0.00062 -0.00116
Br6 -0.00078 -0.01692 0.00408
Br7 -0.00020 -0.00058 0.00055
Br8 0.08039 0.08078 -0.07138
Br9 -0.00033 -0.00073 -0.00063
Br10 0.00010 -0.00216 0.00030
Br11 -0.00044 -0.00034 0.00080
Br12 0.00069 -0.00043 -0.00144
Br13 -0.00028 -0.00047 0.00260
Br14 0.00034 0.00029 -0.00027
Br15 -0.00025 0.00036 -0.00020
Br16 -0.00018 0.00060 -0.00036
Br17 0.00066 -0.00012 0.00080
Br18 0.00053 0.00120 -0.00058
Br19 -0.00027 0.00114 -0.00041
Br20 -0.00036 -0.00017 0.00004
Br21 0.00009 -0.00228 -0.00071
Br22 -0.00060 -0.00033 -0.00042
Br23 0.00050 0.00029 -0.00062
Br24 -0.00061 -0.00073 0.00089
Br25 -0.00070 0.00049 0.00151
Br26 0.00027 0.00175 -0.00152
Br27 -0.00019 0.00054 0.00140
Br28 0.00014 0.00052 -0.00069
Br29 -0.00038 -0.00184 0.00016
Br30 -0.00053 -0.00073 0.00053
Br31 -0.00003 -0.00010 -0.00009
Br32 0.00012 0.00108 -0.00078
Br33 -0.00007 -0.00032 -0.00012
Br34 -0.00099 -0.00055 0.00042
Br35 -0.00690 -0.00682 0.01974
Br36 0.00029 -0.00030 0.00026
Br37 0.00044 0.00299 -0.00126
Br38 -0.00023 0.00134 0.00204
Br39 0.00027 0.00046 -0.00023
Br40 -0.00026 -0.00086 0.00036
Br41 0.00053 -0.00125 0.00008
Br42 0.00000 0.00018 0.00231
Pb1 -0.00008 0.00203 -0.00109
Pb2 -0.00005 0.00036 -0.00008
Pb3 -0.00012 0.00094 0.00016
Pb4 -0.00001 -0.00079 -0.00038
Pb5 -0.00021 -0.00171 -0.00029
Pb6 0.00001 0.00119 -0.00080

Br8 moved by -0.00057 0.01499 -0.00004; energy -229502.541957
B1 0.00102 -0.00207 -0.00081
B2 -0.00021 0.00019 0.00078
B3 -0.00272 -0.00047 -0.00160
B4 0.00034 -0.00011 0.00036
B5 0.05832 0.10833 -0.07255
B6 0.00149 0.00107 0.00030
Cu1 0.00038 -0.00156 0.00027
Cu2 0.00035 0.00020 0.00083
Cu3 -0.00026 0.00057 0.00047
Cu4 -0.00009 0.00075 -0.00061
Cu5 0.00020 -0.00007 -0.00028
Cu6 0.00032 -0.00063 -0.00053
Br1 -0.00010 -0.00047 -0.00041
Br2 0.00069 0.00026 0.00034
Br3 -0.00116 -0.00061 0.00033
Br4 -0.00017 -0.00118 0.00045
Br5 0.00066 -0.00094 -0.00131
Br6 0.02003 0.03223 -0.00643
Br7 -0.00005 -0.00021 0.00095
Br8 -0.08166 -0.14203 0.08340
Br9 -0.00025 -0.00097 -0.00193
Br10 0.00008 -0.00082 -0.00072
Br11 -0.00050 0.00117 -0.00120
Br12 0.00065 -0.00045 -0.00166
Br13 -0.00036 -0.00098 0.00274
Br14 0.00034 0.00076 -0.00044
Br15 -0.00010 0.00028 -0.00069
Br16 -0.00017 0.00048 -0.00047
Br17 0.00042 0.00009 0.00044
Br18 0.00054 0.00095 -0.00114
Br19 -0.00024 0.00123 -0.00035
Br20 -0.00086 0.00136 0.00044
Br21 -0.00006 -0.00168 0.00122
Br22 -0.00088 0.00076 -0.00129
Br23 0.00049 0.00064 -0.00047
Br24 -0.00061 -0.00032 0.00081
Br25 -0.00098 0.00003 0.00196
Br26 0.00040 0.00116 -0.00167
Br27 -0.00029 0.00058 0.00161
Br28 0.00014 0.00012 -0.00047
Br29 -0.00067 -0.00196 -0.00065
Br30 -0.00052 -0.00093 0.00031
Br31 0.00012 0.00009 -0.00029
Br32 0.00011 0.00100 -0.00145
Br33 -0.00009 0.00034 -0.00029
Br34 -0.00040 0.00422 0.00193
Br35 0.00549 -0.00411 -0.00588
Br36 0.00068 0.00065 0.00004
Br37 0.00050 0.00271 -0.00072
Br38 -0.00020 -0.00008 0.00112
Br39 0.00017 0.00072 -0.00012
Br40 -0.00029 -0.00053 0.00032
Br41 0.00036 -0.00086 0.00015
Br42 0.00000 0.00034 0.00077
Pb1 -0.00001 0.00092 0.00308
Pb2 -0.00005 0.00010 0.00044
Pb3 -0.00010 -0.00021 0.00031
Pb4 -0.00003 0.00002 0.00094
Pb5 -0.00023 -0.00049 -0.00152
Pb6 0.00002 0.00044 0.00083

Br8 moved by 0.00057 -0.01499 0.00004; energy -229502.541975
B1 -0.00034 0.00127 -0.00145
B2 -0.00056 -0.00001 -0.00035
B3 0.00008 0.00260 0.00167
B4 0.00065 -0.00016 -0.00035
B5 -0.05905 -0.10293 0.06451
B6 0.00086 0.00100 -0.00105
Cu1 0.00043 0.00045 -0.00036
Cu2 0.00070 -0.00039 -0.00080
Cu3 0.00040 -0.00140 -0.00018
Cu4 -0.00035 0.00062 -0.00007
Cu5 0.00002 0.00054 -0.00002
Cu6 0.00010 0.00046 -0.00056
Br1 0.00006 -0.00036 0.00041
Br2 0.00065 0.00045 0.00049
Br3 -0.00085 -0.00099 0.00072
Br4 -0.00017 -0.00117 0.00070
Br5 0.00050 -0.00056 -0.00110
Br6 -0.01741 -0.03199 0.00720
Br7 -0.00016 -0.00061 0.00075
Br8 0.07787 0.13830 -0.07800
Br9 -0.00035 -0.00037 -0.00014
Br10 0.00010 -0.00183 0.00034
Br11 -0.00017 -0.00180 0.00307
Br12 0.00067 -0.00033 -0.00143
Br13 0.00049 -0.00160 -0.00079
Br14 0.00034 0.00028 -0.00020
Br15 -0.00025 0.00035 -0.00021
Br16 -0.00018 0.00058 -0.00036
Br17 0.00065 -0.00010 0.00081
Br18 0.00053 0.00118 -0.00060
Br19 -0.00026 0.00110 -0.00043
Br20 -0.00019 -0.00056 0.00004
Br21 -0.00006 -0.00229 -0.00114
Br22 -0.00038 -0.00082 0.00006
Br23 0.00049 0.00024 -0.00054
Br24 -0.00061 -0.00083 0.00091
Br25 -0.00064 0.00060 0.00142
Br26 0.00032 0.00181 -0.00152
Br27 -0.00016 0.00050 0.00135
Br28 0.00014 0.00047 -0.00069
Br29 -0.00038 -0.00184 0.00018
Br30 -0.00052 -0.00073 0.00054
Br31 -0.00003 -0.00010 -0.00009
Br32 0.00012 0.00110 -0.00075
Br33 -0.00005 -0.00050 -0.00007
Br34 0.00100 -0.00677 -0.00045
Br35 -0.00453 0.00384 0.00803
Br36 -0.00006 -0.00041 0.00034
Br37 0.00051 0.00309 -0.00121
Br38 -0.00023 0.00123 0.00185
Br39 0.00029 0.00039 -0.00024
Br40 -0.00024 -0.00094 0.00033
Br41 0.00058 -0.00131 -0.00001
Br42 -0.00002 0.00018 0.00234
Pb1 0.00002 0.00092 -0.00110
Pb2 -0.00005 0.00041 -0.00010
Pb3 -0.00012 0.00107 -0.00012
Pb4 -0.00002 -0.00079 -0.00033
Pb5 -0.00020 -0.00168 -0.00035
Pb6 0.00001 0.00115 -0.00086

Br8 moved by -0.00027 -0.00364 0.01455; energy -229502.541847
B1 0.00014 0.00089 -0.00048
B2 -0.00068 0.00008 -0.00056
B3 -0.00049 0.00473 0.00252
B4 0.00075 -0.00024 -0.00063
B5 -0.06439 -0.09201 0.09189
B6 0.00075 0.00092 -0.00135
Cu1 0.00038 0.00003 -0.00024
Cu2 0.00059 0.00009 -0.00007
Cu3 0.00090 -0.00149 0.00016
Cu4 -0.00029 0.00055 -0.00017
Cu5 0.00007 0.00043 -0.00011
Cu6 0.00016 0.00033 -0.00064
Br1 0.00009 -0.00036 0.00057
Br2 0.00066 0.00042 0.00049
Br3 -0.00078 -0.00104 0.00081
Br4 -0.00017 -0.00116 0.00073
Br5 0.00051 -0.00075 -0.00118
Br6 -0.00604 -0.01092 -0.00358
Br7 -0.00025 -0.00062 0.00030
Br8 0.09079 0.11402 -0.12733
Br9 -0.00048 -0.00122 -0.00043
Br10 0.00011 -0.00266 0.00054
Br11 0.00036 -0.00273 0.00385
Br12 0.00067 -0.00043 -0.00145
Br13 -0.00225 0.00139 0.00521
Br14 0.00034 0.00019 -0.00034
Br15 -0.00031 0.00039 -0.00004
Br16 -0.00018 0.00067 -0.00031
Br17 0.00072 -0.00020 0.00086
Br18 0.00053 0.00130 -0.00037
Br19 -0.00029 0.00115 -0.00040
Br20 -0.00030 -0.00041 -0.00008
Br21 0.00011 -0.00265 -0.00179
Br22 -0.00054 -0.00037 -0.00037
Br23 0.00050 0.00017 -0.00082
Br24 -0.00061 -0.00069 0.00081
Br25 -0.00067 0.00055 0.00140
Br26 0.00015 0.00190 -0.00145
Br27 -0.00017 0.00054 0.00138
Br28 0.00015 0.00070 -0.00063
Br29 -0.00032 -0.00180 0.00037
Br30 -0.00053 -0.00067 0.00059
Br31 -0.00008 -0.00016 -0.00003
Br32 0.00012 0.00109 -0.00064
Br33 -0.00006 -0.00041 -0.00006
Br34 -0.00009 -0.00370 -0.00070
Br35 -0.01981 -0.01116 0.03351
Br36 -0.00004 -0.00086 0.00037
Br37 0.00050 0.00343 -0.00091
Br38 -0.00018 0.00173 0.00231
Br39 0.00027 0.00045 -0.00021
Br40 -0.00028 -0.00087 0.00040
Br41 0.00056 -0.00124 0.00004
Br42 -0.00001 0.00005 0.00266
Pb1 -0.00017 0.00307 -0.00259
Pb2 -0.00005 0.00030 -0.00015
Pb3 -0.00013 0.00119 0.00051
Pb4 -0.00002 -0.00099 -0.00092
Pb5 -0.00021 -0.00240 -0.00011
Pb6 0.00001 0.00146 -0.00116

Br8 moved by 0.00027 0.00364 -0.01455; energy -229502.541806
B1 0.00055 -0.00169 -0.00178
B2 -0.00010 0.00011 0.00098
B3 -0.00221 -0.00263 -0.00250
B4 0.00024 -0.00002 0.00062
B5 0.06444 0.10003 -0.09879
B6 0.00159 0.00114 0.00059
Cu1 0.00042 -0.00114 0.00016
Cu2 0.00046 -0.00023 0.00011
Cu3 -0.00073 0.00062 0.00012
Cu4 -0.00015 0.00081 -0.00051
Cu5 0.00015 0.00003 -0.00019
Cu6 0.00027 -0.00051 -0.00044
Br1 -0.00013 -0.00047 -0.00056
Br2 0.00068 0.00029 0.00034
Br3 -0.00122 -0.00056 0.00024
Br4 -0.00017 -0.00119 0.00043
Br5 0.00066 -0.00075 -0.00124
Br6 0.00807 0.01014 0.00465
Br7 0.00004 -0.00021 0.00140
Br8 -0.09538 -0.12000 0.13212
Br9 -0.00012 -0.00011 -0.00164
Br10 0.00007 0.00002 -0.00092
Br11 -0.00099 0.00201 -0.00191
Br12 0.00065 -0.00036 -0.00164
Br13 0.00229 -0.00386 -0.00315
Br14 0.00034 0.00085 -0.00029
Br15 -0.00004 0.00025 -0.00085
Br16 -0.00018 0.00039 -0.00052
Br17 0.00036 0.00018 0.00039
Br18 0.00054 0.00084 -0.00137
Br19 -0.00021 0.00119 -0.00038
Br20 -0.00075 0.00121 0.00056
Br21 -0.00023 -0.00131 0.00189
Br22 -0.00072 0.00030 -0.00086
Br23 0.00048 0.00072 -0.00019
Br24 -0.00061 -0.00045 0.00092
Br25 -0.00094 0.00009 0.00198
Br26 0.00056 0.00108 -0.00174
Br27 -0.00028 0.00055 0.00158
Br28 0.00014 -0.00012 -0.00051
Br29 -0.00073 -0.00200 -0.00084
Br30 -0.00051 -0.00099 0.00026
Br31 0.00016 0.00014 -0.00035
Br32 0.00011 0.00102 -0.00156
Br33 -0.00008 0.00023 -0.00030
Br34 0.00063 0.00140 0.00225
Br35 0.02151 0.01127 -0.03244
Br36 0.00069 0.00113 0.00000
Br37 0.00051 0.00238 -0.00100
Br38 -0.00025 -0.00060 0.00067
Br39 0.00019 0.00066 -0.00016
Br40 -0.00025 -0.00060 0.00026
Br41 0.00039 -0.00092 0.00010
Br42 -0.00001 0.00046 0.00046
Pb1 0.00019 -0.00126 0.00459
Pb2 -0.00005 0.00021 0.00047
Pb3 -0.00009 -0.00034 -0.00032
Pb4 -0.00003 0.00023 0.00152
Pb5 -0.00022 0.00023 -0.00180
Pb6 0.00003 0.00013 0.00112

Br9 moved by 0.01500 -0.00001 0.00005; energy -229502.542629
B1 0.00087 0.00009 -0.00149
B2 -0.00039 0.00010 0.00021
B3 -0.00135 0.00102 0.00002
B4 0.00049 -0.00013 0.00000
B5 -0.00217 0.00107 -0.00143
B6 0.00113 0.00102 -0.00040
Cu1 0.00040 -0.00057 -0.00005
Cu2 0.00053 -0.00007 0.00002
Cu3 0.00007 -0.00041 0.00013
Cu4 -0.00022 0.00069 -0.00035
Cu5 0.00011 0.00023 -0.00016
Cu6 0.00022 -0.00010 -0.00055
Br1 -0.00002 -0.00042 0.00000
Br2 0.00068 0.00035 0.00042
Br3 -0.00100 -0.00080 0.00052
Br4 -0.00017 -0.00118 0.00057
Br5 0.00058 -0.00075 -0.00121
Br6 0.00260 -0.00090 0.00106
Br7 0.00286 -0.00021 0.00149
Br8 0.00044 0.00007 0.00039
Br9 -0.04856 -0.00140 -0.00153
Br10 0.00337 -0.00127 -0.00036
Br11 -0.00033 -0.00030 0.00091
Br12 0.00066 -0.00039 -0.00155
Br13 0.00006 -0.00129 0.00098
Br14 0.00036 0.00053 -0.00033
Br15 -0.00017 0.00032 -0.00045
Br16 -0.00018 0.00053 -0.00041
Br17 0.00054 -0.00001 0.00063
Br18 0.00051 0.00107 -0.00088
Br19 -0.00025 0.00117 -0.00039
Br20 -0.00076 0.00043 0.00041
Br21 -0.00006 -0.00198 0.00006
Br22 -0.00055 -0.00005 -0.00054
Br23 0.00052 0.00045 -0.00052
Br24 -0.00061 -0.00059 0.00086
Br25 -0.00081 0.00031 0.00170
Br26 0.00036 0.00148 -0.00159
Br27 -0.00023 0.00054 0.00149
Br28 0.00010 0.00028 -0.00057
Br29 -0.00046 -0.00190 -0.00018
Br30 -0.00052 -0.00082 0.00043
Br31 0.00004 -0.00001 -0.00019
Br32 0.00092 0.00105 -0.00109
Br33 -0.00007 -0.00008 -0.00018
Br34 0.00028 -0.00115 0.00076
Br35 0.00319 0.00081 0.00088
Br36 0.00033 0.00014 0.00018
Br37 0.00054 0.00293 -0.00092
Br38 -0.00065 0.00029 0.00142
Br39 0.00023 0.00056 -0.00018
Br40 -0.00027 -0.00073 0.00033
Br41 0.00047 -0.00108 0.00007
Br42 0.01055 0.00010 0.00173
Pb1 0.02641 0.00085 0.00023
Pb2 -0.00004 0.00025 0.00018
Pb3 -0.00009 0.00046 0.00010
Pb4 0.00012 -0.00042 0.00031
Pb5 -0.00027 -0.00105 -0.00103
Pb6 -0.00032 0.00088 -0.00001

Br9 moved by -0.01500 0.00001 -0.00005; energy -229502.542638
B1 -0.00019 -0.00085 -0.00076
B2 -0.00038 0.00008 0.00023
B3 -0.00132 0.00107 0.00000
B4 0.00049 -0.00013 0.00001
B5 -0.00261 0.00097 -0.00224
B6 0.00123 0.00105 -0.00034
Cu1 0.00040 -0.00056 -0.00004
Cu2 0.00052 -0.00008 0.00002
Cu3 0.00008 -0.00043 0.00014
Cu4 -0.00022 0.00068 -0.00034
Cu5 0.00011 0.00023 -0.00014
Cu6 0.00021 -0.00008 -0.00054
Br1 -0.00003 -0.00041 -0.00001
Br2 0.00066 0.00036 0.00041
Br3 -0.00101 -0.00080 0.00052
Br4 -0.00018 -0.00117 0.00058
Br5 0.00058 -0.00075 -0.00121
Br6 -0.00056 0.00028 -0.00004
Br7 -0.00307 -0.00049 0.00025
Br8 0.00040 -0.00003 0.00073
Br9 0.04795 0.00093 0.00131
Br10 -0.00319 -0.00126 -0.00011
Br11 -0.00033 -0.00031 0.00092
Br12 0.00066 -0.00039 -0.00155
Br13 0.00006 -0.00127 0.00098
Br14 0.00032 0.00052 -0.00030
Br15 -0.00017 0.00032 -0.00045
Br16 -0.00018 0.00053 -0.00042
Br17 0.00053 0.00000 0.00062
Br18 0.00057 0.00106 -0.00087
Br19 -0.00025 0.00116 -0.00039
Br20 -0.00029 0.00037 0.00007
Br21 -0.00006 -0.00198 0.00006
Br22 -0.00070 -0.00001 -0.00070
Br23 0.00046 0.00044 -0.00048
Br24 -0.00061 -0.00057 0.00087
Br25 -0.00080 0.00032 0.00169
Br26 0.00036 0.00149 -0.00160
Br27 -0.00023 0.00054 0.00148
Br28 0.00018 0.00029 -0.00058
Br29 -0.00059 -0.00190 -0.00030
Br30 -0.00053 -0.00085 0.00041
Br31 0.00004 0.00000 -0.00019
Br32 -0.00069 0.00106 -0.00112
Br33 -0.00007 -0.00008 -0.00019
Br34 0.00027 -0.00118 0.00075
Br35 -0.00213 -0.00104 0.00105
Br36 0.00031 0.00012 0.00020
Br37 0.00047 0.00287 -0.00099
Br38 0.00023 0.00079 0.00154
Br39 0.00023 0.00055 -0.00019
Br40 -0.00026 -0.00074 0.00032
Br41 0.00047 -0.00109 0.00007
Br42 -0.01057 0.00045 0.00124
Pb1 -0.02640 0.00002 -0.00005
Pb2 -0.00005 0.00026 0.00016
Pb3 -0.00013 0.00039 0.00005
Pb4 -0.00017 -0.00031 0.00032
Pb5 -0.00017 -0.00109 -0.00089
Pb6 0.00036 0.00066 -0.00002

Br9 moved by -0.00057 0.01499 -0.00004; energy -229502.542768
B1 0.00015 -0.00054 -0.00403
B2 -0.00043 0.00019 0.00020
B3 -0.00159 0.00061 0.00020
B4 0.00056 -0.00028 -0.00022
B5 -0.00302 0.00441 0.00152
B6 0.00092 0.00090 -0.00089
Cu1 0.00041 -0.00062 -0.00006
Cu2 0.00051 -0.00001 0.00002
Cu3 0.00004 -0.00024 0.00009
Cu4 -0.00019 0.00076 -0.00046
Cu5 0.00017 0.00014 -0.00029
Cu6 0.00027 -0.00022 -0.00062
Br1 -0.00002 -0.00045 0.00007
Br2 0.00069 0.00032 0.00039
Br3 -0.00088 -0.00090 0.00071
Br4 -0.00017 -0.00113 0.00054
Br5 0.00059 -0.00080 -0.00120
Br6 0.00059 -0.00173 -0.00102
Br7 0.00058 0.00478 0.00488
Br8 0.00049 -0.00028 -0.00007
Br9 0.00041 -0.02988 -0.02480
Br10 0.00006 -0.00207 -0.00615
Br11 -0.00032 -0.00029 0.00089
Br12 0.00065 -0.00040 -0.00152
Br13 0.00009 -0.00133 0.00099
Br14 0.00036 0.00069 -0.00070
Br15 -0.00023 0.00035 -0.00034
Br16 -0.00017 0.00065 -0.00035
Br17 0.00057 -0.00005 0.00064
Br18 0.00054 0.00121 -0.00059
Br19 -0.00025 0.00117 -0.00036
Br20 -0.00071 0.00135 0.00105
Br21 -0.00005 -0.00195 -0.00006
Br22 -0.00046 -0.00043 -0.00019
Br23 0.00050 0.00058 -0.00085
Br24 -0.00062 0.00005 0.00069
Br25 -0.00082 0.00024 0.00176
Br26 0.00036 0.00142 -0.00156
Br27 -0.00026 0.00054 0.00157
Br28 0.00014 0.00083 -0.00056
Br29 -0.00038 -0.00182 0.00000
Br30 -0.00052 -0.00073 0.00052
Br31 0.00003 -0.00002 -0.00017
Br32 0.00007 0.00028 -0.00157
Br33 -0.00009 -0.00004 -0.00015
Br34 0.00035 -0.00093 0.00084
Br35 0.00159 0.00445 -0.00300
Br36 0.00046 0.00032 -0.00004
Br37 0.00051 0.00306 -0.00091
Br38 -0.00017 0.00102 0.00139
Br39 0.00020 0.00060 -0.00012
Br40 -0.00028 -0.00069 0.00038
Br41 0.00047 -0.00104 0.00008
Br42 -0.00040 -0.00083 0.00640
Pb1 -0.00087 0.01898 0.02517
Pb2 -0.00003 -0.00028 0.00029
Pb3 -0.00015 -0.00046 0.00119
Pb4 -0.00003 -0.00142 -0.00031
Pb5 -0.00019 -0.00199 -0.00085
Pb6 0.00001 0.00395 0.00158

Br9 moved by 0.00057 -0.01499 0.00004; energy -229502.542789
B1 0.00054 -0.00026 0.00172
B2 -0.00035 0.00000 0.00024
B3 -0.00109 0.00148 -0.00016
B4 0.00043 0.00001 0.00022
B5 -0.00176 -0.00232 -0.00515
B6 0.00143 0.00117 0.00014
Cu1 0.00039 -0.00050 -0.00002
Cu2 0.00054 -0.00015 0.00001
Cu3 0.00011 -0.00060 0.00019
Cu4 -0.00024 0.00061 -0.00022
Cu5 0.00006 0.00032 -0.00001
Cu6 0.00016 0.00004 -0.00046
Br1 -0.00003 -0.00038 -0.00006
Br2 0.00066 0.00039 0.00044
Br3 -0.00113 -0.00069 0.00033
Br4 -0.00017 -0.00122 0.00061
Br5 0.00058 -0.00070 -0.00122
Br6 0.00145 0.00111 0.00195
Br7 -0.00077 -0.00543 -0.00306
Br8 0.00035 0.00031 0.00120
Br9 -0.00108 0.02812 0.02272
Br10 0.00011 -0.00053 0.00567
Br11 -0.00034 -0.00032 0.00094
Br12 0.00066 -0.00038 -0.00157
Br13 0.00003 -0.00123 0.00098
Br14 0.00032 0.00035 0.00006
Br15 -0.00012 0.00028 -0.00056
Br16 -0.00019 0.00041 -0.00048
Br17 0.00051 0.00004 0.00060
Br18 0.00053 0.00092 -0.00116
Br19 -0.00024 0.00116 -0.00042
Br20 -0.00035 -0.00053 -0.00055
Br21 -0.00008 -0.00201 0.00017
Br22 -0.00080 0.00036 -0.00104
Br23 0.00048 0.00031 -0.00016
Br24 -0.00060 -0.00119 0.00103
Br25 -0.00080 0.00038 0.00163
Br26 0.00036 0.00155 -0.00163
Br27 -0.00019 0.00054 0.00141
Br28 0.00015 -0.00024 -0.00059
Br29 -0.00067 -0.00198 -0.00048
Br30 -0.00053 -0.00094 0.00032
Br31 0.00006 0.00001 -0.00021
Br32 0.00017 0.00181 -0.00064
Br33 -0.00005 -0.00012 -0.00021
Br34 0.00019 -0.00140 0.00068
Br35 -0.00055 -0.00475 0.00497
Br36 0.00018 -0.00006 0.00041
Br37 0.00050 0.00274 -0.00102
Br38 -0.00026 0.00015 0.00157
Br39 0.00026 0.00050 -0.00025
Br40 -0.00025 -0.00079 0.00028
Br41 0.00048 -0.00112 0.00006
Br42 0.00039 0.00132 -0.00326
Pb1 0.00094 -0.01677 -0.02332
Pb2 -0.00007 0.00078 0.00005
Pb3 -0.00007 0.00130 -0.00098
Pb4 -0.00002 0.00065 0.00092
Pb5 -0.00024 -0.00018 -0.00101
Pb6 0.00002 -0.00233 -0.00159

Br9 moved by -0.00027 -0.00364 0.01455; energy -229502.542588
B1 0.00044 -0.00148 -0.00302
B2 -0.00081 0.00032 -0.00071
B3 -0.00147 0.00154 0.00089
B4 0.00071 -0.00019 -0.00052
B5 -0.00144 0.00394 -0.00253
B6 0.00064 0.00057 -0.00176
Cu1 0.00042 -0.00040 -0.00025
Cu2 0.00055 0.00019 -0.00028
Cu3 0.00017 -0.00033 -0.00026
Cu4 -0.00009 0.00062 -0.00064
Cu5 0.00021 0.00007 -0.00037
Cu6 0.00028 -0.00016 -0.00072
Br1 0.00009 -0.00039 0.00075
Br2 0.00070 0.00028 0.00048
Br3 -0.00077 -0.00103 0.00089
Br4 -0.00018 -0.00123 0.00057
Br5 0.00054 -0.00084 -0.00110
Br6 0.00166 -0.00303 0.00395
Br7 0.00019 0.00076 0.00206
Br8 0.00000 -0.00080 0.00110
Br9 -0.00038 -0.01648 -0.05918
Br10 0.00001 -0.00550 0.00438
Br11 -0.00034 -0.00039 0.00102
Br12 0.00066 -0.00047 -0.00141
Br13 0.00001 -0.00140 0.00112
Br14 0.00035 -0.00032 -0.00096
Br15 -0.00029 0.00037 -0.00009
Br16 -0.00017 0.00067 -0.00033
Br17 0.00082 -0.00032 0.00098
Br18 0.00052 0.00128 -0.00058
Br19 -0.00029 0.00123 -0.00031
Br20 -0.00076 0.00143 0.00081
Br21 0.00003 -0.00213 -0.00047
Br22 -0.00073 -0.00009 -0.00076
Br23 0.00050 0.00046 -0.00147
Br24 -0.00062 -0.00040 0.00051
Br25 -0.00089 0.00029 0.00190
Br26 0.00033 0.00145 -0.00141
Br27 -0.00026 0.00058 0.00159
Br28 0.00014 0.00110 -0.00121
Br29 -0.00020 -0.00171 0.00049
Br30 -0.00056 -0.00042 0.00072
Br31 -0.00006 -0.00016 -0.00007
Br32 0.00011 0.00080 -0.00029
Br33 -0.00011 -0.00012 -0.00009
Br34 0.00022 -0.00137 0.00048
Br35 0.00000 -0.00357 0.00182
Br36 0.00038 0.00012 -0.00004
Br37 0.00050 0.00252 -0.00198
Br38 -0.00034 0.00330 0.00109
Br39 0.00020 0.00062 -0.00010
Br40 -0.00031 -0.00067 0.00045
Br41 0.00049 -0.00109 0.00010
Br42 -0.00022 -0.00047 0.00719
Pb1 -0.00019 0.02190 0.04511
Pb2 -0.00004 0.00050 0.00022
Pb3 -0.00014 0.00089 0.00274
Pb4 0.00001 -0.00228 -0.00020
Pb5 -0.00022 -0.00198 0.00123
Pb6 0.00000 0.00346 -0.00150

Br9 moved by 0.00027 0.00364 -0.01455; energy -229502.542612
B1 0.00025 0.00066 0.00074
B2 0.00003 -0.00012 0.00113
B3 -0.00121 0.00056 -0.00085
B4 0.00028 -0.00007 0.00052
B5 -0.00334 -0.00180 -0.00111
B6 0.00170 0.00149 0.00101
Cu1 0.00038 -0.00072 0.00016
Cu2 0.00050 -0.00034 0.00031
Cu3 -0.00002 -0.00051 0.00052
Cu4 -0.00035 0.00075 -0.00005
Cu5 0.00002 0.00039 0.00007
Cu6 0.00015 -0.00002 -0.00037
Br1 -0.00014 -0.00045 -0.00075
Br2 0.00064 0.00043 0.00035
Br3 -0.00124 -0.00057 0.00016
Br4 -0.00017 -0.00112 0.00058
Br5 0.00063 -0.00067 -0.00131
Br6 0.00042 0.00235 -0.00286
Br7 -0.00040 -0.00159 -0.00037
Br8 0.00084 0.00083 0.00003
Br9 -0.00031 0.01594 0.05762
Br10 0.00018 0.00295 -0.00488
Br11 -0.00032 -0.00022 0.00081
Br12 0.00066 -0.00031 -0.00168
Br13 0.00011 -0.00117 0.00084
Br14 0.00033 0.00135 0.00031
Br15 -0.00006 0.00027 -0.00081
Br16 -0.00019 0.00039 -0.00050
Br17 0.00026 0.00030 0.00027
Br18 0.00055 0.00086 -0.00116
Br19 -0.00020 0.00110 -0.00047
Br20 -0.00029 -0.00062 -0.00032
Br21 -0.00015 -0.00183 0.00059
Br22 -0.00053 0.00003 -0.00048
Br23 0.00048 0.00043 0.00045
Br24 -0.00060 -0.00074 0.00121
Br25 -0.00072 0.00033 0.00149
Br26 0.00040 0.00152 -0.00178
Br27 -0.00020 0.00051 0.00138
Br28 0.00015 -0.00051 0.00005
Br29 -0.00085 -0.00209 -0.00096
Br30 -0.00049 -0.00124 0.00012
Br31 0.00014 0.00015 -0.00031
Br32 0.00013 0.00130 -0.00191
Br33 -0.00003 -0.00003 -0.00028
Br34 0.00032 -0.00096 0.00103
Br35 0.00105 0.00340 0.00005
Br36 0.00026 0.00014 0.00041
Br37 0.00051 0.00327 0.00006
Br38 -0.00009 -0.00216 0.00186
Br39 0.00026 0.00049 -0.00026
Br40 -0.00022 -0.00080 0.00021
Br41 0.00046 -0.00107 0.00004
Br42 0.00021 0.00097 -0.00409
Pb1 0.00024 -0.02086 -0.04363
Pb2 -0.00005 0.00002 0.00012
Pb3 -0.00008 -0.00003 -0.00253
Pb4 -0.00006 0.00151 0.00082
Pb5 -0.00021 -0.00018 -0.00310
Pb6 0.00003 -0.00185 0.00145

Br10 moved by 0.01500 -0.00001 0.00005; energy -229502.542834
B1 0.00018 -0.00039 -0.00114
B2 -0.00040 0.00011 0.00023
B3 -0.00135 0.00108 0.00006
B4 0.00050 -0.00013 0.00000
B5 -0.00235 0.00105 -0.00188
B6 0.00120 0.00107 -0.00037
Cu1 0.00040 -0.00056 -0.00004
Cu2 0.00052 -0.00007 0.00001
Cu3 0.00008 -0.00043 0.00013
Cu4 -0.00022 0.00068 -0.00034
Cu5 0.00011 0.00023 -0.00015
Cu6 0.00021 -0.00009 -0.00054
Br1 0.00000 -0.00044 -0.00003
Br2 0.00074 0.00036 0.00042
Br3 -0.00100 -0.00080 0.00052
Br4 -0.00015 -0.00115 0.00060
Br5 0.00059 -0.00075 -0.00121
Br6 0.00105 -0.00032 0.00047
Br7 -0.00006 -0.00053 0.00098
Br8 0.00041 0.00000 0.00058
Br9 0.00298 -0.00062 -0.00098
Br10 -0.02169 -0.00170 0.00028
Br11 -0.00033 -0.00031 0.00091
Br12 0.00066 -0.00039 -0.00155
Br13 0.00006 -0.00128 0.00098
Br14 0.00076 0.00116 -0.00059
Br15 -0.00017 0.00032 -0.00045
Br16 -0.00018 0.00053 -0.00041
Br17 0.00053 -0.00002 0.00060
Br18 0.00050 0.00106 -0.00088
Br19 -0.00025 0.00117 -0.00039
Br20 -0.00051 0.00044 0.00024
Br21 -0.00006 -0.00199 0.00004
Br22 -0.00066 -0.00002 -0.00070
Br23 0.00000 0.00047 -0.00066
Br24 -0.00049 -0.00093 0.00103
Br25 -0.00081 0.00032 0.00169
Br26 0.00036 0.00149 -0.00160
Br27 -0.00023 0.00054 0.00148
Br28 0.00019 0.00023 -0.00055
Br29 -0.00042 -0.00198 -0.00021
Br30 -0.00054 -0.00084 0.00042
Br31 0.00004 -0.00001 -0.00019
Br32 0.01069 0.00112 -0.00112
Br33 -0.00007 -0.00008 -0.00019
Br34 0.00027 -0.00119 0.00074
Br35 0.00059 -0.00004 0.00101
Br36 0.00032 0.00013 0.00018
Br37 0.00051 0.00289 -0.00097
Br38 -0.00010 0.00050 0.00147
Br39 0.00023 0.00055 -0.00019
Br40 -0.00026 -0.00074 0.00033
Br41 0.00047 -0.00108 0.00007
Br42 0.00309 0.00029 0.00157
Pb1 0.00124 0.00122 0.00081
Pb2 -0.00006 0.00018 0.00003
Pb3 0.00028 0.00017 0.00006
Pb4 0.00000 -0.00030 0.00032
Pb5 -0.00023 -0.00097 -0.00095
Pb6 0.00287 0.00076 -0.00002

Br10 moved by -0.01500 0.00001 -0.00005; energy -229502.542831
B1 0.00052 -0.00041 -0.00111
B2 -0.00037 0.00008 0.00022
B3 -0.00133 0.00101 -0.00003
B4 0.00049 -0.00014 0.00000
B5 -0.00244 0.00105 -0.00177
B6 0.00115 0.00100 -0.00036
Cu1 0.00040 -0.00057 -0.00005
Cu2 0.00053 -0.00008 0.00002
Cu3 0.00007 -0.00042 0.00014
Cu4 -0.00022 0.00069 -0.00034
Cu5 0.00011 0.00023 -0.00015
Cu6 0.00022 -0.00009 -0.00055
Br1 -0.00005 -0.00039 0.00000
Br2 0.00061 0.00035 0.00041
Br3 -0.00101 -0.00080 0.00053
Br4 -0.00019 -0.00119 0.00056
Br5 0.00058 -0.00075 -0.00121
Br6 0.00099 -0.00029 0.00046
Br7 -0.00015 -0.00030 0.00071
Br8 0.00044 0.00003 0.00054
Br9 -0.00357 -0.00078 -0.00101
Br10 0.02186 -0.00085 0.00010
Br11 -0.00033 -0.00030 0.00091
Br12 0.00066 -0.00039 -0.00155
Br13 0.00006 -0.00128 0.00097
Br14 -0.00008 -0.00008 -0.00005
Br15 -0.00017 0.00032 -0.00045
Br16 -0.00018 0.00054 -0.00041
Br17 0.00053 0.00001 0.00063
Br18 0.00058 0.00107 -0.00086
Br19 -0.00025 0.00117 -0.00039
Br20 -0.00054 0.00036 0.00024
Br21 -0.00007 -0.00197 0.00007
Br22 -0.00060 -0.00005 -0.00055
Br23 0.00098 0.00042 -0.00034
Br24 -0.00073 -0.00023 0.00071
Br25 -0.00080 0.00031 0.00169
Br26 0.00036 0.00148 -0.00160
Br27 -0.00023 0.00054 0.00149
Br28 0.00009 0.00035 -0.00059
Br29 -0.00064 -0.00183 -0.00027
Br30 -0.00051 -0.00083 0.00041
Br31 0.00004 0.00000 -0.00019
Br32 -0.01045 0.00090 -0.00115
Br33 -0.00007 -0.00008 -0.00018
Br34 0.00028 -0.00114 0.00077
Br35 0.00047 -0.00008 0.00085
Br36 0.00032 0.00013 0.00019
Br37 0.00050 0.00291 -0.00095
Br38 -0.00033 0.00067 0.00151
Br39 0.00023 0.00055 -0.00018
Br40 -0.00027 -0.00073 0.00033
Br41 0.00047 -0.00108 0.00007
Br42 -0.00310 0.00011 0.00154
Pb1 -0.00122 0.00065 0.00115
Pb2 -0.00004 0.00031 0.00029
Pb3 -0.00050 0.00067 0.00009
Pb4 -0.00005 -0.00044 0.00026
Pb5 -0.00020 -0.00120 -0.00094
Pb6 -0.00284 0.00090 -0.00068

Br10 moved by -0.00057 0.01499 -0.00004; energy -229502.542617
B1 -0.00070 -0.00003 -0.00204
B2 -0.00018 0.00049 0.00123
B3 -0.00140 -0.00028 -0.00121
B4 0.00025 -0.00062 0.00027
B5 -0.00379 0.00220 0.00153
B6 0.00081 0.00084 -0.00104
Cu1 0.00042 -0.00077 -0.00003
Cu2 0.00050 -0.00014 0.00019
Cu3 -0.00004 -0.00023 0.00035
Cu4 -0.00029 0.00086 -0.00027
Cu5 0.00013 0.00022 -0.00020
Cu6 0.00027 -0.00026 -0.00062
Br1 -0.00021 -0.00055 -0.00015
Br2 0.00074 0.00000 0.00014
Br3 -0.00081 -0.00092 0.00083
Br4 -0.00017 -0.00106 -0.00030
Br5 0.00062 -0.00077 -0.00127
Br6 0.00099 -0.00064 -0.00013
Br7 0.00017 0.00050 0.00213
Br8 0.00126 0.00055 -0.00066
Br9 -0.00041 -0.00141 -0.00559
Br10 0.00045 -0.04892 0.00438
Br11 -0.00031 -0.00022 0.00082
Br12 0.00065 -0.00035 -0.00156
Br13 0.00013 -0.00128 0.00087
Br14 0.00095 0.00551 -0.00283
Br15 -0.00017 0.00034 -0.00083
Br16 -0.00015 0.00089 -0.00036
Br17 0.00046 0.00007 0.00043
Br18 0.00052 0.00156 0.00007
Br19 -0.00021 0.00112 -0.00041
Br20 -0.00035 -0.00014 0.00024
Br21 -0.00029 -0.00176 0.00054
Br22 0.00002 -0.00058 0.00026
Br23 0.00023 0.00073 0.00270
Br24 -0.00066 0.00574 -0.00104
Br25 -0.00075 0.00023 0.00161
Br26 0.00039 0.00141 -0.00169
Br27 -0.00025 0.00051 0.00152
Br28 0.00007 0.00332 -0.00032
Br29 -0.00033 -0.00175 0.00002
Br30 -0.00049 -0.00077 0.00056
Br31 0.00024 0.00024 -0.00046
Br32 -0.00049 0.00000 -0.00210
Br33 -0.00010 0.00001 -0.00017
Br34 0.00047 -0.00030 0.00128
Br35 0.00102 -0.00035 -0.00281
Br36 0.00041 0.00034 0.00019
Br37 0.00048 0.00348 -0.00058
Br38 -0.00052 0.00643 0.00281
Br39 0.00020 0.00058 -0.00011
Br40 -0.00027 -0.00070 0.00033
Br41 0.00045 -0.00101 0.00010
Br42 -0.00005 0.00291 0.00756
Pb1 0.00022 0.02832 -0.00491
Pb2 0.00012 -0.00349 0.00242
Pb3 -0.00021 -0.00088 -0.00231
Pb4 0.00007 -0.00320 -0.00199
Pb5 -0.00011 -0.00576 -0.00100
Pb6 0.00003 0.00973 0.00354

Br10 moved by 0.00057 -0.01499 0.00004; energy -229502.542647
B1 0.00139 -0.00077 -0.00023
B2 -0.00061 -0.00028 -0.00083
B3 -0.00127 0.00237 0.00121
B4 0.00074 0.00037 -0.00025
B5 -0.00098 -0.00014 -0.00523
B6 0.00154 0.00120 0.00027
Cu1 0.00038 -0.00036 -0.00007
Cu2 0.00055 -0.00001 -0.00017
Cu3 0.00019 -0.00061 -0.00009
Cu4 -0.00014 0.00051 -0.00042
Cu5 0.00010 0.00024 -0.00011
Cu6 0.00016 0.00007 -0.00048
Br1 0.00016 -0.00028 0.00019
Br2 0.00061 0.00070 0.00069
Br3 -0.00119 -0.00067 0.00022
Br4 -0.00017 -0.00130 0.00143
Br5 0.00055 -0.00074 -0.00115
Br6 0.00105 0.00005 0.00108
Br7 -0.00038 -0.00132 -0.00041
Br8 -0.00043 -0.00053 0.00180
Br9 -0.00018 0.00013 0.00352
Br10 -0.00028 0.04806 -0.00556
Br11 -0.00035 -0.00039 0.00100
Br12 0.00067 -0.00044 -0.00153
Br13 -0.00002 -0.00129 0.00108
Br14 -0.00025 -0.00436 0.00211
Br15 -0.00017 0.00029 -0.00009
Br16 -0.00020 0.00017 -0.00047
Br17 0.00063 -0.00010 0.00083
Br18 0.00056 0.00057 -0.00183
Br19 -0.00028 0.00121 -0.00037
Br20 -0.00070 0.00094 0.00024
Br21 0.00016 -0.00220 -0.00042
Br22 -0.00127 0.00051 -0.00150
Br23 0.00074 0.00015 -0.00365
Br24 -0.00056 -0.00678 0.00271
Br25 -0.00086 0.00040 0.00179
Br26 0.00033 0.00155 -0.00150
Br27 -0.00021 0.00057 0.00145
Br28 0.00022 -0.00271 -0.00085
Br29 -0.00071 -0.00204 -0.00048
Br30 -0.00055 -0.00088 0.00029
Br31 -0.00015 -0.00025 0.00007
Br32 0.00073 0.00218 0.00000
Br33 -0.00005 -0.00016 -0.00020
Br34 0.00007 -0.00202 0.00024
Br35 0.00003 0.00024 0.00475
Br36 0.00022 -0.00009 0.00019
Br37 0.00053 0.00232 -0.00134
Br38 0.00009 -0.00533 0.00013
Br39 0.00026 0.00053 -0.00025
Br40 -0.00026 -0.00077 0.00033
Br41 0.00050 -0.00116 0.00004
Br42 0.00004 -0.00247 -0.00457
Pb1 -0.00023 -0.02865 0.00766
Pb2 -0.00022 0.00400 -0.00203
Pb3 -0.00003 0.00198 0.00256
Pb4 -0.00012 0.00241 0.00266
Pb5 -0.00032 0.00359 -0.00089
Pb6 0.00001 -0.00820 -0.00358

Br10 moved by -0.00027 -0.00364 0.01455; energy -229502.542663
B1 -0.00069 -0.00191 -0.00293
B2 -0.00135 0.00082 -0.00179
B3 -0.00125 0.00140 0.00023
B4 0.00055 0.00042 0.00023
B5 -0.00133 0.00127 -0.00394
B6 0.00115 0.00007 -0.00179
Cu1 0.00049 -0.00055 -0.00036
Cu2 0.00063 0.00004 -0.00041
Cu3 0.00018 -0.00023 -0.00035
Cu4 -0.00011 0.00084 -0.00069
Cu5 0.00020 0.00016 -0.00042
Cu6 0.00031 -0.00020 -0.00078
Br1 0.00015 -0.00031 0.00187
Br2 0.00077 -0.00015 0.00056
Br3 -0.00110 -0.00076 0.00050
Br4 -0.00019 -0.00158 0.00006
Br5 0.00049 -0.00088 -0.00103
Br6 0.00102 -0.00044 0.00066
Br7 0.00065 0.00068 0.00420
Br8 -0.00026 -0.00065 0.00145
Br9 -0.00050 -0.00629 0.00332
Br10 0.00081 0.01551 -0.04194
Br11 -0.00038 -0.00033 0.00108
Br12 0.00063 -0.00041 -0.00136
Br13 0.00001 -0.00139 0.00114
Br14 -0.00008 -0.00304 -0.00120
Br15 -0.00014 0.00021 -0.00048
Br16 -0.00017 0.00032 -0.00058
Br17 0.00122 -0.00075 0.00153
Br18 0.00055 0.00095 -0.00172
Br19 -0.00027 0.00118 -0.00032
Br20 -0.00059 0.00164 0.00087
Br21 -0.00005 -0.00205 0.00007
Br22 -0.00028 -0.00020 -0.00013
Br23 0.00052 0.00023 -0.00153
Br24 -0.00061 -0.00054 -0.00018
Br25 -0.00087 0.00024 0.00193
Br26 0.00030 0.00138 -0.00132
Br27 -0.00026 0.00052 0.00164
Br28 0.00018 -0.00014 -0.00153
Br29 -0.00034 -0.00179 0.00059
Br30 -0.00070 0.00005 0.00088
Br31 -0.00004 -0.00022 -0.00018
Br32 0.00017 0.00602 0.00590
Br33 -0.00012 -0.00007 -0.00007
Br34 0.00024 -0.00129 0.00060
Br35 0.00019 -0.00007 0.00318
Br36 0.00023 -0.00001 0.00015
Br37 0.00051 0.00259 -0.00143
Br38 0.00000 -0.00256 -0.00028
Br39 0.00019 0.00059 -0.00004
Br40 -0.00030 -0.00068 0.00044
Br41 0.00046 -0.00105 0.00015
Br42 -0.00005 0.00555 -0.00382
Pb1 -0.00023 -0.00677 0.01232
Pb2 -0.00012 0.00208 0.00117
Pb3 -0.00013 -0.00104 0.00369
Pb4 -0.00003 -0.00095 0.00299
Pb5 -0.00022 0.00044 -0.00019
Pb6 -0.00001 -0.00593 0.01940

Br10 moved by 0.00027 0.00364 -0.01455; energy -229502.542657
B1 0.00136 0.00110 0.00068
B2 0.00058 -0.00064 0.00223
B3 -0.00143 0.00070 -0.00020
B4 0.00044 -0.00069 -0.00023
B5 -0.00345 0.00084 0.00028
B6 0.00120 0.00200 0.00105
Cu1 0.00031 -0.00057 0.00027
Cu2 0.00042 -0.00019 0.00045
Cu3 -0.00003 -0.00062 0.00063
Cu4 -0.00032 0.00052 0.00001
Cu5 0.00002 0.00030 0.00012
Cu6 0.00012 0.00002 -0.00030
Br1 -0.00020 -0.00052 -0.00187
Br2 0.00057 0.00087 0.00027
Br3 -0.00090 -0.00084 0.00055
Br4 -0.00016 -0.00077 0.00111
Br5 0.00068 -0.00063 -0.00139
Br6 0.00103 -0.00018 0.00028
Br7 -0.00085 -0.00147 -0.00238
Br8 0.00110 0.00068 -0.00032
Br9 -0.00011 0.00480 -0.00528
Br10 -0.00066 -0.01744 0.04210
Br11 -0.00028 -0.00028 0.00075
Br12 0.00068 -0.00037 -0.00173
Br13 0.00010 -0.00117 0.00081
Br14 0.00077 0.00412 0.00056
Br15 -0.00021 0.00043 -0.00042
Br16 -0.00019 0.00074 -0.00024
Br17 -0.00015 0.00074 -0.00029
Br18 0.00053 0.00118 -0.00002
Br19 -0.00023 0.00115 -0.00046
Br20 -0.00046 -0.00082 -0.00039
Br21 -0.00007 -0.00191 0.00004
Br22 -0.00098 0.00013 -0.00111
Br23 0.00047 0.00065 0.00050
Br24 -0.00061 -0.00064 0.00192
Br25 -0.00074 0.00038 0.00146
Br26 0.00042 0.00159 -0.00187
Br27 -0.00019 0.00057 0.00133
Br28 0.00010 0.00071 0.00038
Br29 -0.00071 -0.00200 -0.00107
Br30 -0.00035 -0.00172 -0.00004
Br31 0.00012 0.00021 -0.00020
Br32 0.00007 -0.00399 -0.00824
Br33 -0.00002 -0.00009 -0.00030
Br34 0.00030 -0.00104 0.00091
Br35 0.00086 -0.00006 -0.00130
Br36 0.00041 0.00027 0.00022
Br37 0.00050 0.00321 -0.00049
Br38 -0.00042 0.00368 0.00325
Br39 0.00027 0.00051 -0.00032
Br40 -0.00023 -0.00080 0.00021
Br41 0.00049 -0.00112 -0.00001
Br42 0.00003 -0.00500 0.00695
Pb1 0.00024 0.00808 -0.01020
Pb2 0.00002 -0.00156 -0.00085
Pb3 -0.00009 0.00190 -0.00350
Pb4 -0.00002 0.00019 -0.00238
Pb5 -0.00021 -0.00259 -0.00169
Pb6 0.00006 0.00744 -0.02024

Br11 moved by 0.01500 -0.00001 0.00005; energy -229502.542701
B1 0.00028 -0.00031 -0.00118
B2 -0.00023 -0.00009 0.00046
B3 -0.00104 0.00181 0.00000
B4 0.00051 0.00002 0.00006
B5 -0.00267 0.00063 -0.00165
B6 0.00115 0.00106 -0.00038
Cu1 0.00595 0.00012 -0.00111
Cu2 0.02366 -0.01637 -0.02303
Cu3 0.00009 -0.00114 0.00046
Cu4 -0.00024 0.00095 -0.00043
Cu5 0.00009 0.00043 -0.00012
Cu6 0.00078 0.00001 -0.00087
Br1 -0.00008 -0.00039 -0.00016
Br2 0.00064 0.00040 0.00036
Br3 -0.00098 -0.00085 0.00049
Br4 -0.00017 -0.00121 0.00052
Br5 0.00005 0.00084 0.00039
Br6 0.00109 -0.00008 0.00052
Br7 -0.00009 -0.00042 0.00088
Br8 0.00053 -0.00015 0.00123
Br9 -0.00030 -0.00065 -0.00105
Br10 0.00009 -0.00130 -0.00024
Br11 -0.03892 0.02315 0.03059
Br12 0.00524 0.00389 -0.01085
Br13 0.00327 -0.00786 0.00273
Br14 0.00034 0.00051 -0.00037
Br15 -0.00016 0.00029 -0.00050
Br16 -0.00019 0.00045 -0.00044
Br17 0.00043 0.00002 0.00041
Br18 0.00054 0.00106 -0.00090
Br19 -0.00022 0.00107 -0.00040
Br20 -0.00052 0.00037 0.00023
Br21 -0.00007 -0.00218 -0.00015
Br22 -0.00059 -0.00008 -0.00059
Br23 0.00049 0.00041 -0.00054
Br24 -0.00061 -0.00061 0.00080
Br25 -0.00090 0.00041 0.00171
Br26 0.00038 0.00146 -0.00156
Br27 -0.00024 0.00045 0.00151
Br28 0.00015 0.00029 -0.00065
Br29 -0.00051 -0.00191 -0.00022
Br30 -0.00053 -0.00083 0.00042
Br31 0.00003 -0.00005 -0.00019
Br32 0.00012 0.00106 -0.00115
Br33 -0.00148 -0.00010 -0.00031
Br34 0.00017 -0.00197 0.00018
Br35 0.00053 -0.00003 0.00092
Br36 0.00023 -0.00004 0.00029
Br37 0.00051 0.00288 -0.00105
Br38 -0.00021 0.00061 0.00143
Br39 0.00032 0.00034 -0.00016
Br40 -0.00026 -0.00098 0.00035
Br41 0.00400 -0.00655 0.00051
Br42 -0.00001 0.00031 0.00152
Pb1 0.00001 0.00085 0.00106
Pb2 -0.00005 0.00030 0.00029
Pb3 -0.00011 0.00047 0.00017
Pb4 -0.00002 -0.00041 0.00037
Pb5 -0.00022 -0.00108 -0.00075
Pb6 0.00001 0.00074 0.00012

Br11 moved by -0.01500 0.00001 -0.00005; energy -229502.542706
B1 0.00041 -0.00050 -0.00109
B2 -0.00055 0.00028 -0.00003
B3 -0.00163 0.00030 0.00002
B4 0.00048 -0.00028 -0.00006
B5 -0.00212 0.00145 -0.00201
B6 0.00120 0.00100 -0.00037
Cu1 -0.00513 -0.00098 0.00082
Cu2 -0.02360 0.01714 0.02427
Cu3 0.00006 0.00030 -0.00019
Cu4 -0.00020 0.00042 -0.00026
Cu5 0.00013 0.00003 -0.00017
Cu6 -0.00035 -0.00019 -0.00023
Br1 0.00003 -0.00044 0.00016
Br2 0.00071 0.00031 0.00046
Br3 -0.00102 -0.00075 0.00055
Br4 -0.00017 -0.00115 0.00064
Br5 0.00109 -0.00229 -0.00274
Br6 0.00096 -0.00052 0.00042
Br7 -0.00012 -0.00040 0.00083
Br8 0.00032 0.00018 -0.00010
Br9 -0.00030 -0.00068 -0.00104
Br10 0.00009 -0.00133 -0.00015
Br11 0.03915 -0.02494 -0.03001
Br12 -0.00379 -0.00472 0.00791
Br13 -0.00311 0.00543 -0.00078
Br14 0.00034 0.00054 -0.00026
Br15 -0.00018 0.00035 -0.00041
Br16 -0.00017 0.00061 -0.00039
Br17 0.00065 -0.00004 0.00084
Br18 0.00054 0.00107 -0.00085
Br19 -0.00028 0.00127 -0.00038
Br20 -0.00054 0.00044 0.00025
Br21 -0.00006 -0.00179 0.00026
Br22 -0.00067 0.00001 -0.00065
Br23 0.00049 0.00047 -0.00046
Br24 -0.00061 -0.00054 0.00093
Br25 -0.00071 0.00021 0.00168
Br26 0.00034 0.00150 -0.00163
Br27 -0.00021 0.00063 0.00146
Br28 0.00014 0.00030 -0.00050
Br29 -0.00054 -0.00189 -0.00026
Br30 -0.00052 -0.00083 0.00042
Br31 0.00006 0.00004 -0.00020
Br32 0.00012 0.00104 -0.00106
Br33 0.00134 -0.00008 -0.00004
Br34 0.00036 -0.00037 0.00134
Br35 0.00053 -0.00009 0.00097
Br36 0.00040 0.00030 0.00008
Br37 0.00050 0.00291 -0.00087
Br38 -0.00021 0.00052 0.00153
Br39 0.00014 0.00077 -0.00020
Br40 -0.00027 -0.00049 0.00031
Br41 -0.00312 0.00429 -0.00033
Br42 -0.00001 0.00021 0.00158
Pb1 0.00000 0.00097 0.00096
Pb2 -0.00005 0.00021 0.00005
Pb3 -0.00011 0.00037 0.00002
Pb4 -0.00003 -0.00035 0.00026
Pb5 -0.00021 -0.00107 -0.00113
Pb6 0.00002 0.00084 -0.00014

Br11 moved by -0.00057 0.01499 -0.00004; energy -229502.542333
B1 0.00049 -0.00082 -0.00119
B2 -0.00069 0.00035 -0.00030
B3 -0.00103 0.00148 -0.00032
B4 0.00027 -0.00064 0.00017
B5 -0.00322 0.00062 -0.00164
B6 0.00118 0.00153 -0.00003
Cu1 0.00052 0.04003 -0.02657
Cu2 -0.01832 0.01855 0.01624
Cu3 -0.00008 -0.00018 -0.00077
Cu4 -0.00005 -0.00030 -0.00023
Cu5 0.00033 -0.00083 -0.00023
Cu6 0.00018 -0.00129 0.00031
Br1 0.00007 -0.00045 0.00028
Br2 0.00073 0.00032 0.00051
Br3 -0.00108 -0.00084 0.00059
Br4 -0.00017 -0.00113 0.00062
Br5 0.00267 0.00114 0.00196
Br6 0.00108 -0.00025 0.00053
Br7 -0.00010 -0.00035 0.00093
Br8 0.00046 0.00152 -0.00156
Br9 -0.00029 -0.00065 -0.00113
Br10 0.00009 -0.00124 -0.00020
Br11 0.02533 -0.08677 0.01436
Br12 0.00485 -0.00692 -0.00748
Br13 -0.00522 0.01394 0.00100
Br14 0.00034 0.00058 -0.00025
Br15 -0.00013 0.00038 -0.00053
Br16 -0.00013 0.00075 -0.00040
Br17 0.00069 -0.00010 0.00095
Br18 0.00054 0.00104 -0.00100
Br19 -0.00035 0.00160 -0.00036
Br20 -0.00059 0.00064 0.00028
Br21 -0.00017 -0.00198 0.00034
Br22 -0.00071 0.00007 -0.00069
Br23 0.00049 0.00048 -0.00043
Br24 -0.00061 -0.00055 0.00091
Br25 -0.00062 0.00020 0.00172
Br26 0.00044 0.00166 -0.00153
Br27 -0.00024 0.00093 0.00146
Br28 0.00014 0.00031 -0.00062
Br29 -0.00060 -0.00200 -0.00050
Br30 -0.00044 -0.00115 0.00026
Br31 0.00018 0.00024 -0.00033
Br32 0.00012 0.00101 -0.00109
Br33 -0.00008 -0.00076 -0.00049
Br34 0.00001 -0.00094 0.00138
Br35 0.00084 -0.00004 0.00051
Br36 0.00012 -0.00027 0.00032
Br37 0.00051 0.00284 -0.00099
Br38 -0.00021 0.00048 0.00137
Br39 0.00002 0.00142 -0.00018
Br40 -0.00059 0.00008 0.00044
Br41 -0.00653 0.01515 0.00122
Br42 -0.00001 0.00018 0.00147
Pb1 0.00001 0.00085 0.00127
Pb2 -0.00005 0.00016 0.00013
Pb3 -0.00011 0.00033 -0.00004
Pb4 -0.00003 -0.00033 0.00057
Pb5 -0.00022 -0.00097 -0.00096
Pb6 0.00002 0.00085 -0.00010

Br11 moved by 0.00057 -0.01499 0.00004; energy -229502.542332
B1 0.00019 0.00001 -0.00108
B2 -0.00009 -0.00017 0.00072
B3 -0.00165 0.00061 0.00034
B4 0.00072 0.00037 -0.00017
B5 -0.00156 0.00146 -0.00203
B6 0.00117 0.00053 -0.00073
Cu1 0.00033 -0.04361 0.02873
Cu2 0.01861 -0.01832 -0.01543
Cu3 0.00022 -0.00060 0.00104
Cu4 -0.00039 0.00167 -0.00045
Cu5 -0.00011 0.00130 -0.00007
Cu6 0.00025 0.00111 -0.00139
Br1 -0.00012 -0.00038 -0.00027
Br2 0.00062 0.00040 0.00032
Br3 -0.00092 -0.00075 0.00045
Br4 -0.00017 -0.00123 0.00054
Br5 -0.00150 -0.00263 -0.00431
Br6 0.00096 -0.00035 0.00042
Br7 -0.00011 -0.00048 0.00077
Br8 0.00037 -0.00147 0.00264
Br9 -0.00030 -0.00068 -0.00096
Br10 0.00009 -0.00140 -0.00018
Br11 -0.02532 0.08823 -0.01552
Br12 -0.00351 0.00623 0.00428
Br13 0.00519 -0.01619 0.00099
Br14 0.00034 0.00046 -0.00038
Br15 -0.00021 0.00026 -0.00037
Br16 -0.00023 0.00031 -0.00043
Br17 0.00039 0.00008 0.00029
Br18 0.00053 0.00109 -0.00075
Br19 -0.00014 0.00073 -0.00043
Br20 -0.00046 0.00017 0.00020
Br21 0.00004 -0.00198 -0.00022
Br22 -0.00055 -0.00014 -0.00055
Br23 0.00049 0.00040 -0.00058
Br24 -0.00061 -0.00059 0.00082
Br25 -0.00098 0.00040 0.00166
Br26 0.00027 0.00130 -0.00166
Br27 -0.00021 0.00014 0.00151
Br28 0.00014 0.00027 -0.00053
Br29 -0.00045 -0.00180 0.00003
Br30 -0.00061 -0.00051 0.00058
Br31 -0.00010 -0.00025 -0.00006
Br32 0.00012 0.00109 -0.00112
Br33 -0.00006 0.00055 0.00018
Br34 0.00054 -0.00139 0.00012
Br35 0.00022 -0.00008 0.00138
Br36 0.00052 0.00053 0.00005
Br37 0.00050 0.00296 -0.00093
Br38 -0.00022 0.00065 0.00159
Br39 0.00044 -0.00032 -0.00019
Br40 0.00006 -0.00156 0.00021
Br41 0.00767 -0.01771 -0.00111
Br42 -0.00001 0.00033 0.00163
Pb1 0.00000 0.00097 0.00074
Pb2 -0.00005 0.00035 0.00020
Pb3 -0.00011 0.00051 0.00022
Pb4 -0.00002 -0.00042 0.00005
Pb5 -0.00021 -0.00120 -0.00093
Pb6 0.00001 0.00074 0.00007

Br11 moved by -0.00027 -0.00364 0.01455; energy -229502.542316
B1 0.00036 -0.00035 -0.00107
B2 -0.00043 -0.00002 -0.00005
B3 -0.00175 -0.00029 0.00006
B4 0.00059 -0.00013 -0.00020
B5 -0.00111 0.00205 -0.00200
B6 0.00103 0.00095 -0.00073
Cu1 -0.00150 -0.04081 0.03786
Cu2 -0.01890 0.01282 0.02802
Cu3 -0.00010 -0.00081 0.00125
Cu4 -0.00025 0.00076 -0.00030
Cu5 0.00007 0.00036 -0.00006
Cu6 -0.00003 -0.00001 0.00018
Br1 0.00002 -0.00038 0.00019
Br2 0.00064 0.00044 0.00044
Br3 -0.00086 -0.00085 0.00048
Br4 -0.00017 -0.00114 0.00068
Br5 0.00203 0.00212 0.00040
Br6 0.00082 -0.00076 0.00033
Br7 -0.00012 -0.00042 0.00079
Br8 0.00049 -0.00235 0.00335
Br9 -0.00030 -0.00069 -0.00093
Br10 0.00009 -0.00142 -0.00004
Br11 0.02475 0.03670 -0.08527
Br12 -0.00997 -0.00469 0.02195
Br13 0.00157 -0.00268 -0.00312
Br14 0.00034 0.00052 -0.00023
Br15 -0.00021 0.00034 -0.00034
Br16 -0.00019 0.00053 -0.00038
Br17 0.00058 -0.00002 0.00074
Br18 0.00053 0.00109 -0.00072
Br19 -0.00025 0.00110 -0.00037
Br20 -0.00050 0.00034 0.00024
Br21 -0.00005 -0.00170 0.00027
Br22 -0.00065 -0.00001 -0.00061
Br23 0.00049 0.00047 -0.00045
Br24 -0.00061 -0.00053 0.00097
Br25 -0.00088 0.00042 0.00168
Br26 0.00039 0.00153 -0.00181
Br27 -0.00022 0.00052 0.00146
Br28 0.00014 0.00027 -0.00039
Br29 -0.00044 -0.00185 0.00000
Br30 -0.00054 -0.00074 0.00049
Br31 0.00000 -0.00004 -0.00013
Br32 0.00012 0.00108 -0.00097
Br33 0.00001 -0.00050 -0.00126
Br34 0.00006 -0.00007 0.00144
Br35 0.00012 -0.00011 0.00147
Br36 0.00054 0.00044 -0.00007
Br37 0.00050 0.00297 -0.00079
Br38 -0.00021 0.00055 0.00168
Br39 0.00025 0.00040 -0.00017
Br40 -0.00016 -0.00083 0.00004
Br41 0.00434 -0.00584 -0.00460
Br42 -0.00001 0.00019 0.00173
Pb1 0.00000 0.00109 0.00060
Pb2 -0.00005 0.00022 -0.00006
Pb3 -0.00011 0.00040 -0.00001
Pb4 -0.00002 -0.00033 -0.00005
Pb5 -0.00021 -0.00115 -0.00132
Pb6 0.00002 0.00085 -0.00032

Br11 moved by 0.00027 0.00364 -0.01455; energy -229502.542302
B1 0.00032 -0.00046 -0.00121
B2 -0.00035 0.00022 0.00049
B3 -0.00092 0.00241 -0.00003
B4 0.00040 -0.00013 0.00021
B5 -0.00371 0.00002 -0.00167
B6 0.00134 0.00110 0.00001
Cu1 0.00225 0.03704 -0.03629
Cu2 0.01930 -0.01234 -0.02759
Cu3 0.00026 -0.00003 -0.00100
Cu4 -0.00019 0.00060 -0.00039
Cu5 0.00016 0.00009 -0.00024
Cu6 0.00046 -0.00017 -0.00126
Br1 -0.00006 -0.00045 -0.00020
Br2 0.00071 0.00026 0.00038
Br3 -0.00115 -0.00073 0.00055
Br4 -0.00017 -0.00121 0.00047
Br5 -0.00088 -0.00357 -0.00278
Br6 0.00123 0.00016 0.00061
Br7 -0.00008 -0.00040 0.00093
Br8 0.00033 0.00248 -0.00237
Br9 -0.00029 -0.00064 -0.00117
Br10 0.00009 -0.00121 -0.00034
Br11 -0.02440 -0.03525 0.08465
Br12 0.01098 0.00379 -0.02449
Br13 -0.00141 0.00000 0.00510
Br14 0.00034 0.00052 -0.00041
Br15 -0.00014 0.00030 -0.00056
Br16 -0.00017 0.00053 -0.00045
Br17 0.00050 0.00000 0.00050
Br18 0.00054 0.00104 -0.00103
Br19 -0.00025 0.00123 -0.00041
Br20 -0.00055 0.00047 0.00025
Br21 -0.00008 -0.00226 -0.00017
Br22 -0.00061 -0.00006 -0.00062
Br23 0.00049 0.00041 -0.00055
Br24 -0.00061 -0.00062 0.00075
Br25 -0.00073 0.00020 0.00171
Br26 0.00033 0.00144 -0.00138
Br27 -0.00023 0.00056 0.00151
Br28 0.00015 0.00032 -0.00076
Br29 -0.00061 -0.00195 -0.00049
Br30 -0.00051 -0.00091 0.00034
Br31 0.00009 0.00003 -0.00026
Br32 0.00012 0.00102 -0.00124
Br33 -0.00015 0.00028 0.00091
Br34 0.00050 -0.00230 0.00004
Br35 0.00094 -0.00001 0.00041
Br36 0.00010 -0.00018 0.00044
Br37 0.00051 0.00283 -0.00113
Br38 -0.00021 0.00059 0.00128
Br39 0.00021 0.00071 -0.00020
Br40 -0.00037 -0.00065 0.00061
Br41 -0.00340 0.00379 0.00468
Br42 -0.00001 0.00032 0.00137
Pb1 0.00001 0.00072 0.00143
Pb2 -0.00005 0.00029 0.00041
Pb3 -0.00011 0.00045 0.00021
Pb4 -0.00003 -0.00043 0.00069
Pb5 -0.00022 -0.00101 -0.00055
Pb6 0.00002 0.00073 0.00031

Br12 moved by 0.01500 -0.00001 0.00005; energy -229502.542719
B1 0.00031 -0.00031 -0.00110
B2 -0.00055 0.00056 0.00019
B3 -0.00147 0.00078 0.00014
B4 0.00055 -0.00005 -0.00006
B5 -0.00236 0.00107 -0.00190
B6 0.00154 0.00070 -0.00031
Cu1 0.02339 -0.01699 -0.02225
Cu2 0.00522 0.00064 -0.00026
Cu3 0.00093 -0.00101 -0.00013
Cu4 -0.00026 0.00088 -0.00026
Cu5 0.00010 0.00042 -0.00017
Cu6 0.00010 -0.00016 -0.00035
Br1 -0.00002 -0.00053 -0.00012
Br2 0.00084 0.00003 0.00050
Br3 0.00003 -0.00005 -0.00106
Br4 -0.00017 -0.00120 0.00057
Br5 0.00441 -0.00573 -0.00070
Br6 0.00102 -0.00030 0.00048
Br7 -0.00011 -0.00043 0.00082
Br8 0.00039 0.00000 0.00057
Br9 -0.00030 -0.00067 -0.00105
Br10 0.00009 -0.00133 -0.00022
Br11 0.00412 0.00403 -0.00872
Br12 -0.03778 0.02270 0.02853
Br13 -0.00128 -0.00140 0.00062
Br14 0.00034 0.00050 -0.00035
Br15 -0.00019 0.00031 -0.00041
Br16 -0.00019 0.00050 -0.00041
Br17 0.00060 -0.00010 0.00070
Br18 0.00054 0.00108 -0.00085
Br19 -0.00025 0.00111 -0.00039
Br20 -0.00051 0.00035 0.00022
Br21 -0.00003 -0.00194 -0.00001
Br22 -0.00061 -0.00006 -0.00061
Br23 0.00049 0.00043 -0.00053
Br24 -0.00061 -0.00058 0.00084
Br25 -0.00094 0.00028 0.00178
Br26 0.00024 0.00166 -0.00163
Br27 -0.00021 0.00046 0.00147
Br28 0.00014 0.00030 -0.00057
Br29 -0.00055 -0.00191 -0.00020
Br30 -0.00059 -0.00066 0.00052
Br31 0.00001 -0.00005 -0.00016
Br32 0.00012 0.00105 -0.00114
Br33 0.00232 -0.00776 0.00169
Br34 0.00029 -0.00104 0.00077
Br35 0.00051 -0.00006 0.00099
Br36 0.00043 0.00024 0.00008
Br37 0.00050 0.00291 -0.00096
Br38 -0.00021 0.00059 0.00149
Br39 0.00026 0.00035 -0.00009
Br40 -0.00015 -0.00091 0.00029
Br41 -0.00009 0.00011 0.00141
Br42 -0.00001 0.00029 0.00154
Pb1 0.00001 0.00091 0.00101
Pb2 -0.00005 0.00028 0.00018
Pb3 -0.00011 0.00045 0.00015
Pb4 -0.00002 -0.00041 0.00029
Pb5 -0.00021 -0.00110 -0.00092
Pb6 0.00002 0.00078 0.00008

Br12 moved by -0.01500 0.00001 -0.00005; energy -229502.542703
B1 0.00037 -0.00050 -0.00117
B2 -0.00022 -0.00037 0.00024
B3 -0.00121 0.00131 -0.00011
B4 0.00044 -0.00021 0.00006
B5 -0.00242 0.00103 -0.00177
B6 0.00079 0.00137 -0.00043
Cu1 -0.02169 0.01499 0.02102
Cu2 -0.00419 -0.00109 0.00051
Cu3 -0.00078 0.00018 0.00041
Cu4 -0.00018 0.00048 -0.00043
Cu5 0.00012 0.00004 -0.00013
Cu6 0.00033 -0.00002 -0.00074
Br1 -0.00003 -0.00030 0.00011
Br2 0.00050 0.00067 0.00033
Br3 -0.00203 -0.00158 0.00216
Br4 -0.00017 -0.00116 0.00059
Br5 -0.00318 0.00433 -0.00176
Br6 0.00103 -0.00031 0.00046
Br7 -0.00010 -0.00039 0.00088
Br8 0.00045 0.00003 0.00056
Br9 -0.00030 -0.00066 -0.00104
Br10 0.00009 -0.00131 -0.00016
Br11 -0.00491 -0.00460 0.01039
Br12 0.03830 -0.02229 -0.03050
Br13 0.00139 -0.00114 0.00131
Br14 0.00034 0.00055 -0.00029
Br15 -0.00016 0.00033 -0.00049
Br16 -0.00017 0.00055 -0.00042
Br17 0.00048 0.00009 0.00055
Br18 0.00054 0.00106 -0.00090
Br19 -0.00024 0.00123 -0.00038
Br20 -0.00054 0.00046 0.00026
Br21 -0.00010 -0.00202 0.00013
Br22 -0.00064 -0.00001 -0.00063
Br23 0.00049 0.00045 -0.00047
Br24 -0.00061 -0.00057 0.00088
Br25 -0.00067 0.00034 0.00161
Br26 0.00049 0.00130 -0.00156
Br27 -0.00024 0.00063 0.00150
Br28 0.00014 0.00029 -0.00058
Br29 -0.00049 -0.00189 -0.00027
Br30 -0.00046 -0.00100 0.00032
Br31 0.00007 0.00004 -0.00022
Br32 0.00012 0.00105 -0.00106
Br33 -0.00253 0.00748 -0.00205
Br34 0.00026 -0.00129 0.00075
Br35 0.00054 -0.00006 0.00090
Br36 0.00021 0.00002 0.00029
Br37 0.00050 0.00289 -0.00096
Br38 -0.00021 0.00054 0.00147
Br39 0.00020 0.00076 -0.00027
Br40 -0.00038 -0.00056 0.00036
Br41 0.00107 -0.00233 -0.00133
Br42 -0.00001 0.00023 0.00156
Pb1 0.00000 0.00091 0.00101
Pb2 -0.00005 0.00022 0.00016
Pb3 -0.00011 0.00040 0.00003
Pb4 -0.00003 -0.00035 0.00033
Pb5 -0.00022 -0.00105 -0.00097
Pb6 0.00001 0.00080 -0.00010

Br12 moved by -0.00057 0.01499 -0.00004; energy -229502.542307
B1 0.00057 -0.00088 -0.00109
B2 -0.00063 0.00029 -0.00014
B3 -0.00091 0.00172 -0.00049
B4 0.00033 -0.00058 0.00008
B5 -0.00242 0.00128 -0.00144
B6 0.00126 0.00082 0.00000
Cu1 -0.01719 0.01791 0.01442
Cu2 0.00067 0.04442 -0.03126
Cu3 -0.00082 -0.00056 0.00110
Cu4 0.00003 -0.00031 -0.00047
Cu5 0.00031 -0.00094 -0.00013
Cu6 0.00077 -0.00108 -0.00134
Br1 0.00007 -0.00040 0.00029
Br2 0.00065 0.00056 0.00053
Br3 -0.00025 -0.00003 -0.00095
Br4 -0.00017 -0.00113 0.00063
Br5 -0.00598 0.01587 -0.00004
Br6 0.00097 -0.00052 0.00037
Br7 -0.00013 -0.00034 0.00087
Br8 0.00046 -0.00004 0.00051
Br9 -0.00030 -0.00067 -0.00113
Br10 0.00009 -0.00127 -0.00020
Br11 0.00382 -0.00690 -0.00462
Br12 0.02403 -0.09087 0.01793
Br13 -0.00003 -0.00194 0.00073
Br14 0.00034 0.00056 -0.00026
Br15 -0.00015 0.00038 -0.00048
Br16 -0.00013 0.00074 -0.00039
Br17 0.00069 -0.00018 0.00083
Br18 0.00054 0.00106 -0.00096
Br19 -0.00034 0.00156 -0.00032
Br20 -0.00060 0.00065 0.00028
Br21 -0.00017 -0.00207 0.00029
Br22 -0.00075 0.00014 -0.00074
Br23 0.00049 0.00048 -0.00044
Br24 -0.00061 -0.00054 0.00092
Br25 -0.00079 0.00057 0.00176
Br26 0.00066 0.00148 -0.00163
Br27 -0.00027 0.00105 0.00145
Br28 0.00014 0.00034 -0.00060
Br29 -0.00066 -0.00191 -0.00062
Br30 -0.00046 -0.00101 0.00048
Br31 0.00015 0.00018 -0.00029
Br32 0.00012 0.00101 -0.00109
Br33 -0.00594 0.01593 -0.00066
Br34 0.00019 -0.00145 0.00071
Br35 0.00060 -0.00009 0.00068
Br36 0.00010 -0.00021 0.00050
Br37 0.00051 0.00285 -0.00097
Br38 -0.00021 0.00050 0.00140
Br39 -0.00005 0.00143 -0.00015
Br40 -0.00054 0.00013 0.00036
Br41 0.00240 0.00094 0.00349
Br42 -0.00001 0.00018 0.00148
Pb1 0.00000 0.00091 0.00121
Pb2 -0.00005 0.00016 0.00009
Pb3 -0.00011 0.00034 -0.00001
Pb4 -0.00003 -0.00038 0.00054
Pb5 -0.00022 -0.00101 -0.00099
Pb6 0.00002 0.00088 -0.00010

Br12 moved by 0.00057 -0.01499 0.00004; energy -229502.542329
B1 0.00011 0.00008 -0.00119
B2 -0.00014 -0.00010 0.00058
B3 -0.00177 0.00036 0.00052
B4 0.00066 0.00033 -0.00008
B5 -0.00236 0.00081 -0.00222
B6 0.00110 0.00124 -0.00074
Cu1 0.01874 -0.01945 -0.01529
Cu2 0.00032 -0.04209 0.02893
Cu3 0.00094 -0.00023 -0.00083
Cu4 -0.00047 0.00168 -0.00022
Cu5 -0.00009 0.00141 -0.00017
Cu6 -0.00035 0.00091 0.00025
Br1 -0.00011 -0.00043 -0.00029
Br2 0.00069 0.00016 0.00030
Br3 -0.00175 -0.00155 0.00198
Br4 -0.00018 -0.00123 0.00052
Br5 0.00701 -0.01700 -0.00236
Br6 0.00107 -0.00009 0.00057
Br7 -0.00008 -0.00048 0.00084
Br8 0.00038 0.00007 0.00062
Br9 -0.00030 -0.00066 -0.00096
Br10 0.00009 -0.00136 -0.00018
Br11 -0.00453 0.00625 0.00656
Br12 -0.02344 0.08807 -0.01789
Br13 0.00015 -0.00062 0.00119
Br14 0.00034 0.00048 -0.00038
Br15 -0.00019 0.00026 -0.00042
Br16 -0.00022 0.00032 -0.00044
Br17 0.00039 0.00016 0.00040
Br18 0.00054 0.00107 -0.00079
Br19 -0.00015 0.00077 -0.00046
Br20 -0.00045 0.00015 0.00021
Br21 0.00005 -0.00189 -0.00018
Br22 -0.00050 -0.00020 -0.00050
Br23 0.00049 0.00040 -0.00056
Br24 -0.00061 -0.00061 0.00081
Br25 -0.00082 0.00005 0.00162
Br26 0.00007 0.00147 -0.00157
Br27 -0.00018 0.00003 0.00152
Br28 0.00014 0.00025 -0.00055
Br29 -0.00039 -0.00189 0.00014
Br30 -0.00059 -0.00065 0.00036
Br31 -0.00006 -0.00020 -0.00010
Br32 0.00012 0.00109 -0.00111
Br33 0.00599 -0.01649 0.00029
Br34 0.00036 -0.00088 0.00080
Br35 0.00045 -0.00002 0.00121
Br36 0.00054 0.00048 -0.00013
Br37 0.00050 0.00295 -0.00095
Br38 -0.00022 0.00064 0.00156
Br39 0.00052 -0.00034 -0.00022
Br40 0.00001 -0.00161 0.00029
Br41 -0.00141 -0.00315 -0.00344
Br42 -0.00001 0.00033 0.00162
Pb1 0.00001 0.00091 0.00081
Pb2 -0.00005 0.00035 0.00025
Pb3 -0.00011 0.00051 0.00021
Pb4 -0.00002 -0.00037 0.00009
Pb5 -0.00022 -0.00115 -0.00089
Pb6 0.00001 0.00071 0.00008

Br12 moved by -0.00027 -0.00364 0.01455; energy -229502.542283
B1 0.00024 -0.00037 -0.00134
B2 0.00003 -0.00106 0.00039
B3 -0.00131 0.00085 -0.00026
B4 0.00052 0.00000 0.00003
B5 -0.00217 0.00112 -0.00225
B6 0.00000 0.00253 -0.00088
Cu1 -0.01680 0.01069 0.02638
Cu2 -0.00069 -0.04020 0.03847
Cu3 0.00011 -0.00052 0.00060
Cu4 -0.00030 0.00094 -0.00023
Cu5 0.00003 0.00050 -0.00009
Cu6 -0.00032 -0.00027 0.00078
Br1 -0.00005 -0.00017 0.00013
Br2 0.00041 0.00098 0.00031
Br3 -0.00225 -0.00343 0.00442
Br4 -0.00017 -0.00115 0.00063
Br5 0.00443 -0.00531 -0.00567
Br6 0.00101 -0.00028 0.00053
Br7 -0.00007 -0.00040 0.00096
Br8 0.00030 -0.00010 0.00065
Br9 -0.00030 -0.00064 -0.00089
Br10 0.00009 -0.00134 0.00000
Br11 -0.01049 -0.00476 0.02379
Br12 0.02439 0.03782 -0.08602
Br13 -0.00018 -0.00147 -0.00003
Br14 0.00034 0.00056 -0.00021
Br15 -0.00015 0.00030 -0.00050
Br16 -0.00020 0.00042 -0.00043
Br17 0.00032 0.00027 0.00034
Br18 0.00054 0.00104 -0.00073
Br19 -0.00020 0.00106 -0.00043
Br20 -0.00051 0.00038 0.00028
Br21 -0.00011 -0.00192 0.00026
Br22 -0.00058 -0.00008 -0.00055
Br23 0.00049 0.00048 -0.00040
Br24 -0.00061 -0.00057 0.00095
Br25 -0.00073 0.00022 0.00148
Br26 0.00030 0.00144 -0.00162
Br27 -0.00023 0.00042 0.00152
Br28 0.00014 0.00017 -0.00041
Br29 -0.00011 -0.00197 0.00051
Br30 -0.00032 -0.00131 0.00017
Br31 0.00003 -0.00002 -0.00014
Br32 0.00012 0.00114 -0.00093
Br33 0.00191 -0.00137 -0.00444
Br34 0.00032 -0.00102 0.00077
Br35 0.00042 -0.00005 0.00123
Br36 0.00030 0.00011 0.00028
Br37 0.00050 0.00293 -0.00081
Br38 -0.00022 0.00050 0.00169
Br39 0.00043 0.00035 -0.00047
Br40 -0.00022 -0.00091 0.00036
Br41 0.00196 0.00212 0.00139
Br42 -0.00001 0.00025 0.00176
Pb1 0.00000 0.00097 0.00061
Pb2 -0.00005 0.00025 0.00005
Pb3 -0.00011 0.00038 -0.00013
Pb4 -0.00002 -0.00018 -0.00018
Pb5 -0.00022 -0.00102 -0.00128
Pb6 0.00002 0.00070 -0.00039

Br12 moved by 0.00027 0.00364 -0.01455; energy -229502.542310
B1 0.00044 -0.00044 -0.00094
B2 -0.00080 0.00122 0.00004
B3 -0.00137 0.00122 0.00028
B4 0.00048 -0.00027 -0.00003
B5 -0.00259 0.00099 -0.00142
B6 0.00232 -0.00044 0.00013
Cu1 0.01823 -0.01242 -0.02688
Cu2 0.00180 0.04285 -0.04024
Cu3 0.00004 -0.00033 -0.00033
Cu4 -0.00014 0.00043 -0.00046
Cu5 0.00019 -0.00003 -0.00021
Cu6 0.00073 0.00009 -0.00185
Br1 0.00001 -0.00066 -0.00012
Br2 0.00092 -0.00024 0.00052
Br3 0.00019 0.00175 -0.00321
Br4 -0.00018 -0.00120 0.00053
Br5 -0.00326 0.00370 0.00332
Br6 0.00103 -0.00034 0.00041
Br7 -0.00014 -0.00042 0.00075
Br8 0.00052 0.00011 0.00049
Br9 -0.00030 -0.00069 -0.00120
Br10 0.00009 -0.00129 -0.00038
Br11 0.01012 0.00429 -0.02252
Br12 -0.02397 -0.04088 0.08553
Br13 0.00030 -0.00105 0.00197
Br14 0.00034 0.00048 -0.00042
Br15 -0.00019 0.00034 -0.00040
Br16 -0.00015 0.00064 -0.00040
Br17 0.00076 -0.00027 0.00091
Br18 0.00053 0.00109 -0.00102
Br19 -0.00030 0.00128 -0.00035
Br20 -0.00054 0.00043 0.00021
Br21 -0.00002 -0.00203 -0.00014
Br22 -0.00068 0.00001 -0.00069
Br23 0.00049 0.00041 -0.00060
Br24 -0.00061 -0.00057 0.00077
Br25 -0.00088 0.00041 0.00190
Br26 0.00042 0.00152 -0.00157
Br27 -0.00022 0.00066 0.00145
Br28 0.00014 0.00042 -0.00074
Br29 -0.00093 -0.00183 -0.00097
Br30 -0.00073 -0.00036 0.00067
Br31 0.00005 0.00001 -0.00024
Br32 0.00011 0.00096 -0.00128
Br33 -0.00210 0.00134 0.00405
Br34 0.00022 -0.00130 0.00075
Br35 0.00063 -0.00007 0.00067
Br36 0.00034 0.00016 0.00009
Br37 0.00051 0.00287 -0.00111
Br38 -0.00021 0.00063 0.00128
Br39 0.00004 0.00075 0.00009
Br40 -0.00032 -0.00056 0.00030
Br41 -0.00099 -0.00434 -0.00129
Br42 -0.00001 0.00027 0.00134
Pb1 0.00001 0.00085 0.00141
Pb2 -0.00005 0.00026 0.00029
Pb3 -0.00011 0.00046 0.00032
Pb4 -0.00002 -0.00057 0.00079
Pb5 -0.00022 -0.00114 -0.00061
Pb6 0.00002 0.00089 0.00036

Br13 moved by 0.01500 -0.00001 0.00005; energy -229502.542697
B1 0.00028 -0.00045 -0.00128
B2 -0.00040 0.00012 0.00019
B3 -0.00121 0.00124 -0.00004
B4 0.00042 -0.00018 0.00014
B5 -0.00283 0.00026 -0.00150
B6 0.00116 0.00113 -0.00030
Cu1 0.00077 -0.00045 -0.00041
Cu2 0.00553 0.00024 -0.00017
Cu3 0.02411 -0.01765 -0.02260
Cu4 -0.00010 -0.00028 -0.00021
Cu5 0.00008 0.00026 -0.00014
Cu6 0.00018 0.00015 -0.00051
Br1 -0.00001 -0.00042 0.00002
Br2 0.00067 0.00035 0.00044
Br3 -0.00101 -0.00082 0.00054
Br4 -0.00017 -0.00117 0.00055
Br5 0.00672 0.00391 -0.01092
Br6 0.00111 -0.00017 0.00056
Br7 -0.00007 -0.00040 0.00096
Br8 0.00076 -0.00040 -0.00187
Br9 -0.00029 -0.00063 -0.00109
Br10 0.00009 -0.00124 -0.00021
Br11 0.00283 -0.00543 0.00125
Br12 -0.00068 -0.00054 -0.00185
Br13 -0.03983 0.02275 0.03250
Br14 0.00034 0.00054 -0.00031
Br15 -0.00014 0.00032 -0.00054
Br16 -0.00018 0.00053 -0.00043
Br17 0.00056 0.00002 0.00068
Br18 0.00054 0.00105 -0.00093
Br19 -0.00020 0.00123 -0.00032
Br20 -0.00054 0.00046 0.00026
Br21 -0.00009 -0.00200 0.00010
Br22 -0.00060 -0.00010 -0.00056
Br23 0.00049 0.00045 -0.00048
Br24 -0.00061 -0.00059 0.00085
Br25 0.00241 -0.00650 0.00323
Br26 -0.00060 0.00360 0.00016
Br27 -0.00035 0.00081 0.00150
Br28 0.00014 0.00028 -0.00063
Br29 -0.00054 -0.00192 -0.00030
Br30 -0.00051 -0.00089 0.00040
Br31 0.00008 0.00006 -0.00024
Br32 0.00012 0.00105 -0.00112
Br33 -0.00005 -0.00025 -0.00014
Br34 0.00024 -0.00123 0.00072
Br35 0.00072 0.00007 0.00060
Br36 0.00024 0.00002 0.00024
Br37 0.00051 0.00286 -0.00101
Br38 -0.00021 0.00054 0.00141
Br39 0.00023 0.00041 -0.00009
Br40 -0.00010 -0.00097 0.00020
Br41 0.00041 -0.00113 0.00011
Br42 -0.00001 0.00026 0.00150
Pb1 0.00001 0.00081 0.00118
Pb2 -0.00005 0.00025 0.00023
Pb3 -0.00011 0.00041 0.00003
Pb4 -0.00003 -0.00036 0.00043
Pb5 -0.00022 -0.00100 -0.00086
Pb6 0.00002 0.00076 0.00002

Br13 moved by -0.01500 0.00001 -0.00005; energy -229502.542690
B1 0.00041 -0.00036 -0.00099
B2 -0.00038 0.00007 0.00024
B3 -0.00146 0.00085 0.00007
B4 0.00057 -0.00008 -0.00013
B5 -0.00196 0.00183 -0.00215
B6 0.00118 0.00093 -0.00045
Cu1 0.00003 -0.00068 0.00031
Cu2 -0.00448 -0.00011 -0.00002
Cu3 -0.02507 0.01777 0.02413
Cu4 -0.00034 0.00164 -0.00048
Cu5 0.00014 0.00020 -0.00016
Cu6 0.00025 -0.00033 -0.00058
Br1 -0.00004 -0.00041 -0.00002
Br2 0.00068 0.00036 0.00039
Br3 -0.00099 -0.00078 0.00050
Br4 -0.00017 -0.00118 0.00060
Br5 -0.00542 -0.00549 0.00870
Br6 0.00094 -0.00044 0.00037
Br7 -0.00014 -0.00043 0.00075
Br8 0.00006 0.00043 0.00298
Br9 -0.00030 -0.00069 -0.00100
Br10 0.00009 -0.00139 -0.00017
Br11 -0.00356 0.00475 0.00062
Br12 0.00199 -0.00026 -0.00123
Br13 0.04098 -0.02658 -0.03190
Br14 0.00034 0.00050 -0.00033
Br15 -0.00020 0.00032 -0.00036
Br16 -0.00018 0.00054 -0.00040
Br17 0.00052 -0.00004 0.00056
Br18 0.00054 0.00109 -0.00082
Br19 -0.00029 0.00111 -0.00046
Br20 -0.00052 0.00035 0.00022
Br21 -0.00004 -0.00196 0.00001
Br22 -0.00066 0.00003 -0.00068
Br23 0.00049 0.00044 -0.00053
Br24 -0.00061 -0.00055 0.00087
Br25 -0.00396 0.00727 0.00016
Br26 0.00129 -0.00058 -0.00328
Br27 -0.00010 0.00028 0.00147
Br28 0.00014 0.00031 -0.00052
Br29 -0.00051 -0.00188 -0.00018
Br30 -0.00054 -0.00077 0.00044
Br31 0.00000 -0.00007 -0.00015
Br32 0.00012 0.00105 -0.00109
Br33 -0.00009 0.00009 -0.00022
Br34 0.00031 -0.00110 0.00080
Br35 0.00034 -0.00019 0.00128
Br36 0.00040 0.00024 0.00013
Br37 0.00050 0.00294 -0.00091
Br38 -0.00021 0.00059 0.00155
Br39 0.00023 0.00070 -0.00027
Br40 -0.00043 -0.00050 0.00045
Br41 0.00054 -0.00103 0.00003
Br42 -0.00001 0.00025 0.00160
Pb1 0.00000 0.00101 0.00083
Pb2 -0.00005 0.00026 0.00011
Pb3 -0.00011 0.00044 0.00014
Pb4 -0.00002 -0.00040 0.00019
Pb5 -0.00021 -0.00116 -0.00103
Pb6 0.00001 0.00082 -0.00004

Br13 moved by -0.00057 0.01499 -0.00004; energy -229502.542312
B1 0.00064 -0.00073 -0.00078
B2 -0.00069 0.00074 0.00021
B3 -0.00142 0.00064 -0.00015
B4 0.00050 -0.00048 -0.00021
B5 -0.00208 0.00226 -0.00140
B6 0.00166 0.00044 0.00014
Cu1 0.00011 -0.00165 0.00072
Cu2 0.00010 0.04159 -0.02834
Cu3 -0.01857 0.01872 0.01498
Cu4 -0.00031 0.00120 -0.00110
Cu5 0.00033 -0.00079 -0.00017
Cu6 0.00053 -0.00139 -0.00065
Br1 0.00001 -0.00050 -0.00003
Br2 0.00083 -0.00001 0.00039
Br3 -0.00116 -0.00033 0.00019
Br4 -0.00017 -0.00117 0.00063
Br5 0.00508 -0.00707 -0.00769
Br6 0.00090 -0.00070 0.00019
Br7 -0.00018 -0.00040 0.00065
Br8 -0.00041 0.00032 0.00338
Br9 -0.00030 -0.00072 -0.00117
Br10 0.00009 -0.00132 -0.00030
Br11 -0.00702 0.01454 0.00309
Br12 0.00058 -0.00106 -0.00189
Br13 0.02641 -0.08858 0.01313
Br14 0.00034 0.00049 -0.00034
Br15 -0.00023 0.00039 -0.00027
Br16 -0.00012 0.00079 -0.00040
Br17 0.00063 -0.00033 0.00050
Br18 0.00054 0.00110 -0.00093
Br19 -0.00033 0.00140 -0.00029
Br20 -0.00057 0.00053 0.00023
Br21 -0.00009 -0.00189 0.00023
Br22 -0.00079 0.00014 -0.00076
Br23 0.00049 0.00047 -0.00053
Br24 -0.00061 -0.00051 0.00089
Br25 -0.00700 0.01685 0.00160
Br26 0.00229 0.00308 0.00187
Br27 -0.00001 0.00045 0.00138
Br28 0.00014 0.00037 -0.00056
Br29 -0.00067 -0.00185 -0.00056
Br30 -0.00060 -0.00064 0.00041
Br31 0.00005 0.00001 -0.00019
Br32 0.00011 0.00099 -0.00121
Br33 -0.00025 0.00051 -0.00011
Br34 0.00035 -0.00087 0.00076
Br35 0.00045 -0.00022 0.00090
Br36 0.00034 0.00018 0.00019
Br37 0.00050 0.00289 -0.00093
Br38 -0.00021 0.00054 0.00143
Br39 0.00014 0.00114 -0.00022
Br40 -0.00055 0.00001 0.00048
Br41 0.00061 -0.00071 -0.00001
Br42 -0.00001 0.00023 0.00142
Pb1 0.00000 0.00097 0.00126
Pb2 -0.00005 0.00024 0.00006
Pb3 -0.00011 0.00035 0.00020
Pb4 -0.00003 -0.00046 0.00050
Pb5 -0.00021 -0.00109 -0.00103
Pb6 0.00001 0.00086 0.00018

Br13 moved by 0.00057 -0.01499 0.00004; energy -229502.542341
B1 0.00004 -0.00008 -0.00149
B2 -0.00009 -0.00055 0.00021
B3 -0.00126 0.00144 0.00018
B4 0.00049 0.00020 0.00021
B5 -0.00270 -0.00016 -0.00227
B6 0.00069 0.00163 -0.00088
Cu1 0.00071 0.00049 -0.00080
Cu2 0.00105 -0.04430 0.03070
Cu3 0.01793 -0.01913 -0.01398
Cu4 -0.00013 0.00018 0.00042
Cu5 -0.00011 0.00123 -0.00013
Cu6 -0.00010 0.00119 -0.00043
Br1 -0.00005 -0.00033 0.00003
Br2 0.00051 0.00072 0.00044
Br3 -0.00085 -0.00127 0.00086
Br4 -0.00017 -0.00118 0.00053
Br5 -0.00385 0.00561 0.00515
Br6 0.00115 0.00009 0.00074
Br7 -0.00003 -0.00043 0.00106
Br8 0.00126 -0.00028 -0.00229
Br9 -0.00029 -0.00061 -0.00091
Br10 0.00009 -0.00132 -0.00008
Br11 0.00651 -0.01549 -0.00131
Br12 0.00073 0.00026 -0.00116
Br13 -0.02558 0.08799 -0.01417
Br14 0.00034 0.00055 -0.00029
Br15 -0.00012 0.00025 -0.00063
Br16 -0.00024 0.00028 -0.00042
Br17 0.00045 0.00031 0.00075
Br18 0.00054 0.00103 -0.00082
Br19 -0.00017 0.00094 -0.00049
Br20 -0.00048 0.00028 0.00026
Br21 -0.00003 -0.00207 -0.00012
Br22 -0.00047 -0.00021 -0.00048
Br23 0.00049 0.00041 -0.00047
Br24 -0.00061 -0.00063 0.00084
Br25 0.00521 -0.01582 0.00178
Br26 -0.00160 -0.00007 -0.00495
Br27 -0.00044 0.00063 0.00158
Br28 0.00015 0.00022 -0.00059
Br29 -0.00038 -0.00195 0.00008
Br30 -0.00045 -0.00102 0.00043
Br31 0.00004 -0.00002 -0.00019
Br32 0.00012 0.00111 -0.00099
Br33 0.00010 -0.00066 -0.00026
Br34 0.00019 -0.00145 0.00075
Br35 0.00061 0.00010 0.00098
Br36 0.00030 0.00008 0.00018
Br37 0.00051 0.00291 -0.00099
Br38 -0.00022 0.00060 0.00153
Br39 0.00032 -0.00002 -0.00015
Br40 0.00001 -0.00147 0.00018
Br41 0.00032 -0.00143 0.00015
Br42 -0.00001 0.00028 0.00168
Pb1 0.00001 0.00085 0.00076
Pb2 -0.00005 0.00027 0.00027
Pb3 -0.00011 0.00049 -0.00003
Pb4 -0.00002 -0.00030 0.00012
Pb5 -0.00022 -0.00107 -0.00087
Pb6 0.00002 0.00072 -0.00021

Br13 moved by -0.00027 -0.00364 0.01455; energy -229502.542314
B1 0.00019 -0.00016 -0.00129
B2 -0.00034 -0.00032 -0.00007
B3 -0.00139 0.00104 0.00007
B4 0.00051 -0.00013 -0.00003
B5 -0.00237 0.00083 -0.00251
B6 0.00085 0.00137 -0.00074
Cu1 0.00041 -0.00062 0.00057
Cu2 -0.00019 -0.04256 0.03884
Cu3 -0.01972 0.01301 0.02746
Cu4 -0.00043 0.00040 0.00106
Cu5 0.00000 0.00066 -0.00010
Cu6 0.00012 0.00025 -0.00045
Br1 0.00000 -0.00034 0.00019
Br2 0.00060 0.00060 0.00048
Br3 -0.00090 -0.00106 0.00077
Br4 -0.00017 -0.00115 0.00063
Br5 -0.01012 -0.00622 0.02273
Br6 0.00117 0.00010 0.00061
Br7 -0.00008 -0.00043 0.00091
Br8 -0.00096 0.00159 0.00445
Br9 -0.00030 -0.00065 -0.00087
Br10 0.00009 -0.00142 -0.00003
Br11 0.00293 -0.00369 -0.00371
Br12 0.00038 -0.00048 -0.00251
Br13 0.02681 0.03485 -0.08635
Br14 0.00034 0.00052 -0.00025
Br15 -0.00017 0.00032 -0.00044
Br16 -0.00019 0.00051 -0.00041
Br17 0.00053 0.00007 0.00062
Br18 0.00054 0.00107 -0.00077
Br19 -0.00014 0.00107 -0.00066
Br20 -0.00048 0.00026 0.00024
Br21 -0.00004 -0.00200 -0.00002
Br22 -0.00055 -0.00005 -0.00056
Br23 0.00049 0.00043 -0.00047
Br24 -0.00061 -0.00059 0.00092
Br25 0.00115 -0.00241 -0.00226
Br26 0.00182 0.00415 -0.00022
Br27 -0.00035 0.00054 0.00154
Br28 0.00014 0.00027 -0.00049
Br29 -0.00043 -0.00192 -0.00001
Br30 -0.00048 -0.00095 0.00043
Br31 0.00003 -0.00001 -0.00018
Br32 0.00012 0.00109 -0.00096
Br33 -0.00002 -0.00008 -0.00037
Br34 0.00027 -0.00128 0.00075
Br35 0.00032 -0.00003 0.00148
Br36 0.00036 0.00018 0.00015
Br37 0.00050 0.00295 -0.00089
Br38 -0.00022 0.00061 0.00161
Br39 0.00025 0.00046 -0.00024
Br40 -0.00026 -0.00089 0.00035
Br41 0.00037 -0.00105 0.00004
Br42 -0.00001 0.00022 0.00174
Pb1 0.00000 0.00101 0.00055
Pb2 -0.00005 0.00023 0.00006
Pb3 -0.00011 0.00048 -0.00004
Pb4 -0.00002 -0.00035 0.00004
Pb5 -0.00022 -0.00116 -0.00107
Pb6 0.00001 0.00084 -0.00034

Br13 moved by 0.00027 0.00364 -0.01455; energy -229502.542291
B1 0.00051 -0.00066 -0.00097
B2 -0.00044 0.00051 0.00051
B3 -0.00129 0.00105 -0.00003
B4 0.00048 -0.00014 0.00003
B5 -0.00240 0.00130 -0.00113
B6 0.00150 0.00069 0.00000
Cu1 0.00039 -0.00052 -0.00065
Cu2 0.00122 0.03971 -0.03711
Cu3 0.01923 -0.01326 -0.02682
Cu4 0.00000 0.00096 -0.00176
Cu5 0.00022 -0.00021 -0.00020
Cu6 0.00031 -0.00044 -0.00063
Br1 -0.00005 -0.00049 -0.00019
Br2 0.00074 0.00010 0.00034
Br3 -0.00111 -0.00054 0.00027
Br4 -0.00017 -0.00120 0.00052
Br5 0.01099 0.00454 -0.02457
Br6 0.00087 -0.00072 0.00030
Br7 -0.00013 -0.00040 0.00079
Br8 0.00184 -0.00162 -0.00343
Br9 -0.00030 -0.00068 -0.00122
Br10 0.00009 -0.00121 -0.00036
Br11 -0.00361 0.00320 0.00550
Br12 0.00093 -0.00034 -0.00058
Br13 -0.02578 -0.03508 0.08577
Br14 0.00034 0.00052 -0.00039
Br15 -0.00017 0.00032 -0.00046
Br16 -0.00016 0.00055 -0.00042
Br17 0.00054 -0.00009 0.00062
Br18 0.00054 0.00106 -0.00098
Br19 -0.00037 0.00127 -0.00012
Br20 -0.00058 0.00055 0.00024
Br21 -0.00009 -0.00196 0.00013
Br22 -0.00072 -0.00001 -0.00069
Br23 0.00049 0.00045 -0.00054
Br24 -0.00061 -0.00056 0.00081
Br25 -0.00271 0.00290 0.00569
Br26 -0.00113 -0.00112 -0.00293
Br27 -0.00010 0.00054 0.00143
Br28 0.00014 0.00031 -0.00067
Br29 -0.00062 -0.00188 -0.00046
Br30 -0.00057 -0.00071 0.00041
Br31 0.00005 -0.00001 -0.00020
Br32 0.00012 0.00101 -0.00125
Br33 -0.00012 -0.00008 0.00000
Br34 0.00027 -0.00105 0.00077
Br35 0.00074 -0.00010 0.00040
Br36 0.00028 0.00008 0.00022
Br37 0.00051 0.00285 -0.00103
Br38 -0.00021 0.00053 0.00135
Br39 0.00021 0.00065 -0.00013
Br40 -0.00027 -0.00057 0.00030
Br41 0.00057 -0.00110 0.00010
Br42 -0.00001 0.00030 0.00135
Pb1 0.00001 0.00081 0.00148
Pb2 -0.00005 0.00027 0.00029
Pb3 -0.00011 0.00036 0.00022
Pb4 -0.00003 -0.00041 0.00059
Pb5 -0.00022 -0.00100 -0.00081
Pb6 0.00002 0.00075 0.00032

Br14 moved by 0.01500 -0.00001 0.00005; energy -229502.542834
B1 0.00033 -0.00041 -0.00116
B2 -0.00061 0.00012 0.00019
B3 -0.00132 0.00103 0.00004
B4 0.00053 -0.00013 -0.00004
B5 -0.00239 0.00106 -0.00182
B6 0.00117 0.00106 -0.00034
Cu1 0.00040 -0.00056 -0.00004
Cu2 0.00052 -0.00008 0.00002
Cu3 0.00008 -0.00043 0.00014
Cu4 -0.00022 0.00068 -0.00034
Cu5 0.00011 0.00023 -0.00015
Cu6 0.00021 -0.00009 -0.00054
Br1 0.00000 -0.00058 0.00007
Br2 0.00069 0.00039 0.00041
Br3 -0.00100 -0.00080 0.00052
Br4 0.00309 -0.00116 0.00064
Br5 0.00059 -0.00075 -0.00121
Br6 0.00102 -0.00031 0.00047
Br7 -0.00007 -0.00041 0.00086
Br8 0.00042 0.00001 0.00057
Br9 -0.00028 -0.00065 -0.00103
Br10 0.00051 -0.00073 -0.00047
Br11 -0.00033 -0.00031 0.00091
Br12 0.00066 -0.00039 -0.00155
Br13 0.00006 -0.00128 0.00098
Br14 -0.02185 0.00014 -0.00077
Br15 -0.00011 0.00036 -0.00039
Br16 -0.00014 0.00051 -0.00041
Br17 0.00050 0.00001 0.00053
Br18 0.00054 0.00106 -0.00088
Br19 -0.00025 0.00117 -0.00039
Br20 -0.00046 0.00044 0.00022
Br21 0.00005 -0.00189 0.00003
Br22 -0.00063 -0.00004 -0.00062
Br23 0.01130 0.00042 -0.00034
Br24 0.00261 -0.00058 0.00085
Br25 -0.00081 0.00031 0.00170
Br26 0.00036 0.00149 -0.00160
Br27 -0.00023 0.00054 0.00149
Br28 0.00026 0.00023 -0.00060
Br29 -0.00054 -0.00190 -0.00025
Br30 -0.00052 -0.00085 0.00041
Br31 0.00003 -0.00002 -0.00018
Br32 -0.00034 0.00105 -0.00122
Br33 -0.00007 -0.00008 -0.00019
Br34 0.00026 -0.00117 0.00075
Br35 0.00053 -0.00006 0.00094
Br36 0.00033 0.00014 0.00018
Br37 0.00046 0.00290 -0.00098
Br38 -0.00016 0.00051 0.00150
Br39 0.00023 0.00055 -0.00018
Br40 -0.00027 -0.00074 0.00033
Br41 0.00047 -0.00108 0.00007
Br42 0.00011 -0.00003 0.00168
Pb1 0.00000 0.00085 0.00091
Pb2 0.00120 0.00059 0.00000
Pb3 0.00280 0.00036 0.00095
Pb4 -0.00004 -0.00029 0.00030
Pb5 -0.00019 -0.00101 -0.00089
Pb6 0.00040 0.00059 -0.00004

Br14 moved by -0.01500 0.00001 -0.00005; energy -229502.542824
B1 0.00034 -0.00040 -0.00114
B2 -0.00018 0.00006 0.00022
B3 -0.00135 0.00105 -0.00002
B4 0.00047 -0.00014 0.00003
B5 -0.00239 0.00104 -0.00183
B6 0.00117 0.00101 -0.00041
Cu1 0.00040 -0.00057 -0.00005
Cu2 0.00053 -0.00008 0.00001
Cu3 0.00008 -0.00042 0.00013
Cu4 -0.00022 0.00069 -0.00035
Cu5 0.00011 0.00023 -0.00015
Cu6 0.00022 -0.00010 -0.00055
Br1 -0.00004 -0.00025 -0.00004
Br2 0.00065 0.00033 0.00042
Br3 -0.00100 -0.00080 0.00053
Br4 -0.00344 -0.00112 0.00042
Br5 0.00058 -0.00075 -0.00120
Br6 0.00102 -0.00030 0.00047
Br7 -0.00013 -0.00041 0.00087
Br8 0.00042 0.00001 0.00057
Br9 -0.00032 -0.00068 -0.00106
Br10 -0.00033 -0.00195 0.00009
Br11 -0.00033 -0.00031 0.00091
Br12 0.00066 -0.00039 -0.00154
Br13 0.00006 -0.00128 0.00098
Br14 0.02254 0.00082 -0.00064
Br15 -0.00023 0.00028 -0.00048
Br16 -0.00022 0.00056 -0.00042
Br17 0.00058 -0.00003 0.00073
Br18 0.00054 0.00107 -0.00087
Br19 -0.00025 0.00117 -0.00039
Br20 -0.00060 0.00037 0.00026
Br21 -0.00018 -0.00207 0.00009
Br22 -0.00062 -0.00003 -0.00060
Br23 -0.01032 0.00054 -0.00060
Br24 -0.00383 -0.00045 0.00088
Br25 -0.00081 0.00031 0.00170
Br26 0.00036 0.00148 -0.00159
Br27 -0.00023 0.00054 0.00149
Br28 0.00003 0.00031 -0.00057
Br29 -0.00051 -0.00190 -0.00022
Br30 -0.00053 -0.00081 0.00043
Br31 0.00005 0.00000 -0.00020
Br32 0.00057 0.00105 -0.00098
Br33 -0.00007 -0.00008 -0.00018
Br34 0.00029 -0.00116 0.00076
Br35 0.00053 -0.00006 0.00095
Br36 0.00031 0.00013 0.00019
Br37 0.00054 0.00290 -0.00095
Br38 -0.00026 0.00063 0.00145
Br39 0.00023 0.00055 -0.00018
Br40 -0.00026 -0.00073 0.00033
Br41 0.00047 -0.00108 0.00007
Br42 -0.00012 0.00055 0.00140
Pb1 0.00001 0.00099 0.00113
Pb2 -0.00131 -0.00013 0.00039
Pb3 -0.00301 0.00039 -0.00007
Pb4 -0.00001 -0.00046 0.00032
Pb5 -0.00024 -0.00116 -0.00097
Pb6 -0.00037 0.00100 0.00004

Br14 moved by -0.00057 0.01499 -0.00004; energy -229502.542645
B1 0.00064 0.00000 -0.00009
B2 -0.00148 0.00035 -0.00079
B3 -0.00100 0.00088 -0.00066
B4 -0.00072 0.00090 0.00298
B5 -0.00268 0.00059 -0.00156
B6 0.00122 -0.00016 -0.00143
Cu1 0.00045 -0.00073 -0.00010
Cu2 0.00056 -0.00014 -0.00004
Cu3 0.00003 -0.00030 0.00017
Cu4 -0.00032 0.00090 -0.00016
Cu5 0.00006 0.00025 0.00006
Cu6 0.00024 -0.00027 -0.00048
Br1 0.00020 0.00059 0.00159
Br2 0.00087 -0.00010 0.00043
Br3 -0.00114 -0.00058 0.00048
Br4 -0.00033 -0.00203 -0.00401
Br5 0.00056 -0.00080 -0.00118
Br6 0.00106 0.00002 0.00056
Br7 -0.00030 -0.00055 0.00057
Br8 0.00065 0.00027 0.00030
Br9 -0.00029 -0.00049 -0.00185
Br10 0.00070 0.00356 -0.00257
Br11 -0.00035 -0.00025 0.00092
Br12 0.00063 -0.00035 -0.00150
Br13 0.00008 -0.00131 0.00097
Br14 0.00080 -0.04760 0.00466
Br15 0.00023 -0.00013 -0.00346
Br16 -0.00019 0.00027 -0.00097
Br17 0.00120 -0.00055 0.00156
Br18 0.00052 0.00162 -0.00058
Br19 -0.00015 0.00114 -0.00049
Br20 -0.00050 0.00008 -0.00002
Br21 -0.00021 -0.00184 0.00029
Br22 -0.00074 0.00007 -0.00084
Br23 -0.00004 -0.00073 -0.00177
Br24 -0.00078 0.00225 0.00705
Br25 -0.00076 0.00026 0.00161
Br26 0.00038 0.00139 -0.00161
Br27 -0.00021 0.00049 0.00142
Br28 -0.00027 0.00662 0.00088
Br29 -0.00033 -0.00172 0.00015
Br30 -0.00066 -0.00004 0.00091
Br31 0.00073 0.00047 -0.00128
Br32 -0.00007 0.00146 0.00185
Br33 -0.00010 -0.00001 -0.00017
Br34 0.00025 -0.00112 0.00089
Br35 0.00053 -0.00003 0.00048
Br36 0.00012 -0.00001 0.00053
Br37 0.00048 0.00340 0.00004
Br38 -0.00028 0.00350 0.00177
Br39 0.00023 0.00058 -0.00022
Br40 -0.00024 -0.00070 0.00019
Br41 0.00045 -0.00099 0.00008
Br42 -0.00007 0.00610 -0.00017
Pb1 0.00016 -0.00284 0.00314
Pb2 0.00044 0.02917 -0.00667
Pb3 -0.00016 0.00943 0.00369
Pb4 0.00004 -0.00503 0.00041
Pb5 -0.00011 -0.00381 -0.00342
Pb6 0.00000 -0.00139 -0.00254

Br14 moved by 0.00057 -0.01499 0.00004; energy -229502.542639
B1 0.00006 -0.00083 -0.00216
B2 0.00070 -0.00017 0.00122
B3 -0.00168 0.00123 0.00071
B4 0.00170 -0.00113 -0.00294
B5 -0.00209 0.00149 -0.00213
B6 0.00114 0.00223 0.00071
Cu1 0.00035 -0.00039 0.00001
Cu2 0.00049 -0.00001 0.00007
Cu3 0.00012 -0.00055 0.00010
Cu4 -0.00012 0.00046 -0.00052
Cu5 0.00016 0.00021 -0.00035
Cu6 0.00019 0.00009 -0.00060
Br1 -0.00024 -0.00142 -0.00161
Br2 0.00047 0.00082 0.00040
Br3 -0.00087 -0.00101 0.00055
Br4 -0.00002 -0.00038 0.00514
Br5 0.00061 -0.00070 -0.00124
Br6 0.00099 -0.00062 0.00038
Br7 0.00009 -0.00027 0.00111
Br8 0.00018 -0.00024 0.00084
Br9 -0.00030 -0.00083 -0.00021
Br10 -0.00053 -0.00631 0.00227
Br11 -0.00031 -0.00037 0.00090
Br12 0.00068 -0.00044 -0.00160
Br13 0.00003 -0.00126 0.00099
Br14 -0.00011 0.04683 -0.00453
Br15 -0.00057 0.00076 0.00252
Br16 -0.00017 0.00077 0.00013
Br17 -0.00013 0.00054 -0.00031
Br18 0.00055 0.00051 -0.00117
Br19 -0.00034 0.00119 -0.00029
Br20 -0.00055 0.00074 0.00051
Br21 0.00009 -0.00212 -0.00019
Br22 -0.00053 -0.00012 -0.00041
Br23 0.00102 0.00153 0.00066
Br24 -0.00045 -0.00332 -0.00521
Br25 -0.00085 0.00037 0.00178
Br26 0.00035 0.00158 -0.00159
Br27 -0.00024 0.00059 0.00155
Br28 0.00055 -0.00599 -0.00200
Br29 -0.00073 -0.00208 -0.00064
Br30 -0.00039 -0.00163 -0.00007
Br31 -0.00063 -0.00048 0.00088
Br32 0.00031 0.00065 -0.00411
Br33 -0.00004 -0.00015 -0.00020
Br34 0.00029 -0.00123 0.00061
Br35 0.00052 -0.00009 0.00143
Br36 0.00052 0.00027 -0.00015
Br37 0.00053 0.00240 -0.00195
Br38 -0.00015 -0.00238 0.00121
Br39 0.00023 0.00053 -0.00014
Br40 -0.00029 -0.00078 0.00046
Br41 0.00050 -0.00117 0.00006
Br42 0.00006 -0.00569 0.00333
Pb1 -0.00015 0.00466 -0.00118
Pb2 -0.00052 -0.02653 0.00629
Pb3 -0.00007 -0.00852 -0.00350
Pb4 -0.00009 0.00429 0.00022
Pb5 -0.00033 0.00169 0.00149
Pb6 0.00004 0.00275 0.00246

Br14 moved by -0.00027 -0.00364 0.01455; energy -229502.542644
B1 -0.00068 0.00028 -0.00314
B2 -0.00136 -0.00127 -0.00161
B3 -0.00133 0.00003 -0.00141
B4 0.00143 0.00022 -0.00192
B5 -0.00232 0.00153 -0.00155
B6 0.00112 0.00133 -0.00018
Cu1 0.00049 -0.00066 -0.00029
Cu2 0.00063 -0.00016 -0.00022
Cu3 0.00015 -0.00031 -0.00022
Cu4 -0.00011 0.00088 -0.00077
Cu5 0.00021 0.00035 -0.00062
Cu6 0.00031 -0.00005 -0.00089
Br1 0.00064 0.00079 0.00396
Br2 0.00053 0.00162 0.00111
Br3 -0.00093 -0.00092 0.00050
Br4 -0.00025 -0.00655 0.00471
Br5 0.00050 -0.00080 -0.00109
Br6 0.00102 -0.00049 0.00025
Br7 0.00014 -0.00019 0.00260
Br8 0.00031 -0.00017 0.00057
Br9 -0.00031 -0.00108 -0.00158
Br10 -0.00033 -0.00496 -0.00108
Br11 -0.00038 -0.00026 0.00101
Br12 0.00064 -0.00034 -0.00144
Br13 0.00006 -0.00130 0.00105
Br14 0.00093 0.01599 -0.04398
Br15 -0.00045 0.00039 0.00137
Br16 -0.00018 0.00031 -0.00020
Br17 0.00089 -0.00018 0.00112
Br18 0.00054 0.00077 -0.00131
Br19 -0.00032 0.00111 -0.00026
Br20 -0.00043 -0.00011 0.00044
Br21 -0.00029 -0.00184 0.00092
Br22 0.00007 -0.00079 0.00031
Br23 0.00049 0.00542 0.00683
Br24 -0.00067 0.00477 -0.00442
Br25 -0.00085 0.00026 0.00190
Br26 0.00029 0.00139 -0.00133
Br27 -0.00028 0.00047 0.00168
Br28 0.00042 -0.00316 -0.00236
Br29 -0.00054 -0.00196 -0.00021
Br30 -0.00053 -0.00093 0.00027
Br31 -0.00052 -0.00066 0.00062
Br32 0.00016 0.00085 -0.00211
Br33 -0.00009 -0.00005 -0.00010
Br34 0.00048 -0.00026 0.00122
Br35 0.00056 -0.00014 0.00094
Br36 0.00037 0.00018 0.00013
Br37 0.00051 0.00277 -0.00183
Br38 -0.00017 0.00015 0.00051
Br39 0.00018 0.00050 0.00007
Br40 -0.00029 -0.00076 0.00054
Br41 0.00044 -0.00107 0.00020
Br42 -0.00001 0.00027 0.00047
Pb1 -0.00006 0.00276 0.00201
Pb2 -0.00047 -0.00630 0.01137
Pb3 -0.00006 -0.00657 0.02099
Pb4 -0.00002 0.00123 0.00100
Pb5 -0.00021 -0.00166 0.00180
Pb6 -0.00002 -0.00066 0.00365

Br14 moved by 0.00027 0.00364 -0.01455; energy -229502.542659
B1 0.00136 -0.00108 0.00086
B2 0.00060 0.00146 0.00202
B3 -0.00135 0.00206 0.00143
B4 -0.00043 -0.00049 0.00192
B5 -0.00247 0.00057 -0.00211
B6 0.00122 0.00073 -0.00058
Cu1 0.00031 -0.00046 0.00021
Cu2 0.00042 0.00000 0.00025
Cu3 0.00000 -0.00053 0.00049
Cu4 -0.00033 0.00049 0.00009
Cu5 0.00001 0.00011 0.00032
Cu6 0.00012 -0.00013 -0.00020
Br1 -0.00068 -0.00167 -0.00411
Br2 0.00081 -0.00092 -0.00029
Br3 -0.00108 -0.00068 0.00054
Br4 -0.00009 0.00436 -0.00369
Br5 0.00067 -0.00071 -0.00132
Br6 0.00102 -0.00013 0.00069
Br7 -0.00035 -0.00063 -0.00088
Br8 0.00053 0.00020 0.00056
Br9 -0.00028 -0.00025 -0.00052
Br10 0.00050 0.00228 0.00070
Br11 -0.00028 -0.00035 0.00081
Br12 0.00068 -0.00044 -0.00165
Br13 0.00006 -0.00127 0.00091
Br14 -0.00023 -0.01559 0.04278
Br15 0.00011 0.00025 -0.00226
Br16 -0.00017 0.00076 -0.00063
Br17 0.00018 0.00016 0.00013
Br18 0.00054 0.00136 -0.00044
Br19 -0.00017 0.00122 -0.00052
Br20 -0.00062 0.00091 0.00004
Br21 0.00017 -0.00212 -0.00081
Br22 -0.00132 0.00072 -0.00154
Br23 0.00048 -0.00447 -0.00770
Br24 -0.00055 -0.00595 0.00610
Br25 -0.00076 0.00037 0.00150
Br26 0.00043 0.00157 -0.00186
Br27 -0.00017 0.00062 0.00129
Br28 -0.00013 0.00374 0.00120
Br29 -0.00051 -0.00184 -0.00026
Br30 -0.00052 -0.00073 0.00058
Br31 0.00060 0.00065 -0.00100
Br32 0.00008 0.00126 -0.00008
Br33 -0.00006 -0.00011 -0.00026
Br34 0.00007 -0.00207 0.00030
Br35 0.00049 0.00002 0.00094
Br36 0.00027 0.00008 0.00024
Br37 0.00050 0.00302 -0.00010
Br38 -0.00025 0.00098 0.00245
Br39 0.00028 0.00061 -0.00043
Br40 -0.00024 -0.00071 0.00012
Br41 0.00051 -0.00110 -0.00006
Br42 0.00000 0.00028 0.00260
Pb1 0.00007 -0.00094 0.00003
Pb2 0.00037 0.00730 -0.01112
Pb3 -0.00017 0.00747 -0.01996
Pb4 -0.00003 -0.00199 -0.00038
Pb5 -0.00022 -0.00049 -0.00367
Pb6 0.00005 0.00223 -0.00368

Br15 moved by 0.01500 -0.00001 0.00005; energy -229502.542665
B1 0.00051 -0.00038 -0.00073
B2 -0.00074 0.00026 -0.00052
B3 -0.00157 0.00103 0.00052
B4 0.04160 -0.02272 -0.05138
B5 -0.00256 0.00117 -0.00138
B6 0.00101 0.00079 -0.00096
Cu1 0.00042 -0.00072 -0.00001
Cu2 0.00052 -0.00005 0.00003
Cu3 0.00002 -0.00025 0.00020
Cu4 -0.00034 0.00095 -0.00016
Cu5 0.00008 0.00024 0.00018
Cu6 0.00029 -0.00050 -0.00039
Br1 0.00008 -0.00042 0.00041
Br2 0.00073 0.00032 0.00050
Br3 -0.00088 -0.00088 0.00068
Br4 0.00218 0.00037 0.00017
Br5 0.00058 -0.00081 -0.00120
Br6 0.00101 -0.00044 0.00038
Br7 -0.00017 -0.00045 0.00058
Br8 0.00050 0.00009 0.00045
Br9 -0.00030 -0.00072 -0.00118
Br10 0.00009 -0.00132 -0.00016
Br11 -0.00032 -0.00027 0.00088
Br12 0.00064 -0.00037 -0.00152
Br13 0.00009 -0.00134 0.00096
Br14 0.00040 0.00091 -0.00050
Br15 -0.04396 0.01847 0.07351
Br16 -0.00751 -0.00096 -0.00350
Br17 0.00073 -0.00028 0.00095
Br18 0.00328 0.00235 -0.00066
Br19 -0.00017 0.00111 -0.00062
Br20 -0.00052 0.00035 0.00019
Br21 0.00002 -0.00203 -0.00029
Br22 -0.00073 0.00008 -0.00075
Br23 0.00050 0.00043 -0.00066
Br24 -0.00058 -0.00034 0.00068
Br25 -0.00076 0.00022 0.00161
Br26 0.00036 0.00138 -0.00161
Br27 -0.00022 0.00049 0.00141
Br28 0.00024 -0.00010 -0.00187
Br29 -0.00041 -0.00179 0.00023
Br30 -0.00053 -0.00071 0.00040
Br31 0.00510 0.00378 -0.01947
Br32 0.00012 0.00106 -0.00097
Br33 -0.00013 0.00001 -0.00016
Br34 0.00027 -0.00120 0.00068
Br35 0.00063 -0.00010 0.00067
Br36 0.00046 0.00027 0.00003
Br37 0.00058 0.00276 -0.00135
Br38 -0.00010 0.00039 0.00118
Br39 0.00022 0.00063 -0.00026
Br40 -0.00017 -0.00058 -0.00009
Br41 0.00047 -0.00093 0.00001
Br42 0.00000 -0.00001 0.00151
Pb1 0.00000 0.00111 0.00129
Pb2 -0.00032 -0.00114 0.00103
Pb3 -0.00011 0.00020 0.00048
Pb4 -0.00028 0.00076 0.00090
Pb5 -0.00033 -0.00104 0.00000
Pb6 0.00002 0.00085 -0.00034

Br15 moved by -0.01500 0.00001 -0.00005; energy -229502.542666
B1 0.00018 -0.00043 -0.00155
B2 -0.00003 -0.00008 0.00097
B3 -0.00111 0.00106 -0.00050
B4 -0.04122 0.02215 0.05065
B5 -0.00222 0.00091 -0.00229
B6 0.00134 0.00128 0.00023
Cu1 0.00038 -0.00040 -0.00007
Cu2 0.00053 -0.00011 0.00000
Cu3 0.00013 -0.00059 0.00007
Cu4 -0.00009 0.00042 -0.00053
Cu5 0.00014 0.00022 -0.00048
Cu6 0.00013 0.00032 -0.00069
Br1 -0.00012 -0.00041 -0.00043
Br2 0.00062 0.00040 0.00033
Br3 -0.00113 -0.00072 0.00036
Br4 -0.00252 -0.00281 0.00101
Br5 0.00059 -0.00069 -0.00122
Br6 0.00103 -0.00016 0.00056
Br7 -0.00003 -0.00037 0.00114
Br8 0.00034 -0.00006 0.00068
Br9 -0.00030 -0.00061 -0.00091
Br10 0.00009 -0.00131 -0.00023
Br11 -0.00034 -0.00035 0.00094
Br12 0.00067 -0.00041 -0.00157
Br13 0.00003 -0.00123 0.00099
Br14 0.00028 0.00012 -0.00013
Br15 0.04455 -0.01780 -0.07364
Br16 0.00706 0.00217 0.00282
Br17 0.00034 0.00027 0.00028
Br18 -0.00224 -0.00012 -0.00106
Br19 -0.00033 0.00122 -0.00016
Br20 -0.00053 0.00046 0.00029
Br21 -0.00015 -0.00193 0.00041
Br22 -0.00053 -0.00015 -0.00049
Br23 0.00048 0.00045 -0.00034
Br24 -0.00063 -0.00081 0.00105
Br25 -0.00085 0.00041 0.00178
Br26 0.00036 0.00159 -0.00158
Br27 -0.00024 0.00059 0.00156
Br28 0.00006 0.00070 0.00075
Br29 -0.00064 -0.00201 -0.00072
Br30 -0.00051 -0.00096 0.00044
Br31 -0.00519 -0.00372 0.01883
Br32 0.00012 0.00104 -0.00124
Br33 -0.00001 -0.00018 -0.00021
Br34 0.00027 -0.00113 0.00084
Br35 0.00042 -0.00002 0.00123
Br36 0.00018 -0.00002 0.00035
Br37 0.00043 0.00304 -0.00056
Br38 -0.00033 0.00075 0.00178
Br39 0.00024 0.00048 -0.00010
Br40 -0.00036 -0.00090 0.00075
Br41 0.00047 -0.00124 0.00013
Br42 -0.00001 0.00054 0.00158
Pb1 0.00001 0.00070 0.00073
Pb2 0.00020 0.00169 -0.00071
Pb3 -0.00011 0.00065 -0.00030
Pb4 0.00024 -0.00153 -0.00027
Pb5 -0.00010 -0.00112 -0.00191
Pb6 0.00001 0.00073 0.00033

Br15 moved by -0.00057 0.01499 -0.00004; energy -229502.542416
B1 0.00025 -0.00037 -0.00133
B2 0.00031 -0.00065 0.00120
B3 -0.00123 0.00104 -0.00024
B4 -0.02305 0.04920 0.05993
B5 -0.00229 0.00094 -0.00211
B6 0.00142 0.00069 -0.00025
Cu1 0.00043 -0.00068 -0.00006
Cu2 0.00059 -0.00024 -0.00005
Cu3 0.00020 -0.00062 -0.00007
Cu4 -0.00021 0.00083 -0.00054
Cu5 0.00009 0.00065 -0.00014
Cu6 0.00022 -0.00009 -0.00049
Br1 -0.00014 -0.00042 -0.00041
Br2 0.00046 0.00076 0.00040
Br3 -0.00116 -0.00061 0.00036
Br4 0.00112 0.00272 -0.00164
Br5 0.00055 -0.00070 -0.00118
Br6 0.00103 -0.00020 0.00053
Br7 -0.00007 -0.00040 0.00099
Br8 0.00038 -0.00002 0.00063
Br9 -0.00030 -0.00063 -0.00098
Br10 0.00009 -0.00129 -0.00029
Br11 -0.00036 -0.00024 0.00095
Br12 0.00065 -0.00033 -0.00155
Br13 0.00005 -0.00121 0.00100
Br14 0.00038 0.00009 -0.00036
Br15 0.01941 -0.07716 -0.07506
Br16 -0.00414 0.01815 0.02383
Br17 0.00023 0.00041 -0.00012
Br18 0.00249 0.00659 0.00162
Br19 -0.00034 0.00096 -0.00038
Br20 -0.00052 0.00041 0.00026
Br21 -0.00011 -0.00195 0.00024
Br22 -0.00057 -0.00010 -0.00055
Br23 0.00049 0.00041 -0.00046
Br24 -0.00059 -0.00074 0.00098
Br25 -0.00082 0.00031 0.00177
Br26 0.00024 0.00153 -0.00139
Br27 -0.00021 0.00046 0.00150
Br28 0.00012 0.00132 0.00112
Br29 -0.00053 -0.00190 -0.00037
Br30 -0.00055 -0.00086 0.00064
Br31 0.00531 -0.00503 -0.00967
Br32 0.00012 0.00108 -0.00127
Br33 -0.00008 -0.00005 -0.00018
Br34 0.00027 -0.00115 0.00079
Br35 0.00046 -0.00003 0.00111
Br36 0.00025 0.00006 0.00027
Br37 0.00051 0.00299 -0.00070
Br38 -0.00011 0.00073 0.00168
Br39 0.00024 0.00039 -0.00014
Br40 -0.00020 -0.00076 0.00017
Br41 0.00046 -0.00102 0.00006
Br42 -0.00002 0.00052 0.00152
Pb1 0.00001 0.00069 0.00089
Pb2 -0.00065 0.00521 -0.00223
Pb3 -0.00011 0.00065 0.00001
Pb4 -0.00020 0.00007 0.00085
Pb5 -0.00022 -0.00101 -0.00160
Pb6 0.00001 0.00059 0.00047

Br15 moved by 0.00057 -0.01499 0.00004; energy -229502.542407
B1 0.00044 -0.00044 -0.00095
B2 -0.00108 0.00083 -0.00077
B3 -0.00145 0.00105 0.00026
B4 0.02446 -0.04878 -0.06108
B5 -0.00248 0.00114 -0.00157
B6 0.00094 0.00137 -0.00048
Cu1 0.00037 -0.00044 -0.00003
Cu2 0.00046 0.00009 0.00008
Cu3 -0.00004 -0.00023 0.00033
Cu4 -0.00023 0.00054 -0.00014
Cu5 0.00013 -0.00019 -0.00016
Cu6 0.00020 -0.00008 -0.00059
Br1 0.00009 -0.00041 0.00041
Br2 0.00088 -0.00004 0.00043
Br3 -0.00085 -0.00098 0.00068
Br4 -0.00149 -0.00521 0.00283
Br5 0.00062 -0.00080 -0.00124
Br6 0.00101 -0.00040 0.00042
Br7 -0.00014 -0.00042 0.00073
Br8 0.00046 0.00005 0.00050
Br9 -0.00030 -0.00070 -0.00111
Br10 0.00009 -0.00133 -0.00009
Br11 -0.00030 -0.00037 0.00087
Br12 0.00066 -0.00045 -0.00154
Br13 0.00006 -0.00136 0.00095
Br14 0.00030 0.00098 -0.00029
Br15 -0.02021 0.07756 0.07534
Br16 0.00384 -0.01746 -0.02524
Br17 0.00084 -0.00042 0.00136
Br18 -0.00135 -0.00427 -0.00327
Br19 -0.00016 0.00137 -0.00039
Br20 -0.00053 0.00040 0.00022
Br21 -0.00002 -0.00201 -0.00012
Br22 -0.00069 0.00003 -0.00068
Br23 0.00049 0.00047 -0.00055
Br24 -0.00063 -0.00042 0.00071
Br25 -0.00079 0.00031 0.00162
Br26 0.00048 0.00143 -0.00180
Br27 -0.00024 0.00062 0.00147
Br28 0.00017 -0.00073 -0.00218
Br29 -0.00052 -0.00191 -0.00012
Br30 -0.00050 -0.00079 0.00020
Br31 -0.00529 0.00492 0.00945
Br32 0.00011 0.00102 -0.00094
Br33 -0.00006 -0.00011 -0.00018
Br34 0.00027 -0.00118 0.00073
Br35 0.00059 -0.00009 0.00079
Br36 0.00039 0.00020 0.00010
Br37 0.00050 0.00281 -0.00121
Br38 -0.00031 0.00041 0.00129
Br39 0.00022 0.00071 -0.00023
Br40 -0.00033 -0.00072 0.00049
Br41 0.00049 -0.00115 0.00008
Br42 0.00000 0.00001 0.00158
Pb1 0.00000 0.00111 0.00113
Pb2 0.00057 -0.00477 0.00276
Pb3 -0.00011 0.00019 0.00020
Pb4 0.00015 -0.00084 -0.00022
Pb5 -0.00022 -0.00113 -0.00032
Pb6 0.00002 0.00097 -0.00049

Br15 moved by -0.00027 -0.00364 0.01455; energy -229502.541679
B1 -0.00020 -0.00044 -0.00247
B2 0.00092 -0.00061 0.00331
B3 -0.00070 0.00090 -0.00152
B4 -0.04224 0.03958 0.14570
B5 -0.00192 0.00078 -0.00301
B6 0.00154 0.00241 0.00186
Cu1 0.00035 -0.00015 -0.00015
Cu2 0.00056 -0.00018 -0.00004
Cu3 0.00027 -0.00090 -0.00009
Cu4 0.00009 0.00007 -0.00096
Cu5 0.00023 0.00030 -0.00101
Cu6 0.00008 0.00098 -0.00097
Br1 -0.00036 -0.00046 -0.00158
Br2 0.00048 0.00051 0.00003
Br3 -0.00121 -0.00080 0.00010
Br4 -0.00087 -0.00618 0.00142
Br5 0.00059 -0.00057 -0.00122
Br6 0.00105 0.00002 0.00067
Br7 0.00012 -0.00028 0.00177
Br8 0.00018 -0.00022 0.00089
Br9 -0.00030 -0.00056 -0.00067
Br10 0.00009 -0.00169 -0.00029
Br11 -0.00037 -0.00041 0.00099
Br12 0.00070 -0.00044 -0.00160
Br13 -0.00003 -0.00113 0.00102
Br14 0.00037 -0.00232 0.00080
Br15 0.06605 -0.04983 -0.19038
Br16 -0.00361 0.01641 0.00780
Br17 -0.00011 0.00087 -0.00071
Br18 0.00034 0.00337 0.00035
Br19 -0.00048 0.00125 -0.00004
Br20 -0.00054 0.00055 0.00041
Br21 -0.00035 -0.00182 0.00102
Br22 -0.00030 -0.00040 -0.00019
Br23 0.00049 0.00051 0.00020
Br24 -0.00065 -0.00076 0.00247
Br25 -0.00092 0.00054 0.00194
Br26 0.00029 0.00174 -0.00147
Br27 -0.00025 0.00063 0.00170
Br28 -0.00034 0.00161 0.00357
Br29 -0.00086 -0.00224 -0.00188
Br30 -0.00040 -0.00130 0.00004
Br31 -0.01902 -0.00366 0.03313
Br32 0.00012 0.00092 -0.00165
Br33 0.00008 -0.00032 -0.00023
Br34 0.00029 -0.00094 0.00103
Br35 0.00026 0.00003 0.00170
Br36 -0.00006 -0.00025 0.00063
Br37 0.00044 0.00311 -0.00021
Br38 -0.00027 0.00077 0.00231
Br39 0.00024 0.00035 0.00006
Br40 -0.00042 -0.00118 0.00122
Br41 0.00046 -0.00146 0.00023
Br42 -0.00002 0.00064 0.00165
Pb1 0.00001 0.00074 0.00017
Pb2 0.00034 0.00257 -0.00323
Pb3 -0.00013 0.00129 -0.00170
Pb4 0.00009 -0.00178 -0.00155
Pb5 -0.00011 -0.00139 -0.00261
Pb6 -0.00001 0.00120 0.00122

Br15 moved by 0.00027 0.00364 -0.01455; energy -229502.541655
B1 0.00088 -0.00036 0.00018
B2 -0.00168 0.00080 -0.00284
B3 -0.00198 0.00119 0.00154
B4 0.04706 -0.04461 -0.15423
B5 -0.00286 0.00131 -0.00066
B6 0.00080 -0.00030 -0.00258
Cu1 0.00045 -0.00097 0.00006
Cu2 0.00049 0.00003 0.00007
Cu3 -0.00011 0.00006 0.00036
Cu4 -0.00053 0.00130 0.00027
Cu5 0.00000 0.00017 0.00070
Cu6 0.00035 -0.00115 -0.00012
Br1 0.00031 -0.00037 0.00156
Br2 0.00086 0.00020 0.00079
Br3 -0.00079 -0.00081 0.00095
Br4 0.00051 0.00375 -0.00029
Br5 0.00058 -0.00093 -0.00119
Br6 0.00100 -0.00063 0.00027
Br7 -0.00033 -0.00054 -0.00006
Br8 0.00065 0.00025 0.00024
Br9 -0.00030 -0.00077 -0.00142
Br10 0.00009 -0.00096 -0.00010
Br11 -0.00029 -0.00021 0.00083
Br12 0.00062 -0.00035 -0.00149
Br13 0.00014 -0.00144 0.00093
Br14 0.00032 0.00328 -0.00141
Br15 -0.07082 0.05529 0.19859
Br16 0.00329 -0.01539 -0.00850
Br17 0.00118 -0.00088 0.00195
Br18 0.00072 -0.00128 -0.00216
Br19 -0.00002 0.00108 -0.00073
Br20 -0.00051 0.00026 0.00007
Br21 0.00022 -0.00214 -0.00090
Br22 -0.00095 0.00033 -0.00105
Br23 0.00049 0.00037 -0.00120
Br24 -0.00057 -0.00037 -0.00070
Br25 -0.00069 0.00009 0.00145
Br26 0.00043 0.00123 -0.00172
Br27 -0.00020 0.00045 0.00127
Br28 0.00061 -0.00095 -0.00458
Br29 -0.00020 -0.00157 0.00140
Br30 -0.00064 -0.00038 0.00078
Br31 0.01971 0.00375 -0.03436
Br32 0.00011 0.00117 -0.00056
Br33 -0.00022 0.00016 -0.00013
Br34 0.00025 -0.00139 0.00049
Br35 0.00079 -0.00015 0.00019
Br36 0.00070 0.00051 -0.00026
Br37 0.00057 0.00269 -0.00170
Br38 -0.00015 0.00038 0.00063
Br39 0.00022 0.00075 -0.00042
Br40 -0.00012 -0.00030 -0.00055
Br41 0.00049 -0.00070 -0.00009
Br42 0.00001 -0.00014 0.00145
Pb1 0.00000 0.00110 0.00184
Pb2 -0.00043 -0.00206 0.00358
Pb3 -0.00009 -0.00044 0.00185
Pb4 -0.00014 0.00100 0.00221
Pb5 -0.00032 -0.00080 0.00071
Pb6 0.00004 0.00041 -0.00122

Br16 moved by 0.01500 -0.00001 0.00005; energy -229502.542821
B1 0.00033 -0.00039 -0.00114
B2 -0.00051 -0.00028 0.00015
B3 -0.00136 0.00106 0.00006
B4 0.02922 0.02789 0.00970
B5 -0.00239 0.00103 -0.00184
B6 0.00129 0.00025 -0.00074
Cu1 0.00041 -0.00068 0.00001
Cu2 0.00055 -0.00019 0.00002
Cu3 0.00016 -0.00059 0.00005
Cu4 -0.00020 0.00077 -0.00037
Cu5 0.00001 0.00060 -0.00001
Cu6 0.00019 -0.00015 -0.00042
Br1 0.00002 -0.00041 0.00008
Br2 0.00068 0.00047 0.00047
Br3 -0.00111 -0.00055 0.00045
Br4 0.00204 -0.00152 0.00141
Br5 0.00059 -0.00071 -0.00121
Br6 0.00103 -0.00029 0.00047
Br7 -0.00010 -0.00042 0.00085
Br8 0.00042 0.00002 0.00057
Br9 -0.00030 -0.00066 -0.00103
Br10 0.00009 -0.00129 -0.00018
Br11 -0.00034 -0.00026 0.00091
Br12 0.00065 -0.00035 -0.00156
Br13 0.00006 -0.00122 0.00097
Br14 0.00038 0.00052 -0.00032
Br15 -0.00743 -0.00398 -0.00524
Br16 -0.02299 -0.04144 -0.00241
Br17 0.00120 0.00164 0.00088
Br18 0.00031 0.00101 -0.00079
Br19 -0.00056 0.00106 -0.00031
Br20 -0.00052 0.00040 0.00024
Br21 -0.00005 -0.00198 0.00003
Br22 -0.00062 -0.00004 -0.00062
Br23 0.00050 0.00044 -0.00052
Br24 -0.00053 -0.00055 0.00079
Br25 -0.00083 0.00032 0.00173
Br26 0.00026 0.00149 -0.00156
Br27 -0.00022 0.00047 0.00146
Br28 0.00018 0.00016 -0.00070
Br29 -0.00049 -0.00177 0.00004
Br30 -0.00054 -0.00042 0.00064
Br31 -0.00083 0.01720 -0.00428
Br32 0.00012 0.00110 -0.00107
Br33 -0.00007 -0.00004 -0.00022
Br34 0.00027 -0.00117 0.00075
Br35 0.00053 -0.00006 0.00095
Br36 0.00033 0.00014 0.00017
Br37 0.00051 0.00288 -0.00098
Br38 -0.00023 0.00052 0.00155
Br39 0.00024 0.00046 -0.00019
Br40 -0.00017 -0.00081 0.00011
Br41 0.00047 -0.00104 0.00005
Br42 -0.00001 0.00030 0.00158
Pb1 0.00000 0.00089 0.00097
Pb2 -0.00029 0.00035 0.00027
Pb3 -0.00012 0.00037 0.00012
Pb4 0.00000 -0.00023 0.00010
Pb5 -0.00023 -0.00100 -0.00089
Pb6 0.00002 0.00069 -0.00001

Br16 moved by -0.01500 0.00001 -0.00005; energy -229502.542823
B1 0.00035 -0.00042 -0.00113
B2 -0.00029 0.00050 0.00027
B3 -0.00132 0.00104 -0.00003
B4 -0.02888 -0.02910 -0.00999
B5 -0.00239 0.00107 -0.00182
B6 0.00105 0.00183 0.00000
Cu1 0.00039 -0.00044 -0.00010
Cu2 0.00050 0.00004 0.00001
Cu3 -0.00001 -0.00025 0.00022
Cu4 -0.00023 0.00059 -0.00031
Cu5 0.00022 -0.00015 -0.00029
Cu6 0.00023 -0.00003 -0.00067
Br1 -0.00006 -0.00043 -0.00007
Br2 0.00067 0.00023 0.00035
Br3 -0.00090 -0.00106 0.00060
Br4 -0.00239 -0.00084 -0.00015
Br5 0.00058 -0.00079 -0.00121
Br6 0.00102 -0.00032 0.00047
Br7 -0.00011 -0.00041 0.00086
Br8 0.00042 0.00001 0.00056
Br9 -0.00030 -0.00067 -0.00106
Br10 0.00009 -0.00134 -0.00021
Br11 -0.00032 -0.00036 0.00091
Br12 0.00066 -0.00044 -0.00153
Br13 0.00006 -0.00134 0.00098
Br14 0.00030 0.00053 -0.00031
Br15 0.00713 0.00446 0.00422
Br16 0.02339 0.04361 0.00190
Br17 -0.00013 -0.00171 0.00037
Br18 0.00076 0.00111 -0.00097
Br19 0.00006 0.00127 -0.00045
Br20 -0.00053 0.00041 0.00024
Br21 -0.00007 -0.00197 0.00008
Br22 -0.00064 -0.00003 -0.00062
Br23 0.00048 0.00044 -0.00049
Br24 -0.00069 -0.00059 0.00094
Br25 -0.00078 0.00030 0.00166
Br26 0.00046 0.00148 -0.00163
Br27 -0.00023 0.00062 0.00150
Br28 0.00011 0.00042 -0.00047
Br29 -0.00056 -0.00203 -0.00051
Br30 -0.00051 -0.00125 0.00020
Br31 0.00075 -0.01714 0.00386
Br32 0.00011 0.00100 -0.00113
Br33 -0.00007 -0.00012 -0.00015
Br34 0.00027 -0.00116 0.00077
Br35 0.00053 -0.00006 0.00093
Br36 0.00031 0.00012 0.00020
Br37 0.00050 0.00292 -0.00094
Br38 -0.00020 0.00061 0.00141
Br39 0.00022 0.00065 -0.00017
Br40 -0.00036 -0.00066 0.00055
Br41 0.00048 -0.00113 0.00009
Br42 -0.00001 0.00021 0.00152
Pb1 0.00001 0.00093 0.00105
Pb2 0.00020 0.00012 0.00008
Pb3 -0.00010 0.00047 0.00006
Pb4 -0.00005 -0.00051 0.00054
Pb5 -0.00020 -0.00116 -0.00099
Pb6 0.00001 0.00090 -0.00002

Br16 moved by -0.00057 0.01499 -0.00004; energy -229502.540982
B1 0.00021 -0.00034 -0.00137
B2 0.00104 -0.00151 0.00162
B3 -0.00123 0.00116 -0.00017
B4 0.02901 0.21802 0.05542
B5 -0.00222 0.00081 -0.00237
B6 0.00217 -0.00163 -0.00081
Cu1 0.00047 -0.00102 0.00008
Cu2 0.00069 -0.00063 -0.00007
Cu3 0.00043 -0.00105 -0.00038
Cu4 -0.00022 0.00103 -0.00105
Cu5 -0.00011 0.00181 0.00007
Cu6 0.00013 -0.00023 -0.00016
Br1 -0.00011 -0.00036 -0.00037
Br2 0.00003 0.00155 0.00054
Br3 -0.00158 0.00018 -0.00005
Br4 -0.00089 -0.00281 -0.00291
Br5 0.00050 -0.00059 -0.00117
Br6 0.00104 -0.00009 0.00059
Br7 -0.00005 -0.00041 0.00099
Br8 0.00035 -0.00004 0.00070
Br9 -0.00030 -0.00054 -0.00087
Br10 0.00008 -0.00096 -0.00031
Br11 -0.00041 -0.00009 0.00097
Br12 0.00063 -0.00019 -0.00161
Br13 0.00005 -0.00103 0.00102
Br14 0.00032 0.00027 -0.00062
Br15 -0.00151 0.01835 0.02069
Br16 -0.04358 -0.27392 -0.06830
Br17 0.00143 0.00494 0.00011
Br18 0.00058 0.00202 0.00044
Br19 -0.00046 0.00074 -0.00095
Br20 -0.00052 0.00041 0.00027
Br21 -0.00008 -0.00197 0.00026
Br22 -0.00056 -0.00012 -0.00056
Br23 0.00048 0.00041 -0.00061
Br24 -0.00063 -0.00093 0.00013
Br25 -0.00085 0.00034 0.00187
Br26 0.00000 0.00165 -0.00112
Br27 -0.00020 0.00022 0.00153
Br28 0.00013 -0.00031 0.00066
Br29 -0.00052 -0.00154 0.00005
Br30 -0.00084 0.00047 0.00112
Br31 0.01542 0.03242 -0.00589
Br32 0.00013 0.00130 -0.00123
Br33 -0.00006 0.00006 -0.00029
Br34 0.00026 -0.00123 0.00075
Br35 0.00040 0.00000 0.00125
Br36 0.00023 0.00003 0.00028
Br37 0.00050 0.00300 -0.00052
Br38 -0.00022 0.00058 0.00244
Br39 0.00027 0.00014 -0.00018
Br40 0.00004 -0.00096 -0.00037
Br41 0.00044 -0.00092 0.00001
Br42 -0.00003 0.00112 0.00163
Pb1 0.00002 0.00027 0.00066
Pb2 0.00003 0.00372 0.00117
Pb3 -0.00010 0.00036 0.00034
Pb4 0.00000 -0.00134 -0.00202
Pb5 -0.00022 -0.00045 -0.00206
Pb6 0.00002 -0.00017 0.00070

Br16 moved by 0.00057 -0.01499 0.00004; energy -229502.541048
B1 0.00047 -0.00047 -0.00091
B2 -0.00184 0.00170 -0.00120
B3 -0.00145 0.00094 0.00019
B4 -0.02483 -0.20257 -0.05001
B5 -0.00256 0.00128 -0.00130
B6 0.00018 0.00370 0.00007
Cu1 0.00033 -0.00010 -0.00017
Cu2 0.00036 0.00048 0.00010
Cu3 -0.00028 0.00021 0.00066
Cu4 -0.00021 0.00032 0.00036
Cu5 0.00033 -0.00134 -0.00038
Cu6 0.00029 0.00006 -0.00093
Br1 0.00007 -0.00049 0.00038
Br2 0.00132 -0.00086 0.00028
Br3 -0.00043 -0.00178 0.00109
Br4 0.00054 0.00048 0.00401
Br5 0.00067 -0.00091 -0.00125
Br6 0.00100 -0.00052 0.00035
Br7 -0.00015 -0.00042 0.00073
Br8 0.00049 0.00007 0.00044
Br9 -0.00030 -0.00078 -0.00122
Br10 0.00010 -0.00167 -0.00006
Br11 -0.00025 -0.00052 0.00085
Br12 0.00068 -0.00060 -0.00149
Br13 0.00006 -0.00153 0.00094
Br14 0.00036 0.00077 -0.00002
Br15 0.00116 -0.01744 -0.02119
Br16 0.03966 0.25839 0.06188
Br17 -0.00042 -0.00515 0.00111
Br18 0.00049 0.00010 -0.00219
Br19 -0.00005 0.00157 0.00020
Br20 -0.00053 0.00039 0.00021
Br21 -0.00005 -0.00199 -0.00014
Br22 -0.00070 0.00005 -0.00068
Br23 0.00050 0.00048 -0.00039
Br24 -0.00059 -0.00021 0.00159
Br25 -0.00076 0.00029 0.00152
Br26 0.00073 0.00131 -0.00208
Br27 -0.00026 0.00086 0.00144
Br28 0.00016 0.00089 -0.00182
Br29 -0.00053 -0.00226 -0.00053
Br30 -0.00021 -0.00214 -0.00029
Br31 -0.01487 -0.03161 0.00533
Br32 0.00010 0.00080 -0.00098
Br33 -0.00008 -0.00022 -0.00008
Br34 0.00029 -0.00110 0.00076
Br35 0.00065 -0.00012 0.00064
Br36 0.00041 0.00023 0.00009
Br37 0.00051 0.00280 -0.00140
Br38 -0.00020 0.00056 0.00052
Br39 0.00019 0.00096 -0.00018
Br40 -0.00057 -0.00051 0.00102
Br41 0.00051 -0.00125 0.00013
Br42 0.00001 -0.00061 0.00148
Pb1 -0.00001 0.00155 0.00136
Pb2 -0.00012 -0.00320 -0.00082
Pb3 -0.00012 0.00049 -0.00015
Pb4 -0.00005 0.00059 0.00265
Pb5 -0.00021 -0.00171 0.00017
Pb6 0.00001 0.00176 -0.00074

Br16 moved by -0.00027 -0.00364 0.01455; energy -229502.542694
B1 0.00026 -0.00042 -0.00137
B2 -0.00051 -0.00055 0.00012
B3 -0.00118 0.00106 -0.00033
B4 0.00149 -0.00262 0.02495
B5 -0.00230 0.00097 -0.00208
B6 0.00116 0.00164 0.00030
Cu1 0.00039 -0.00044 -0.00010
Cu2 0.00054 -0.00003 -0.00003
Cu3 -0.00002 -0.00026 0.00024
Cu4 -0.00009 0.00026 -0.00014
Cu5 0.00024 0.00037 -0.00005
Cu6 0.00020 0.00014 -0.00063
Br1 0.00009 -0.00022 0.00007
Br2 0.00064 0.00049 0.00044
Br3 -0.00102 -0.00088 0.00044
Br4 0.00064 -0.00214 0.00586
Br5 0.00055 -0.00077 -0.00119
Br6 0.00103 -0.00023 0.00052
Br7 -0.00007 -0.00039 0.00102
Br8 0.00038 -0.00003 0.00062
Br9 -0.00030 -0.00063 -0.00099
Br10 0.00009 -0.00135 -0.00031
Br11 -0.00034 -0.00034 0.00094
Br12 0.00066 -0.00042 -0.00154
Br13 0.00004 -0.00134 0.00098
Br14 0.00035 0.00006 -0.00016
Br15 -0.00277 0.01992 0.00860
Br16 0.00870 0.00356 -0.03987
Br17 0.00079 0.00064 0.00083
Br18 0.00047 0.00154 -0.00052
Br19 -0.00046 -0.00020 0.00255
Br20 -0.00053 0.00044 0.00027
Br21 -0.00013 -0.00195 0.00028
Br22 -0.00057 -0.00010 -0.00055
Br23 0.00049 0.00044 -0.00039
Br24 -0.00059 -0.00075 0.00119
Br25 -0.00089 0.00041 0.00171
Br26 0.00046 0.00149 -0.00194
Br27 -0.00022 0.00068 0.00144
Br28 0.00014 0.00046 -0.00021
Br29 -0.00060 -0.00202 -0.00074
Br30 -0.00045 -0.00118 0.00024
Br31 -0.00809 -0.01854 -0.00317
Br32 0.00012 0.00107 -0.00131
Br33 -0.00006 -0.00014 -0.00017
Br34 0.00027 -0.00114 0.00081
Br35 0.00047 -0.00004 0.00109
Br36 0.00022 0.00003 0.00029
Br37 0.00050 0.00297 -0.00074
Br38 -0.00022 0.00069 0.00171
Br39 0.00022 0.00039 -0.00008
Br40 -0.00026 -0.00069 0.00031
Br41 0.00048 -0.00116 0.00009
Br42 -0.00002 0.00050 0.00150
Pb1 0.00001 0.00075 0.00090
Pb2 -0.00008 0.00080 -0.00055
Pb3 -0.00012 0.00070 -0.00019
Pb4 0.00000 -0.00105 -0.00012
Pb5 -0.00021 -0.00114 -0.00148
Pb6 0.00001 0.00070 0.00057

Br16 moved by 0.00027 0.00364 -0.01455; energy -229502.542710
B1 0.00043 -0.00039 -0.00090
B2 -0.00033 0.00078 0.00020
B3 -0.00150 0.00104 0.00036
B4 -0.00075 0.00085 -0.02544
B5 -0.00248 0.00112 -0.00159
B6 0.00118 0.00045 -0.00104
Cu1 0.00041 -0.00068 0.00001
Cu2 0.00050 -0.00012 0.00006
Cu3 0.00018 -0.00058 0.00003
Cu4 -0.00035 0.00110 -0.00056
Cu5 -0.00002 0.00008 -0.00027
Cu6 0.00023 -0.00031 -0.00046
Br1 -0.00013 -0.00062 -0.00003
Br2 0.00072 0.00020 0.00040
Br3 -0.00098 -0.00072 0.00061
Br4 -0.00095 -0.00024 -0.00451
Br5 0.00062 -0.00073 -0.00123
Br6 0.00102 -0.00038 0.00042
Br7 -0.00014 -0.00043 0.00069
Br8 0.00046 0.00005 0.00051
Br9 -0.00030 -0.00069 -0.00110
Br10 0.00009 -0.00129 -0.00007
Br11 -0.00032 -0.00027 0.00088
Br12 0.00065 -0.00037 -0.00155
Br13 0.00007 -0.00123 0.00097
Br14 0.00033 0.00100 -0.00047
Br15 0.00238 -0.01908 -0.00953
Br16 -0.00884 -0.00124 0.03939
Br17 0.00030 -0.00071 0.00049
Br18 0.00060 0.00058 -0.00124
Br19 -0.00003 0.00259 -0.00350
Br20 -0.00052 0.00037 0.00022
Br21 0.00000 -0.00201 -0.00017
Br22 -0.00069 0.00003 -0.00069
Br23 0.00049 0.00045 -0.00062
Br24 -0.00063 -0.00039 0.00054
Br25 -0.00072 0.00022 0.00168
Br26 0.00026 0.00148 -0.00126
Br27 -0.00024 0.00040 0.00153
Br28 0.00014 0.00012 -0.00096
Br29 -0.00045 -0.00178 0.00026
Br30 -0.00059 -0.00050 0.00059
Br31 0.00825 0.01860 0.00290
Br32 0.00012 0.00103 -0.00089
Br33 -0.00008 -0.00002 -0.00020
Br34 0.00027 -0.00119 0.00071
Br35 0.00058 -0.00008 0.00080
Br36 0.00042 0.00023 0.00008
Br37 0.00051 0.00283 -0.00118
Br38 -0.00020 0.00044 0.00125
Br39 0.00024 0.00073 -0.00028
Br40 -0.00027 -0.00078 0.00035
Br41 0.00047 -0.00101 0.00005
Br42 0.00000 0.00000 0.00160
Pb1 0.00000 0.00107 0.00111
Pb2 -0.00002 -0.00032 0.00091
Pb3 -0.00010 0.00015 0.00038
Pb4 -0.00005 0.00030 0.00076
Pb5 -0.00022 -0.00102 -0.00040
Pb6 0.00002 0.00088 -0.00061

Br17 moved by 0.01500 -0.00001 0.00005; energy -229502.542386
B1 0.00008 -0.00045 -0.00177
B2 0.07146 -0.05741 0.05813
B3 -0.00120 0.00096 -0.00037
B4 0.00046 0.00196 0.00077
B5 -0.00218 0.00100 -0.00231
B6 0.00101 0.00195 -0.00007
Cu1 0.00039 -0.00066 0.00005
Cu2 0.00083 -0.00054 0.00000
Cu3 0.00011 -0.00084 -0.00053
Cu4 -0.00003 0.00123 -0.00064
Cu5 0.00005 0.00063 -0.00024
Cu6 0.00016 0.00010 -0.00050
Br1 0.00334 -0.00575 0.01830
Br2 0.00595 -0.01716 0.00532
Br3 -0.00097 -0.00108 0.00071
Br4 -0.00011 -0.00102 0.00048
Br5 -0.00011 -0.00079 -0.00142
Br6 0.00103 -0.00022 0.00053
Br7 0.00001 -0.00034 0.00124
Br8 0.00030 -0.00011 0.00072
Br9 -0.00029 -0.00063 -0.00075
Br10 0.00009 -0.00140 0.00050
Br11 -0.00044 -0.00016 0.00099
Br12 0.00072 -0.00024 -0.00173
Br13 0.00008 -0.00120 0.00099
Br14 0.00030 0.00119 0.00021
Br15 0.00002 0.00002 -0.00119
Br16 0.00048 0.00150 0.00009
Br17 -0.08153 0.07832 -0.08225
Br18 0.00054 0.00092 -0.00098
Br19 -0.00020 0.00106 -0.00036
Br20 -0.00053 0.00049 0.00035
Br21 -0.00013 -0.00193 0.00032
Br22 -0.00048 -0.00019 -0.00043
Br23 0.00048 0.00057 -0.00022
Br24 -0.00060 -0.00038 0.00082
Br25 -0.00078 0.00039 0.00180
Br26 0.00139 0.00042 0.00087
Br27 -0.00026 0.00030 0.00159
Br28 0.00014 0.00017 -0.00053
Br29 -0.00063 -0.00206 -0.00052
Br30 -0.00037 -0.00138 0.00022
Br31 0.00003 -0.00025 -0.00012
Br32 0.00012 0.00102 -0.00073
Br33 -0.00002 -0.00008 -0.00025
Br34 0.00029 -0.00107 0.00083
Br35 0.00043 -0.00003 0.00130
Br36 0.00023 0.00005 0.00028
Br37 0.00050 0.00291 -0.00084
Br38 -0.00021 0.00036 0.00154
Br39 0.00025 0.00039 -0.00015
Br40 -0.00022 -0.00086 0.00029
Br41 0.00045 -0.00110 0.00007
Br42 0.00001 -0.00050 0.00200
Pb1 0.00000 0.00128 0.00027
Pb2 -0.00007 -0.00034 0.00065
Pb3 -0.00010 0.00007 -0.00059
Pb4 -0.00004 0.00008 0.00037
Pb5 -0.00022 -0.00101 -0.00121
Pb6 0.00002 0.00181 -0.00191

Br17 moved by -0.01500 0.00001 -0.00005; energy -229502.542373
B1 0.00061 -0.00035 -0.00050
B2 -0.07120 0.05486 -0.05493
B3 -0.00148 0.00113 0.00041
B4 0.00052 -0.00222 -0.00078
B5 -0.00260 0.00109 -0.00135
B6 0.00134 0.00011 -0.00068
Cu1 0.00042 -0.00046 -0.00014
Cu2 0.00022 0.00038 0.00003
Cu3 0.00005 0.00000 0.00080
Cu4 -0.00041 0.00012 -0.00004
Cu5 0.00017 -0.00018 -0.00006
Cu6 0.00027 -0.00028 -0.00058
Br1 -0.00363 0.00487 -0.01811
Br2 -0.00484 0.01762 -0.00442
Br3 -0.00104 -0.00052 0.00033
Br4 -0.00024 -0.00134 0.00067
Br5 0.00127 -0.00070 -0.00096
Br6 0.00101 -0.00039 0.00041
Br7 -0.00022 -0.00048 0.00047
Br8 0.00054 0.00013 0.00041
Br9 -0.00030 -0.00069 -0.00134
Br10 0.00009 -0.00123 -0.00088
Br11 -0.00022 -0.00045 0.00083
Br12 0.00060 -0.00055 -0.00136
Br13 0.00004 -0.00137 0.00096
Br14 0.00038 -0.00015 -0.00085
Br15 -0.00037 0.00062 0.00029
Br16 -0.00085 -0.00040 -0.00091
Br17 0.08209 -0.07537 0.08050
Br18 0.00053 0.00121 -0.00077
Br19 -0.00030 0.00127 -0.00041
Br20 -0.00052 0.00032 0.00014
Br21 0.00001 -0.00202 -0.00020
Br22 -0.00078 0.00012 -0.00081
Br23 0.00050 0.00032 -0.00079
Br24 -0.00062 -0.00077 0.00090
Br25 -0.00084 0.00023 0.00159
Br26 -0.00066 0.00258 -0.00411
Br27 -0.00019 0.00079 0.00138
Br28 0.00014 0.00041 -0.00062
Br29 -0.00042 -0.00174 0.00004
Br30 -0.00068 -0.00028 0.00062
Br31 0.00005 0.00024 -0.00026
Br32 0.00010 0.00109 -0.00148
Br33 -0.00011 -0.00008 -0.00012
Br34 0.00026 -0.00126 0.00069
Br35 0.00063 -0.00009 0.00058
Br36 0.00041 0.00022 0.00009
Br37 0.00051 0.00288 -0.00108
Br38 -0.00021 0.00077 0.00142
Br39 0.00021 0.00073 -0.00022
Br40 -0.00031 -0.00061 0.00036
Br41 0.00050 -0.00107 0.00007
Br42 -0.00002 0.00102 0.00110
Pb1 0.00001 0.00054 0.00175
Pb2 -0.00003 0.00084 -0.00030
Pb3 -0.00012 0.00077 0.00077
Pb4 -0.00001 -0.00084 0.00025
Pb5 -0.00022 -0.00115 -0.00068
Pb6 0.00001 -0.00023 0.00190

Br17 moved by -0.00057 0.01499 -0.00004; energy -229502.542007
B1 0.00065 -0.00037 -0.00041
B2 -0.05561 0.09418 -0.06985
B3 -0.00150 0.00109 0.00041
B4 0.00120 -0.00133 -0.00126
B5 -0.00259 0.00116 -0.00130
B6 0.00178 -0.00063 -0.00019
Cu1 0.00047 -0.00059 -0.00025
Cu2 0.00049 0.00056 0.00014
Cu3 -0.00012 0.00064 0.00110
Cu4 -0.00039 -0.00062 0.00001
Cu5 0.00020 -0.00033 -0.00011
Cu6 0.00033 -0.00049 -0.00063
Br1 -0.00407 -0.00535 -0.00545
Br2 -0.01871 0.03150 -0.00862
Br3 -0.00139 -0.00035 -0.00019
Br4 -0.00020 -0.00160 0.00045
Br5 0.00030 0.00072 0.00125
Br6 0.00100 -0.00043 0.00040
Br7 -0.00024 -0.00048 0.00042
Br8 0.00054 0.00012 0.00039
Br9 -0.00030 -0.00071 -0.00139
Br10 0.00008 -0.00123 -0.00097
Br11 -0.00030 -0.00040 0.00088
Br12 0.00056 -0.00057 -0.00130
Br13 0.00009 -0.00161 0.00098
Br14 0.00036 -0.00006 -0.00066
Br15 -0.00046 0.00074 0.00059
Br16 0.00151 0.00573 0.00161
Br17 0.07822 -0.12821 0.08324
Br18 0.00054 0.00126 -0.00083
Br19 -0.00042 0.00131 -0.00022
Br20 -0.00052 0.00031 0.00012
Br21 0.00001 -0.00202 -0.00020
Br22 -0.00080 0.00015 -0.00083
Br23 0.00050 0.00033 -0.00078
Br24 -0.00061 -0.00073 0.00087
Br25 -0.00078 0.00012 0.00145
Br26 -0.00022 0.00306 -0.00461
Br27 -0.00021 0.00102 0.00135
Br28 0.00014 0.00050 -0.00063
Br29 -0.00047 -0.00170 -0.00009
Br30 -0.00084 0.00016 0.00067
Br31 0.00029 0.00096 -0.00047
Br32 0.00006 0.00072 -0.00207
Br33 -0.00015 -0.00003 -0.00008
Br34 0.00027 -0.00123 0.00069
Br35 0.00064 -0.00011 0.00054
Br36 0.00042 0.00023 0.00008
Br37 0.00051 0.00289 -0.00109
Br38 -0.00021 0.00079 0.00136
Br39 0.00018 0.00083 -0.00020
Br40 -0.00033 -0.00052 0.00036
Br41 0.00050 -0.00099 0.00008
Br42 -0.00002 0.00074 0.00103
Pb1 0.00001 0.00055 0.00185
Pb2 -0.00004 0.00082 -0.00026
Pb3 -0.00012 0.00077 0.00075
Pb4 -0.00001 -0.00097 0.00048
Pb5 -0.00022 -0.00120 -0.00066
Pb6 0.00004 0.00088 0.00201

Br17 moved by 0.00057 -0.01499 0.00004; energy -229502.541992
B1 0.00004 -0.00044 -0.00185
B2 0.05847 -0.09649 0.07472
B3 -0.00118 0.00100 -0.00037
B4 -0.00019 0.00105 0.00124
B5 -0.00219 0.00094 -0.00236
B6 0.00058 0.00268 -0.00056
Cu1 0.00033 -0.00054 0.00016
Cu2 0.00057 -0.00072 -0.00013
Cu3 0.00026 -0.00144 -0.00083
Cu4 -0.00005 0.00197 -0.00069
Cu5 0.00002 0.00078 -0.00019
Cu6 0.00010 0.00030 -0.00046
Br1 0.00393 0.00463 0.00517
Br2 0.02065 -0.03160 0.00969
Br3 -0.00062 -0.00124 0.00123
Br4 -0.00014 -0.00076 0.00071
Br5 0.00086 -0.00224 -0.00370
Br6 0.00104 -0.00018 0.00054
Br7 0.00003 -0.00034 0.00128
Br8 0.00030 -0.00009 0.00074
Br9 -0.00029 -0.00062 -0.00070
Br10 0.00010 -0.00141 0.00057
Br11 -0.00036 -0.00021 0.00095
Br12 0.00075 -0.00021 -0.00178
Br13 0.00003 -0.00097 0.00097
Br14 0.00032 0.00109 0.00001
Br15 0.00011 -0.00009 -0.00147
Br16 -0.00178 -0.00444 -0.00237
Br17 -0.08136 0.13114 -0.08636
Br18 0.00054 0.00087 -0.00092
Br19 -0.00008 0.00103 -0.00056
Br20 -0.00053 0.00050 0.00036
Br21 -0.00013 -0.00194 0.00032
Br22 -0.00046 -0.00021 -0.00041
Br23 0.00048 0.00055 -0.00023
Br24 -0.00061 -0.00043 0.00085
Br25 -0.00083 0.00050 0.00193
Br26 0.00093 -0.00009 0.00137
Br27 -0.00025 0.00007 0.00162
Br28 0.00014 0.00009 -0.00052
Br29 -0.00058 -0.00210 -0.00038
Br30 -0.00021 -0.00182 0.00018
Br31 -0.00020 -0.00094 0.00008
Br32 0.00018 0.00139 -0.00016
Br33 0.00001 -0.00013 -0.00029
Br34 0.00028 -0.00110 0.00083
Br35 0.00042 -0.00002 0.00134
Br36 0.00022 0.00004 0.00029
Br37 0.00050 0.00291 -0.00083
Br38 -0.00021 0.00034 0.00160
Br39 0.00028 0.00028 -0.00017
Br40 -0.00020 -0.00095 0.00029
Br41 0.00044 -0.00117 0.00006
Br42 0.00000 -0.00021 0.00206
Pb1 0.00000 0.00127 0.00018
Pb2 -0.00006 -0.00030 0.00059
Pb3 -0.00010 0.00009 -0.00055
Pb4 -0.00004 0.00021 0.00013
Pb5 -0.00022 -0.00096 -0.00124
Pb6 -0.00001 0.00068 -0.00199

Br17 moved by -0.00027 -0.00364 0.01455; energy -229502.541759
B1 -0.00003 -0.00051 -0.00208
B2 0.06806 -0.09336 0.10955
B3 -0.00112 0.00087 -0.00062
B4 0.00052 0.00352 0.00161
B5 -0.00206 0.00105 -0.00254
B6 0.00103 0.00220 0.00028
Cu1 0.00039 -0.00078 0.00007
Cu2 0.00124 -0.00061 0.00002
Cu3 0.00016 -0.00058 -0.00034
Cu4 -0.00017 0.00117 -0.00054
Cu5 0.00008 0.00062 -0.00029
Cu6 0.00017 0.00011 -0.00054
Br1 0.02017 -0.00891 0.03445
Br2 0.00896 -0.01110 -0.00255
Br3 -0.00086 -0.00099 0.00076
Br4 -0.00008 -0.00070 0.00049
Br5 -0.00043 0.00172 0.00197
Br6 0.00103 -0.00022 0.00055
Br7 0.00007 -0.00030 0.00143
Br8 0.00023 -0.00019 0.00079
Br9 -0.00029 -0.00064 -0.00062
Br10 0.00007 -0.00152 0.00083
Br11 -0.00054 0.00002 0.00111
Br12 0.00075 -0.00015 -0.00183
Br13 0.00010 -0.00132 0.00095
Br14 0.00024 0.00155 0.00046
Br15 0.00022 -0.00048 -0.00218
Br16 -0.00035 -0.00122 -0.00088
Br17 -0.09798 0.11122 -0.14563
Br18 0.00055 0.00081 -0.00118
Br19 -0.00020 0.00117 -0.00046
Br20 -0.00054 0.00054 0.00040
Br21 -0.00018 -0.00190 0.00048
Br22 -0.00042 -0.00025 -0.00033
Br23 0.00047 0.00066 -0.00001
Br24 -0.00061 -0.00020 0.00089
Br25 -0.00085 0.00037 0.00182
Br26 0.00192 -0.00029 0.00255
Br27 -0.00025 0.00027 0.00162
Br28 0.00014 0.00023 -0.00061
Br29 -0.00068 -0.00208 -0.00077
Br30 -0.00032 -0.00160 0.00009
Br31 -0.00017 -0.00093 0.00005
Br32 0.00019 0.00061 -0.00059
Br33 -0.00002 -0.00005 -0.00025
Br34 0.00030 -0.00098 0.00088
Br35 0.00038 -0.00002 0.00148
Br36 0.00019 0.00001 0.00034
Br37 0.00050 0.00292 -0.00080
Br38 -0.00021 0.00027 0.00146
Br39 0.00024 0.00038 -0.00011
Br40 -0.00022 -0.00085 0.00033
Br41 0.00044 -0.00108 0.00007
Br42 0.00002 -0.00102 0.00222
Pb1 -0.00001 0.00156 -0.00007
Pb2 -0.00005 -0.00103 0.00076
Pb3 -0.00008 -0.00012 -0.00110
Pb4 -0.00004 0.00031 0.00073
Pb5 -0.00021 -0.00107 -0.00128
Pb6 0.00018 0.00290 -0.00331

Br17 moved by 0.00027 0.00364 -0.01455; energy -229502.541771
B1 0.00072 -0.00030 -0.00018
B2 -0.06350 0.08776 -0.10489
B3 -0.00156 0.00123 0.00067
B4 0.00047 -0.00377 -0.00159
B5 -0.00273 0.00104 -0.00111
B6 0.00132 -0.00014 -0.00104
Cu1 0.00041 -0.00034 -0.00016
Cu2 -0.00021 0.00046 0.00000
Cu3 -0.00001 -0.00026 0.00061
Cu4 -0.00027 0.00018 -0.00015
Cu5 0.00014 -0.00017 -0.00001
Cu6 0.00026 -0.00029 -0.00055
Br1 -0.01959 0.00791 -0.03355
Br2 -0.00762 0.01193 0.00325
Br3 -0.00114 -0.00061 0.00028
Br4 -0.00026 -0.00166 0.00066
Br5 0.00163 -0.00330 -0.00446
Br6 0.00102 -0.00039 0.00039
Br7 -0.00028 -0.00052 0.00026
Br8 0.00061 0.00022 0.00034
Br9 -0.00030 -0.00069 -0.00148
Br10 0.00011 -0.00111 -0.00123
Br11 -0.00011 -0.00065 0.00070
Br12 0.00056 -0.00065 -0.00126
Br13 0.00001 -0.00124 0.00100
Br14 0.00044 -0.00050 -0.00111
Br15 -0.00057 0.00112 0.00128
Br16 -0.00001 0.00225 0.00000
Br17 0.09315 -0.10536 0.14216
Br18 0.00053 0.00132 -0.00057
Br19 -0.00030 0.00117 -0.00031
Br20 -0.00052 0.00027 0.00008
Br21 0.00006 -0.00206 -0.00037
Br22 -0.00084 0.00019 -0.00091
Br23 0.00051 0.00022 -0.00100
Br24 -0.00061 -0.00095 0.00082
Br25 -0.00076 0.00025 0.00157
Br26 -0.00126 0.00332 -0.00591
Br27 -0.00021 0.00082 0.00134
Br28 0.00015 0.00036 -0.00054
Br29 -0.00037 -0.00172 0.00030
Br30 -0.00073 -0.00006 0.00075
Br31 0.00025 0.00090 -0.00043
Br32 0.00004 0.00150 -0.00164
Br33 -0.00012 -0.00011 -0.00012
Br34 0.00024 -0.00135 0.00064
Br35 0.00067 -0.00010 0.00040
Br36 0.00045 0.00026 0.00003
Br37 0.00051 0.00288 -0.00113
Br38 -0.00021 0.00086 0.00150
Br39 0.00022 0.00073 -0.00025
Br40 -0.00031 -0.00062 0.00032
Br41 0.00051 -0.00109 0.00007
Br42 -0.00003 0.00154 0.00087
Pb1 0.00002 0.00026 0.00210
Pb2 -0.00005 0.00154 -0.00040
Pb3 -0.00013 0.00096 0.00130
Pb4 -0.00001 -0.00107 -0.00011
Pb5 -0.00022 -0.00108 -0.00060
Pb6 -0.00015 -0.00130 0.00331

Br18 moved by 0.01500 -0.00001 0.00005; energy -229502.542647
B1 0.00035 -0.00040 -0.00112
B2 -0.00039 0.00007 0.00019
B3 -0.00134 0.00105 0.00002
B4 0.00108 -0.00032 0.00017
B5 -0.00247 0.00104 -0.00182
B6 0.00157 0.00120 -0.00064
Cu1 0.00040 -0.00057 -0.00004
Cu2 0.00053 -0.00008 0.00002
Cu3 0.00008 -0.00042 0.00014
Cu4 -0.00022 0.00068 -0.00034
Cu5 0.00011 0.00023 -0.00015
Cu6 0.00021 -0.00008 -0.00054
Br1 -0.00002 -0.00041 0.00002
Br2 0.00067 0.00036 0.00043
Br3 -0.00103 -0.00086 0.00066
Br4 -0.00015 -0.00117 0.00056
Br5 0.00058 -0.00075 -0.00121
Br6 0.00103 -0.00031 0.00046
Br7 -0.00011 -0.00041 0.00085
Br8 0.00042 0.00002 0.00057
Br9 -0.00033 -0.00066 -0.00106
Br10 0.00005 -0.00133 -0.00020
Br11 -0.00033 -0.00030 0.00091
Br12 0.00066 -0.00039 -0.00154
Br13 0.00006 -0.00128 0.00098
Br14 0.00034 0.00051 -0.00032
Br15 0.00260 0.00229 -0.00010
Br16 -0.00040 0.00057 -0.00047
Br17 0.00054 -0.00001 0.00063
Br18 -0.04700 -0.00301 -0.00121
Br19 -0.00025 0.00117 -0.00039
Br20 -0.00053 0.00040 0.00024
Br21 -0.00006 -0.00198 0.00006
Br22 -0.00063 -0.00003 -0.00062
Br23 0.00049 0.00044 -0.00051
Br24 -0.00059 -0.00057 0.00085
Br25 -0.00081 0.00031 0.00169
Br26 0.00036 0.00148 -0.00159
Br27 -0.00023 0.00054 0.00148
Br28 0.00316 0.00032 -0.00046
Br29 0.00185 -0.00100 -0.00094
Br30 0.00074 -0.00018 -0.00064
Br31 0.00011 -0.00002 -0.00023
Br32 0.00014 0.00106 -0.00110
Br33 -0.00007 -0.00008 -0.00018
Br34 0.00028 -0.00117 0.00075
Br35 0.00062 -0.00005 0.00088
Br36 0.00032 0.00013 0.00019
Br37 0.00127 0.00288 -0.00093
Br38 0.01056 0.00049 0.00143
Br39 0.00023 0.00055 -0.00018
Br40 -0.00027 -0.00074 0.00033
Br41 0.00047 -0.00108 0.00007
Br42 -0.00050 0.00008 0.00152
Pb1 0.00015 0.00089 0.00102
Pb2 -0.00002 0.00028 0.00020
Pb3 -0.00011 0.00043 0.00010
Pb4 0.02639 0.00043 0.00213
Pb5 -0.00051 -0.00108 -0.00095
Pb6 -0.00004 0.00083 -0.00006

Br18 moved by -0.01500 0.00001 -0.00005; energy -229502.542631
B1 0.00034 -0.00041 -0.00116
B2 -0.00038 0.00012 0.00025
B3 -0.00133 0.00105 0.00001
B4 -0.00010 0.00000 -0.00018
B5 -0.00231 0.00105 -0.00186
B6 0.00078 0.00092 -0.00011
Cu1 0.00040 -0.00055 -0.00005
Cu2 0.00052 -0.00007 0.00001
Cu3 0.00008 -0.00042 0.00013
Cu4 -0.00022 0.00068 -0.00035
Cu5 0.00011 0.00022 -0.00016
Cu6 0.00022 -0.00009 -0.00055
Br1 -0.00003 -0.00042 -0.00003
Br2 0.00067 0.00035 0.00040
Br3 -0.00098 -0.00075 0.00039
Br4 -0.00020 -0.00119 0.00058
Br5 0.00058 -0.00075 -0.00121
Br6 0.00101 -0.00029 0.00048
Br7 -0.00010 -0.00041 0.00086
Br8 0.00041 0.00001 0.00057
Br9 -0.00027 -0.00067 -0.00103
Br10 0.00013 -0.00129 -0.00019
Br11 -0.00033 -0.00031 0.00092
Br12 0.00066 -0.00039 -0.00155
Br13 0.00006 -0.00128 0.00098
Br14 0.00034 0.00054 -0.00032
Br15 -0.00292 -0.00177 -0.00083
Br16 0.00005 0.00050 -0.00036
Br17 0.00053 -0.00001 0.00061
Br18 0.04805 0.00432 -0.00244
Br19 -0.00025 0.00117 -0.00039
Br20 -0.00053 0.00041 0.00024
Br21 -0.00007 -0.00198 0.00006
Br22 -0.00063 -0.00003 -0.00062
Br23 0.00049 0.00045 -0.00050
Br24 -0.00063 -0.00059 0.00087
Br25 -0.00081 0.00031 0.00170
Br26 0.00036 0.00148 -0.00160
Br27 -0.00023 0.00054 0.00149
Br28 -0.00287 0.00017 -0.00062
Br29 -0.00291 -0.00271 0.00041
Br30 -0.00179 -0.00149 0.00142
Br31 -0.00002 0.00002 -0.00016
Br32 0.00009 0.00104 -0.00112
Br33 -0.00007 -0.00008 -0.00019
Br34 0.00026 -0.00116 0.00076
Br35 0.00043 -0.00007 0.00102
Br36 0.00032 0.00013 0.00019
Br37 -0.00026 0.00291 -0.00098
Br38 -0.01099 0.00061 0.00166
Br39 0.00023 0.00056 -0.00018
Br40 -0.00027 -0.00073 0.00033
Br41 0.00047 -0.00108 0.00007
Br42 0.00048 0.00049 0.00157
Pb1 -0.00013 0.00090 0.00099
Pb2 -0.00008 0.00022 0.00017
Pb3 -0.00011 0.00041 0.00008
Pb4 -0.02640 -0.00026 0.00034
Pb5 0.00007 -0.00104 -0.00093
Pb6 0.00007 0.00074 0.00006

Br18 moved by -0.00057 0.01499 -0.00004; energy -229502.542805
B1 0.00030 -0.00053 -0.00135
B2 -0.00014 -0.00032 0.00039
B3 -0.00129 0.00114 -0.00001
B4 0.00110 -0.00043 -0.00271
B5 -0.00210 0.00095 -0.00238
B6 0.00179 0.00443 0.00247
Cu1 0.00039 -0.00045 -0.00004
Cu2 0.00053 -0.00010 0.00000
Cu3 0.00012 -0.00053 0.00007
Cu4 -0.00016 0.00057 -0.00045
Cu5 0.00014 0.00026 -0.00028
Cu6 0.00019 0.00007 -0.00060
Br1 -0.00004 -0.00038 -0.00013
Br2 0.00058 0.00058 0.00051
Br3 -0.00105 -0.00111 0.00002
Br4 -0.00014 -0.00105 0.00024
Br5 0.00058 -0.00072 -0.00121
Br6 0.00101 -0.00019 0.00058
Br7 -0.00006 -0.00038 0.00097
Br8 0.00029 -0.00010 0.00076
Br9 -0.00029 -0.00052 -0.00079
Br10 0.00009 -0.00083 -0.00018
Br11 -0.00034 -0.00033 0.00093
Br12 0.00067 -0.00040 -0.00158
Br13 0.00004 -0.00125 0.00099
Br14 0.00033 0.00107 -0.00048
Br15 0.00092 0.00563 0.00326
Br16 -0.00022 0.00148 0.00031
Br17 0.00040 0.00018 0.00041
Br18 -0.00122 -0.02655 -0.02439
Br19 -0.00030 0.00118 -0.00034
Br20 -0.00055 0.00051 0.00030
Br21 -0.00007 -0.00201 0.00011
Br22 -0.00061 -0.00005 -0.00060
Br23 0.00049 0.00049 -0.00054
Br24 -0.00059 -0.00046 0.00050
Br25 -0.00083 0.00036 0.00175
Br26 0.00034 0.00153 -0.00156
Br27 -0.00023 0.00056 0.00152
Br28 -0.00003 -0.00065 -0.00600
Br29 -0.00006 0.00244 -0.00448
Br30 -0.00011 -0.00222 -0.00077
Br31 -0.00008 -0.00034 0.00018
Br32 0.00012 0.00118 -0.00106
Br33 -0.00005 -0.00013 -0.00019
Br34 0.00026 -0.00120 0.00073
Br35 0.00037 -0.00003 0.00120
Br36 0.00029 0.00008 0.00020
Br37 0.00047 0.00222 -0.00141
Br38 -0.00084 -0.00054 0.00626
Br39 0.00024 0.00051 -0.00015
Br40 -0.00028 -0.00078 0.00041
Br41 0.00048 -0.00114 0.00008
Br42 0.00003 0.00052 0.00139
Pb1 0.00000 -0.00007 0.00047
Pb2 -0.00008 -0.00052 0.00123
Pb3 -0.00010 -0.00005 0.00020
Pb4 -0.00047 0.01655 0.02461
Pb5 -0.00023 0.00192 0.00055
Pb6 0.00002 -0.00004 0.00008

Br18 moved by 0.00057 -0.01499 0.00004; energy -229502.542771
B1 0.00039 -0.00027 -0.00091
B2 -0.00064 0.00051 0.00003
B3 -0.00139 0.00095 0.00004
B4 -0.00011 0.00016 0.00274
B5 -0.00268 0.00114 -0.00127
B6 0.00056 -0.00237 -0.00325
Cu1 0.00041 -0.00067 -0.00005
Cu2 0.00052 -0.00005 0.00003
Cu3 0.00003 -0.00031 0.00020
Cu4 -0.00028 0.00079 -0.00023
Cu5 0.00009 0.00020 -0.00002
Cu6 0.00024 -0.00025 -0.00048
Br1 0.00000 -0.00044 0.00014
Br2 0.00076 0.00013 0.00032
Br3 -0.00095 -0.00049 0.00103
Br4 -0.00021 -0.00131 0.00091
Br5 0.00059 -0.00079 -0.00121
Br6 0.00104 -0.00042 0.00036
Br7 -0.00015 -0.00044 0.00073
Br8 0.00055 0.00014 0.00036
Br9 -0.00031 -0.00081 -0.00130
Br10 0.00009 -0.00182 -0.00019
Br11 -0.00032 -0.00028 0.00089
Br12 0.00065 -0.00039 -0.00152
Br13 0.00008 -0.00132 0.00096
Br14 0.00035 -0.00003 -0.00015
Br15 -0.00131 -0.00517 -0.00427
Br16 -0.00013 -0.00043 -0.00115
Br17 0.00068 -0.00020 0.00084
Br18 0.00236 0.02916 0.02266
Br19 -0.00020 0.00116 -0.00045
Br20 -0.00051 0.00029 0.00018
Br21 -0.00005 -0.00195 -0.00001
Br22 -0.00065 -0.00002 -0.00065
Br23 0.00049 0.00040 -0.00047
Br24 -0.00063 -0.00068 0.00123
Br25 -0.00078 0.00027 0.00164
Br26 0.00038 0.00143 -0.00163
Br27 -0.00022 0.00052 0.00145
Br28 0.00032 0.00119 0.00494
Br29 -0.00096 -0.00608 0.00394
Br30 -0.00094 0.00057 0.00163
Br31 0.00016 0.00033 -0.00056
Br32 0.00011 0.00092 -0.00114
Br33 -0.00010 -0.00002 -0.00018
Br34 0.00028 -0.00113 0.00078
Br35 0.00069 -0.00010 0.00068
Br36 0.00035 0.00018 0.00016
Br37 0.00054 0.00359 -0.00050
Br38 0.00041 0.00171 -0.00334
Br39 0.00023 0.00059 -0.00021
Br40 -0.00025 -0.00070 0.00024
Br41 0.00047 -0.00102 0.00006
Br42 -0.00005 -0.00005 0.00170
Pb1 0.00001 0.00190 0.00156
Pb2 -0.00002 0.00105 -0.00091
Pb3 -0.00012 0.00090 -0.00001
Pb4 0.00036 -0.01769 -0.02385
Pb5 -0.00020 -0.00413 -0.00245
Pb6 0.00001 0.00165 -0.00011

Br18 moved by -0.00027 -0.00364 0.01455; energy -229502.542576
B1 0.00014 -0.00051 -0.00172
B2 -0.00030 0.00063 0.00116
B3 -0.00089 0.00124 -0.00089
B4 0.00044 -0.00137 -0.00159
B5 -0.00180 0.00065 -0.00324
B6 0.00007 0.00325 -0.00137
Cu1 0.00044 -0.00033 -0.00038
Cu2 0.00053 0.00016 -0.00020
Cu3 0.00014 -0.00042 -0.00004
Cu4 -0.00012 0.00054 -0.00054
Cu5 0.00022 0.00010 -0.00044
Cu6 0.00031 -0.00008 -0.00092
Br1 -0.00010 -0.00056 -0.00062
Br2 0.00075 0.00014 0.00012
Br3 -0.00057 -0.00153 0.00106
Br4 -0.00014 -0.00119 -0.00035
Br5 0.00059 -0.00077 -0.00118
Br6 0.00102 0.00011 0.00078
Br7 0.00000 -0.00035 0.00125
Br8 0.00017 -0.00023 0.00095
Br9 -0.00030 -0.00043 -0.00075
Br10 0.00008 -0.00052 -0.00081
Br11 -0.00035 -0.00042 0.00103
Br12 0.00067 -0.00047 -0.00142
Br13 0.00001 -0.00135 0.00106
Br14 0.00034 0.00067 -0.00064
Br15 -0.00033 0.00135 0.00049
Br16 -0.00008 0.00157 0.00009
Br17 0.00047 -0.00001 0.00037
Br18 0.00304 -0.01546 -0.06036
Br19 -0.00030 0.00122 -0.00030
Br20 -0.00055 0.00056 0.00032
Br21 -0.00020 -0.00192 0.00077
Br22 -0.00051 -0.00017 -0.00048
Br23 0.00048 0.00040 -0.00049
Br24 -0.00059 -0.00143 0.00026
Br25 -0.00085 0.00033 0.00182
Br26 0.00035 0.00152 -0.00154
Br27 -0.00025 0.00060 0.00157
Br28 0.00014 -0.00380 0.00372
Br29 -0.00095 -0.00533 0.00131
Br30 -0.00156 -0.00314 0.00383
Br31 0.00020 0.00001 -0.00039
Br32 0.00010 0.00069 -0.00213
Br33 -0.00013 -0.00017 -0.00003
Br34 0.00025 -0.00121 0.00084
Br35 0.00016 0.00007 0.00167
Br36 0.00003 -0.00019 0.00052
Br37 0.00052 0.00265 -0.00015
Br38 -0.00027 -0.00035 0.00729
Br39 0.00019 0.00059 -0.00003
Br40 -0.00033 -0.00070 0.00051
Br41 0.00046 -0.00114 0.00018
Br42 -0.00014 0.00326 0.00130
Pb1 0.00005 -0.00093 0.00045
Pb2 -0.00008 0.00075 0.00271
Pb3 -0.00010 0.00065 0.00010
Pb4 -0.00028 0.02132 0.04560
Pb5 -0.00026 0.00166 -0.00237
Pb6 0.00001 -0.00021 0.00223

Br18 moved by 0.00027 0.00364 -0.01455; energy -229502.542611
B1 0.00055 -0.00029 -0.00055
B2 -0.00048 -0.00045 -0.00074
B3 -0.00180 0.00085 0.00094
B4 0.00056 0.00112 0.00159
B5 -0.00299 0.00144 -0.00040
B6 0.00229 -0.00122 0.00061
Cu1 0.00037 -0.00080 0.00029
Cu2 0.00052 -0.00031 0.00023
Cu3 0.00001 -0.00042 0.00031
Cu4 -0.00032 0.00083 -0.00015
Cu5 0.00000 0.00035 0.00014
Cu6 0.00012 -0.00010 -0.00016
Br1 0.00006 -0.00027 0.00062
Br2 0.00059 0.00057 0.00071
Br3 -0.00144 -0.00006 -0.00002
Br4 -0.00020 -0.00117 0.00151
Br5 0.00058 -0.00074 -0.00124
Br6 0.00102 -0.00073 0.00016
Br7 -0.00021 -0.00047 0.00046
Br8 0.00068 0.00026 0.00018
Br9 -0.00029 -0.00090 -0.00134
Br10 0.00010 -0.00212 0.00044
Br11 -0.00031 -0.00019 0.00079
Br12 0.00064 -0.00031 -0.00168
Br13 0.00011 -0.00122 0.00089
Br14 0.00034 0.00037 0.00001
Br15 -0.00001 -0.00069 -0.00137
Br16 -0.00028 -0.00052 -0.00092
Br17 0.00061 0.00000 0.00087
Br18 -0.00203 0.01678 0.05807
Br19 -0.00020 0.00111 -0.00048
Br20 -0.00050 0.00024 0.00016
Br21 0.00007 -0.00204 -0.00066
Br22 -0.00075 0.00011 -0.00076
Br23 0.00050 0.00048 -0.00052
Br24 -0.00063 0.00030 0.00147
Br25 -0.00076 0.00030 0.00157
Br26 0.00037 0.00145 -0.00166
Br27 -0.00021 0.00048 0.00140
Br28 0.00014 0.00432 -0.00476
Br29 -0.00008 0.00159 -0.00177
Br30 0.00057 0.00154 -0.00315
Br31 -0.00012 -0.00004 0.00001
Br32 0.00013 0.00141 -0.00006
Br33 -0.00002 0.00002 -0.00033
Br34 0.00029 -0.00112 0.00067
Br35 0.00089 -0.00019 0.00022
Br36 0.00062 0.00045 -0.00016
Br37 0.00049 0.00315 -0.00177
Br38 -0.00016 0.00151 -0.00432
Br39 0.00027 0.00052 -0.00034
Br40 -0.00019 -0.00078 0.00014
Br41 0.00049 -0.00102 -0.00004
Br42 0.00013 -0.00276 0.00182
Pb1 -0.00004 0.00276 0.00156
Pb2 -0.00001 -0.00024 -0.00240
Pb3 -0.00012 0.00019 0.00010
Pb4 0.00020 -0.02129 -0.04441
Pb5 -0.00017 -0.00386 0.00051
Pb6 0.00002 0.00180 -0.00228

Br19 moved by 0.01500 -0.00001 0.00005; energy -229502.542676
B1 0.00042 -0.00038 -0.00108
B2 -0.00045 0.00014 0.00007
B3 -0.00134 0.00110 0.00008
B4 0.00043 0.00020 0.00058
B5 -0.00243 0.00116 -0.00169
B6 0.00110 0.00119 -0.00038
Cu1 0.00038 -0.00033 -0.00002
Cu2 0.00051 0.00020 -0.00005
Cu3 0.00004 -0.00118 0.00037
Cu4 0.02646 -0.01939 -0.02766
Cu5 0.00583 0.00154 -0.00158
Cu6 0.00064 -0.00006 -0.00107
Br1 0.00003 -0.00042 0.00015
Br2 0.00066 0.00040 0.00044
Br3 -0.00096 -0.00087 0.00057
Br4 -0.00018 -0.00117 0.00047
Br5 0.00049 -0.00067 -0.00121
Br6 0.00099 -0.00042 0.00044
Br7 -0.00011 -0.00043 0.00082
Br8 0.00044 0.00002 0.00053
Br9 -0.00030 -0.00067 -0.00109
Br10 0.00009 -0.00128 -0.00020
Br11 -0.00030 -0.00041 0.00089
Br12 0.00065 -0.00049 -0.00152
Br13 0.00010 -0.00136 0.00108
Br14 0.00034 0.00061 -0.00037
Br15 -0.00009 0.00023 -0.00071
Br16 -0.00049 0.00032 -0.00069
Br17 0.00059 -0.00017 0.00063
Br18 0.00054 0.00102 -0.00094
Br19 -0.04257 0.02752 0.03204
Br20 -0.00053 0.00042 0.00021
Br21 -0.00005 -0.00199 0.00001
Br22 -0.00065 0.00002 -0.00064
Br23 0.00049 0.00044 -0.00054
Br24 -0.00061 -0.00055 0.00077
Br25 -0.00131 0.00183 0.00327
Br26 0.00291 -0.00581 0.00053
Br27 0.00698 0.00456 -0.00718
Br28 0.00015 0.00026 -0.00065
Br29 -0.00052 -0.00192 -0.00022
Br30 -0.00051 -0.00088 0.00038
Br31 0.00009 0.00070 0.00044
Br32 0.00012 0.00105 -0.00109
Br33 0.00004 -0.00025 -0.00019
Br34 0.00027 -0.00119 0.00075
Br35 0.00056 -0.00009 0.00083
Br36 0.00032 0.00012 0.00018
Br37 0.00051 0.00287 -0.00102
Br38 -0.00021 0.00054 0.00141
Br39 -0.00121 0.00071 -0.00033
Br40 0.00160 -0.00658 0.00120
Br41 0.00047 -0.00134 0.00014
Br42 -0.00001 0.00023 0.00152
Pb1 0.00000 0.00091 0.00112
Pb2 -0.00005 0.00018 0.00043
Pb3 -0.00011 0.00036 0.00018
Pb4 -0.00003 -0.00029 0.00042
Pb5 -0.00022 -0.00105 -0.00081
Pb6 0.00002 0.00077 -0.00004

Br19 moved by -0.01500 0.00001 -0.00005; energy -229502.542689
B1 0.00027 -0.00043 -0.00119
B2 -0.00032 0.00005 0.00036
B3 -0.00134 0.00100 -0.00005
B4 0.00055 -0.00050 -0.00057
B5 -0.00235 0.00093 -0.00198
B6 0.00125 0.00087 -0.00037
Cu1 0.00043 -0.00079 -0.00007
Cu2 0.00054 -0.00036 0.00008
Cu3 0.00011 0.00034 -0.00009
Cu4 -0.02576 0.01971 0.02564
Cu5 -0.00564 -0.00134 0.00148
Cu6 -0.00021 -0.00012 -0.00001
Br1 -0.00007 -0.00041 -0.00015
Br2 0.00068 0.00031 0.00039
Br3 -0.00105 -0.00072 0.00048
Br4 -0.00017 -0.00118 0.00069
Br5 0.00068 -0.00083 -0.00121
Br6 0.00105 -0.00019 0.00050
Br7 -0.00009 -0.00039 0.00088
Br8 0.00040 0.00000 0.00060
Br9 -0.00030 -0.00066 -0.00100
Br10 0.00009 -0.00135 -0.00018
Br11 -0.00036 -0.00020 0.00094
Br12 0.00066 -0.00030 -0.00157
Br13 0.00002 -0.00120 0.00088
Br14 0.00034 0.00043 -0.00026
Br15 -0.00025 0.00041 -0.00019
Br16 0.00014 0.00076 -0.00016
Br17 0.00049 0.00016 0.00061
Br18 0.00054 0.00111 -0.00081
Br19 0.04106 -0.02386 -0.03135
Br20 -0.00052 0.00039 0.00027
Br21 -0.00007 -0.00197 0.00010
Br22 -0.00061 -0.00008 -0.00060
Br23 0.00049 0.00044 -0.00047
Br24 -0.00061 -0.00060 0.00096
Br25 -0.00028 -0.00125 0.00005
Br26 -0.00225 0.00866 -0.00371
Br27 -0.00756 -0.00340 0.00992
Br28 0.00014 0.00033 -0.00050
Br29 -0.00053 -0.00188 -0.00025
Br30 -0.00054 -0.00078 0.00046
Br31 -0.00002 -0.00071 -0.00084
Br32 0.00012 0.00105 -0.00112
Br33 -0.00018 0.00009 -0.00018
Br34 0.00028 -0.00114 0.00077
Br35 0.00049 -0.00004 0.00106
Br36 0.00032 0.00014 0.00020
Br37 0.00050 0.00292 -0.00090
Br38 -0.00021 0.00059 0.00155
Br39 0.00167 0.00042 -0.00006
Br40 -0.00205 0.00515 -0.00059
Br41 0.00047 -0.00082 -0.00001
Br42 -0.00001 0.00028 0.00158
Pb1 0.00001 0.00091 0.00090
Pb2 -0.00005 0.00033 -0.00009
Pb3 -0.00011 0.00048 0.00000
Pb4 -0.00002 -0.00047 0.00020
Pb5 -0.00021 -0.00111 -0.00107
Pb6 0.00001 0.00081 0.00001

Br19 moved by -0.00057 0.01499 -0.00004; energy -229502.542332
B1 0.00004 0.00006 -0.00117
B2 -0.00017 -0.00021 0.00049
B3 -0.00176 0.00058 0.00036
B4 0.00093 0.00116 -0.00016
B5 -0.00244 0.00057 -0.00204
B6 0.00124 0.00066 -0.00055
Cu1 0.00063 -0.00155 -0.00009
Cu2 0.00071 -0.00109 0.00014
Cu3 0.00006 -0.00017 -0.00067
Cu4 -0.02041 0.02078 0.01684
Cu5 0.00150 0.04226 -0.02891
Cu6 0.00005 -0.00107 0.00020
Br1 -0.00009 -0.00039 -0.00019
Br2 0.00062 0.00045 0.00040
Br3 -0.00101 -0.00074 0.00051
Br4 -0.00018 -0.00123 0.00050
Br5 0.00075 -0.00088 -0.00119
Br6 0.00112 0.00006 0.00051
Br7 -0.00008 -0.00048 0.00082
Br8 0.00044 0.00008 0.00056
Br9 -0.00030 -0.00066 -0.00097
Br10 0.00009 -0.00136 -0.00019
Br11 -0.00043 0.00013 0.00096
Br12 0.00060 0.00001 -0.00156
Br13 0.00012 -0.00105 0.00093
Br14 0.00034 0.00049 -0.00038
Br15 -0.00023 0.00012 -0.00041
Br16 -0.00026 0.00013 -0.00196
Br17 0.00043 0.00014 0.00065
Br18 0.00054 0.00108 -0.00081
Br19 0.02640 -0.08903 0.01312
Br20 -0.00044 0.00009 0.00029
Br21 0.00006 -0.00193 -0.00020
Br22 -0.00043 -0.00017 -0.00059
Br23 0.00049 0.00040 -0.00057
Br24 -0.00061 -0.00060 0.00079
Br25 0.00064 0.00218 0.00451
Br26 -0.00523 0.01743 -0.00195
Br27 0.00353 -0.00620 -0.00455
Br28 0.00014 0.00027 -0.00058
Br29 -0.00049 -0.00183 -0.00007
Br30 -0.00060 -0.00060 0.00044
Br31 0.00037 0.00042 0.00142
Br32 0.00012 0.00108 -0.00111
Br33 -0.00030 0.00071 -0.00028
Br34 0.00034 -0.00100 0.00075
Br35 0.00046 0.00003 0.00117
Br36 0.00059 0.00050 0.00003
Br37 0.00051 0.00294 -0.00098
Br38 -0.00021 0.00064 0.00153
Br39 0.00010 -0.00017 -0.00061
Br40 -0.00806 0.01606 0.00234
Br41 0.00020 -0.00034 0.00016
Br42 -0.00001 0.00031 0.00160
Pb1 0.00001 0.00090 0.00084
Pb2 -0.00005 0.00035 0.00029
Pb3 -0.00011 0.00050 0.00020
Pb4 -0.00002 -0.00041 0.00017
Pb5 -0.00022 -0.00116 -0.00085
Pb6 0.00001 0.00074 0.00005

Br19 moved by 0.00057 -0.01499 0.00004; energy -229502.542307
B1 0.00065 -0.00087 -0.00110
B2 -0.00060 0.00038 -0.00005
B3 -0.00093 0.00152 -0.00032
B4 0.00006 -0.00142 0.00016
B5 -0.00234 0.00153 -0.00161
B6 0.00111 0.00140 -0.00019
Cu1 0.00018 0.00042 0.00000
Cu2 0.00034 0.00093 -0.00012
Cu3 0.00011 -0.00073 0.00094
Cu4 0.02082 -0.01981 -0.01835
Cu5 -0.00122 -0.03939 0.02639
Cu6 0.00038 0.00089 -0.00130
Br1 0.00004 -0.00044 0.00019
Br2 0.00072 0.00026 0.00042
Br3 -0.00100 -0.00085 0.00053
Br4 -0.00017 -0.00112 0.00065
Br5 0.00041 -0.00060 -0.00122
Br6 0.00092 -0.00067 0.00043
Br7 -0.00013 -0.00035 0.00088
Br8 0.00040 -0.00005 0.00056
Br9 -0.00030 -0.00067 -0.00112
Br10 0.00009 -0.00127 -0.00020
Br11 -0.00023 -0.00074 0.00087
Br12 0.00072 -0.00079 -0.00153
Br13 0.00000 -0.00152 0.00102
Br14 0.00034 0.00055 -0.00026
Br15 -0.00011 0.00052 -0.00049
Br16 -0.00009 0.00095 0.00112
Br17 0.00064 -0.00015 0.00059
Br18 0.00054 0.00105 -0.00094
Br19 -0.02776 0.08934 -0.01087
Br20 -0.00061 0.00072 0.00019
Br21 -0.00018 -0.00203 0.00031
Br22 -0.00083 0.00011 -0.00066
Br23 0.00049 0.00049 -0.00044
Br24 -0.00061 -0.00054 0.00093
Br25 -0.00225 -0.00158 -0.00119
Br26 0.00613 -0.01481 -0.00127
Br27 -0.00401 0.00717 0.00763
Br28 0.00014 0.00031 -0.00058
Br29 -0.00056 -0.00197 -0.00040
Br30 -0.00045 -0.00106 0.00040
Br31 -0.00027 -0.00042 -0.00177
Br32 0.00012 0.00102 -0.00110
Br33 0.00016 -0.00087 -0.00009
Br34 0.00020 -0.00134 0.00076
Br35 0.00059 -0.00015 0.00072
Br36 0.00005 -0.00024 0.00034
Br37 0.00050 0.00286 -0.00094
Br38 -0.00021 0.00050 0.00143
Br39 0.00036 0.00134 0.00019
Br40 0.00731 -0.01710 -0.00163
Br41 0.00074 -0.00181 -0.00002
Br42 -0.00001 0.00020 0.00150
Pb1 0.00000 0.00091 0.00118
Pb2 -0.00005 0.00016 0.00005
Pb3 -0.00011 0.00034 -0.00001
Pb4 -0.00003 -0.00035 0.00045
Pb5 -0.00022 -0.00101 -0.00103
Pb6 0.00002 0.00084 -0.00007

Br19 moved by -0.00027 -0.00364 0.01455; energy -229502.542309
B1 0.00026 -0.00042 -0.00144
B2 -0.00049 0.00021 0.00014
B3 -0.00112 0.00127 -0.00018
B4 0.00096 -0.00011 -0.00074
B5 -0.00239 0.00091 -0.00192
B6 0.00123 0.00092 -0.00038
Cu1 0.00036 -0.00045 -0.00001
Cu2 0.00047 0.00007 0.00005
Cu3 -0.00017 -0.00075 0.00126
Cu4 -0.01984 0.01468 0.02786
Cu5 -0.00295 -0.03730 0.03636
Cu6 0.00002 -0.00009 0.00015
Br1 -0.00002 -0.00041 0.00000
Br2 0.00071 0.00026 0.00041
Br3 -0.00105 -0.00072 0.00049
Br4 -0.00018 -0.00117 0.00070
Br5 0.00051 -0.00067 -0.00118
Br6 0.00104 -0.00023 0.00050
Br7 -0.00005 -0.00039 0.00104
Br8 0.00043 0.00004 0.00056
Br9 -0.00030 -0.00064 -0.00098
Br10 0.00009 -0.00133 -0.00013
Br11 -0.00032 -0.00038 0.00093
Br12 0.00067 -0.00042 -0.00157
Br13 0.00012 -0.00124 0.00074
Br14 0.00034 0.00043 -0.00019
Br15 -0.00039 0.00037 -0.00011
Br16 -0.00009 0.00007 0.00293
Br17 0.00059 0.00013 0.00058
Br18 0.00054 0.00112 -0.00079
Br19 0.02480 0.03361 -0.08432
Br20 -0.00054 0.00049 0.00024
Br21 -0.00013 -0.00200 0.00021
Br22 -0.00058 -0.00012 -0.00051
Br23 0.00049 0.00046 -0.00040
Br24 -0.00061 -0.00062 0.00101
Br25 0.00017 0.00272 0.00280
Br26 0.00227 -0.00048 -0.00567
Br27 -0.00970 -0.00403 0.02355
Br28 0.00014 0.00031 -0.00046
Br29 -0.00054 -0.00189 -0.00026
Br30 -0.00052 -0.00084 0.00048
Br31 0.00050 0.00070 0.00166
Br32 0.00012 0.00105 -0.00107
Br33 -0.00005 -0.00024 -0.00012
Br34 0.00023 -0.00124 0.00076
Br35 0.00051 -0.00003 0.00100
Br36 0.00017 -0.00007 0.00030
Br37 0.00050 0.00291 -0.00087
Br38 -0.00021 0.00056 0.00158
Br39 0.00030 0.00038 -0.00138
Br40 0.00356 -0.00558 -0.00444
Br41 0.00059 -0.00109 -0.00014
Br42 -0.00001 0.00027 0.00161
Pb1 0.00001 0.00088 0.00086
Pb2 -0.00005 0.00035 -0.00021
Pb3 -0.00011 0.00048 -0.00017
Pb4 -0.00002 -0.00046 0.00014
Pb5 -0.00022 -0.00106 -0.00116
Pb6 0.00001 0.00082 -0.00011

Br19 moved by 0.00027 0.00364 -0.01455; energy -229502.542315
B1 0.00042 -0.00038 -0.00085
B2 -0.00029 -0.00002 0.00029
B3 -0.00156 0.00082 0.00021
B4 0.00005 -0.00014 0.00073
B5 -0.00239 0.00118 -0.00175
B6 0.00112 0.00114 -0.00037
Cu1 0.00045 -0.00067 -0.00008
Cu2 0.00058 -0.00022 -0.00002
Cu3 0.00032 -0.00009 -0.00098
Cu4 0.02005 -0.01392 -0.02888
Cu5 0.00333 0.04042 -0.03836
Cu6 0.00041 -0.00010 -0.00124
Br1 -0.00002 -0.00042 0.00000
Br2 0.00063 0.00045 0.00042
Br3 -0.00096 -0.00087 0.00056
Br4 -0.00017 -0.00118 0.00046
Br5 0.00066 -0.00083 -0.00123
Br6 0.00101 -0.00037 0.00044
Br7 -0.00015 -0.00044 0.00067
Br8 0.00041 -0.00001 0.00057
Br9 -0.00030 -0.00069 -0.00111
Br10 0.00009 -0.00131 -0.00026
Br11 -0.00034 -0.00024 0.00089
Br12 0.00065 -0.00037 -0.00152
Br13 0.00000 -0.00133 0.00121
Br14 0.00034 0.00061 -0.00044
Br15 0.00004 0.00027 -0.00078
Br16 -0.00027 0.00096 -0.00361
Br17 0.00049 -0.00014 0.00067
Br18 0.00054 0.00101 -0.00096
Br19 -0.02636 -0.03346 0.08590
Br20 -0.00052 0.00032 0.00025
Br21 0.00000 -0.00196 -0.00010
Br22 -0.00067 0.00005 -0.00073
Br23 0.00049 0.00043 -0.00061
Br24 -0.00061 -0.00053 0.00071
Br25 -0.00176 -0.00214 0.00056
Br26 -0.00159 0.00357 0.00245
Br27 0.00951 0.00524 -0.02108
Br28 0.00015 0.00027 -0.00069
Br29 -0.00051 -0.00191 -0.00021
Br30 -0.00053 -0.00082 0.00036
Br31 -0.00041 -0.00069 -0.00199
Br32 0.00012 0.00105 -0.00113
Br33 -0.00008 0.00007 -0.00025
Br34 0.00031 -0.00109 0.00076
Br35 0.00054 -0.00009 0.00088
Br36 0.00047 0.00034 0.00008
Br37 0.00051 0.00289 -0.00105
Br38 -0.00021 0.00057 0.00139
Br39 0.00016 0.00079 0.00100
Br40 -0.00408 0.00399 0.00515
Br41 0.00036 -0.00108 0.00028
Br42 -0.00001 0.00025 0.00149
Pb1 0.00000 0.00093 0.00115
Pb2 -0.00005 0.00016 0.00054
Pb3 -0.00011 0.00036 0.00034
Pb4 -0.00003 -0.00030 0.00047
Pb5 -0.00022 -0.00109 -0.00073
Pb6 0.00002 0.00076 0.00008

Br20 moved by 0.01500 -0.00001 0.00005; energy -229502.542735
B1 0.03517 -0.04462 -0.01698
B2 -0.00039 0.00008 0.00022
B3 -0.00126 0.00176 -0.00032
B4 0.00048 -0.00016 0.00003
B5 -0.00223 0.00199 -0.00149
B6 0.00119 0.00108 -0.00030
Cu1 0.00036 -0.00039 -0.00001
Cu2 0.00050 0.00007 -0.00002
Cu3 0.00007 -0.00024 0.00000
Cu4 -0.00011 0.00023 -0.00049
Cu5 0.00012 -0.00008 -0.00006
Cu6 0.00017 0.00008 -0.00032
Br1 -0.00002 -0.00041 -0.00001
Br2 0.00067 0.00037 0.00042
Br3 -0.00101 -0.00079 0.00050
Br4 -0.00016 -0.00117 0.00060
Br5 0.00059 -0.00080 -0.00120
Br6 0.00102 -0.00075 0.00020
Br7 -0.00742 0.00091 0.00294
Br8 0.00026 -0.00033 0.00071
Br9 -0.00053 -0.00085 -0.00133
Br10 0.00010 -0.00114 -0.00021
Br11 -0.00032 -0.00037 0.00092
Br12 0.00067 -0.00047 -0.00155
Br13 0.00005 -0.00133 0.00101
Br14 0.00041 0.00055 -0.00021
Br15 -0.00017 0.00032 -0.00046
Br16 -0.00018 0.00053 -0.00042
Br17 0.00053 0.00000 0.00061
Br18 0.00054 0.00105 -0.00091
Br19 -0.00025 0.00125 -0.00038
Br20 -0.03398 0.06295 0.01054
Br21 -0.00005 -0.00201 0.00012
Br22 0.00283 -0.01938 0.00327
Br23 0.00233 0.00082 -0.00089
Br24 -0.00058 -0.00052 0.00090
Br25 -0.00093 0.00024 0.00199
Br26 0.00035 0.00156 -0.00156
Br27 -0.00018 0.00094 0.00126
Br28 0.00014 0.00023 -0.00056
Br29 -0.00054 -0.00191 -0.00028
Br30 -0.00052 -0.00086 0.00040
Br31 0.00005 0.00001 -0.00020
Br32 0.00012 0.00106 -0.00114
Br33 -0.00005 -0.00017 -0.00021
Br34 0.00021 -0.00148 0.00071
Br35 0.00056 -0.00020 0.00071
Br36 0.00115 -0.00085 0.00037
Br37 0.00051 0.00283 -0.00095
Br38 -0.00021 0.00042 0.00145
Br39 0.00032 0.00082 -0.00011
Br40 -0.00029 -0.00067 0.00030
Br41 0.00050 -0.00115 0.00004
Br42 -0.00003 0.00029 0.00137
Pb1 0.00003 0.00088 0.00147
Pb2 -0.00006 0.00028 0.00013
Pb3 -0.00029 -0.00002 -0.00004
Pb4 -0.00003 -0.00029 0.00038
Pb5 -0.00022 -0.00088 -0.00107
Pb6 0.00001 0.00066 0.00007

Br20 moved by -0.01500 0.00001 -0.00005; energy -229502.542746
B1 -0.03526 0.04392 0.01476
B2 -0.00039 0.00011 0.00021
B3 -0.00143 0.00031 0.00035
B4 0.00052 -0.00011 -0.00003
B5 -0.00256 0.00009 -0.00217
B6 0.00115 0.00099 -0.00045
Cu1 0.00045 -0.00074 -0.00008
Cu2 0.00055 -0.00023 0.00005
Cu3 0.00008 -0.00061 0.00028
Cu4 -0.00033 0.00114 -0.00020
Cu5 0.00010 0.00054 -0.00024
Cu6 0.00026 -0.00026 -0.00077
Br1 -0.00002 -0.00041 0.00002
Br2 0.00067 0.00034 0.00041
Br3 -0.00099 -0.00081 0.00054
Br4 -0.00018 -0.00118 0.00056
Br5 0.00058 -0.00071 -0.00122
Br6 0.00103 0.00014 0.00075
Br7 0.00720 -0.00157 -0.00109
Br8 0.00058 0.00036 0.00042
Br9 -0.00006 -0.00047 -0.00075
Br10 0.00008 -0.00149 -0.00016
Br11 -0.00034 -0.00024 0.00091
Br12 0.00064 -0.00032 -0.00154
Br13 0.00007 -0.00124 0.00094
Br14 0.00027 0.00049 -0.00042
Br15 -0.00018 0.00032 -0.00043
Br16 -0.00018 0.00053 -0.00041
Br17 0.00054 -0.00002 0.00063
Br18 0.00054 0.00109 -0.00084
Br19 -0.00024 0.00108 -0.00040
Br20 0.03393 -0.06228 -0.01023
Br21 -0.00008 -0.00194 -0.00002
Br22 -0.00426 0.01911 -0.00445
Br23 -0.00136 0.00007 -0.00021
Br24 -0.00064 -0.00063 0.00082
Br25 -0.00068 0.00038 0.00140
Br26 0.00037 0.00141 -0.00163
Br27 -0.00028 0.00014 0.00170
Br28 0.00014 0.00035 -0.00060
Br29 -0.00051 -0.00189 -0.00019
Br30 -0.00053 -0.00080 0.00044
Br31 0.00003 -0.00003 -0.00019
Br32 0.00011 0.00105 -0.00107
Br33 -0.00009 0.00001 -0.00016
Br34 0.00033 -0.00085 0.00081
Br35 0.00049 0.00007 0.00118
Br36 -0.00052 0.00116 0.00000
Br37 0.00050 0.00297 -0.00098
Br38 -0.00022 0.00072 0.00151
Br39 0.00014 0.00029 -0.00024
Br40 -0.00024 -0.00081 0.00035
Br41 0.00045 -0.00102 0.00011
Br42 0.00001 0.00023 0.00173
Pb1 -0.00002 0.00093 0.00054
Pb2 -0.00004 0.00023 0.00021
Pb3 0.00007 0.00089 0.00022
Pb4 -0.00002 -0.00048 0.00024
Pb5 -0.00022 -0.00128 -0.00080
Pb6 0.00002 0.00093 -0.00011

Br20 moved by -0.00057 0.01499 -0.00004; energy -229502.541120
B1 -0.04282 0.19358 0.05268
B2 -0.00050 0.00017 -0.00004
B3 -0.00271 -0.00066 0.00162
B4 0.00063 -0.00004 -0.00023
B5 -0.00323 -0.00155 -0.00220
B6 0.00100 0.00078 -0.00096
Cu1 0.00056 -0.00123 -0.00020
Cu2 0.00062 -0.00055 0.00009
Cu3 0.00007 -0.00085 0.00048
Cu4 -0.00047 0.00179 -0.00003
Cu5 0.00001 0.00134 -0.00062
Cu6 0.00062 -0.00071 -0.00128
Br1 0.00000 -0.00041 0.00025
Br2 0.00068 0.00030 0.00042
Br3 -0.00091 -0.00087 0.00066
Br4 -0.00017 -0.00121 0.00050
Br5 0.00055 -0.00065 -0.00121
Br6 0.00121 0.00080 0.00117
Br7 -0.00114 0.01571 0.02115
Br8 0.00100 0.00101 -0.00002
Br9 -0.00027 0.00029 0.00026
Br10 0.00013 -0.00186 0.00094
Br11 -0.00036 -0.00007 0.00090
Br12 0.00060 -0.00014 -0.00151
Br13 0.00011 -0.00116 0.00086
Br14 0.00037 0.00019 -0.00093
Br15 -0.00023 0.00032 -0.00030
Br16 -0.00019 0.00054 -0.00038
Br17 0.00062 -0.00010 0.00074
Br18 0.00053 0.00118 -0.00069
Br19 -0.00023 0.00085 -0.00038
Br20 0.06089 -0.24596 -0.06654
Br21 0.00000 -0.00191 -0.00035
Br22 -0.01750 0.03135 -0.00583
Br23 0.00092 -0.00108 -0.00347
Br24 -0.00060 -0.00088 0.00062
Br25 -0.00059 0.00042 0.00114
Br26 0.00036 0.00134 -0.00166
Br27 -0.00017 0.00031 0.00108
Br28 0.00014 0.00062 -0.00070
Br29 -0.00040 -0.00182 0.00010
Br30 -0.00056 -0.00062 0.00055
Br31 -0.00002 -0.00012 -0.00013
Br32 0.00013 0.00115 -0.00067
Br33 -0.00016 0.00029 -0.00003
Br34 0.00086 0.00013 0.00086
Br35 0.00052 0.00028 0.00115
Br36 0.00009 0.00383 -0.00080
Br37 0.00051 0.00312 -0.00112
Br38 -0.00023 0.00136 0.00156
Br39 0.00005 0.00054 0.00103
Br40 -0.00014 -0.00100 0.00041
Br41 0.00041 -0.00081 0.00012
Br42 -0.00001 0.00030 0.00249
Pb1 0.00003 -0.00002 -0.00125
Pb2 -0.00005 0.00023 0.00033
Pb3 -0.00027 0.00376 0.00079
Pb4 -0.00001 -0.00100 -0.00007
Pb5 -0.00021 -0.00194 -0.00022
Pb6 0.00000 0.00135 -0.00111

Br20 moved by 0.00057 -0.01499 0.00004; energy -229502.541030
B1 0.04810 -0.20899 -0.06063
B2 -0.00028 0.00002 0.00047
B3 0.00001 0.00274 -0.00156
B4 0.00036 -0.00022 0.00024
B5 -0.00155 0.00363 -0.00147
B6 0.00135 0.00129 0.00021
Cu1 0.00024 0.00010 0.00011
Cu2 0.00043 0.00039 -0.00006
Cu3 0.00008 0.00000 -0.00021
Cu4 0.00003 -0.00044 -0.00065
Cu5 0.00021 -0.00086 0.00033
Cu6 -0.00019 0.00053 0.00019
Br1 -0.00004 -0.00043 -0.00025
Br2 0.00066 0.00041 0.00041
Br3 -0.00109 -0.00073 0.00038
Br4 -0.00017 -0.00114 0.00065
Br5 0.00062 -0.00085 -0.00120
Br6 0.00083 -0.00140 -0.00023
Br7 0.00096 -0.01675 -0.01981
Br8 -0.00016 -0.00098 0.00115
Br9 -0.00033 -0.00161 -0.00234
Br10 0.00005 -0.00077 -0.00133
Br11 -0.00030 -0.00054 0.00092
Br12 0.00072 -0.00064 -0.00158
Br13 0.00000 -0.00141 0.00109
Br14 0.00031 0.00085 0.00029
Br15 -0.00011 0.00032 -0.00060
Br16 -0.00017 0.00052 -0.00045
Br17 0.00045 0.00008 0.00050
Br18 0.00054 0.00095 -0.00107
Br19 -0.00026 0.00148 -0.00040
Br20 -0.06704 0.26223 0.07285
Br21 -0.00013 -0.00203 0.00045
Br22 0.01677 -0.03221 0.00476
Br23 0.00005 0.00195 0.00250
Br24 -0.00062 -0.00027 0.00110
Br25 -0.00103 0.00021 0.00225
Br26 0.00036 0.00164 -0.00153
Br27 -0.00027 0.00079 0.00187
Br28 0.00015 -0.00004 -0.00045
Br29 -0.00065 -0.00198 -0.00058
Br30 -0.00049 -0.00104 0.00029
Br31 0.00011 0.00011 -0.00025
Br32 0.00011 0.00095 -0.00153
Br33 0.00002 -0.00045 -0.00033
Br34 -0.00031 -0.00244 0.00065
Br35 0.00053 -0.00040 0.00074
Br36 0.00052 -0.00342 0.00117
Br37 0.00050 0.00268 -0.00080
Br38 -0.00019 -0.00023 0.00140
Br39 0.00042 0.00056 -0.00139
Br40 -0.00038 -0.00047 0.00024
Br41 0.00053 -0.00136 0.00003
Br42 -0.00001 0.00022 0.00061
Pb1 -0.00002 0.00184 0.00326
Pb2 -0.00005 0.00027 0.00001
Pb3 0.00006 -0.00292 -0.00062
Pb4 -0.00004 0.00024 0.00070
Pb5 -0.00022 -0.00022 -0.00165
Pb6 0.00004 0.00023 0.00109

Br20 moved by -0.00027 -0.00364 0.01455; energy -229502.542729
B1 -0.00386 0.00541 0.02673
B2 -0.00052 0.00011 -0.00011
B3 -0.00150 0.00017 0.00031
B4 0.00058 -0.00014 -0.00019
B5 -0.00252 0.00144 -0.00118
B6 0.00108 0.00097 -0.00063
Cu1 0.00040 -0.00053 -0.00010
Cu2 0.00053 -0.00002 -0.00003
Cu3 0.00005 -0.00022 0.00006
Cu4 -0.00019 0.00078 -0.00044
Cu5 0.00015 -0.00015 -0.00019
Cu6 0.00022 0.00006 -0.00040
Br1 0.00003 -0.00039 0.00022
Br2 0.00067 0.00038 0.00046
Br3 -0.00096 -0.00085 0.00058
Br4 -0.00017 -0.00119 0.00067
Br5 0.00057 -0.00080 -0.00120
Br6 0.00103 -0.00047 0.00034
Br7 0.00021 0.01880 0.01053
Br8 0.00048 -0.00001 0.00043
Br9 -0.00014 -0.00010 -0.00059
Br10 0.00008 -0.00118 0.00017
Br11 -0.00033 -0.00032 0.00092
Br12 0.00065 -0.00041 -0.00151
Br13 0.00007 -0.00132 0.00100
Br14 0.00031 0.00034 -0.00004
Br15 -0.00021 0.00034 -0.00031
Br16 -0.00018 0.00055 -0.00040
Br17 0.00062 -0.00010 0.00073
Br18 0.00054 0.00109 -0.00082
Br19 -0.00028 0.00129 -0.00039
Br20 -0.00471 -0.00757 -0.03887
Br21 -0.00016 -0.00179 0.00001
Br22 0.00822 -0.01681 -0.00442
Br23 -0.00010 -0.00043 0.00389
Br24 -0.00060 -0.00103 0.00097
Br25 -0.00080 0.00036 0.00166
Br26 0.00036 0.00135 -0.00152
Br27 -0.00053 -0.00011 0.00218
Br28 0.00015 0.00029 -0.00071
Br29 -0.00047 -0.00187 -0.00009
Br30 -0.00053 -0.00076 0.00047
Br31 0.00000 -0.00006 -0.00013
Br32 0.00012 0.00112 -0.00089
Br33 -0.00007 -0.00012 -0.00019
Br34 0.00038 -0.00088 0.00078
Br35 0.00062 -0.00014 0.00046
Br36 0.00014 0.00083 0.00007
Br37 0.00051 0.00293 -0.00119
Br38 -0.00022 0.00083 0.00142
Br39 0.00052 0.00093 0.00001
Br40 -0.00031 -0.00067 0.00033
Br41 0.00048 -0.00113 0.00011
Br42 0.00000 0.00037 0.00181
Pb1 -0.00001 0.00024 0.00049
Pb2 -0.00005 0.00052 -0.00006
Pb3 -0.00009 0.00107 -0.00062
Pb4 -0.00002 -0.00056 0.00022
Pb5 -0.00022 -0.00119 -0.00033
Pb6 0.00002 0.00078 -0.00054

Br20 moved by 0.00027 0.00364 -0.01455; energy -229502.542725
B1 0.00418 -0.00489 -0.02837
B2 -0.00026 0.00008 0.00054
B3 -0.00124 0.00189 -0.00017
B4 0.00041 -0.00013 0.00019
B5 -0.00227 0.00063 -0.00248
B6 0.00127 0.00110 -0.00013
Cu1 0.00040 -0.00060 0.00001
Cu2 0.00052 -0.00014 0.00006
Cu3 0.00010 -0.00063 0.00021
Cu4 -0.00025 0.00059 -0.00023
Cu5 0.00007 0.00061 -0.00011
Cu6 0.00021 -0.00024 -0.00068
Br1 -0.00007 -0.00044 -0.00022
Br2 0.00067 0.00034 0.00037
Br3 -0.00104 -0.00075 0.00046
Br4 -0.00017 -0.00116 0.00049
Br5 0.00059 -0.00071 -0.00122
Br6 0.00102 -0.00013 0.00060
Br7 -0.00045 -0.01985 -0.00883
Br8 0.00037 0.00005 0.00069
Br9 -0.00046 -0.00122 -0.00150
Br10 0.00010 -0.00145 -0.00054
Br11 -0.00033 -0.00029 0.00090
Br12 0.00066 -0.00037 -0.00158
Br13 0.00005 -0.00124 0.00095
Br14 0.00037 0.00070 -0.00060
Br15 -0.00014 0.00030 -0.00059
Br16 -0.00018 0.00051 -0.00043
Br17 0.00046 0.00008 0.00052
Br18 0.00054 0.00104 -0.00092
Br19 -0.00021 0.00105 -0.00039
Br20 0.00402 0.00725 0.03899
Br21 0.00005 -0.00217 0.00006
Br22 -0.00944 0.01673 0.00305
Br23 0.00112 0.00134 -0.00507
Br24 -0.00062 -0.00012 0.00075
Br25 -0.00081 0.00026 0.00173
Br26 0.00036 0.00161 -0.00168
Br27 0.00006 0.00116 0.00084
Br28 0.00014 0.00030 -0.00044
Br29 -0.00058 -0.00193 -0.00038
Br30 -0.00052 -0.00090 0.00037
Br31 0.00008 0.00005 -0.00025
Br32 0.00012 0.00098 -0.00131
Br33 -0.00007 -0.00004 -0.00018
Br34 0.00018 -0.00142 0.00073
Br35 0.00043 0.00002 0.00142
Br36 0.00052 -0.00052 0.00022
Br37 0.00050 0.00287 -0.00073
Br38 -0.00021 0.00031 0.00154
Br39 -0.00006 0.00019 -0.00036
Br40 -0.00022 -0.00080 0.00032
Br41 0.00047 -0.00103 0.00004
Br42 -0.00002 0.00015 0.00129
Pb1 0.00002 0.00156 0.00152
Pb2 -0.00004 -0.00001 0.00039
Pb3 -0.00013 -0.00021 0.00077
Pb4 -0.00003 -0.00020 0.00040
Pb5 -0.00021 -0.00098 -0.00155
Pb6 0.00001 0.00081 0.00050

Br21 moved by 0.01500 -0.00001 0.00005; energy -229502.542705
B1 0.00019 -0.00060 -0.00162
B2 -0.00027 0.00020 0.00064
B3 0.03490 -0.01808 -0.04478
B4 0.00028 -0.00017 0.00044
B5 -0.00218 0.00112 -0.00232
B6 0.00132 0.00107 -0.00002
Cu1 0.00029 -0.00029 0.00018
Cu2 0.00048 0.00009 0.00007
Cu3 0.00007 -0.00038 0.00015
Cu4 -0.00020 0.00056 -0.00034
Cu5 0.00018 -0.00016 -0.00001
Cu6 0.00018 -0.00018 -0.00028
Br1 -0.00009 -0.00046 -0.00026
Br2 0.00069 0.00025 0.00034
Br3 -0.00109 -0.00071 0.00042
Br4 -0.00009 -0.00131 0.00023
Br5 0.00061 -0.00077 -0.00123
Br6 0.00101 -0.00028 0.00054
Br7 -0.00002 -0.00031 0.00127
Br8 0.00027 0.00001 0.00074
Br9 -0.00030 -0.00065 -0.00095
Br10 0.00009 -0.00155 -0.00024
Br11 -0.00034 -0.00041 0.00090
Br12 0.00069 -0.00050 -0.00162
Br13 0.00003 -0.00131 0.00099
Br14 0.00046 0.00037 -0.00059
Br15 -0.00008 0.00028 -0.00075
Br16 -0.00017 0.00052 -0.00048
Br17 0.00047 0.00006 0.00052
Br18 0.00055 0.00106 -0.00102
Br19 -0.00024 0.00129 -0.00043
Br20 -0.00051 0.00047 0.00015
Br21 -0.03910 0.01004 0.06484
Br22 -0.00052 -0.00012 -0.00048
Br23 0.00322 0.00146 -0.00034
Br24 -0.00049 -0.00089 -0.00030
Br25 -0.00082 0.00030 0.00172
Br26 0.00038 0.00150 -0.00163
Br27 -0.00027 0.00062 0.00152
Br28 0.00017 0.00050 -0.00072
Br29 -0.00060 -0.00193 -0.00048
Br30 -0.00051 -0.00089 0.00037
Br31 0.00015 0.00014 -0.00034
Br32 0.00012 0.00100 -0.00123
Br33 -0.00007 -0.00010 -0.00024
Br34 -0.00705 -0.00026 0.00049
Br35 0.00046 -0.00002 0.00124
Br36 0.00566 0.00400 -0.01924
Br37 0.00284 0.00438 -0.00130
Br38 -0.00016 0.00085 0.00133
Br39 0.00027 0.00088 -0.00055
Br40 -0.00026 -0.00068 0.00025
Br41 0.00050 -0.00113 -0.00020
Br42 -0.00001 0.00025 0.00156
Pb1 0.00001 0.00096 0.00079
Pb2 -0.00017 0.00028 0.00100
Pb3 -0.00035 0.00144 0.00064
Pb4 -0.00003 -0.00056 0.00065
Pb5 -0.00056 -0.00219 -0.00026
Pb6 0.00001 0.00097 0.00025

Br21 moved by -0.01500 0.00001 -0.00005; energy -229502.542711
B1 0.00049 -0.00021 -0.00067
B2 -0.00050 -0.00001 -0.00020
B3 -0.03686 0.02024 0.04496
B4 0.00070 -0.00009 -0.00043
B5 -0.00259 0.00098 -0.00137
B6 0.00103 0.00100 -0.00072
Cu1 0.00051 -0.00083 -0.00026
Cu2 0.00057 -0.00024 -0.00003
Cu3 0.00008 -0.00046 0.00013
Cu4 -0.00024 0.00080 -0.00035
Cu5 0.00004 0.00061 -0.00029
Cu6 0.00024 0.00000 -0.00081
Br1 0.00004 -0.00037 0.00026
Br2 0.00065 0.00046 0.00049
Br3 -0.00092 -0.00089 0.00062
Br4 -0.00025 -0.00105 0.00091
Br5 0.00056 -0.00073 -0.00119
Br6 0.00104 -0.00033 0.00040
Br7 -0.00019 -0.00052 0.00044
Br8 0.00057 0.00001 0.00041
Br9 -0.00030 -0.00068 -0.00114
Br10 0.00009 -0.00109 -0.00015
Br11 -0.00032 -0.00020 0.00092
Br12 0.00062 -0.00029 -0.00147
Br13 0.00008 -0.00125 0.00096
Br14 0.00023 0.00067 -0.00005
Br15 -0.00026 0.00036 -0.00016
Br16 -0.00019 0.00054 -0.00035
Br17 0.00061 -0.00007 0.00073
Br18 0.00053 0.00107 -0.00074
Br19 -0.00026 0.00105 -0.00035
Br20 -0.00054 0.00034 0.00033
Br21 0.03798 -0.01380 -0.06490
Br22 -0.00074 0.00005 -0.00076
Br23 -0.00221 -0.00068 -0.00070
Br24 -0.00073 -0.00028 0.00199
Br25 -0.00079 0.00033 0.00167
Br26 0.00034 0.00147 -0.00156
Br27 -0.00018 0.00047 0.00145
Br28 0.00011 0.00009 -0.00043
Br29 -0.00045 -0.00186 0.00000
Br30 -0.00053 -0.00077 0.00047
Br31 -0.00007 -0.00015 -0.00005
Br32 0.00012 0.00110 -0.00098
Br33 -0.00007 -0.00006 -0.00013
Br34 0.00763 -0.00222 0.00087
Br35 0.00059 -0.00010 0.00066
Br36 -0.00485 -0.00381 0.01986
Br37 -0.00183 0.00151 -0.00063
Br38 -0.00027 0.00030 0.00163
Br39 0.00019 0.00023 0.00018
Br40 -0.00027 -0.00079 0.00040
Br41 0.00045 -0.00104 0.00034
Br42 -0.00001 0.00027 0.00154
Pb1 0.00000 0.00086 0.00122
Pb2 0.00007 0.00023 -0.00064
Pb3 0.00013 -0.00057 -0.00047
Pb4 -0.00002 -0.00020 -0.00002
Pb5 0.00014 -0.00002 -0.00161
Pb6 0.00002 0.00062 -0.00027

Br21 moved by -0.00057 0.01499 -0.00004; energy -229502.542405
B1 0.00059 -0.00078 -0.00107
B2 -0.00047 0.00000 -0.00008
B3 -0.02185 0.04877 0.06165
B4 0.00061 -0.00013 -0.00025
B5 -0.00303 0.00030 -0.00097
B6 0.00107 0.00107 -0.00057
Cu1 0.00035 -0.00024 -0.00020
Cu2 0.00069 -0.00027 -0.00021
Cu3 0.00014 -0.00063 0.00007
Cu4 -0.00019 0.00056 -0.00035
Cu5 0.00011 0.00020 -0.00009
Cu6 0.00018 0.00021 -0.00051
Br1 0.00003 -0.00038 0.00018
Br2 0.00065 0.00044 0.00047
Br3 -0.00095 -0.00087 0.00059
Br4 -0.00016 -0.00109 0.00082
Br5 0.00053 -0.00064 -0.00115
Br6 0.00117 0.00006 0.00047
Br7 -0.00011 -0.00041 0.00075
Br8 0.00072 0.00032 -0.00004
Br9 -0.00029 -0.00064 -0.00119
Br10 0.00008 -0.00110 -0.00021
Br11 -0.00053 -0.00031 0.00119
Br12 0.00070 -0.00048 -0.00151
Br13 0.00004 -0.00119 0.00098
Br14 0.00043 0.00067 -0.00013
Br15 -0.00022 0.00035 -0.00027
Br16 -0.00018 0.00054 -0.00038
Br17 0.00058 -0.00005 0.00070
Br18 0.00054 0.00104 -0.00082
Br19 -0.00026 0.00121 -0.00039
Br20 -0.00056 0.00045 0.00046
Br21 0.01347 -0.07645 -0.07675
Br22 -0.00079 0.00016 -0.00078
Br23 0.00209 0.00571 0.00191
Br24 -0.00060 0.00044 0.00243
Br25 -0.00082 0.00038 0.00171
Br26 0.00034 0.00156 -0.00156
Br27 -0.00023 0.00057 0.00148
Br28 0.00017 0.00015 -0.00038
Br29 -0.00048 -0.00189 -0.00010
Br30 -0.00052 -0.00082 0.00044
Br31 -0.00002 -0.00008 -0.00010
Br32 0.00012 0.00109 -0.00103
Br33 -0.00008 -0.00015 -0.00016
Br34 -0.00027 0.01521 0.02564
Br35 0.00065 -0.00003 0.00055
Br36 0.00564 -0.00502 -0.00911
Br37 0.00176 0.00715 -0.00332
Br38 -0.00019 0.00006 0.00148
Br39 0.00025 0.00054 -0.00025
Br40 -0.00026 -0.00084 0.00036
Br41 0.00048 -0.00128 0.00002
Br42 -0.00001 0.00026 0.00146
Pb1 0.00000 0.00075 0.00146
Pb2 -0.00006 0.00030 -0.00043
Pb3 -0.00026 0.00091 0.00063
Pb4 -0.00003 -0.00014 0.00018
Pb5 -0.00075 0.00388 -0.00352
Pb6 0.00002 0.00061 -0.00015

Br21 moved by 0.00057 -0.01499 0.00004; energy -229502.542463
B1 0.00009 -0.00003 -0.00121
B2 -0.00031 0.00019 0.00053
B3 0.01885 -0.04739 -0.06056
B4 0.00037 -0.00014 0.00026
B5 -0.00175 0.00181 -0.00270
B6 0.00128 0.00100 -0.00017
Cu1 0.00045 -0.00088 0.00012
Cu2 0.00036 0.00012 0.00024
Cu3 0.00001 -0.00021 0.00020
Cu4 -0.00025 0.00080 -0.00034
Cu5 0.00012 0.00025 -0.00021
Cu6 0.00025 -0.00039 -0.00057
Br1 -0.00007 -0.00045 -0.00018
Br2 0.00069 0.00026 0.00036
Br3 -0.00106 -0.00073 0.00046
Br4 -0.00019 -0.00127 0.00032
Br5 0.00064 -0.00086 -0.00127
Br6 0.00087 -0.00068 0.00047
Br7 -0.00010 -0.00041 0.00097
Br8 0.00012 -0.00030 0.00117
Br9 -0.00030 -0.00069 -0.00090
Br10 0.00010 -0.00156 -0.00017
Br11 -0.00013 -0.00030 0.00063
Br12 0.00061 -0.00030 -0.00158
Br13 0.00007 -0.00137 0.00097
Br14 0.00025 0.00036 -0.00052
Br15 -0.00012 0.00029 -0.00063
Br16 -0.00017 0.00052 -0.00045
Br17 0.00049 0.00003 0.00054
Br18 0.00053 0.00110 -0.00093
Br19 -0.00023 0.00112 -0.00039
Br20 -0.00049 0.00034 0.00003
Br21 -0.01335 0.07283 0.07580
Br22 -0.00046 -0.00023 -0.00046
Br23 -0.00116 -0.00501 -0.00301
Br24 -0.00062 -0.00160 -0.00079
Br25 -0.00080 0.00025 0.00168
Br26 0.00038 0.00141 -0.00163
Br27 -0.00023 0.00052 0.00149
Br28 0.00011 0.00045 -0.00073
Br29 -0.00057 -0.00191 -0.00038
Br30 -0.00052 -0.00084 0.00040
Br31 0.00011 0.00007 -0.00029
Br32 0.00012 0.00101 -0.00118
Br33 -0.00006 -0.00001 -0.00021
Br34 0.00084 -0.01723 -0.02357
Br35 0.00041 -0.00009 0.00134
Br36 -0.00492 0.00537 0.00930
Br37 -0.00071 -0.00122 0.00136
Br38 -0.00024 0.00104 0.00150
Br39 0.00021 0.00057 -0.00012
Br40 -0.00027 -0.00063 0.00029
Br41 0.00047 -0.00089 0.00011
Br42 -0.00001 0.00024 0.00164
Pb1 0.00001 0.00109 0.00056
Pb2 -0.00004 0.00020 0.00081
Pb3 0.00005 -0.00005 -0.00045
Pb4 -0.00002 -0.00061 0.00043
Pb5 0.00030 -0.00596 0.00144
Pb6 0.00001 0.00099 0.00013

Br21 moved by -0.00027 -0.00364 0.01455; energy -229502.541584
B1 0.00075 0.00083 0.00104
B2 -0.00078 -0.00019 -0.00110
B3 -0.04263 0.04657 0.16319
B4 0.00119 -0.00020 -0.00152
B5 -0.00406 0.00017 0.00134
B6 0.00059 0.00098 -0.00170
Cu1 0.00073 -0.00110 -0.00082
Cu2 0.00079 -0.00068 -0.00028
Cu3 0.00014 -0.00067 0.00004
Cu4 -0.00025 0.00091 -0.00040
Cu5 0.00001 0.00119 -0.00051
Cu6 0.00027 0.00042 -0.00132
Br1 0.00018 -0.00028 0.00084
Br2 0.00061 0.00066 0.00062
Br3 -0.00067 -0.00117 0.00094
Br4 -0.00021 -0.00095 0.00134
Br5 0.00048 -0.00061 -0.00110
Br6 0.00129 -0.00012 0.00010
Br7 -0.00039 -0.00076 -0.00080
Br8 0.00109 0.00110 -0.00082
Br9 -0.00030 -0.00079 -0.00157
Br10 0.00007 -0.00090 -0.00005
Br11 -0.00048 -0.00004 0.00112
Br12 0.00058 -0.00014 -0.00130
Br13 0.00011 -0.00113 0.00094
Br14 0.00029 0.00072 0.00058
Br15 -0.00050 0.00048 0.00050
Br16 -0.00020 0.00071 -0.00015
Br17 0.00078 -0.00024 0.00097
Br18 0.00053 0.00113 -0.00016
Br19 -0.00029 0.00090 -0.00030
Br20 -0.00046 0.00001 0.00009
Br21 0.06338 -0.05897 -0.20966
Br22 -0.00088 0.00005 -0.00109
Br23 0.00028 0.00285 0.00089
Br24 -0.00105 0.00072 0.00499
Br25 -0.00078 0.00040 0.00163
Br26 0.00030 0.00150 -0.00146
Br27 -0.00013 0.00037 0.00141
Br28 0.00010 0.00005 0.00102
Br29 -0.00026 -0.00177 0.00069
Br30 -0.00055 -0.00066 0.00060
Br31 -0.00029 -0.00044 0.00027
Br32 0.00012 0.00116 -0.00069
Br33 -0.00008 -0.00012 -0.00001
Br34 -0.00119 0.01511 0.01035
Br35 0.00100 -0.00012 -0.00070
Br36 -0.01918 -0.00325 0.03475
Br37 -0.00004 -0.00205 0.00002
Br38 -0.00018 -0.00216 0.00261
Br39 0.00023 -0.00004 0.00038
Br40 -0.00026 -0.00098 0.00055
Br41 0.00018 -0.00102 0.00065
Br42 -0.00001 -0.00010 0.00149
Pb1 -0.00002 0.00128 0.00218
Pb2 0.00004 -0.00002 -0.00155
Pb3 -0.00001 -0.00100 -0.00189
Pb4 -0.00004 0.00051 -0.00148
Pb5 0.00010 0.00134 -0.00477
Pb6 0.00003 0.00059 -0.00093

Br21 moved by 0.00027 0.00364 -0.01455; energy -229502.541611
B1 -0.00005 -0.00168 -0.00334
B2 0.00001 0.00038 0.00154
B3 0.03651 -0.03950 -0.15373
B4 -0.00021 -0.00005 0.00154
B5 -0.00070 0.00192 -0.00504
B6 0.00177 0.00108 0.00097
Cu1 0.00007 -0.00002 0.00074
Cu2 0.00026 0.00053 0.00032
Cu3 0.00001 -0.00017 0.00023
Cu4 -0.00019 0.00045 -0.00028
Cu5 0.00021 -0.00073 0.00022
Cu6 0.00016 -0.00061 0.00024
Br1 -0.00023 -0.00055 -0.00085
Br2 0.00073 0.00005 0.00021
Br3 -0.00134 -0.00042 0.00010
Br4 -0.00013 -0.00141 -0.00019
Br5 0.00069 -0.00089 -0.00132
Br6 0.00075 -0.00048 0.00084
Br7 0.00019 -0.00005 0.00253
Br8 -0.00026 -0.00108 0.00196
Br9 -0.00029 -0.00054 -0.00052
Br10 0.00011 -0.00172 -0.00033
Br11 -0.00017 -0.00058 0.00070
Br12 0.00074 -0.00065 -0.00180
Br13 0.00001 -0.00143 0.00101
Br14 0.00040 0.00031 -0.00119
Br15 0.00016 0.00016 -0.00142
Br16 -0.00015 0.00034 -0.00068
Br17 0.00030 0.00023 0.00027
Br18 0.00054 0.00100 -0.00160
Br19 -0.00021 0.00143 -0.00048
Br20 -0.00060 0.00082 0.00042
Br21 -0.05946 0.04993 0.19971
Br22 -0.00039 -0.00010 -0.00015
Br23 0.00072 -0.00192 -0.00184
Br24 -0.00016 -0.00193 -0.00341
Br25 -0.00083 0.00023 0.00176
Br26 0.00043 0.00147 -0.00173
Br27 -0.00033 0.00072 0.00156
Br28 0.00019 0.00052 -0.00221
Br29 -0.00079 -0.00203 -0.00118
Br30 -0.00050 -0.00100 0.00024
Br31 0.00038 0.00043 -0.00066
Br32 0.00012 0.00094 -0.00151
Br33 -0.00006 -0.00004 -0.00036
Br34 0.00169 -0.01736 -0.00893
Br35 0.00005 0.00001 0.00261
Br36 0.01923 0.00343 -0.03352
Br37 0.00107 0.00791 -0.00191
Br38 -0.00024 0.00338 0.00033
Br39 0.00024 0.00115 -0.00075
Br40 -0.00027 -0.00049 0.00010
Br41 0.00077 -0.00114 -0.00052
Br42 -0.00001 0.00063 0.00162
Pb1 0.00004 0.00051 -0.00017
Pb2 -0.00014 0.00056 0.00189
Pb3 -0.00021 0.00187 0.00204
Pb4 -0.00001 -0.00127 0.00214
Pb5 -0.00054 -0.00350 0.00289
Pb6 0.00001 0.00099 0.00090

Br22 moved by 0.01500 -0.00001 0.00005; energy -229502.542383
B1 0.06942 -0.05574 0.05388
B2 -0.00063 0.00007 -0.00043
B3 -0.00115 0.00201 0.00028
B4 0.00071 -0.00018 -0.00051
B5 -0.00231 0.00284 -0.00088
B6 0.00102 0.00095 -0.00077
Cu1 0.00035 -0.00039 0.00002
Cu2 0.00047 0.00026 -0.00003
Cu3 -0.00012 0.00041 -0.00021
Cu4 0.00010 0.00032 -0.00077
Cu5 0.00017 -0.00044 -0.00035
Cu6 0.00020 -0.00024 -0.00041
Br1 0.00008 -0.00036 0.00041
Br2 0.00067 0.00043 0.00052
Br3 -0.00093 -0.00088 0.00063
Br4 -0.00017 -0.00114 0.00088
Br5 0.00060 -0.00099 -0.00116
Br6 0.00150 -0.00007 0.00058
Br7 0.00495 -0.00534 0.01930
Br8 0.00039 -0.00024 0.00060
Br9 -0.00022 -0.00049 -0.00110
Br10 0.00006 -0.00067 0.00033
Br11 -0.00029 -0.00038 0.00087
Br12 0.00067 -0.00052 -0.00152
Br13 0.00009 -0.00144 0.00103
Br14 0.00033 0.00041 0.00038
Br15 -0.00027 0.00037 -0.00010
Br16 -0.00017 0.00060 -0.00034
Br17 0.00068 -0.00017 0.00080
Br18 0.00053 0.00108 -0.00075
Br19 -0.00026 0.00137 -0.00029
Br20 0.00314 -0.01654 0.00513
Br21 0.00005 -0.00214 -0.00024
Br22 -0.08065 0.07417 -0.07986
Br23 0.00047 0.00040 -0.00009
Br24 -0.00060 -0.00129 0.00130
Br25 -0.00109 0.00066 0.00136
Br26 0.00032 0.00139 -0.00142
Br27 0.00130 0.00104 0.00334
Br28 0.00014 0.00009 -0.00051
Br29 -0.00044 -0.00185 0.00003
Br30 -0.00054 -0.00074 0.00049
Br31 -0.00007 -0.00014 -0.00003
Br32 0.00012 0.00118 -0.00082
Br33 -0.00009 -0.00012 -0.00018
Br34 0.00009 -0.00174 0.00056
Br35 0.00070 -0.00029 0.00017
Br36 0.00032 -0.00016 0.00042
Br37 0.00051 0.00277 -0.00106
Br38 -0.00021 0.00045 0.00153
Br39 0.00029 0.00075 -0.00038
Br40 -0.00032 -0.00049 0.00042
Br41 0.00053 -0.00109 -0.00001
Br42 0.00000 0.00044 0.00154
Pb1 -0.00001 0.00029 0.00142
Pb2 -0.00006 0.00062 -0.00056
Pb3 -0.00010 0.00138 -0.00186
Pb4 -0.00002 -0.00032 0.00003
Pb5 -0.00023 -0.00063 -0.00091
Pb6 0.00003 0.00047 -0.00071

Br22 moved by -0.01500 0.00001 -0.00005; energy -229502.542400
B1 -0.06971 0.05760 -0.05885
B2 -0.00014 0.00012 0.00086
B3 -0.00153 0.00008 -0.00025
B4 0.00028 -0.00009 0.00050
B5 -0.00246 -0.00074 -0.00277
B6 0.00132 0.00111 0.00003
Cu1 0.00046 -0.00073 -0.00011
Cu2 0.00058 -0.00042 0.00006
Cu3 0.00027 -0.00125 0.00048
Cu4 -0.00054 0.00104 0.00008
Cu5 0.00005 0.00090 0.00005
Cu6 0.00022 0.00006 -0.00067
Br1 -0.00013 -0.00047 -0.00040
Br2 0.00067 0.00028 0.00031
Br3 -0.00108 -0.00072 0.00042
Br4 -0.00018 -0.00121 0.00028
Br5 0.00057 -0.00052 -0.00126
Br6 0.00055 -0.00057 0.00035
Br7 -0.00492 0.00458 -0.01783
Br8 0.00045 0.00026 0.00054
Br9 -0.00037 -0.00084 -0.00099
Br10 0.00012 -0.00197 -0.00071
Br11 -0.00037 -0.00023 0.00095
Br12 0.00064 -0.00027 -0.00157
Br13 0.00003 -0.00112 0.00093
Br14 0.00035 0.00063 -0.00101
Br15 -0.00007 0.00027 -0.00080
Br16 -0.00018 0.00046 -0.00049
Br17 0.00039 0.00015 0.00044
Br18 0.00054 0.00105 -0.00100
Br19 -0.00023 0.00096 -0.00049
Br20 -0.00395 0.01753 -0.00470
Br21 -0.00018 -0.00181 0.00035
Br22 0.07986 -0.07715 0.08156
Br23 0.00052 0.00049 -0.00091
Br24 -0.00062 0.00014 0.00042
Br25 -0.00051 -0.00001 0.00202
Br26 0.00040 0.00158 -0.00177
Br27 -0.00176 0.00007 -0.00031
Br28 0.00014 0.00049 -0.00064
Br29 -0.00060 -0.00194 -0.00050
Br30 -0.00051 -0.00092 0.00035
Br31 0.00015 0.00013 -0.00035
Br32 0.00012 0.00093 -0.00139
Br33 -0.00005 -0.00004 -0.00019
Br34 0.00045 -0.00059 0.00096
Br35 0.00035 0.00017 0.00171
Br36 0.00032 0.00042 -0.00005
Br37 0.00050 0.00303 -0.00086
Br38 -0.00021 0.00068 0.00143
Br39 0.00018 0.00035 0.00001
Br40 -0.00021 -0.00098 0.00023
Br41 0.00042 -0.00107 0.00015
Br42 -0.00002 0.00008 0.00156
Pb1 0.00002 0.00153 0.00059
Pb2 -0.00004 -0.00011 0.00090
Pb3 -0.00012 -0.00054 0.00203
Pb4 -0.00002 -0.00044 0.00059
Pb5 -0.00020 -0.00153 -0.00098
Pb6 0.00001 0.00111 0.00068

Br22 moved by -0.00057 0.01499 -0.00004; energy -229502.542016
B1 -0.05890 0.09663 -0.07653
B2 -0.00012 0.00012 0.00092
B3 -0.00207 -0.00069 0.00035
B4 0.00024 -0.00007 0.00059
B5 -0.00208 -0.00018 -0.00339
B6 0.00133 0.00112 0.00005
Cu1 0.00049 -0.00082 -0.00019
Cu2 0.00062 -0.00051 0.00002
Cu3 0.00028 -0.00150 0.00048
Cu4 -0.00030 0.00066 0.00038
Cu5 -0.00030 0.00143 0.00019
Cu6 0.00026 0.00012 -0.00082
Br1 -0.00014 -0.00047 -0.00044
Br2 0.00067 0.00026 0.00030
Br3 -0.00109 -0.00071 0.00041
Br4 -0.00018 -0.00123 0.00022
Br5 0.00056 -0.00039 -0.00129
Br6 0.00186 0.00246 0.00217
Br7 -0.00383 -0.00539 -0.00434
Br8 0.00072 0.00081 0.00043
Br9 -0.00032 -0.00107 -0.00120
Br10 0.00011 -0.00188 -0.00051
Br11 -0.00038 -0.00020 0.00097
Br12 0.00063 -0.00022 -0.00156
Br13 -0.00001 -0.00110 0.00100
Br14 0.00034 0.00062 -0.00110
Br15 -0.00005 0.00025 -0.00086
Br16 -0.00018 0.00044 -0.00051
Br17 0.00038 0.00017 0.00043
Br18 0.00054 0.00105 -0.00103
Br19 -0.00020 0.00103 -0.00052
Br20 -0.02015 0.03251 -0.00996
Br21 -0.00016 -0.00178 0.00020
Br22 0.08002 -0.12792 0.09073
Br23 0.00043 0.00010 -0.00141
Br24 -0.00062 -0.00011 0.00035
Br25 -0.00022 0.00230 -0.00075
Br26 0.00038 0.00156 -0.00177
Br27 0.00043 0.00026 0.00160
Br28 0.00014 0.00052 -0.00072
Br29 -0.00061 -0.00195 -0.00052
Br30 -0.00051 -0.00093 0.00035
Br31 0.00017 0.00015 -0.00037
Br32 0.00012 0.00094 -0.00137
Br33 -0.00005 -0.00003 -0.00016
Br34 0.00066 -0.00014 0.00100
Br35 0.00031 0.00017 0.00188
Br36 0.00049 0.00093 -0.00056
Br37 0.00050 0.00307 -0.00095
Br38 -0.00021 0.00079 0.00140
Br39 0.00013 0.00007 0.00012
Br40 -0.00015 -0.00116 0.00019
Br41 0.00040 -0.00107 0.00021
Br42 -0.00001 0.00012 0.00155
Pb1 0.00001 0.00145 0.00064
Pb2 -0.00004 -0.00009 0.00101
Pb3 -0.00010 0.00054 0.00209
Pb4 -0.00002 -0.00050 0.00065
Pb5 -0.00020 -0.00166 -0.00070
Pb6 0.00001 0.00111 0.00063

Br22 moved by 0.00057 -0.01499 0.00004; energy -229502.542033
B1 0.05594 -0.09485 0.06973
B2 -0.00066 0.00007 -0.00050
B3 -0.00061 0.00280 -0.00032
B4 0.00075 -0.00019 -0.00059
B5 -0.00271 0.00230 -0.00024
B6 0.00102 0.00095 -0.00079
Cu1 0.00031 -0.00029 0.00010
Cu2 0.00043 0.00037 0.00001
Cu3 -0.00013 0.00068 -0.00022
Cu4 -0.00013 0.00066 -0.00107
Cu5 0.00052 -0.00096 -0.00048
Cu6 0.00016 -0.00029 -0.00026
Br1 0.00010 -0.00036 0.00045
Br2 0.00067 0.00045 0.00053
Br3 -0.00092 -0.00089 0.00064
Br4 -0.00017 -0.00112 0.00094
Br5 0.00061 -0.00112 -0.00113
Br6 0.00013 -0.00320 -0.00128
Br7 0.00373 0.00445 0.00634
Br8 0.00011 -0.00081 0.00070
Br9 -0.00027 -0.00026 -0.00089
Br10 0.00007 -0.00074 0.00014
Br11 -0.00028 -0.00041 0.00085
Br12 0.00068 -0.00057 -0.00154
Br13 0.00013 -0.00147 0.00096
Br14 0.00034 0.00042 0.00047
Br15 -0.00029 0.00038 -0.00005
Br16 -0.00017 0.00062 -0.00032
Br17 0.00070 -0.00019 0.00082
Br18 0.00053 0.00108 -0.00072
Br19 -0.00030 0.00132 -0.00027
Br20 0.01850 -0.03085 0.01016
Br21 0.00003 -0.00218 -0.00009
Br22 -0.07706 0.12472 -0.08743
Br23 0.00055 0.00078 0.00042
Br24 -0.00060 -0.00105 0.00138
Br25 -0.00141 -0.00170 0.00421
Br26 0.00034 0.00141 -0.00143
Br27 -0.00090 0.00082 0.00133
Br28 0.00014 0.00006 -0.00043
Br29 -0.00044 -0.00185 0.00004
Br30 -0.00054 -0.00074 0.00049
Br31 -0.00008 -0.00016 -0.00001
Br32 0.00012 0.00116 -0.00083
Br33 -0.00009 -0.00014 -0.00021
Br34 -0.00011 -0.00220 0.00051
Br35 0.00075 -0.00030 -0.00001
Br36 0.00014 -0.00067 0.00094
Br37 0.00051 0.00272 -0.00098
Br38 -0.00021 0.00035 0.00156
Br39 0.00033 0.00103 -0.00050
Br40 -0.00038 -0.00031 0.00046
Br41 0.00055 -0.00110 -0.00007
Br42 0.00000 0.00039 0.00155
Pb1 0.00000 0.00036 0.00139
Pb2 -0.00006 0.00061 -0.00068
Pb3 -0.00012 0.00032 -0.00193
Pb4 -0.00003 -0.00025 -0.00003
Pb5 -0.00023 -0.00049 -0.00118
Pb6 0.00002 0.00047 -0.00067

Br22 moved by -0.00027 -0.00364 0.01455; energy -229502.541767
B1 0.06343 -0.08880 0.10447
B2 -0.00076 0.00003 -0.00079
B3 -0.00109 0.00231 0.00057
B4 0.00084 -0.00014 -0.00076
B5 -0.00217 0.00426 0.00039
B6 0.00093 0.00087 -0.00104
Cu1 0.00034 -0.00036 0.00002
Cu2 0.00046 0.00036 -0.00007
Cu3 -0.00004 0.00053 -0.00013
Cu4 0.00002 0.00085 -0.00069
Cu5 0.00051 -0.00093 -0.00060
Cu6 0.00020 -0.00034 -0.00038
Br1 0.00014 -0.00033 0.00064
Br2 0.00066 0.00048 0.00057
Br3 -0.00088 -0.00093 0.00069
Br4 -0.00016 -0.00114 0.00103
Br5 0.00058 -0.00111 -0.00111
Br6 0.00086 -0.00162 -0.00037
Br7 0.01947 -0.00845 0.03365
Br8 0.00016 -0.00083 0.00067
Br9 -0.00022 -0.00015 -0.00104
Br10 0.00001 -0.00034 0.00058
Br11 -0.00029 -0.00040 0.00088
Br12 0.00067 -0.00055 -0.00150
Br13 0.00013 -0.00145 0.00100
Br14 0.00033 0.00029 0.00073
Br15 -0.00033 0.00039 0.00008
Br16 -0.00018 0.00061 -0.00031
Br17 0.00076 -0.00025 0.00091
Br18 0.00053 0.00110 -0.00069
Br19 -0.00028 0.00123 -0.00024
Br20 0.00781 -0.01188 -0.00230
Br21 0.00009 -0.00218 -0.00048
Br22 -0.09233 0.10870 -0.14185
Br23 0.00064 0.00002 0.00011
Br24 -0.00059 -0.00178 0.00154
Br25 -0.00177 -0.00283 0.00522
Br26 0.00032 0.00137 -0.00141
Br27 0.00052 0.00223 0.00527
Br28 0.00015 0.00000 -0.00057
Br29 -0.00039 -0.00182 0.00019
Br30 -0.00055 -0.00066 0.00053
Br31 -0.00013 -0.00023 0.00005
Br32 0.00011 0.00126 -0.00061
Br33 -0.00010 -0.00011 -0.00018
Br34 0.00001 -0.00200 0.00043
Br35 0.00086 -0.00060 -0.00077
Br36 0.00027 -0.00023 0.00051
Br37 0.00052 0.00267 -0.00122
Br38 -0.00021 0.00049 0.00147
Br39 0.00030 0.00082 -0.00056
Br40 -0.00042 -0.00032 0.00050
Br41 0.00054 -0.00108 -0.00003
Br42 -0.00001 0.00058 0.00164
Pb1 0.00000 -0.00038 0.00144
Pb2 -0.00007 0.00088 -0.00093
Pb3 0.00001 0.00233 -0.00326
Pb4 -0.00002 -0.00038 -0.00007
Pb5 -0.00024 -0.00041 -0.00062
Pb6 0.00004 0.00032 -0.00123

Br22 moved by 0.00027 0.00364 -0.01455; energy -229502.541755
B1 -0.06806 0.09391 -0.11109
B2 -0.00002 0.00016 0.00121
B3 -0.00159 -0.00021 -0.00053
B4 0.00015 -0.00012 0.00075
B5 -0.00261 -0.00218 -0.00407
B6 0.00141 0.00119 0.00028
Cu1 0.00046 -0.00077 -0.00010
Cu2 0.00059 -0.00051 0.00010
Cu3 0.00018 -0.00135 0.00040
Cu4 -0.00045 0.00052 0.00001
Cu5 -0.00028 0.00137 0.00029
Cu6 0.00023 0.00015 -0.00070
Br1 -0.00018 -0.00050 -0.00063
Br2 0.00068 0.00023 0.00026
Br3 -0.00112 -0.00067 0.00035
Br4 -0.00018 -0.00122 0.00013
Br5 0.00059 -0.00041 -0.00130
Br6 0.00118 0.00103 0.00135
Br7 -0.02030 0.00778 -0.03278
Br8 0.00069 0.00087 0.00046
Br9 -0.00038 -0.00117 -0.00104
Br10 0.00017 -0.00229 -0.00096
Br11 -0.00037 -0.00022 0.00093
Br12 0.00064 -0.00024 -0.00159
Br13 -0.00001 -0.00111 0.00095
Br14 0.00035 0.00075 -0.00136
Br15 -0.00002 0.00025 -0.00098
Br16 -0.00018 0.00045 -0.00052
Br17 0.00032 0.00023 0.00034
Br18 0.00054 0.00104 -0.00105
Br19 -0.00022 0.00111 -0.00053
Br20 -0.00888 0.01257 0.00292
Br21 -0.00022 -0.00178 0.00058
Br22 0.09700 -0.11466 0.14538
Br23 0.00034 0.00086 -0.00109
Br24 -0.00063 0.00063 0.00019
Br25 0.00012 0.00333 -0.00169
Br26 0.00041 0.00159 -0.00178
Br27 -0.00095 -0.00108 -0.00219
Br28 0.00014 0.00058 -0.00058
Br29 -0.00066 -0.00198 -0.00066
Br30 -0.00050 -0.00100 0.00031
Br31 0.00022 0.00022 -0.00043
Br32 0.00012 0.00084 -0.00159
Br33 -0.00004 -0.00005 -0.00018
Br34 0.00054 -0.00034 0.00108
Br35 0.00020 0.00048 0.00265
Br36 0.00037 0.00048 -0.00013
Br37 0.00049 0.00313 -0.00069
Br38 -0.00021 0.00064 0.00150
Br39 0.00016 0.00029 0.00019
Br40 -0.00012 -0.00114 0.00016
Br41 0.00041 -0.00109 0.00017
Br42 -0.00001 -0.00006 0.00147
Pb1 0.00001 0.00220 0.00056
Pb2 -0.00003 -0.00037 0.00125
Pb3 -0.00023 -0.00150 0.00342
Pb4 -0.00003 -0.00038 0.00069
Pb5 -0.00019 -0.00174 -0.00127
Pb6 -0.00001 0.00126 0.00120

Br23 moved by 0.01500 -0.00001 0.00005; energy -229502.542639
B1 0.00069 -0.00028 -0.00141
B2 -0.00042 0.00009 0.00022
B3 -0.00073 0.00093 0.00021
B4 0.00049 -0.00012 0.00001
B5 -0.00238 0.00104 -0.00187
B6 0.00118 0.00104 -0.00035
Cu1 0.00040 -0.00056 -0.00004
Cu2 0.00052 -0.00007 0.00002
Cu3 0.00008 -0.00043 0.00014
Cu4 -0.00022 0.00067 -0.00034
Cu5 0.00011 0.00023 -0.00015
Cu6 0.00021 -0.00009 -0.00054
Br1 0.00003 -0.00042 0.00005
Br2 0.00068 0.00036 0.00041
Br3 -0.00101 -0.00079 0.00052
Br4 0.00062 -0.00118 0.00059
Br5 0.00059 -0.00075 -0.00121
Br6 0.00103 -0.00030 0.00048
Br7 0.00245 -0.00017 0.00043
Br8 0.00041 0.00001 0.00058
Br9 -0.00027 -0.00065 -0.00103
Br10 -0.00040 -0.00161 -0.00024
Br11 -0.00033 -0.00031 0.00091
Br12 0.00066 -0.00040 -0.00155
Br13 0.00006 -0.00128 0.00098
Br14 0.01115 0.00042 -0.00018
Br15 -0.00016 0.00032 -0.00046
Br16 -0.00017 0.00052 -0.00041
Br17 0.00053 0.00000 0.00060
Br18 0.00054 0.00106 -0.00088
Br19 -0.00025 0.00117 -0.00039
Br20 0.00132 0.00090 -0.00017
Br21 0.00265 -0.00019 0.00034
Br22 -0.00065 -0.00009 -0.00048
Br23 -0.04806 -0.00197 -0.00008
Br24 0.00248 -0.00053 0.00100
Br25 -0.00081 0.00031 0.00170
Br26 0.00036 0.00149 -0.00160
Br27 -0.00022 0.00055 0.00149
Br28 0.00016 0.00030 -0.00058
Br29 -0.00053 -0.00190 -0.00025
Br30 -0.00052 -0.00084 0.00042
Br31 0.00004 0.00000 -0.00019
Br32 0.00008 0.00105 -0.00112
Br33 -0.00007 -0.00008 -0.00019
Br34 0.00006 -0.00112 0.00074
Br35 0.00052 -0.00006 0.00097
Br36 0.00038 0.00011 0.00014
Br37 0.00053 0.00291 -0.00096
Br38 -0.00021 0.00054 0.00148
Br39 0.00023 0.00056 -0.00018
Br40 -0.00026 -0.00073 0.00032
Br41 0.00048 -0.00109 0.00007
Br42 -0.00005 0.00024 0.00154
Pb1 -0.00005 0.00099 0.00095
Pb2 -0.00036 0.00026 0.00018
Pb3 0.02650 0.00060 -0.00003
Pb4 -0.00002 -0.00036 0.00033
Pb5 -0.00019 -0.00105 -0.00094
Pb6 0.00016 0.00077 0.00004

Br23 moved by -0.01500 0.00001 -0.00005; energy -229502.542624
B1 -0.00001 -0.00058 -0.00087
B2 -0.00035 0.00010 0.00023
B3 -0.00194 0.00120 -0.00017
B4 0.00049 -0.00014 0.00000
B5 -0.00240 0.00105 -0.00181
B6 0.00117 0.00103 -0.00039
Cu1 0.00040 -0.00056 -0.00005
Cu2 0.00053 -0.00008 0.00001
Cu3 0.00008 -0.00042 0.00014
Cu4 -0.00022 0.00069 -0.00034
Cu5 0.00011 0.00023 -0.00015
Cu6 0.00021 -0.00009 -0.00055
Br1 -0.00008 -0.00041 -0.00005
Br2 0.00067 0.00034 0.00041
Br3 -0.00100 -0.00080 0.00053
Br4 -0.00096 -0.00116 0.00056
Br5 0.00058 -0.00075 -0.00121
Br6 0.00102 -0.00031 0.00046
Br7 -0.00265 -0.00074 0.00133
Br8 0.00042 0.00001 0.00056
Br9 -0.00033 -0.00067 -0.00105
Br10 0.00059 -0.00108 -0.00014
Br11 -0.00033 -0.00031 0.00091
Br12 0.00066 -0.00039 -0.00155
Br13 0.00006 -0.00128 0.00098
Br14 -0.01047 0.00066 -0.00058
Br15 -0.00018 0.00032 -0.00045
Br16 -0.00019 0.00054 -0.00042
Br17 0.00054 -0.00001 0.00064
Br18 0.00053 0.00107 -0.00087
Br19 -0.00025 0.00117 -0.00039
Br20 -0.00237 -0.00009 0.00074
Br21 -0.00279 -0.00365 -0.00018
Br22 -0.00061 0.00004 -0.00076
Br23 0.04908 0.00369 0.00096
Br24 -0.00370 -0.00051 0.00065
Br25 -0.00081 0.00031 0.00169
Br26 0.00036 0.00148 -0.00159
Br27 -0.00023 0.00054 0.00148
Br28 0.00013 0.00029 -0.00056
Br29 -0.00052 -0.00190 -0.00023
Br30 -0.00052 -0.00083 0.00042
Br31 0.00005 0.00000 -0.00019
Br32 0.00015 0.00105 -0.00109
Br33 -0.00007 -0.00008 -0.00019
Br34 0.00048 -0.00122 0.00078
Br35 0.00053 -0.00006 0.00092
Br36 0.00026 0.00014 0.00024
Br37 0.00047 0.00289 -0.00095
Br38 -0.00021 0.00058 0.00149
Br39 0.00023 0.00055 -0.00018
Br40 -0.00027 -0.00073 0.00033
Br41 0.00047 -0.00108 0.00007
Br42 0.00003 0.00027 0.00156
Pb1 0.00006 0.00086 0.00105
Pb2 0.00026 0.00020 0.00015
Pb3 -0.02675 -0.00068 -0.00164
Pb4 -0.00003 -0.00039 0.00029
Pb5 -0.00024 -0.00110 -0.00098
Pb6 -0.00013 0.00083 -0.00004

Br23 moved by -0.00057 0.01499 -0.00004; energy -229502.542794
B1 0.00084 0.00311 0.00188
B2 -0.00061 -0.00004 -0.00033
B3 -0.00089 0.00079 -0.00279
B4 0.00053 -0.00003 -0.00003
B5 -0.00265 0.00061 -0.00163
B6 0.00112 0.00091 -0.00059
Cu1 0.00045 -0.00065 -0.00017
Cu2 0.00058 -0.00020 -0.00005
Cu3 0.00009 -0.00048 0.00011
Cu4 -0.00023 0.00076 -0.00033
Cu5 0.00009 0.00039 -0.00019
Cu6 0.00023 -0.00002 -0.00066
Br1 0.00009 -0.00034 0.00025
Br2 0.00067 0.00046 0.00051
Br3 -0.00099 -0.00082 0.00055
Br4 -0.00024 -0.00193 0.00012
Br5 0.00055 -0.00073 -0.00118
Br6 0.00109 -0.00007 0.00056
Br7 -0.00011 0.00379 -0.00330
Br8 0.00058 0.00022 0.00034
Br9 -0.00030 -0.00053 -0.00100
Br10 0.00013 -0.00100 -0.00033
Br11 -0.00036 -0.00027 0.00095
Br12 0.00065 -0.00035 -0.00150
Br13 0.00006 -0.00125 0.00097
Br14 -0.00015 -0.00061 0.00449
Br15 -0.00018 0.00029 -0.00039
Br16 -0.00018 0.00049 -0.00043
Br17 0.00066 -0.00011 0.00082
Br18 0.00053 0.00111 -0.00091
Br19 -0.00025 0.00112 -0.00038
Br20 -0.00022 -0.00111 -0.00104
Br21 0.00091 0.00344 0.00393
Br22 -0.00067 -0.00038 -0.00115
Br23 -0.00046 -0.02750 -0.02388
Br24 -0.00088 -0.00127 -0.00481
Br25 -0.00080 0.00033 0.00167
Br26 0.00035 0.00148 -0.00156
Br27 -0.00022 0.00049 0.00145
Br28 0.00017 0.00042 -0.00093
Br29 -0.00048 -0.00187 -0.00012
Br30 -0.00054 -0.00072 0.00048
Br31 0.00002 -0.00006 -0.00017
Br32 0.00013 0.00120 -0.00084
Br33 -0.00007 -0.00007 -0.00015
Br34 0.00040 -0.00022 0.00154
Br35 0.00055 -0.00003 0.00078
Br36 0.00015 -0.00023 0.00057
Br37 0.00052 0.00303 -0.00129
Br38 -0.00022 0.00112 0.00132
Br39 0.00022 0.00049 -0.00011
Br40 -0.00026 -0.00079 0.00035
Br41 0.00044 -0.00109 0.00014
Br42 -0.00001 0.00076 0.00156
Pb1 0.00002 0.00005 0.00111
Pb2 -0.00004 0.00334 0.00173
Pb3 -0.00057 0.01747 0.02416
Pb4 -0.00001 -0.00086 0.00041
Pb5 -0.00024 -0.00187 0.00008
Pb6 0.00001 -0.00020 -0.00060

Br23 moved by 0.00057 -0.01499 0.00004; energy -229502.542784
B1 -0.00017 -0.00391 -0.00411
B2 -0.00017 0.00023 0.00075
B3 -0.00179 0.00130 0.00279
B4 0.00046 -0.00023 0.00004
B5 -0.00213 0.00148 -0.00203
B6 0.00122 0.00116 -0.00015
Cu1 0.00035 -0.00048 0.00008
Cu2 0.00047 0.00004 0.00008
Cu3 0.00006 -0.00037 0.00016
Cu4 -0.00021 0.00061 -0.00035
Cu5 0.00013 0.00007 -0.00011
Cu6 0.00020 -0.00016 -0.00043
Br1 -0.00013 -0.00049 -0.00025
Br2 0.00067 0.00025 0.00032
Br3 -0.00102 -0.00078 0.00050
Br4 -0.00011 -0.00044 0.00102
Br5 0.00061 -0.00078 -0.00124
Br6 0.00096 -0.00053 0.00038
Br7 -0.00011 -0.00478 0.00508
Br8 0.00026 -0.00019 0.00079
Br9 -0.00030 -0.00080 -0.00110
Br10 0.00005 -0.00159 -0.00004
Br11 -0.00030 -0.00035 0.00087
Br12 0.00067 -0.00043 -0.00159
Br13 0.00005 -0.00131 0.00098
Br14 0.00084 0.00162 -0.00508
Br15 -0.00016 0.00035 -0.00052
Br16 -0.00018 0.00056 -0.00040
Br17 0.00042 0.00009 0.00042
Br18 0.00054 0.00102 -0.00085
Br19 -0.00025 0.00121 -0.00040
Br20 -0.00083 0.00191 0.00150
Br21 -0.00100 -0.00723 -0.00370
Br22 -0.00059 0.00031 -0.00009
Br23 0.00136 0.02791 0.02285
Br24 -0.00035 0.00016 0.00644
Br25 -0.00081 0.00029 0.00172
Br26 0.00037 0.00149 -0.00163
Br27 -0.00024 0.00059 0.00152
Br28 0.00012 0.00017 -0.00022
Br29 -0.00057 -0.00193 -0.00036
Br30 -0.00050 -0.00095 0.00036
Br31 0.00007 0.00005 -0.00022
Br32 0.00011 0.00091 -0.00136
Br33 -0.00007 -0.00009 -0.00021
Br34 0.00014 -0.00209 -0.00001
Br35 0.00050 -0.00009 0.00111
Br36 0.00049 0.00049 -0.00019
Br37 0.00049 0.00277 -0.00063
Br38 -0.00021 0.00003 0.00164
Br39 0.00024 0.00062 -0.00025
Br40 -0.00027 -0.00068 0.00030
Br41 0.00051 -0.00108 0.00000
Br42 -0.00001 -0.00023 0.00153
Pb1 -0.00001 0.00174 0.00093
Pb2 -0.00006 -0.00279 -0.00138
Pb3 0.00042 -0.01622 -0.02410
Pb4 -0.00004 0.00010 0.00022
Pb5 -0.00019 -0.00030 -0.00196
Pb6 0.00002 0.00177 0.00056

Br23 moved by -0.00027 -0.00364 0.01455; energy -229502.542580
B1 -0.00076 0.00213 -0.00206
B2 -0.00085 -0.00034 -0.00127
B3 -0.00152 -0.00014 -0.00166
B4 0.00096 0.00014 -0.00090
B5 -0.00263 0.00156 -0.00085
B6 0.00096 0.00092 -0.00094
Cu1 0.00049 -0.00073 -0.00027
Cu2 0.00060 -0.00013 -0.00015
Cu3 0.00009 -0.00022 -0.00009
Cu4 -0.00016 0.00095 -0.00065
Cu5 0.00020 0.00030 -0.00054
Cu6 0.00033 -0.00019 -0.00086
Br1 0.00025 -0.00022 0.00078
Br2 0.00061 0.00075 0.00071
Br3 -0.00089 -0.00093 0.00066
Br4 -0.00015 -0.00145 0.00138
Br5 0.00053 -0.00082 -0.00112
Br6 0.00102 -0.00050 0.00015
Br7 -0.00033 -0.00386 0.00217
Br8 0.00050 0.00000 0.00032
Br9 -0.00032 -0.00104 -0.00210
Br10 -0.00006 0.00170 -0.00041
Br11 -0.00036 -0.00025 0.00097
Br12 0.00063 -0.00034 -0.00144
Br13 0.00008 -0.00132 0.00101
Br14 0.00027 -0.00037 0.00548
Br15 -0.00033 0.00037 0.00024
Br16 -0.00019 0.00043 -0.00032
Br17 0.00079 -0.00024 0.00101
Br18 0.00053 0.00102 -0.00086
Br19 -0.00028 0.00112 -0.00030
Br20 -0.00102 -0.00217 0.00440
Br21 -0.00020 -0.00093 0.00108
Br22 -0.00022 -0.00082 -0.00011
Br23 0.00176 -0.01522 -0.06016
Br24 -0.00048 -0.00474 0.00506
Br25 -0.00082 0.00023 0.00181
Br26 0.00032 0.00136 -0.00141
Br27 -0.00029 0.00046 0.00163
Br28 0.00017 -0.00057 -0.00116
Br29 -0.00041 -0.00184 0.00015
Br30 -0.00056 -0.00067 0.00050
Br31 -0.00022 -0.00037 0.00016
Br32 0.00012 0.00129 -0.00078
Br33 -0.00011 -0.00002 -0.00010
Br34 0.00053 -0.00015 0.00130
Br35 0.00067 -0.00018 0.00031
Br36 0.00044 0.00013 0.00000
Br37 0.00053 0.00291 -0.00191
Br38 -0.00022 0.00070 0.00115
Br39 0.00016 0.00055 0.00004
Br40 -0.00029 -0.00072 0.00049
Br41 0.00044 -0.00103 0.00017
Br42 -0.00002 0.00106 0.00092
Pb1 0.00000 -0.00010 0.00329
Pb2 -0.00010 0.00301 -0.00123
Pb3 0.00003 0.02131 0.04501
Pb4 -0.00002 -0.00014 0.00031
Pb5 -0.00025 -0.00057 0.00159
Pb6 0.00006 -0.00106 -0.00064

Br23 moved by 0.00027 0.00364 -0.01455; energy -229502.542597
B1 0.00144 -0.00290 -0.00019
B2 0.00007 0.00052 0.00168
B3 -0.00117 0.00221 0.00170
B4 0.00004 -0.00040 0.00089
B5 -0.00216 0.00055 -0.00280
B6 0.00138 0.00114 0.00019
Cu1 0.00032 -0.00040 0.00017
Cu2 0.00045 -0.00002 0.00018
Cu3 0.00006 -0.00062 0.00036
Cu4 -0.00027 0.00041 -0.00004
Cu5 0.00003 0.00016 0.00024
Cu6 0.00010 0.00001 -0.00023
Br1 -0.00029 -0.00061 -0.00076
Br2 0.00073 -0.00003 0.00012
Br3 -0.00112 -0.00066 0.00039
Br4 -0.00020 -0.00091 -0.00022
Br5 0.00064 -0.00069 -0.00130
Br6 0.00102 -0.00012 0.00079
Br7 0.00011 0.00298 -0.00048
Br8 0.00034 0.00003 0.00081
Br9 -0.00028 -0.00029 0.00000
Br10 0.00024 -0.00432 0.00002
Br11 -0.00030 -0.00036 0.00085
Br12 0.00068 -0.00044 -0.00165
Br13 0.00003 -0.00125 0.00095
Br14 0.00042 0.00139 -0.00612
Br15 -0.00002 0.00027 -0.00114
Br16 -0.00016 0.00063 -0.00051
Br17 0.00029 0.00022 0.00024
Br18 0.00054 0.00111 -0.00089
Br19 -0.00021 0.00121 -0.00048
Br20 -0.00007 0.00291 -0.00374
Br21 0.00007 -0.00304 -0.00099
Br22 -0.00104 0.00075 -0.00113
Br23 -0.00074 0.01691 0.05969
Br24 -0.00074 0.00367 -0.00345
Br25 -0.00079 0.00040 0.00158
Br26 0.00040 0.00160 -0.00178
Br27 -0.00017 0.00062 0.00135
Br28 0.00012 0.00114 0.00001
Br29 -0.00064 -0.00196 -0.00063
Br30 -0.00049 -0.00100 0.00034
Br31 0.00031 0.00035 -0.00054
Br32 0.00012 0.00081 -0.00142
Br33 -0.00004 -0.00014 -0.00027
Br34 0.00002 -0.00217 0.00022
Br35 0.00038 0.00006 0.00157
Br36 0.00021 0.00013 0.00037
Br37 0.00048 0.00289 -0.00002
Br38 -0.00021 0.00043 0.00181
Br39 0.00030 0.00056 -0.00040
Br40 -0.00024 -0.00075 0.00017
Br41 0.00051 -0.00114 -0.00003
Br42 0.00000 -0.00054 0.00217
Pb1 0.00001 0.00191 -0.00126
Pb2 0.00001 -0.00247 0.00155
Pb3 -0.00023 -0.02125 -0.04540
Pb4 -0.00002 -0.00061 0.00030
Pb5 -0.00018 -0.00158 -0.00346
Pb6 -0.00003 0.00263 0.00060

Br24 moved by 0.01500 -0.00001 0.00005; energy -229502.542823
B1 0.00035 -0.00041 -0.00117
B2 -0.00037 0.00014 0.00020
B3 -0.00169 0.00100 0.00002
B4 0.00048 -0.00014 0.00004
B5 -0.00240 0.00108 -0.00180
B6 0.00117 0.00103 -0.00038
Cu1 0.00040 -0.00056 -0.00004
Cu2 0.00052 -0.00007 0.00002
Cu3 0.00007 -0.00042 0.00014
Cu4 -0.00022 0.00068 -0.00034
Cu5 0.00011 0.00022 -0.00015
Cu6 0.00022 -0.00010 -0.00054
Br1 0.00009 -0.00044 0.00005
Br2 0.00066 0.00035 0.00042
Br3 -0.00100 -0.00080 0.00052
Br4 0.01058 -0.00123 0.00056
Br5 0.00059 -0.00075 -0.00121
Br6 0.00102 -0.00033 0.00046
Br7 -0.00004 -0.00041 0.00087
Br8 0.00042 0.00001 0.00056
Br9 -0.00030 -0.00068 -0.00105
Br10 0.00021 -0.00135 -0.00019
Br11 -0.00033 -0.00031 0.00091
Br12 0.00066 -0.00039 -0.00155
Br13 0.00006 -0.00128 0.00097
Br14 0.00356 0.00044 -0.00035
Br15 -0.00015 0.00034 -0.00049
Br16 -0.00010 0.00051 -0.00040
Br17 0.00055 -0.00001 0.00062
Br18 0.00055 0.00109 -0.00085
Br19 -0.00025 0.00117 -0.00039
Br20 -0.00049 0.00041 0.00025
Br21 0.00006 -0.00196 -0.00039
Br22 -0.00062 -0.00004 -0.00060
Br23 0.00358 0.00024 -0.00029
Br24 -0.02238 -0.00068 0.00174
Br25 -0.00081 0.00031 0.00169
Br26 0.00036 0.00148 -0.00160
Br27 -0.00023 0.00054 0.00149
Br28 0.00043 0.00095 -0.00087
Br29 -0.00052 -0.00190 -0.00024
Br30 -0.00052 -0.00083 0.00042
Br31 0.00004 0.00001 -0.00020
Br32 0.00008 0.00104 -0.00111
Br33 -0.00007 -0.00008 -0.00019
Br34 0.00031 -0.00119 0.00075
Br35 0.00053 -0.00007 0.00093
Br36 0.00033 0.00014 0.00023
Br37 0.00002 0.00296 -0.00113
Br38 -0.00009 0.00018 0.00167
Br39 0.00023 0.00056 -0.00018
Br40 -0.00027 -0.00073 0.00032
Br41 0.00048 -0.00108 0.00007
Br42 0.00004 0.00020 0.00158
Pb1 -0.00001 0.00101 0.00101
Pb2 0.00278 0.00033 0.00000
Pb3 0.00117 0.00083 -0.00004
Pb4 -0.00005 -0.00048 0.00016
Pb5 0.00018 -0.00144 -0.00095
Pb6 0.00004 0.00087 0.00000

Br24 moved by -0.01500 0.00001 -0.00005; energy -229502.542842
B1 0.00034 -0.00039 -0.00108
B2 -0.00041 0.00005 0.00025
B3 -0.00100 0.00110 0.00003
B4 0.00050 -0.00013 -0.00001
B5 -0.00239 0.00101 -0.00186
B6 0.00117 0.00103 -0.00038
Cu1 0.00040 -0.00056 -0.00005
Cu2 0.00053 -0.00008 0.00001
Cu3 0.00008 -0.00043 0.00013
Cu4 -0.00022 0.00068 -0.00034
Cu5 0.00011 0.00023 -0.00015
Cu6 0.00021 -0.00008 -0.00054
Br1 -0.00013 -0.00039 -0.00005
Br2 0.00069 0.00035 0.00040
Br3 -0.00100 -0.00080 0.00052
Br4 -0.01092 -0.00120 0.00053
Br5 0.00058 -0.00075 -0.00121
Br6 0.00102 -0.00029 0.00048
Br7 -0.00018 -0.00042 0.00082
Br8 0.00042 0.00002 0.00057
Br9 -0.00030 -0.00065 -0.00103
Br10 -0.00003 -0.00124 -0.00017
Br11 -0.00033 -0.00031 0.00092
Br12 0.00066 -0.00039 -0.00155
Br13 0.00006 -0.00128 0.00098
Br14 -0.00288 0.00048 -0.00029
Br15 -0.00020 0.00030 -0.00043
Br16 -0.00026 0.00055 -0.00044
Br17 0.00053 -0.00001 0.00063
Br18 0.00052 0.00105 -0.00089
Br19 -0.00025 0.00117 -0.00039
Br20 -0.00056 0.00039 0.00023
Br21 -0.00017 -0.00201 0.00048
Br22 -0.00064 -0.00002 -0.00065
Br23 -0.00260 0.00057 -0.00063
Br24 0.02113 -0.00037 0.00076
Br25 -0.00081 0.00031 0.00170
Br26 0.00036 0.00149 -0.00160
Br27 -0.00023 0.00054 0.00148
Br28 -0.00014 -0.00033 -0.00028
Br29 -0.00052 -0.00190 -0.00023
Br30 -0.00052 -0.00083 0.00042
Br31 0.00005 -0.00002 -0.00019
Br32 0.00016 0.00106 -0.00109
Br33 -0.00007 -0.00008 -0.00019
Br34 0.00024 -0.00115 0.00076
Br35 0.00052 -0.00005 0.00095
Br36 0.00031 0.00012 0.00013
Br37 0.00099 0.00284 -0.00079
Br38 -0.00033 0.00094 0.00131
Br39 0.00023 0.00055 -0.00018
Br40 -0.00026 -0.00074 0.00032
Br41 0.00047 -0.00108 0.00007
Br42 -0.00006 0.00031 0.00153
Pb1 0.00002 0.00080 0.00100
Pb2 -0.00287 0.00026 -0.00035
Pb3 -0.00138 0.00005 0.00017
Pb4 0.00000 -0.00029 0.00044
Pb5 -0.00062 -0.00074 -0.00097
Pb6 -0.00001 0.00072 -0.00005

Br24 moved by -0.00057 0.01499 -0.00004; energy -229502.542646
B1 0.00133 0.00077 0.00191
B2 -0.00073 -0.00011 -0.00054
B3 -0.00031 0.00136 -0.00090
B4 0.00016 0.00034 0.00099
B5 -0.00241 -0.00019 -0.00289
B6 0.00143 0.00062 -0.00013
Cu1 0.00042 -0.00057 -0.00009
Cu2 0.00058 -0.00023 -0.00005
Cu3 0.00012 -0.00064 0.00016
Cu4 -0.00026 0.00064 -0.00016
Cu5 0.00001 0.00042 0.00007
Cu6 0.00015 0.00010 -0.00046
Br1 0.00013 -0.00026 0.00029
Br2 0.00069 0.00042 0.00056
Br3 -0.00121 -0.00058 0.00027
Br4 -0.00072 -0.00227 -0.00047
Br5 0.00056 -0.00069 -0.00119
Br6 0.00111 0.00050 0.00099
Br7 -0.00052 -0.00096 -0.00222
Br8 0.00058 0.00027 0.00052
Br9 -0.00031 -0.00004 -0.00072
Br10 -0.00026 0.00492 0.00141
Br11 -0.00037 -0.00029 0.00096
Br12 0.00065 -0.00036 -0.00154
Br13 0.00004 -0.00122 0.00098
Br14 0.00014 0.00326 0.00585
Br15 0.00006 0.00017 -0.00067
Br16 -0.00016 0.00017 -0.00069
Br17 0.00073 -0.00015 0.00098
Br18 0.00055 0.00117 -0.00175
Br19 -0.00022 0.00114 -0.00044
Br20 -0.00047 0.00010 -0.00030
Br21 -0.00037 -0.00097 0.00168
Br22 -0.00134 0.00041 -0.00176
Br23 0.00038 -0.00024 -0.00502
Br24 0.00002 -0.04584 0.00441
Br25 -0.00079 0.00039 0.00161
Br26 0.00035 0.00154 -0.00161
Br27 -0.00017 0.00052 0.00134
Br28 0.00078 0.00455 -0.00311
Br29 -0.00055 -0.00191 -0.00059
Br30 -0.00057 -0.00052 0.00050
Br31 0.00014 0.00008 -0.00039
Br32 0.00012 0.00158 -0.00014
Br33 -0.00005 -0.00012 -0.00021
Br34 0.00010 -0.00166 0.00077
Br35 0.00028 0.00012 0.00121
Br36 -0.00037 -0.00043 0.00112
Br37 0.00017 0.00312 0.00224
Br38 -0.00024 0.00696 -0.00066
Br39 0.00028 0.00046 -0.00026
Br40 -0.00023 -0.00082 0.00024
Br41 0.00044 -0.00113 0.00010
Br42 -0.00006 0.00329 0.00185
Pb1 0.00007 -0.00384 0.00113
Pb2 -0.00014 0.00940 0.00344
Pb3 0.00032 0.02579 -0.00564
Pb4 0.00012 -0.00395 0.00260
Pb5 -0.00025 -0.00263 -0.00316
Pb6 0.00010 -0.00200 -0.00244

Br24 moved by 0.00057 -0.01499 0.00004; energy -229502.542654
B1 -0.00065 -0.00162 -0.00422
B2 -0.00004 0.00027 0.00094
B3 -0.00237 0.00075 0.00093
B4 0.00084 -0.00058 -0.00101
B5 -0.00236 0.00227 -0.00080
B6 0.00092 0.00145 -0.00060
Cu1 0.00038 -0.00055 0.00000
Cu2 0.00047 0.00007 0.00008
Cu3 0.00004 -0.00021 0.00011
Cu4 -0.00017 0.00072 -0.00053
Cu5 0.00021 0.00004 -0.00038
Cu6 0.00028 -0.00028 -0.00063
Br1 -0.00017 -0.00057 -0.00028
Br2 0.00065 0.00031 0.00028
Br3 -0.00080 -0.00102 0.00076
Br4 0.00037 0.00000 0.00173
Br5 0.00061 -0.00082 -0.00123
Br6 0.00094 -0.00110 -0.00005
Br7 0.00032 0.00015 0.00397
Br8 0.00026 -0.00025 0.00062
Br9 -0.00029 -0.00128 -0.00137
Br10 0.00044 -0.00759 -0.00182
Br11 -0.00029 -0.00033 0.00086
Br12 0.00066 -0.00043 -0.00155
Br13 0.00008 -0.00134 0.00098
Br14 0.00055 -0.00230 -0.00661
Br15 -0.00041 0.00047 -0.00020
Br16 -0.00020 0.00088 -0.00014
Br17 0.00034 0.00013 0.00027
Br18 0.00052 0.00095 -0.00003
Br19 -0.00028 0.00119 -0.00033
Br20 -0.00059 0.00072 0.00079
Br21 0.00025 -0.00299 -0.00155
Br22 0.00009 -0.00048 0.00053
Br23 0.00061 0.00118 0.00403
Br24 -0.00124 0.04640 -0.00342
Br25 -0.00082 0.00023 0.00178
Br26 0.00037 0.00143 -0.00158
Br27 -0.00028 0.00057 0.00163
Br28 -0.00047 -0.00388 0.00188
Br29 -0.00051 -0.00189 0.00011
Br30 -0.00048 -0.00114 0.00034
Br31 -0.00006 -0.00010 0.00002
Br32 0.00012 0.00052 -0.00208
Br33 -0.00009 -0.00004 -0.00016
Br34 0.00044 -0.00068 0.00074
Br35 0.00077 -0.00024 0.00069
Br36 0.00101 0.00069 -0.00075
Br37 0.00083 0.00266 -0.00410
Br38 -0.00018 -0.00572 0.00356
Br39 0.00018 0.00065 -0.00010
Br40 -0.00030 -0.00065 0.00042
Br41 0.00050 -0.00104 0.00004
Br42 0.00005 -0.00275 0.00124
Pb1 -0.00006 0.00564 0.00089
Pb2 0.00005 -0.00895 -0.00311
Pb3 -0.00057 -0.02701 0.00651
Pb4 -0.00017 0.00320 -0.00192
Pb5 -0.00020 0.00074 0.00133
Pb6 -0.00007 0.00354 0.00246

Br24 moved by -0.00027 -0.00364 0.01455; energy -229502.542672
B1 -0.00051 -0.00022 -0.00309
B2 -0.00029 -0.00079 -0.00119
B3 -0.00036 -0.00046 -0.00171
B4 0.00154 0.00075 -0.00191
B5 -0.00239 0.00135 -0.00153
B6 0.00106 0.00151 -0.00018
Cu1 0.00049 -0.00062 -0.00031
Cu2 0.00063 -0.00018 -0.00021
Cu3 0.00016 -0.00040 -0.00018
Cu4 -0.00010 0.00078 -0.00076
Cu5 0.00020 0.00041 -0.00062
Cu6 0.00029 0.00006 -0.00090
Br1 0.00014 -0.00031 0.00079
Br2 0.00043 0.00119 0.00084
Br3 -0.00089 -0.00099 0.00055
Br4 -0.00016 0.00387 0.00768
Br5 0.00051 -0.00076 -0.00111
Br6 0.00104 -0.00041 0.00028
Br7 0.00016 -0.00029 0.00270
Br8 0.00035 -0.00010 0.00051
Br9 -0.00030 -0.00098 -0.00151
Br10 0.00033 -0.00465 -0.00208
Br11 -0.00039 -0.00026 0.00102
Br12 0.00064 -0.00035 -0.00145
Br13 0.00005 -0.00127 0.00104
Br14 0.00030 0.00580 -0.00559
Br15 -0.00041 0.00048 0.00122
Br16 -0.00026 -0.00009 -0.00020
Br17 0.00046 0.00003 0.00057
Br18 0.00053 0.00068 -0.00135
Br19 -0.00034 0.00110 -0.00025
Br20 -0.00050 0.00025 0.00043
Br21 -0.00112 -0.00067 0.00431
Br22 -0.00003 -0.00063 0.00022
Br23 0.00059 -0.00490 0.00354
Br24 0.00043 0.01463 -0.04173
Br25 -0.00085 0.00030 0.00188
Br26 0.00029 0.00145 -0.00136
Br27 -0.00026 0.00048 0.00167
Br28 -0.00028 -0.00311 -0.00141
Br29 -0.00054 -0.00198 -0.00023
Br30 -0.00050 -0.00102 0.00023
Br31 -0.00061 -0.00082 0.00070
Br32 0.00012 0.00093 -0.00193
Br33 -0.00008 -0.00009 -0.00011
Br34 0.00038 0.00018 0.00149
Br35 0.00057 -0.00013 0.00094
Br36 -0.00011 -0.00005 0.00073
Br37 0.00053 0.00269 -0.00211
Br38 -0.00022 0.00046 0.00052
Br39 0.00019 0.00045 0.00007
Br40 -0.00029 -0.00080 0.00055
Br41 0.00043 -0.00110 0.00022
Br42 0.00002 -0.00021 0.00059
Pb1 0.00001 0.00249 0.00172
Pb2 -0.00027 -0.00684 0.02020
Pb3 -0.00045 -0.00598 0.01115
Pb4 -0.00010 0.00149 0.00120
Pb5 -0.00023 -0.00259 0.00274
Pb6 0.00002 0.00020 0.00269

Br24 moved by 0.00027 0.00364 -0.01455; energy -229502.542641
B1 0.00119 -0.00058 0.00083
B2 -0.00048 0.00098 0.00163
B3 -0.00232 0.00256 0.00177
B4 -0.00055 -0.00102 0.00192
B5 -0.00240 0.00074 -0.00212
B6 0.00129 0.00055 -0.00057
Cu1 0.00032 -0.00050 0.00023
Cu2 0.00042 0.00003 0.00024
Cu3 -0.00001 -0.00044 0.00046
Cu4 -0.00034 0.00058 0.00008
Cu5 0.00003 0.00005 0.00032
Cu6 0.00014 -0.00024 -0.00018
Br1 -0.00018 -0.00051 -0.00079
Br2 0.00091 -0.00048 -0.00001
Br3 -0.00111 -0.00061 0.00049
Br4 -0.00018 -0.00630 -0.00665
Br5 0.00066 -0.00075 -0.00131
Br6 0.00100 -0.00021 0.00065
Br7 -0.00036 -0.00054 -0.00101
Br8 0.00049 0.00013 0.00061
Br9 -0.00030 -0.00035 -0.00058
Br10 -0.00015 0.00202 0.00171
Br11 -0.00027 -0.00035 0.00081
Br12 0.00067 -0.00044 -0.00165
Br13 0.00006 -0.00129 0.00092
Br14 0.00038 -0.00472 0.00499
Br15 0.00007 0.00016 -0.00213
Br16 -0.00010 0.00115 -0.00063
Br17 0.00062 -0.00005 0.00067
Br18 0.00055 0.00145 -0.00039
Br19 -0.00015 0.00123 -0.00054
Br20 -0.00055 0.00056 0.00005
Br21 0.00098 -0.00325 -0.00405
Br22 -0.00123 0.00056 -0.00145
Br23 0.00039 0.00563 -0.00443
Br24 -0.00169 -0.01515 0.04400
Br25 -0.00076 0.00033 0.00151
Br26 0.00043 0.00152 -0.00183
Br27 -0.00019 0.00060 0.00131
Br28 0.00058 0.00373 0.00026
Br29 -0.00050 -0.00182 -0.00024
Br30 -0.00054 -0.00064 0.00061
Br31 0.00070 0.00082 -0.00109
Br32 0.00011 0.00117 -0.00027
Br33 -0.00007 -0.00007 -0.00026
Br34 0.00016 -0.00250 0.00003
Br35 0.00049 0.00000 0.00094
Br36 0.00074 0.00031 -0.00036
Br37 0.00048 0.00311 0.00017
Br38 -0.00021 0.00064 0.00247
Br39 0.00027 0.00065 -0.00043
Br40 -0.00024 -0.00068 0.00010
Br41 0.00052 -0.00106 -0.00007
Br42 -0.00004 0.00071 0.00251
Pb1 0.00000 -0.00066 0.00030
Pb2 0.00019 0.00730 -0.02070
Pb3 0.00023 0.00636 -0.01087
Pb4 0.00005 -0.00224 -0.00061
Pb5 -0.00021 0.00043 -0.00462
Pb6 0.00001 0.00138 -0.00274

Br25 moved by 0.01500 -0.00001 0.00005; energy -229502.542690
B1 0.00065 -0.00060 -0.00113
B2 -0.00039 0.00002 0.00027
B3 -0.00128 0.00113 -0.00001
B4 0.00042 -0.00011 0.00020
B5 -0.00230 0.00186 -0.00171
B6 0.00115 0.00115 -0.00032
Cu1 0.00040 -0.00039 -0.00003
Cu2 0.00136 -0.00063 -0.00036
Cu3 0.00527 0.00152 -0.00101
Cu4 0.02382 -0.01748 -0.02423
Cu5 0.00000 -0.00011 -0.00007
Cu6 0.00020 0.00017 -0.00062
Br1 -0.00002 -0.00041 -0.00002
Br2 0.00066 0.00040 0.00040
Br3 -0.00099 -0.00083 0.00052
Br4 -0.00017 -0.00118 0.00052
Br5 -0.00084 -0.00077 -0.00146
Br6 0.00083 -0.00071 0.00072
Br7 -0.00014 -0.00040 0.00083
Br8 0.00031 -0.00016 0.00066
Br9 -0.00030 -0.00067 -0.00114
Br10 0.00009 -0.00126 -0.00025
Br11 -0.00043 -0.00013 0.00087
Br12 0.00052 -0.00039 -0.00146
Br13 0.00321 -0.00732 0.00153
Br14 0.00034 0.00056 -0.00035
Br15 -0.00012 0.00030 -0.00058
Br16 -0.00021 0.00048 -0.00051
Br17 0.00057 0.00002 0.00058
Br18 0.00054 0.00104 -0.00093
Br19 -0.00077 0.00263 0.00100
Br20 -0.00065 0.00062 0.00030
Br21 -0.00008 -0.00199 0.00008
Br22 -0.00093 0.00054 -0.00144
Br23 0.00049 0.00045 -0.00051
Br24 -0.00061 -0.00056 0.00081
Br25 -0.03984 0.02381 0.03295
Br26 0.00682 0.00583 -0.01101
Br27 0.00178 -0.00667 0.00376
Br28 0.00014 0.00027 -0.00063
Br29 -0.00053 -0.00192 -0.00028
Br30 -0.00051 -0.00089 0.00040
Br31 0.00007 0.00005 -0.00026
Br32 0.00012 0.00105 -0.00114
Br33 -0.00005 -0.00021 -0.00017
Br34 0.00026 -0.00120 0.00075
Br35 0.00059 -0.00019 0.00077
Br36 0.00028 0.00009 0.00020
Br37 0.00051 0.00287 -0.00100
Br38 -0.00021 0.00053 0.00142
Br39 0.00015 0.00063 -0.00021
Br40 -0.00024 -0.00084 0.00045
Br41 0.00046 -0.00114 0.00008
Br42 -0.00001 0.00027 0.00147
Pb1 0.00001 0.00089 0.00122
Pb2 -0.00005 0.00023 0.00030
Pb3 -0.00011 0.00037 0.00015
Pb4 -0.00003 -0.00034 0.00043
Pb5 -0.00022 -0.00102 -0.00087
Pb6 0.00002 0.00075 0.00008

Br25 moved by -0.01500 0.00001 -0.00005; energy -229502.542710
B1 0.00005 -0.00022 -0.00113
B2 -0.00039 0.00017 0.00016
B3 -0.00139 0.00097 0.00004
B4 0.00057 -0.00016 -0.00019
B5 -0.00248 0.00024 -0.00195
B6 0.00120 0.00092 -0.00042
Cu1 0.00040 -0.00073 -0.00006
Cu2 -0.00030 0.00047 0.00039
Cu3 -0.00511 -0.00209 0.00110
Cu4 -0.02527 0.01982 0.02477
Cu5 0.00021 0.00057 -0.00023
Cu6 0.00023 -0.00035 -0.00047
Br1 -0.00003 -0.00042 0.00002
Br2 0.00069 0.00031 0.00042
Br3 -0.00101 -0.00077 0.00052
Br4 -0.00017 -0.00118 0.00064
Br5 0.00201 -0.00076 -0.00094
Br6 0.00122 0.00010 0.00023
Br7 -0.00007 -0.00042 0.00087
Br8 0.00052 0.00019 0.00047
Br9 -0.00029 -0.00066 -0.00096
Br10 0.00009 -0.00137 -0.00014
Br11 -0.00023 -0.00048 0.00095
Br12 0.00079 -0.00040 -0.00162
Br13 -0.00317 0.00468 0.00046
Br14 0.00034 0.00048 -0.00028
Br15 -0.00022 0.00034 -0.00032
Br16 -0.00015 0.00057 -0.00032
Br17 0.00051 -0.00003 0.00066
Br18 0.00054 0.00109 -0.00082
Br19 0.00026 -0.00025 -0.00171
Br20 -0.00040 0.00020 0.00018
Br21 -0.00005 -0.00197 0.00003
Br22 -0.00035 -0.00060 0.00020
Br23 0.00049 0.00044 -0.00049
Br24 -0.00061 -0.00058 0.00091
Br25 0.03914 -0.02440 -0.03092
Br26 -0.00598 -0.00292 0.00802
Br27 -0.00218 0.00784 -0.00079
Br28 0.00014 0.00031 -0.00053
Br29 -0.00052 -0.00188 -0.00020
Br30 -0.00054 -0.00077 0.00045
Br31 0.00001 -0.00007 -0.00012
Br32 0.00012 0.00105 -0.00107
Br33 -0.00009 0.00005 -0.00020
Br34 0.00028 -0.00113 0.00077
Br35 0.00047 0.00007 0.00112
Br36 0.00036 0.00017 0.00017
Br37 0.00050 0.00293 -0.00092
Br38 -0.00021 0.00060 0.00154
Br39 0.00031 0.00047 -0.00016
Br40 -0.00029 -0.00063 0.00020
Br41 0.00049 -0.00103 0.00006
Br42 -0.00001 0.00025 0.00162
Pb1 0.00001 0.00093 0.00081
Pb2 -0.00005 0.00028 0.00004
Pb3 -0.00011 0.00047 0.00004
Pb4 -0.00002 -0.00042 0.00020
Pb5 -0.00022 -0.00114 -0.00102
Pb6 0.00001 0.00084 -0.00009

Br25 moved by -0.00057 0.01499 -0.00004; energy -229502.542320
B1 0.00127 -0.00087 -0.00082
B2 -0.00047 0.00063 0.00052
B3 -0.00146 0.00066 -0.00010
B4 0.00071 0.00000 -0.00044
B5 -0.00207 0.00138 -0.00202
B6 0.00146 0.00060 -0.00016
Cu1 0.00053 -0.00137 -0.00003
Cu2 -0.00007 0.00022 0.00076
Cu3 0.00057 0.04008 -0.02577
Cu4 -0.02075 0.02145 0.01709
Cu5 0.00059 -0.00053 -0.00088
Cu6 0.00043 -0.00134 -0.00046
Br1 -0.00004 -0.00052 -0.00018
Br2 0.00073 0.00007 0.00028
Br3 -0.00114 -0.00058 0.00039
Br4 -0.00017 -0.00120 0.00061
Br5 0.00081 -0.00222 -0.00134
Br6 0.00112 0.00001 0.00108
Br7 -0.00038 -0.00045 0.00041
Br8 0.00025 -0.00027 0.00073
Br9 -0.00030 -0.00073 -0.00108
Br10 0.00009 -0.00140 -0.00028
Br11 -0.00023 -0.00041 0.00100
Br12 0.00063 -0.00014 -0.00158
Br13 -0.00684 0.01482 0.00210
Br14 0.00034 0.00046 -0.00039
Br15 -0.00027 0.00032 -0.00022
Br16 -0.00017 0.00056 -0.00031
Br17 0.00062 -0.00019 0.00064
Br18 0.00054 0.00111 -0.00085
Br19 0.00129 0.00306 0.00261
Br20 -0.00059 0.00050 0.00032
Br21 -0.00008 -0.00191 0.00016
Br22 -0.00026 0.00197 -0.00330
Br23 0.00049 0.00046 -0.00058
Br24 -0.00061 -0.00049 0.00087
Br25 0.02498 -0.08920 0.01483
Br26 0.00439 -0.00523 -0.00792
Br27 -0.00592 0.01732 0.00073
Br28 0.00014 0.00035 -0.00051
Br29 -0.00058 -0.00185 -0.00035
Br30 -0.00059 -0.00065 0.00044
Br31 -0.00004 -0.00016 0.00000
Br32 0.00012 0.00102 -0.00121
Br33 -0.00018 0.00069 -0.00032
Br34 0.00035 -0.00092 0.00081
Br35 0.00040 -0.00006 0.00118
Br36 0.00038 0.00022 0.00015
Br37 0.00050 0.00294 -0.00088
Br38 -0.00021 0.00058 0.00152
Br39 0.00023 0.00078 -0.00005
Br40 -0.00042 -0.00011 0.00031
Br41 0.00031 -0.00062 0.00015
Br42 -0.00001 0.00027 0.00151
Pb1 0.00000 0.00104 0.00100
Pb2 -0.00005 0.00027 0.00006
Pb3 -0.00011 0.00037 0.00033
Pb4 -0.00002 -0.00047 0.00029
Pb5 -0.00021 -0.00116 -0.00109
Pb6 0.00001 0.00085 0.00020

Br25 moved by 0.00057 -0.01499 0.00004; energy -229502.542300
B1 -0.00058 0.00006 -0.00147
B2 -0.00031 -0.00045 -0.00010
B3 -0.00121 0.00144 0.00012
B4 0.00027 -0.00027 0.00045
B5 -0.00271 0.00070 -0.00165
B6 0.00089 0.00147 -0.00059
Cu1 0.00026 0.00026 -0.00005
Cu2 0.00112 -0.00038 -0.00071
Cu3 -0.00040 -0.04346 0.02829
Cu4 0.01944 -0.01961 -0.01692
Cu5 -0.00037 0.00102 0.00058
Cu6 -0.00001 0.00118 -0.00062
Br1 0.00000 -0.00031 0.00018
Br2 0.00061 0.00064 0.00055
Br3 -0.00086 -0.00102 0.00065
Br4 -0.00017 -0.00115 0.00055
Br5 0.00035 0.00066 -0.00100
Br6 0.00092 -0.00062 -0.00016
Br7 0.00017 -0.00038 0.00130
Br8 0.00059 0.00030 0.00041
Br9 -0.00029 -0.00060 -0.00101
Br10 0.00009 -0.00123 -0.00010
Br11 -0.00043 -0.00020 0.00082
Br12 0.00068 -0.00065 -0.00151
Br13 0.00716 -0.01779 -0.00020
Br14 0.00034 0.00058 -0.00025
Br15 -0.00007 0.00032 -0.00068
Br16 -0.00019 0.00050 -0.00052
Br17 0.00046 0.00018 0.00060
Br18 0.00054 0.00102 -0.00090
Br19 -0.00179 -0.00071 -0.00331
Br20 -0.00046 0.00031 0.00017
Br21 -0.00005 -0.00205 -0.00005
Br22 -0.00098 -0.00201 0.00199
Br23 0.00049 0.00042 -0.00042
Br24 -0.00061 -0.00065 0.00086
Br25 -0.02581 0.09183 -0.01446
Br26 -0.00364 0.00832 0.00460
Br27 0.00530 -0.01587 0.00224
Br28 0.00014 0.00023 -0.00064
Br29 -0.00047 -0.00195 -0.00013
Br30 -0.00045 -0.00101 0.00040
Br31 0.00013 0.00016 -0.00039
Br32 0.00012 0.00109 -0.00100
Br33 0.00005 -0.00086 -0.00005
Br34 0.00020 -0.00141 0.00071
Br35 0.00065 -0.00005 0.00071
Br36 0.00026 0.00004 0.00022
Br37 0.00051 0.00286 -0.00104
Br38 -0.00021 0.00055 0.00144
Br39 0.00025 0.00030 -0.00032
Br40 -0.00012 -0.00137 0.00035
Br41 0.00064 -0.00156 0.00000
Br42 -0.00001 0.00025 0.00159
Pb1 0.00001 0.00078 0.00101
Pb2 -0.00005 0.00023 0.00027
Pb3 -0.00011 0.00047 -0.00016
Pb4 -0.00003 -0.00029 0.00033
Pb5 -0.00022 -0.00100 -0.00081
Pb6 0.00002 0.00073 -0.00023

Br25 moved by -0.00027 -0.00364 0.01455; energy -229502.542325
B1 -0.00113 0.00060 -0.00148
B2 -0.00063 0.00024 -0.00028
B3 -0.00139 0.00105 0.00009
B4 0.00055 -0.00038 -0.00029
B5 -0.00282 -0.00051 -0.00176
B6 0.00107 0.00102 -0.00062
Cu1 0.00039 -0.00056 0.00001
Cu2 0.00028 -0.00027 0.00079
Cu3 -0.00122 -0.04171 0.03720
Cu4 -0.01966 0.01494 0.02739
Cu5 -0.00051 0.00028 0.00105
Cu6 0.00015 0.00011 -0.00045
Br1 0.00006 -0.00039 0.00032
Br2 0.00071 0.00031 0.00047
Br3 -0.00094 -0.00085 0.00059
Br4 -0.00017 -0.00114 0.00074
Br5 0.00023 -0.00049 -0.00232
Br6 0.00156 0.00109 0.00124
Br7 0.00026 -0.00041 0.00137
Br8 0.00064 0.00035 0.00031
Br9 -0.00029 -0.00059 -0.00082
Br10 0.00009 -0.00138 0.00004
Br11 -0.00034 -0.00025 0.00088
Br12 0.00075 -0.00039 -0.00173
Br13 0.00316 -0.00505 -0.00329
Br14 0.00034 0.00045 -0.00013
Br15 -0.00023 0.00039 -0.00024
Br16 -0.00014 0.00069 -0.00039
Br17 0.00061 -0.00019 0.00069
Br18 0.00053 0.00111 -0.00074
Br19 0.00094 0.00352 0.00072
Br20 -0.00023 -0.00015 0.00006
Br21 -0.00003 -0.00199 -0.00003
Br22 -0.00102 -0.00288 0.00281
Br23 0.00049 0.00042 -0.00037
Br24 -0.00061 -0.00067 0.00103
Br25 0.02587 0.03784 -0.08440
Br26 -0.01047 -0.00314 0.02214
Br27 0.00218 -0.00189 -0.00241
Br28 0.00014 0.00030 -0.00046
Br29 -0.00048 -0.00188 -0.00009
Br30 -0.00052 -0.00081 0.00047
Br31 0.00003 0.00000 -0.00011
Br32 0.00012 0.00108 -0.00093
Br33 -0.00006 -0.00032 -0.00010
Br34 0.00026 -0.00122 0.00076
Br35 0.00045 0.00031 0.00131
Br36 0.00036 0.00018 0.00019
Br37 0.00050 0.00295 -0.00088
Br38 -0.00022 0.00062 0.00163
Br39 0.00032 0.00045 -0.00029
Br40 -0.00010 -0.00094 0.00011
Br41 0.00058 -0.00119 0.00000
Br42 -0.00001 0.00022 0.00178
Pb1 0.00001 0.00089 0.00049
Pb2 -0.00005 0.00029 -0.00018
Pb3 -0.00011 0.00061 -0.00033
Pb4 -0.00002 -0.00042 0.00002
Pb5 -0.00022 -0.00114 -0.00110
Pb6 0.00002 0.00088 -0.00045

Br25 moved by 0.00027 0.00364 -0.01455; energy -229502.542292
B1 0.00186 -0.00143 -0.00078
B2 -0.00014 -0.00006 0.00072
B3 -0.00129 0.00104 -0.00006
B4 0.00044 0.00013 0.00029
B5 -0.00195 0.00264 -0.00190
B6 0.00128 0.00105 -0.00013
Cu1 0.00041 -0.00056 -0.00010
Cu2 0.00077 0.00012 -0.00075
Cu3 0.00125 0.03823 -0.03527
Cu4 0.01859 -0.01298 -0.02771
Cu5 0.00074 0.00019 -0.00136
Cu6 0.00028 -0.00029 -0.00063
Br1 -0.00010 -0.00043 -0.00032
Br2 0.00063 0.00040 0.00035
Br3 -0.00106 -0.00075 0.00046
Br4 -0.00017 -0.00122 0.00042
Br5 0.00094 -0.00107 -0.00008
Br6 0.00047 -0.00175 -0.00033
Br7 -0.00048 -0.00041 0.00032
Br8 0.00019 -0.00033 0.00083
Br9 -0.00031 -0.00075 -0.00128
Br10 0.00009 -0.00125 -0.00043
Br11 -0.00033 -0.00035 0.00094
Br12 0.00057 -0.00040 -0.00136
Br13 -0.00307 0.00261 0.00520
Br14 0.00034 0.00059 -0.00052
Br15 -0.00011 0.00025 -0.00066
Br16 -0.00021 0.00036 -0.00045
Br17 0.00046 0.00018 0.00055
Br18 0.00054 0.00102 -0.00101
Br19 -0.00145 -0.00115 -0.00148
Br20 -0.00083 0.00097 0.00042
Br21 -0.00009 -0.00198 0.00014
Br22 -0.00020 0.00294 -0.00421
Br23 0.00049 0.00047 -0.00064
Br24 -0.00061 -0.00047 0.00069
Br25 -0.02645 -0.03513 0.08539
Br26 0.01088 0.00599 -0.02477
Br27 -0.00259 0.00283 0.00542
Br28 0.00015 0.00028 -0.00069
Br29 -0.00057 -0.00192 -0.00038
Br30 -0.00053 -0.00085 0.00037
Br31 0.00006 -0.00002 -0.00027
Br32 0.00012 0.00102 -0.00128
Br33 -0.00008 0.00016 -0.00028
Br34 0.00029 -0.00111 0.00075
Br35 0.00061 -0.00044 0.00057
Br36 0.00028 0.00008 0.00018
Br37 0.00051 0.00285 -0.00104
Br38 -0.00021 0.00051 0.00133
Br39 0.00015 0.00065 -0.00007
Br40 -0.00044 -0.00053 0.00054
Br41 0.00036 -0.00097 0.00015
Br42 -0.00001 0.00030 0.00131
Pb1 0.00000 0.00093 0.00154
Pb2 -0.00005 0.00021 0.00054
Pb3 -0.00011 0.00023 0.00053
Pb4 -0.00003 -0.00033 0.00061
Pb5 -0.00022 -0.00102 -0.00078
Pb6 0.00002 0.00070 0.00045

Br26 moved by 0.01500 -0.00001 0.00005; energy -229502.542703
B1 0.00039 -0.00039 -0.00110
B2 -0.00015 -0.00065 0.00095
B3 -0.00135 0.00112 0.00013
B4 0.00068 0.00044 -0.00002
B5 -0.00254 0.00081 -0.00171
B6 0.00113 0.00103 -0.00045
Cu1 0.00038 -0.00058 -0.00006
Cu2 0.00065 -0.00090 0.00003
Cu3 0.02363 -0.01782 -0.02158
Cu4 0.00505 0.00346 -0.00254
Cu5 0.00051 0.00030 -0.00057
Cu6 0.00018 0.00014 -0.00051
Br1 -0.00001 -0.00034 -0.00012
Br2 0.00061 0.00062 0.00045
Br3 -0.00098 -0.00083 0.00053
Br4 -0.00017 -0.00121 0.00050
Br5 0.00325 -0.00670 0.00040
Br6 0.00107 -0.00019 0.00049
Br7 -0.00013 -0.00042 0.00081
Br8 0.00051 0.00005 0.00037
Br9 -0.00030 -0.00066 -0.00108
Br10 0.00009 -0.00128 -0.00024
Br11 -0.00031 -0.00022 0.00096
Br12 0.00053 -0.00010 -0.00153
Br13 -0.00088 0.00062 0.00293
Br14 0.00034 0.00054 -0.00038
Br15 -0.00017 0.00020 -0.00055
Br16 -0.00028 0.00016 -0.00041
Br17 0.00156 -0.00056 0.00219
Br18 0.00054 0.00105 -0.00089
Br19 0.00238 -0.00440 0.00022
Br20 -0.00053 0.00040 0.00024
Br21 -0.00005 -0.00200 -0.00002
Br22 -0.00067 -0.00001 -0.00066
Br23 0.00049 0.00043 -0.00055
Br24 -0.00061 -0.00058 0.00079
Br25 0.00554 0.00457 -0.00815
Br26 -0.03954 0.02330 0.02650
Br27 -0.00152 0.00053 0.00115
Br28 0.00014 0.00026 -0.00063
Br29 -0.00050 -0.00189 -0.00018
Br30 -0.00053 -0.00081 0.00043
Br31 -0.00003 -0.00017 -0.00009
Br32 0.00012 0.00107 -0.00113
Br33 -0.00009 -0.00019 -0.00012
Br34 0.00026 -0.00122 0.00073
Br35 0.00057 -0.00002 0.00086
Br36 0.00033 0.00013 0.00016
Br37 0.00051 0.00288 -0.00101
Br38 -0.00021 0.00057 0.00145
Br39 0.00022 0.00034 -0.00012
Br40 -0.00033 -0.00078 0.00037
Br41 0.00063 -0.00126 0.00000
Br42 -0.00001 0.00030 0.00151
Pb1 0.00001 0.00086 0.00111
Pb2 -0.00005 0.00028 0.00033
Pb3 -0.00011 0.00041 0.00019
Pb4 -0.00002 -0.00036 0.00034
Pb5 -0.00022 -0.00106 -0.00083
Pb6 0.00002 0.00071 0.00011

Br26 moved by -0.01500 0.00001 -0.00005; energy -229502.542697
B1 0.00029 -0.00042 -0.00117
B2 -0.00063 0.00084 -0.00052
B3 -0.00133 0.00097 -0.00010
B4 0.00031 -0.00070 0.00003
B5 -0.00224 0.00128 -0.00196
B6 0.00121 0.00104 -0.00030
Cu1 0.00042 -0.00054 -0.00004
Cu2 0.00040 0.00076 0.00000
Cu3 -0.02240 0.01605 0.02067
Cu4 -0.00555 -0.00238 0.00205
Cu5 -0.00029 0.00016 0.00028
Cu6 0.00025 -0.00032 -0.00058
Br1 -0.00004 -0.00049 0.00013
Br2 0.00073 0.00009 0.00038
Br3 -0.00103 -0.00077 0.00051
Br4 -0.00017 -0.00115 0.00066
Br5 -0.00214 0.00507 -0.00281
Br6 0.00098 -0.00041 0.00045
Br7 -0.00008 -0.00040 0.00090
Br8 0.00033 -0.00003 0.00076
Br9 -0.00030 -0.00067 -0.00101
Br10 0.00009 -0.00135 -0.00014
Br11 -0.00034 -0.00039 0.00086
Br12 0.00078 -0.00068 -0.00156
Br13 0.00102 -0.00324 -0.00105
Br14 0.00034 0.00051 -0.00025
Br15 -0.00017 0.00044 -0.00035
Br16 -0.00008 0.00090 -0.00043
Br17 -0.00050 0.00052 -0.00089
Br18 0.00054 0.00108 -0.00086
Br19 -0.00280 0.00679 -0.00104
Br20 -0.00052 0.00041 0.00024
Br21 -0.00008 -0.00196 0.00013
Br22 -0.00059 -0.00005 -0.00058
Br23 0.00049 0.00046 -0.00046
Br24 -0.00061 -0.00057 0.00094
Br25 -0.00727 -0.00387 0.01133
Br26 0.03934 -0.01908 -0.02843
Br27 0.00106 0.00058 0.00180
Br28 0.00014 0.00032 -0.00053
Br29 -0.00054 -0.00190 -0.00030
Br30 -0.00052 -0.00086 0.00041
Br31 0.00011 0.00015 -0.00030
Br32 0.00012 0.00103 -0.00107
Br33 -0.00005 0.00003 -0.00025
Br34 0.00029 -0.00111 0.00078
Br35 0.00049 -0.00010 0.00103
Br36 0.00031 0.00013 0.00021
Br37 0.00050 0.00291 -0.00091
Br38 -0.00021 0.00056 0.00152
Br39 0.00024 0.00077 -0.00025
Br40 -0.00020 -0.00069 0.00028
Br41 0.00032 -0.00091 0.00015
Br42 -0.00001 0.00021 0.00159
Pb1 0.00000 0.00096 0.00091
Pb2 -0.00005 0.00022 0.00000
Pb3 -0.00011 0.00043 -0.00001
Pb4 -0.00002 -0.00040 0.00028
Pb5 -0.00021 -0.00110 -0.00106
Pb6 0.00001 0.00087 -0.00014

Br26 moved by -0.00057 0.01499 -0.00004; energy -229502.542363
B1 0.00049 -0.00027 -0.00058
B2 -0.00027 -0.00042 0.00027
B3 -0.00156 0.00054 0.00001
B4 0.00066 -0.00015 -0.00037
B5 -0.00200 0.00183 -0.00220
B6 0.00142 0.00060 -0.00026
Cu1 0.00062 -0.00146 -0.00008
Cu2 0.00048 0.00021 -0.00071
Cu3 -0.01666 0.01736 0.01279
Cu4 0.00200 0.04478 -0.02887
Cu5 -0.00029 -0.00072 0.00059
Cu6 0.00051 -0.00135 -0.00071
Br1 -0.00027 -0.00033 -0.00069
Br2 0.00069 0.00024 0.00047
Br3 -0.00112 -0.00062 0.00041
Br4 -0.00017 -0.00123 0.00058
Br5 -0.00449 0.01344 -0.00138
Br6 0.00093 -0.00061 0.00046
Br7 -0.00020 -0.00047 0.00050
Br8 0.00015 -0.00032 0.00090
Br9 -0.00030 -0.00073 -0.00109
Br10 0.00009 -0.00139 -0.00031
Br11 -0.00035 -0.00013 0.00100
Br12 0.00083 -0.00039 -0.00159
Br13 0.00218 0.00028 0.00401
Br14 0.00035 0.00043 -0.00043
Br15 -0.00027 0.00037 -0.00018
Br16 -0.00017 0.00071 -0.00037
Br17 -0.00057 0.00155 -0.00094
Br18 0.00054 0.00112 -0.00083
Br19 -0.00766 0.01741 0.00135
Br20 -0.00045 0.00026 0.00007
Br21 -0.00005 -0.00190 0.00009
Br22 -0.00072 0.00003 -0.00072
Br23 0.00050 0.00043 -0.00063
Br24 -0.00061 -0.00052 0.00084
Br25 0.00333 -0.00648 -0.00419
Br26 0.02240 -0.08526 0.01787
Br27 -0.00017 -0.00025 0.00111
Br28 0.00014 0.00034 -0.00052
Br29 -0.00056 -0.00185 -0.00028
Br30 -0.00060 -0.00063 0.00046
Br31 -0.00004 -0.00019 -0.00008
Br32 0.00012 0.00104 -0.00122
Br33 -0.00012 0.00043 -0.00023
Br34 0.00037 -0.00088 0.00080
Br35 0.00043 -0.00019 0.00115
Br36 0.00044 0.00030 0.00011
Br37 0.00050 0.00294 -0.00090
Br38 -0.00021 0.00060 0.00152
Br39 0.00010 0.00121 -0.00006
Br40 -0.00014 -0.00048 0.00029
Br41 0.00021 -0.00043 0.00016
Br42 -0.00001 0.00032 0.00149
Pb1 0.00000 0.00100 0.00104
Pb2 -0.00005 0.00034 0.00010
Pb3 -0.00011 0.00042 0.00040
Pb4 -0.00002 -0.00048 0.00026
Pb5 -0.00021 -0.00116 -0.00103
Pb6 0.00001 0.00075 0.00032

Br26 moved by 0.00057 -0.01499 0.00004; energy -229502.542329
B1 0.00020 -0.00055 -0.00170
B2 -0.00049 0.00062 0.00018
B3 -0.00111 0.00155 0.00002
B4 0.00033 -0.00011 0.00039
B5 -0.00279 0.00025 -0.00146
B6 0.00093 0.00148 -0.00048
Cu1 0.00018 0.00036 -0.00001
Cu2 0.00057 -0.00036 0.00074
Cu3 0.01759 -0.01867 -0.01324
Cu4 -0.00233 -0.04085 0.02593
Cu5 0.00050 0.00123 -0.00089
Cu6 -0.00009 0.00119 -0.00038
Br1 0.00023 -0.00050 0.00069
Br2 0.00065 0.00048 0.00035
Br3 -0.00089 -0.00098 0.00063
Br4 -0.00017 -0.00113 0.00057
Br5 0.00580 -0.01529 -0.00103
Br6 0.00112 0.00000 0.00048
Br7 0.00000 -0.00035 0.00122
Br8 0.00069 0.00035 0.00023
Br9 -0.00029 -0.00060 -0.00100
Br10 0.00009 -0.00124 -0.00007
Br11 -0.00030 -0.00049 0.00082
Br12 0.00047 -0.00039 -0.00150
Br13 -0.00203 -0.00288 -0.00217
Br14 0.00034 0.00062 -0.00020
Br15 -0.00007 0.00027 -0.00073
Br16 -0.00019 0.00035 -0.00047
Br17 0.00166 -0.00156 0.00220
Br18 0.00054 0.00101 -0.00092
Br19 0.00700 -0.01471 -0.00209
Br20 -0.00060 0.00056 0.00041
Br21 -0.00008 -0.00206 0.00002
Br22 -0.00054 -0.00010 -0.00052
Br23 0.00048 0.00045 -0.00038
Br24 -0.00061 -0.00063 0.00088
Br25 -0.00501 0.00706 0.00772
Br26 -0.02257 0.08618 -0.01812
Br27 -0.00028 0.00134 0.00182
Br28 0.00014 0.00024 -0.00063
Br29 -0.00049 -0.00196 -0.00020
Br30 -0.00045 -0.00104 0.00038
Br31 0.00013 0.00019 -0.00031
Br32 0.00012 0.00106 -0.00099
Br33 -0.00001 -0.00061 -0.00014
Br34 0.00018 -0.00145 0.00071
Br35 0.00063 0.00007 0.00074
Br36 0.00020 -0.00004 0.00026
Br37 0.00051 0.00286 -0.00102
Br38 -0.00021 0.00053 0.00143
Br39 0.00037 -0.00012 -0.00031
Br40 -0.00037 -0.00102 0.00036
Br41 0.00074 -0.00175 -0.00002
Br42 -0.00001 0.00019 0.00161
Pb1 0.00001 0.00082 0.00099
Pb2 -0.00005 0.00017 0.00025
Pb3 -0.00011 0.00042 -0.00020
Pb4 -0.00003 -0.00027 0.00037
Pb5 -0.00022 -0.00099 -0.00085
Pb6 0.00002 0.00083 -0.00035

Br26 moved by -0.00027 -0.00364 0.01455; energy -229502.542296
B1 -0.00003 -0.00028 -0.00176
B2 -0.00141 0.00152 -0.00009
B3 -0.00121 0.00108 -0.00025
B4 0.00018 -0.00122 0.00009
B5 -0.00236 0.00071 -0.00215
B6 0.00113 0.00123 -0.00032
Cu1 0.00033 -0.00032 0.00007
Cu2 0.00036 -0.00049 0.00138
Cu3 -0.01620 0.01115 0.02481
Cu4 -0.00382 -0.03784 0.03520
Cu5 0.00006 0.00003 0.00054
Cu6 0.00014 0.00015 -0.00041
Br1 0.00051 -0.00058 0.00124
Br2 0.00097 -0.00024 0.00029
Br3 -0.00099 -0.00081 0.00058
Br4 -0.00017 -0.00105 0.00080
Br5 0.00226 -0.00268 -0.00462
Br6 0.00107 -0.00008 0.00049
Br7 0.00003 -0.00037 0.00126
Br8 0.00041 0.00002 0.00062
Br9 -0.00029 -0.00061 -0.00084
Br10 0.00009 -0.00139 0.00010
Br11 -0.00029 -0.00029 0.00069
Br12 0.00058 -0.00043 -0.00157
Br13 0.00124 0.00163 0.00238
Br14 0.00033 0.00054 -0.00002
Br15 -0.00016 0.00051 -0.00034
Br16 -0.00015 0.00097 -0.00065
Br17 0.00323 -0.00323 0.00463
Br18 0.00054 0.00109 -0.00082
Br19 0.00353 -0.00290 -0.00488
Br20 -0.00051 0.00038 0.00035
Br21 -0.00010 -0.00196 0.00020
Br22 -0.00044 -0.00021 -0.00044
Br23 0.00049 0.00048 -0.00027
Br24 -0.00061 -0.00060 0.00110
Br25 -0.01114 -0.00446 0.02480
Br26 0.02229 0.03891 -0.08356
Br27 -0.00048 0.00060 0.00052
Br28 0.00014 0.00033 -0.00044
Br29 -0.00055 -0.00193 -0.00032
Br30 -0.00047 -0.00098 0.00040
Br31 0.00021 0.00035 -0.00040
Br32 0.00011 0.00102 -0.00089
Br33 -0.00005 -0.00009 -0.00025
Br34 0.00026 -0.00118 0.00080
Br35 0.00045 0.00001 0.00121
Br36 0.00025 0.00006 0.00028
Br37 0.00050 0.00294 -0.00083
Br38 -0.00022 0.00055 0.00160
Br39 0.00023 0.00054 -0.00041
Br40 -0.00032 -0.00069 0.00026
Br41 0.00043 -0.00116 0.00010
Br42 -0.00001 0.00007 0.00178
Pb1 0.00000 0.00100 0.00054
Pb2 -0.00004 0.00012 -0.00029
Pb3 -0.00011 0.00048 -0.00047
Pb4 -0.00003 -0.00037 0.00016
Pb5 -0.00021 -0.00111 -0.00124
Pb6 0.00002 0.00108 -0.00072

Br26 moved by 0.00027 0.00364 -0.01455; energy -229502.542340
B1 0.00070 -0.00052 -0.00053
B2 0.00062 -0.00131 0.00053
B3 -0.00146 0.00101 0.00027
B4 0.00080 0.00092 -0.00008
B5 -0.00242 0.00137 -0.00152
B6 0.00122 0.00084 -0.00042
Cu1 0.00048 -0.00081 -0.00016
Cu2 0.00068 0.00033 -0.00134
Cu3 0.01690 -0.01250 -0.02484
Cu4 0.00358 0.04183 -0.03748
Cu5 0.00016 0.00043 -0.00084
Cu6 0.00029 -0.00033 -0.00067
Br1 -0.00054 -0.00026 -0.00120
Br2 0.00038 0.00093 0.00054
Br3 -0.00102 -0.00078 0.00047
Br4 -0.00018 -0.00130 0.00036
Br5 -0.00114 0.00129 0.00217
Br6 0.00098 -0.00052 0.00045
Br7 -0.00024 -0.00046 0.00046
Br8 0.00043 0.00001 0.00052
Br9 -0.00030 -0.00071 -0.00124
Br10 0.00009 -0.00124 -0.00048
Br11 -0.00036 -0.00033 0.00113
Br12 0.00073 -0.00035 -0.00153
Br13 -0.00111 -0.00425 -0.00046
Br14 0.00035 0.00051 -0.00061
Br15 -0.00018 0.00013 -0.00056
Br16 -0.00021 0.00011 -0.00018
Br17 -0.00205 0.00310 -0.00320
Br18 0.00054 0.00104 -0.00093
Br19 -0.00401 0.00510 0.00415
Br20 -0.00054 0.00043 0.00013
Br21 -0.00002 -0.00199 -0.00008
Br22 -0.00082 0.00013 -0.00079
Br23 0.00049 0.00041 -0.00073
Br24 -0.00061 -0.00054 0.00063
Br25 0.00984 0.00523 -0.02197
Br26 -0.02275 -0.03807 0.08264
Br27 0.00004 0.00053 0.00244
Br28 0.00015 0.00025 -0.00070
Br29 -0.00050 -0.00187 -0.00016
Br30 -0.00057 -0.00068 0.00044
Br31 -0.00012 -0.00035 0.00001
Br32 0.00012 0.00108 -0.00131
Br33 -0.00009 -0.00007 -0.00012
Br34 0.00028 -0.00115 0.00072
Br35 0.00060 -0.00013 0.00069
Br36 0.00039 0.00020 0.00010
Br37 0.00051 0.00286 -0.00109
Br38 -0.00021 0.00058 0.00137
Br39 0.00023 0.00057 0.00004
Br40 -0.00021 -0.00079 0.00039
Br41 0.00052 -0.00101 0.00004
Br42 -0.00001 0.00044 0.00132
Pb1 0.00001 0.00083 0.00147
Pb2 -0.00005 0.00038 0.00061
Pb3 -0.00011 0.00037 0.00064
Pb4 -0.00002 -0.00039 0.00045
Pb5 -0.00022 -0.00104 -0.00066
Pb6 0.00001 0.00051 0.00068

Br27 moved by 0.01500 -0.00001 0.00005; energy -229502.542673
B1 0.00048 -0.00039 -0.00044
B2 -0.00037 0.00011 0.00025
B3 -0.00126 0.00107 -0.00007
B4 0.00045 -0.00023 -0.00001
B5 -0.00232 0.00116 -0.00186
B6 0.00119 0.00107 -0.00030
Cu1 0.00041 -0.00048 -0.00007
Cu2 0.00051 0.00000 0.00008
Cu3 0.00065 -0.00098 -0.00030
Cu4 0.00495 0.00450 -0.00305
Cu5 0.02457 -0.01767 -0.02358
Cu6 0.00014 -0.00028 -0.00044
Br1 -0.00004 -0.00042 -0.00004
Br2 0.00068 0.00034 0.00041
Br3 -0.00102 -0.00078 0.00050
Br4 -0.00017 -0.00118 0.00056
Br5 0.00047 -0.00071 -0.00110
Br6 0.00101 -0.00032 0.00045
Br7 -0.00013 -0.00047 0.00073
Br8 0.00038 -0.00005 0.00061
Br9 -0.00030 -0.00070 -0.00108
Br10 0.00009 -0.00134 -0.00024
Br11 -0.00034 -0.00032 0.00091
Br12 0.00067 -0.00044 -0.00156
Br13 -0.00007 -0.00107 0.00090
Br14 0.00034 0.00054 -0.00037
Br15 -0.00016 0.00033 -0.00048
Br16 -0.00017 0.00056 -0.00039
Br17 0.00050 0.00001 0.00061
Br18 0.00054 0.00106 -0.00090
Br19 0.00708 0.00514 -0.00895
Br20 -0.00047 0.00045 -0.00005
Br21 -0.00011 -0.00198 0.00016
Br22 0.00091 0.00068 0.00032
Br23 0.00050 0.00045 -0.00056
Br24 -0.00061 -0.00052 0.00084
Br25 0.00114 -0.00525 0.00281
Br26 -0.00093 0.00148 -0.00188
Br27 -0.04267 0.02192 0.02992
Br28 0.00014 0.00031 -0.00057
Br29 -0.00054 -0.00191 -0.00029
Br30 -0.00052 -0.00088 0.00040
Br31 0.00009 0.00010 -0.00019
Br32 0.00012 0.00104 -0.00114
Br33 -0.00007 -0.00027 -0.00004
Br34 0.00027 -0.00114 0.00077
Br35 0.00051 -0.00007 0.00097
Br36 0.00027 0.00004 0.00017
Br37 0.00050 0.00290 -0.00094
Br38 -0.00021 0.00055 0.00147
Br39 0.00357 -0.00684 0.00220
Br40 -0.00081 0.00098 0.00232
Br41 0.00058 -0.00123 0.00003
Br42 -0.00001 0.00025 0.00151
Pb1 0.00000 0.00097 0.00107
Pb2 -0.00005 0.00021 0.00021
Pb3 -0.00011 0.00037 0.00024
Pb4 -0.00003 -0.00038 0.00036
Pb5 -0.00022 -0.00109 -0.00098
Pb6 0.00002 0.00081 0.00007

Br27 moved by -0.01500 0.00001 -0.00005; energy -229502.542675
B1 0.00020 -0.00040 -0.00184
B2 -0.00040 0.00008 0.00019
B3 -0.00141 0.00102 0.00010
B4 0.00054 -0.00002 0.00002
B5 -0.00245 0.00093 -0.00181
B6 0.00116 0.00099 -0.00044
Cu1 0.00039 -0.00065 -0.00002
Cu2 0.00054 -0.00015 -0.00005
Cu3 -0.00051 0.00013 0.00056
Cu4 -0.00531 -0.00285 0.00216
Cu5 -0.02558 0.01915 0.02459
Cu6 0.00029 0.00010 -0.00064
Br1 -0.00001 -0.00041 0.00004
Br2 0.00066 0.00037 0.00042
Br3 -0.00099 -0.00081 0.00054
Br4 -0.00017 -0.00118 0.00059
Br5 0.00070 -0.00079 -0.00132
Br6 0.00103 -0.00028 0.00049
Br7 -0.00008 -0.00035 0.00098
Br8 0.00046 0.00008 0.00053
Br9 -0.00030 -0.00063 -0.00101
Br10 0.00009 -0.00130 -0.00014
Br11 -0.00032 -0.00029 0.00091
Br12 0.00064 -0.00034 -0.00154
Br13 0.00019 -0.00149 0.00105
Br14 0.00034 0.00050 -0.00027
Br15 -0.00018 0.00030 -0.00043
Br16 -0.00019 0.00049 -0.00044
Br17 0.00057 -0.00002 0.00063
Br18 0.00054 0.00107 -0.00085
Br19 -0.00746 -0.00289 0.00841
Br20 -0.00057 0.00035 0.00053
Br21 -0.00002 -0.00198 -0.00004
Br22 -0.00215 -0.00078 -0.00163
Br23 0.00049 0.00043 -0.00045
Br24 -0.00061 -0.00063 0.00089
Br25 -0.00283 0.00585 0.00061
Br26 0.00165 0.00147 -0.00129
Br27 0.04325 -0.02219 -0.02832
Br28 0.00014 0.00028 -0.00058
Br29 -0.00051 -0.00189 -0.00018
Br30 -0.00053 -0.00079 0.00044
Br31 0.00000 -0.00011 -0.00020
Br32 0.00012 0.00106 -0.00107
Br33 -0.00007 0.00011 -0.00032
Br34 0.00027 -0.00118 0.00075
Br35 0.00054 -0.00005 0.00093
Br36 0.00037 0.00022 0.00020
Br37 0.00051 0.00290 -0.00098
Br38 -0.00021 0.00059 0.00149
Br39 -0.00303 0.00810 -0.00259
Br40 0.00027 -0.00239 -0.00160
Br41 0.00037 -0.00094 0.00011
Br42 -0.00001 0.00027 0.00159
Pb1 0.00001 0.00085 0.00095
Pb2 -0.00005 0.00029 0.00013
Pb3 -0.00011 0.00048 -0.00004
Pb4 -0.00002 -0.00038 0.00026
Pb5 -0.00022 -0.00107 -0.00090
Pb6 0.00002 0.00078 -0.00009

Br27 moved by -0.00057 0.01499 -0.00004; energy -229502.542323
B1 -0.00003 0.00074 -0.00087
B2 0.00000 -0.00042 0.00069
B3 -0.00161 0.00072 0.00030
B4 0.00079 0.00053 -0.00011
B5 -0.00241 0.00071 -0.00201
B6 0.00128 0.00055 -0.00056
Cu1 0.00060 -0.00171 0.00000
Cu2 0.00080 -0.00111 -0.00015
Cu3 -0.00094 -0.00035 0.00105
Cu4 0.00303 0.04282 -0.02868
Cu5 -0.01894 0.01942 0.01465
Cu6 0.00071 -0.00102 -0.00135
Br1 -0.00015 -0.00036 -0.00037
Br2 0.00060 0.00049 0.00039
Br3 -0.00103 -0.00072 0.00050
Br4 -0.00017 -0.00123 0.00052
Br5 0.00068 -0.00046 -0.00125
Br6 0.00109 -0.00006 0.00047
Br7 -0.00005 -0.00057 0.00091
Br8 0.00043 0.00005 0.00057
Br9 -0.00030 -0.00066 -0.00101
Br10 0.00009 -0.00135 -0.00023
Br11 -0.00042 0.00009 0.00099
Br12 0.00057 0.00012 -0.00154
Br13 0.00032 -0.00135 0.00096
Br14 0.00034 0.00047 -0.00040
Br15 -0.00022 0.00024 -0.00037
Br16 -0.00025 0.00020 -0.00035
Br17 0.00030 0.00046 0.00045
Br18 0.00054 0.00108 -0.00080
Br19 0.00351 -0.00550 -0.00651
Br20 -0.00012 0.00017 -0.00046
Br21 0.00001 -0.00195 -0.00012
Br22 -0.00020 -0.00031 0.00098
Br23 0.00050 0.00039 -0.00059
Br24 -0.00061 -0.00060 0.00080
Br25 -0.00805 0.01665 0.00317
Br26 0.00038 0.00069 -0.00173
Br27 0.02373 -0.08902 0.01630
Br28 0.00014 0.00027 -0.00057
Br29 -0.00048 -0.00180 -0.00004
Br30 -0.00063 -0.00050 0.00045
Br31 -0.00012 -0.00033 -0.00016
Br32 0.00012 0.00109 -0.00115
Br33 -0.00035 0.00080 -0.00025
Br34 0.00032 -0.00103 0.00075
Br35 0.00048 0.00000 0.00111
Br36 0.00045 0.00028 0.00015
Br37 0.00050 0.00293 -0.00097
Br38 -0.00021 0.00062 0.00153
Br39 -0.00588 0.01755 -0.00136
Br40 0.00103 0.00126 0.00378
Br41 0.00025 -0.00027 0.00011
Br42 -0.00001 0.00035 0.00157
Pb1 0.00001 0.00089 0.00091
Pb2 -0.00005 0.00035 0.00025
Pb3 -0.00011 0.00051 0.00025
Pb4 -0.00002 -0.00042 0.00016
Pb5 -0.00022 -0.00114 -0.00088
Pb6 0.00001 0.00070 0.00016

Br27 moved by 0.00057 -0.01499 0.00004; energy -229502.542296
B1 0.00071 -0.00154 -0.00142
B2 -0.00077 0.00061 -0.00026
B3 -0.00107 0.00137 -0.00027
B4 0.00020 -0.00079 0.00011
B5 -0.00237 0.00138 -0.00166
B6 0.00107 0.00151 -0.00019
Cu1 0.00020 0.00057 -0.00008
Cu2 0.00025 0.00094 0.00019
Cu3 0.00112 -0.00056 -0.00078
Cu4 -0.00366 -0.04403 0.03032
Cu5 0.01838 -0.01858 -0.01424
Cu6 -0.00028 0.00084 0.00027
Br1 0.00011 -0.00047 0.00037
Br2 0.00075 0.00022 0.00044
Br3 -0.00098 -0.00088 0.00055
Br4 -0.00017 -0.00112 0.00064
Br5 0.00048 -0.00104 -0.00116
Br6 0.00096 -0.00054 0.00047
Br7 -0.00016 -0.00025 0.00080
Br8 0.00041 -0.00002 0.00056
Br9 -0.00030 -0.00066 -0.00108
Br10 0.00009 -0.00129 -0.00016
Br11 -0.00024 -0.00069 0.00083
Br12 0.00074 -0.00090 -0.00155
Br13 -0.00022 -0.00118 0.00099
Br14 0.00034 0.00057 -0.00023
Br15 -0.00012 0.00040 -0.00052
Br16 -0.00010 0.00085 -0.00048
Br17 0.00078 -0.00047 0.00079
Br18 0.00054 0.00105 -0.00095
Br19 -0.00396 0.00787 0.00561
Br20 -0.00093 0.00063 0.00093
Br21 -0.00014 -0.00201 0.00023
Br22 -0.00104 0.00026 -0.00223
Br23 0.00048 0.00049 -0.00041
Br24 -0.00061 -0.00055 0.00093
Br25 0.00661 -0.01642 0.00020
Br26 0.00033 0.00228 -0.00143
Br27 -0.02323 0.09219 -0.01634
Br28 0.00014 0.00031 -0.00058
Br29 -0.00057 -0.00199 -0.00043
Br30 -0.00041 -0.00115 0.00039
Br31 0.00021 0.00031 -0.00022
Br32 0.00012 0.00102 -0.00106
Br33 0.00020 -0.00094 -0.00011
Br34 0.00022 -0.00130 0.00077
Br35 0.00058 -0.00012 0.00078
Br36 0.00018 -0.00002 0.00023
Br37 0.00050 0.00287 -0.00095
Br38 -0.00021 0.00051 0.00143
Br39 0.00615 -0.01604 0.00097
Br40 -0.00159 -0.00267 -0.00302
Br41 0.00070 -0.00189 0.00003
Br42 -0.00001 0.00017 0.00153
Pb1 0.00000 0.00093 0.00111
Pb2 -0.00005 0.00015 0.00008
Pb3 -0.00011 0.00033 -0.00007
Pb4 -0.00003 -0.00034 0.00045
Pb5 -0.00022 -0.00102 -0.00101
Pb6 0.00002 0.00088 -0.00018

Br27 moved by -0.00027 -0.00364 0.01455; energy -229502.542334
B1 -0.00018 0.00075 -0.00188
B2 -0.00063 0.00035 -0.00014
B3 -0.00130 0.00119 -0.00003
B4 0.00060 -0.00021 -0.00030
B5 -0.00249 0.00088 -0.00182
B6 0.00116 0.00095 -0.00047
Cu1 0.00032 -0.00025 0.00003
Cu2 0.00044 0.00023 0.00010
Cu3 0.00009 -0.00047 0.00053
Cu4 -0.00489 -0.04194 0.03816
Cu5 -0.01719 0.01213 0.02584
Cu6 -0.00026 -0.00006 0.00090
Br1 0.00006 -0.00043 0.00025
Br2 0.00071 0.00029 0.00044
Br3 -0.00100 -0.00080 0.00054
Br4 -0.00017 -0.00115 0.00071
Br5 0.00062 -0.00083 -0.00135
Br6 0.00101 -0.00035 0.00055
Br7 0.00020 -0.00056 0.00168
Br8 0.00050 0.00013 0.00050
Br9 -0.00030 -0.00058 -0.00093
Br10 0.00009 -0.00127 -0.00002
Br11 -0.00028 -0.00042 0.00086
Br12 0.00067 -0.00054 -0.00152
Br13 0.00001 -0.00136 0.00102
Br14 0.00034 0.00047 -0.00012
Br15 -0.00023 0.00035 -0.00026
Br16 -0.00018 0.00064 -0.00047
Br17 0.00070 -0.00025 0.00077
Br18 0.00054 0.00109 -0.00080
Br19 -0.00984 -0.00357 0.02217
Br20 -0.00083 0.00008 0.00095
Br21 -0.00004 -0.00199 0.00002
Br22 0.00096 0.00021 0.00272
Br23 0.00049 0.00043 -0.00035
Br24 -0.00061 -0.00071 0.00102
Br25 0.00313 -0.00415 -0.00275
Br26 0.00007 0.00129 -0.00260
Br27 0.02430 0.03980 -0.08239
Br28 0.00014 0.00028 -0.00051
Br29 -0.00051 -0.00187 -0.00017
Br30 -0.00053 -0.00079 0.00043
Br31 -0.00002 -0.00006 -0.00012
Br32 0.00012 0.00107 -0.00098
Br33 0.00012 -0.00031 -0.00044
Br34 0.00024 -0.00127 0.00074
Br35 0.00055 -0.00005 0.00089
Br36 0.00033 0.00019 0.00022
Br37 0.00051 0.00290 -0.00094
Br38 -0.00021 0.00058 0.00155
Br39 0.00211 -0.00225 -0.00439
Br40 0.00049 0.00221 0.00135
Br41 0.00052 -0.00134 0.00008
Br42 -0.00001 0.00025 0.00167
Pb1 0.00001 0.00079 0.00080
Pb2 -0.00005 0.00033 -0.00014
Pb3 -0.00011 0.00060 -0.00041
Pb4 -0.00002 -0.00041 0.00015
Pb5 -0.00022 -0.00104 -0.00103
Pb6 0.00002 0.00082 -0.00034

Br27 moved by 0.00027 0.00364 -0.01455; energy -229502.542308
B1 0.00089 -0.00159 -0.00037
B2 -0.00015 -0.00017 0.00058
B3 -0.00138 0.00090 0.00006
B4 0.00038 -0.00004 0.00032
B5 -0.00229 0.00122 -0.00184
B6 0.00119 0.00112 -0.00027
Cu1 0.00048 -0.00088 -0.00011
Cu2 0.00061 -0.00039 -0.00007
Cu3 0.00006 -0.00038 -0.00026
Cu4 0.00419 0.04059 -0.03721
Cu5 0.01686 -0.01115 -0.02590
Cu6 0.00070 -0.00012 -0.00200
Br1 -0.00010 -0.00039 -0.00025
Br2 0.00063 0.00043 0.00039
Br3 -0.00100 -0.00080 0.00050
Br4 -0.00017 -0.00120 0.00044
Br5 0.00055 -0.00067 -0.00107
Br6 0.00103 -0.00026 0.00039
Br7 -0.00041 -0.00026 0.00001
Br8 0.00034 -0.00011 0.00064
Br9 -0.00030 -0.00075 -0.00117
Br10 0.00009 -0.00136 -0.00037
Br11 -0.00038 -0.00019 0.00096
Br12 0.00065 -0.00024 -0.00157
Br13 0.00011 -0.00120 0.00094
Br14 0.00034 0.00058 -0.00053
Br15 -0.00011 0.00029 -0.00065
Br16 -0.00018 0.00041 -0.00037
Br17 0.00038 0.00023 0.00047
Br18 0.00054 0.00104 -0.00095
Br19 0.00909 0.00576 -0.02245
Br20 -0.00021 0.00075 -0.00052
Br21 -0.00008 -0.00197 0.00010
Br22 -0.00227 -0.00030 -0.00407
Br23 0.00049 0.00046 -0.00066
Br24 -0.00061 -0.00043 0.00070
Br25 -0.00475 0.00488 0.00609
Br26 0.00064 0.00163 -0.00058
Br27 -0.02367 -0.03636 0.08311
Br28 0.00014 0.00030 -0.00065
Br29 -0.00054 -0.00193 -0.00031
Br30 -0.00052 -0.00087 0.00041
Br31 0.00010 0.00005 -0.00027
Br32 0.00012 0.00103 -0.00123
Br33 -0.00027 0.00016 0.00008
Br34 0.00031 -0.00106 0.00077
Br35 0.00050 -0.00008 0.00100
Br36 0.00031 0.00007 0.00015
Br37 0.00050 0.00290 -0.00099
Br38 -0.00021 0.00055 0.00141
Br39 -0.00160 0.00324 0.00408
Br40 -0.00104 -0.00363 -0.00066
Br41 0.00043 -0.00083 0.00006
Br42 -0.00001 0.00027 0.00142
Pb1 0.00000 0.00103 0.00124
Pb2 -0.00005 0.00018 0.00049
Pb3 -0.00011 0.00024 0.00062
Pb4 -0.00003 -0.00034 0.00048
Pb5 -0.00021 -0.00112 -0.00085
Pb6 0.00001 0.00076 0.00032

Br28 moved by 0.01500 -0.00001 0.00005; energy -229502.542836
B1 0.00034 -0.00040 -0.00114
B2 -0.00039 0.00012 0.00026
B3 -0.00136 0.00103 0.00000
B4 0.00017 -0.00019 0.00000
B5 -0.00239 0.00104 -0.00181
B6 0.00118 0.00101 -0.00044
Cu1 0.00040 -0.00056 -0.00004
Cu2 0.00052 -0.00007 0.00002
Cu3 0.00007 -0.00042 0.00014
Cu4 -0.00022 0.00068 -0.00034
Cu5 0.00011 0.00022 -0.00015
Cu6 0.00022 -0.00010 -0.00054
Br1 -0.00003 -0.00042 -0.00002
Br2 0.00068 0.00033 0.00040
Br3 -0.00099 -0.00081 0.00055
Br4 -0.00066 -0.00113 0.00040
Br5 0.00059 -0.00075 -0.00121
Br6 0.00101 -0.00031 0.00046
Br7 -0.00010 -0.00041 0.00085
Br8 0.00042 0.00001 0.00057
Br9 -0.00034 -0.00067 -0.00106
Br10 0.00014 -0.00139 -0.00017
Br11 -0.00033 -0.00031 0.00091
Br12 0.00066 -0.00039 -0.00155
Br13 0.00006 -0.00128 0.00098
Br14 0.00046 0.00012 -0.00014
Br15 -0.00009 0.00031 -0.00092
Br16 -0.00015 0.00053 -0.00042
Br17 0.00054 -0.00001 0.00062
Br18 0.00355 0.00103 -0.00086
Br19 -0.00025 0.00117 -0.00039
Br20 -0.00053 0.00040 0.00024
Br21 -0.00004 -0.00195 0.00003
Br22 -0.00063 -0.00003 -0.00062
Br23 0.00051 0.00046 -0.00048
Br24 -0.00033 0.00003 0.00058
Br25 -0.00081 0.00031 0.00170
Br26 0.00036 0.00148 -0.00160
Br27 -0.00023 0.00054 0.00149
Br28 -0.02143 0.00024 0.00007
Br29 -0.00046 -0.00188 -0.00020
Br30 -0.00050 -0.00081 0.00043
Br31 0.00006 0.00001 -0.00016
Br32 0.00012 0.00104 -0.00112
Br33 -0.00007 -0.00008 -0.00018
Br34 0.00034 -0.00115 0.00075
Br35 0.00064 0.00003 0.00091
Br36 0.00032 0.00015 0.00019
Br37 0.01122 0.00274 -0.00083
Br38 0.00313 0.00059 0.00146
Br39 0.00023 0.00056 -0.00018
Br40 -0.00027 -0.00073 0.00033
Br41 0.00047 -0.00108 0.00007
Br42 0.00011 0.00015 0.00152
Pb1 0.00003 0.00099 0.00107
Pb2 0.00033 -0.00006 0.00022
Pb3 -0.00013 0.00035 -0.00006
Pb4 0.00125 -0.00016 0.00028
Pb5 0.00250 -0.00104 -0.00084
Pb6 0.00000 0.00093 -0.00001

Br28 moved by -0.01500 0.00001 -0.00005; energy -229502.542832
B1 0.00035 -0.00040 -0.00113
B2 -0.00039 0.00006 0.00017
B3 -0.00131 0.00107 0.00000
B4 0.00083 -0.00009 -0.00002
B5 -0.00239 0.00105 -0.00186
B6 0.00116 0.00105 -0.00033
Cu1 0.00040 -0.00056 -0.00005
Cu2 0.00053 -0.00008 0.00001
Cu3 0.00008 -0.00043 0.00013
Cu4 -0.00022 0.00068 -0.00035
Cu5 0.00011 0.00024 -0.00016
Cu6 0.00021 -0.00008 -0.00055
Br1 -0.00001 -0.00041 0.00002
Br2 0.00066 0.00038 0.00043
Br3 -0.00101 -0.00079 0.00050
Br4 0.00031 -0.00122 0.00076
Br5 0.00058 -0.00075 -0.00121
Br6 0.00104 -0.00029 0.00048
Br7 -0.00010 -0.00041 0.00085
Br8 0.00042 0.00001 0.00056
Br9 -0.00026 -0.00066 -0.00103
Br10 0.00004 -0.00125 -0.00022
Br11 -0.00033 -0.00031 0.00091
Br12 0.00066 -0.00039 -0.00155
Br13 0.00006 -0.00128 0.00098
Br14 0.00022 0.00093 -0.00051
Br15 -0.00027 0.00034 0.00004
Br16 -0.00021 0.00055 -0.00041
Br17 0.00054 -0.00001 0.00063
Br18 -0.00248 0.00118 -0.00097
Br19 -0.00025 0.00117 -0.00039
Br20 -0.00053 0.00040 0.00024
Br21 -0.00009 -0.00201 0.00011
Br22 -0.00063 -0.00003 -0.00062
Br23 0.00047 0.00042 -0.00054
Br24 -0.00089 -0.00122 0.00115
Br25 -0.00081 0.00031 0.00170
Br26 0.00036 0.00148 -0.00159
Br27 -0.00023 0.00054 0.00149
Br28 0.02175 0.00025 -0.00199
Br29 -0.00059 -0.00192 -0.00025
Br30 -0.00054 -0.00085 0.00042
Br31 0.00002 -0.00003 -0.00022
Br32 0.00012 0.00106 -0.00109
Br33 -0.00007 -0.00008 -0.00019
Br34 0.00021 -0.00118 0.00077
Br35 0.00041 -0.00015 0.00098
Br36 0.00031 0.00011 0.00019
Br37 -0.01021 0.00313 -0.00102
Br38 -0.00355 0.00066 0.00151
Br39 0.00023 0.00055 -0.00018
Br40 -0.00026 -0.00074 0.00033
Br41 0.00047 -0.00109 0.00007
Br42 -0.00013 0.00033 0.00156
Pb1 -0.00002 0.00082 0.00099
Pb2 -0.00042 0.00058 0.00015
Pb3 -0.00009 0.00050 0.00026
Pb4 -0.00131 -0.00064 0.00039
Pb5 -0.00294 -0.00120 -0.00036
Pb6 0.00003 0.00068 -0.00001

Br28 moved by -0.00057 0.01499 -0.00004; energy -229502.542642
B1 0.00059 -0.00084 -0.00093
B2 -0.00023 -0.00110 -0.00091
B3 -0.00161 0.00150 0.00108
B4 0.00155 0.00032 -0.00087
B5 -0.00193 0.00096 -0.00263
B6 0.00224 0.00218 0.00266
Cu1 0.00036 -0.00054 0.00017
Cu2 0.00055 -0.00024 0.00007
Cu3 0.00013 -0.00060 0.00008
Cu4 -0.00019 0.00062 -0.00040
Cu5 0.00006 0.00036 -0.00010
Cu6 0.00011 0.00013 -0.00035
Br1 0.00014 -0.00021 0.00036
Br2 0.00044 0.00115 0.00090
Br3 -0.00173 -0.00035 -0.00059
Br4 -0.00048 -0.00081 0.00368
Br5 0.00056 -0.00070 -0.00120
Br6 0.00097 -0.00025 0.00064
Br7 -0.00011 -0.00040 0.00051
Br8 0.00019 -0.00017 0.00094
Br9 -0.00030 -0.00013 -0.00007
Br10 0.00003 0.00169 0.00014
Br11 -0.00033 -0.00028 0.00089
Br12 0.00066 -0.00035 -0.00167
Br13 0.00004 -0.00121 0.00098
Br14 0.00031 0.00678 -0.00227
Br15 -0.00057 0.00133 0.00111
Br16 -0.00031 -0.00008 -0.00040
Br17 0.00041 0.00020 0.00060
Br18 0.00051 0.00013 -0.00531
Br19 -0.00028 0.00114 -0.00038
Br20 -0.00059 0.00073 0.00032
Br21 0.00014 -0.00212 -0.00023
Br22 -0.00083 0.00019 -0.00086
Br23 0.00049 0.00057 -0.00134
Br24 0.00002 0.00360 -0.00154
Br25 -0.00082 0.00037 0.00172
Br26 0.00033 0.00153 -0.00155
Br27 -0.00021 0.00052 0.00147
Br28 0.00092 -0.04770 0.00383
Br29 -0.00107 -0.00250 -0.00320
Br30 -0.00046 -0.00117 -0.00014
Br31 -0.00063 -0.00060 0.00076
Br32 0.00011 0.00164 -0.00079
Br33 0.00000 -0.00010 -0.00031
Br34 0.00021 -0.00153 0.00047
Br35 0.00030 0.00002 0.00127
Br36 0.00044 0.00023 -0.00004
Br37 0.00002 0.00183 -0.00220
Br38 -0.00041 0.00365 0.00789
Br39 0.00027 0.00047 -0.00027
Br40 -0.00023 -0.00083 0.00029
Br41 0.00049 -0.00113 0.00000
Br42 -0.00033 0.00658 0.00313
Pb1 0.00009 -0.00186 -0.00145
Pb2 -0.00011 -0.00141 -0.00214
Pb3 0.00004 -0.00316 0.00227
Pb4 0.00033 0.02784 -0.00662
Pb5 -0.00035 0.00805 0.00242
Pb6 0.00008 -0.00392 0.00008

Br28 moved by 0.00057 -0.01499 0.00004; energy -229502.542642
B1 0.00009 0.00002 -0.00137
B2 -0.00053 0.00130 0.00137
B3 -0.00109 0.00057 -0.00103
B4 -0.00056 -0.00059 0.00087
B5 -0.00285 0.00116 -0.00101
B6 0.00012 -0.00008 -0.00337
Cu1 0.00044 -0.00059 -0.00025
Cu2 0.00050 0.00009 -0.00003
Cu3 0.00002 -0.00024 0.00020
Cu4 -0.00025 0.00075 -0.00029
Cu5 0.00016 0.00010 -0.00020
Cu6 0.00032 -0.00031 -0.00073
Br1 -0.00019 -0.00062 -0.00038
Br2 0.00091 -0.00045 -0.00008
Br3 -0.00028 -0.00125 0.00162
Br4 0.00015 -0.00153 -0.00258
Br5 0.00061 -0.00080 -0.00122
Br6 0.00107 -0.00037 0.00029
Br7 -0.00010 -0.00042 0.00121
Br8 0.00065 0.00020 0.00020
Br9 -0.00029 -0.00120 -0.00201
Br10 0.00015 -0.00434 -0.00050
Br11 -0.00033 -0.00033 0.00093
Br12 0.00065 -0.00044 -0.00143
Br13 0.00007 -0.00136 0.00098
Br14 0.00038 -0.00584 0.00169
Br15 0.00023 -0.00069 -0.00203
Br16 -0.00005 0.00114 -0.00043
Br17 0.00066 -0.00021 0.00064
Br18 0.00056 0.00195 0.00354
Br19 -0.00021 0.00119 -0.00041
Br20 -0.00047 0.00008 0.00017
Br21 -0.00027 -0.00184 0.00032
Br22 -0.00043 -0.00025 -0.00037
Br23 0.00049 0.00032 0.00036
Br24 -0.00126 -0.00483 0.00334
Br25 -0.00079 0.00025 0.00167
Br26 0.00039 0.00143 -0.00165
Br27 -0.00024 0.00056 0.00150
Br28 -0.00062 0.04656 -0.00422
Br29 0.00002 -0.00131 0.00269
Br30 -0.00059 -0.00051 0.00097
Br31 0.00072 0.00060 -0.00115
Br32 0.00013 0.00046 -0.00141
Br33 -0.00014 -0.00006 -0.00006
Br34 0.00034 -0.00078 0.00105
Br35 0.00076 -0.00014 0.00062
Br36 0.00021 0.00005 0.00040
Br37 0.00099 0.00389 0.00017
Br38 -0.00003 -0.00242 -0.00481
Br39 0.00019 0.00064 -0.00010
Br40 -0.00030 -0.00064 0.00036
Br41 0.00046 -0.00104 0.00014
Br42 0.00031 -0.00603 0.00000
Pb1 -0.00008 0.00372 0.00342
Pb2 0.00003 0.00165 0.00242
Pb3 -0.00026 0.00401 -0.00214
Pb4 -0.00036 -0.02650 0.00652
Pb5 -0.00009 -0.01016 -0.00430
Pb6 -0.00005 0.00552 -0.00010

Br28 moved by -0.00027 -0.00364 0.01455; energy -229502.542648
B1 0.00021 0.00010 -0.00094
B2 -0.00047 0.00043 0.00046
B3 -0.00033 0.00172 -0.00197
B4 0.00170 -0.00166 -0.00170
B5 -0.00246 0.00003 -0.00293
B6 0.00027 0.00119 -0.00234
Cu1 0.00049 -0.00044 -0.00050
Cu2 0.00062 -0.00002 -0.00030
Cu3 0.00018 -0.00051 -0.00011
Cu4 -0.00012 0.00059 -0.00058
Cu5 0.00018 0.00031 -0.00049
Cu6 0.00030 0.00012 -0.00098
Br1 -0.00004 -0.00049 0.00002
Br2 0.00071 0.00022 0.00025
Br3 -0.00039 -0.00140 0.00134
Br4 -0.00014 -0.00142 -0.00057
Br5 0.00054 -0.00073 -0.00113
Br6 0.00116 0.00055 0.00086
Br7 -0.00012 -0.00050 0.00085
Br8 0.00059 0.00018 0.00044
Br9 -0.00029 -0.00078 -0.00190
Br10 0.00012 -0.00179 -0.00115
Br11 -0.00040 -0.00036 0.00109
Br12 0.00065 -0.00042 -0.00136
Br13 0.00001 -0.00129 0.00107
Br14 0.00034 0.00041 -0.00128
Br15 -0.00135 0.00162 0.00355
Br16 -0.00026 0.00187 0.00025
Br17 0.00061 -0.00011 0.00058
Br18 0.00052 -0.00393 0.00305
Br19 -0.00031 0.00117 -0.00028
Br20 -0.00049 0.00020 0.00006
Br21 -0.00026 -0.00178 0.00178
Br22 -0.00052 -0.00022 -0.00059
Br23 0.00048 0.00006 -0.00098
Br24 -0.00106 -0.00407 0.00001
Br25 -0.00085 0.00036 0.00182
Br26 0.00032 0.00153 -0.00147
Br27 -0.00023 0.00055 0.00156
Br28 0.00171 0.01522 -0.04331
Br29 -0.00019 -0.00174 0.00161
Br30 -0.00052 -0.00095 0.00061
Br31 -0.00033 -0.00020 0.00031
Br32 0.00012 0.00074 -0.00155
Br33 -0.00011 -0.00016 -0.00002
Br34 0.00020 -0.00160 0.00096
Br35 0.00034 0.00009 0.00151
Br36 -0.00038 -0.00061 0.00104
Br37 0.00029 0.00772 0.00634
Br38 -0.00025 0.00590 -0.00395
Br39 0.00021 0.00048 0.00002
Br40 -0.00032 -0.00079 0.00056
Br41 0.00041 -0.00117 0.00027
Br42 0.00021 -0.00323 -0.00032
Pb1 0.00002 0.00034 0.00381
Pb2 -0.00004 -0.00116 0.00387
Pb3 -0.00017 0.00231 0.00101
Pb4 -0.00038 -0.00684 0.01152
Pb5 -0.00071 -0.00803 0.01956
Pb6 0.00002 0.00242 0.00066

Br28 moved by 0.00027 0.00364 -0.01455; energy -229502.542669
B1 0.00047 -0.00090 -0.00132
B2 -0.00031 -0.00025 -0.00004
B3 -0.00235 0.00038 0.00200
B4 -0.00072 0.00140 0.00167
B5 -0.00233 0.00206 -0.00074
B6 0.00208 0.00087 0.00159
Cu1 0.00031 -0.00068 0.00041
Cu2 0.00043 -0.00013 0.00033
Cu3 -0.00003 -0.00033 0.00038
Cu4 -0.00032 0.00077 -0.00011
Cu5 0.00004 0.00014 0.00019
Cu6 0.00013 -0.00029 -0.00011
Br1 -0.00001 -0.00034 -0.00001
Br2 0.00063 0.00049 0.00059
Br3 -0.00162 -0.00020 -0.00030
Br4 -0.00021 -0.00094 0.00174
Br5 0.00062 -0.00077 -0.00129
Br6 0.00089 -0.00115 0.00007
Br7 -0.00009 -0.00032 0.00085
Br8 0.00025 -0.00014 0.00068
Br9 -0.00031 -0.00054 -0.00019
Br10 0.00006 -0.00084 0.00078
Br11 -0.00026 -0.00026 0.00073
Br12 0.00066 -0.00036 -0.00173
Br13 0.00011 -0.00127 0.00089
Br14 0.00034 0.00067 0.00063
Br15 0.00102 -0.00102 -0.00460
Br16 -0.00010 -0.00082 -0.00108
Br17 0.00047 0.00009 0.00067
Br18 0.00055 0.00621 -0.00493
Br19 -0.00018 0.00117 -0.00050
Br20 -0.00056 0.00060 0.00042
Br21 0.00013 -0.00218 -0.00166
Br22 -0.00074 0.00016 -0.00066
Br23 0.00050 0.00082 -0.00004
Br24 -0.00017 0.00288 0.00171
Br25 -0.00076 0.00027 0.00157
Br26 0.00040 0.00144 -0.00172
Br27 -0.00022 0.00053 0.00141
Br28 -0.00137 -0.01528 0.04162
Br29 -0.00086 -0.00206 -0.00208
Br30 -0.00052 -0.00071 0.00023
Br31 0.00042 0.00019 -0.00069
Br32 0.00012 0.00136 -0.00066
Br33 -0.00003 0.00001 -0.00035
Br34 0.00034 -0.00073 0.00055
Br35 0.00072 -0.00021 0.00038
Br36 0.00101 0.00087 -0.00067
Br37 0.00071 -0.00186 -0.00813
Br38 -0.00018 -0.00480 0.00688
Br39 0.00026 0.00062 -0.00038
Br40 -0.00021 -0.00068 0.00009
Br41 0.00053 -0.00099 -0.00012
Br42 -0.00023 0.00374 0.00342
Pb1 -0.00001 0.00148 -0.00177
Pb2 -0.00005 0.00166 -0.00353
Pb3 -0.00006 -0.00147 -0.00080
Pb4 0.00033 0.00658 -0.01099
Pb5 0.00024 0.00592 -0.02060
Pb6 0.00001 -0.00085 -0.00069

Br29 moved by 0.01500 -0.00001 0.00005; energy -229502.542658
B1 0.00019 -0.00055 -0.00161
B2 -0.00031 0.00040 0.00082
B3 -0.00117 0.00102 -0.00040
B4 0.00018 -0.00027 0.00062
B5 -0.00213 0.00108 -0.00235
B6 0.03972 0.02058 0.04823
Cu1 0.00042 -0.00061 -0.00042
Cu2 0.00046 0.00034 -0.00015
Cu3 0.00006 -0.00025 0.00010
Cu4 -0.00021 0.00067 -0.00035
Cu5 0.00015 0.00006 -0.00021
Cu6 0.00036 -0.00038 -0.00073
Br1 -0.00007 -0.00051 -0.00051
Br2 0.00080 0.00022 0.00043
Br3 0.00678 -0.00499 0.02039
Br4 -0.00017 -0.00120 0.00043
Br5 0.00063 -0.00082 -0.00122
Br6 0.00101 -0.00027 0.00054
Br7 -0.00002 -0.00035 0.00114
Br8 0.00028 -0.00014 0.00074
Br9 -0.00023 -0.00051 -0.00066
Br10 0.00020 -0.00111 0.00006
Br11 -0.00032 -0.00038 0.00098
Br12 0.00063 -0.00053 -0.00115
Br13 0.00004 -0.00143 0.00104
Br14 0.00033 0.00072 -0.00029
Br15 -0.00006 0.00031 -0.00080
Br16 -0.00014 0.00054 -0.00050
Br17 0.00043 0.00004 0.00047
Br18 0.00292 0.00155 -0.00113
Br19 -0.00024 0.00120 -0.00039
Br20 -0.00054 0.00054 0.00033
Br21 -0.00014 -0.00194 0.00034
Br22 -0.00055 -0.00011 -0.00050
Br23 0.00049 0.00049 -0.00037
Br24 -0.00061 -0.00059 0.00084
Br25 -0.00081 0.00026 0.00173
Br26 0.00038 0.00145 -0.00163
Br27 -0.00024 0.00058 0.00151
Br28 0.00021 -0.00027 -0.00036
Br29 -0.04447 -0.01798 -0.06954
Br30 -0.00765 -0.00106 0.00139
Br31 0.00017 0.00020 -0.00045
Br32 0.00290 0.00098 -0.00093
Br33 -0.00018 -0.00001 0.00006
Br34 0.00028 -0.00110 0.00081
Br35 0.00042 -0.00003 0.00131
Br36 0.00021 0.00002 0.00031
Br37 0.00051 0.00290 -0.00078
Br38 -0.00018 0.00034 0.00176
Br39 0.00018 0.00069 -0.00009
Br40 -0.00027 -0.00061 0.00034
Br41 0.00046 -0.00103 0.00015
Br42 0.00006 0.00066 0.00262
Pb1 -0.00009 0.00082 0.00008
Pb2 -0.00005 0.00027 0.00049
Pb3 -0.00010 0.00023 -0.00018
Pb4 -0.00049 0.00097 -0.00064
Pb5 -0.00023 -0.00081 -0.00137
Pb6 -0.00021 -0.00030 -0.00038

Br29 moved by -0.01500 0.00001 -0.00005; energy -229502.542678
B1 0.00049 -0.00027 -0.00067
B2 -0.00047 -0.00021 -0.00038
B3 -0.00151 0.00107 0.00043
B4 0.00080 -0.00001 -0.00060
B5 -0.00265 0.00102 -0.00132
B6 -0.03673 -0.01872 -0.04952
Cu1 0.00038 -0.00051 0.00033
Cu2 0.00058 -0.00049 0.00017
Cu3 0.00009 -0.00060 0.00017
Cu4 -0.00023 0.00070 -0.00033
Cu5 0.00007 0.00040 -0.00010
Cu6 0.00007 0.00020 -0.00036
Br1 0.00002 -0.00032 0.00051
Br2 0.00055 0.00048 0.00039
Br3 -0.00863 0.00347 -0.01968
Br4 -0.00017 -0.00115 0.00072
Br5 0.00053 -0.00068 -0.00120
Br6 0.00103 -0.00034 0.00040
Br7 -0.00019 -0.00047 0.00057
Br8 0.00056 0.00017 0.00039
Br9 -0.00037 -0.00081 -0.00142
Br10 -0.00002 -0.00151 -0.00044
Br11 -0.00034 -0.00023 0.00084
Br12 0.00069 -0.00025 -0.00194
Br13 0.00007 -0.00114 0.00092
Br14 0.00035 0.00032 -0.00035
Br15 -0.00029 0.00033 -0.00011
Br16 -0.00022 0.00053 -0.00033
Br17 0.00064 -0.00006 0.00077
Br18 -0.00184 0.00050 -0.00060
Br19 -0.00026 0.00113 -0.00039
Br20 -0.00051 0.00028 0.00016
Br21 0.00001 -0.00202 -0.00023
Br22 -0.00071 0.00005 -0.00074
Br23 0.00050 0.00039 -0.00064
Br24 -0.00061 -0.00055 0.00089
Br25 -0.00080 0.00037 0.00166
Br26 0.00034 0.00151 -0.00156
Br27 -0.00021 0.00050 0.00146
Br28 0.00008 0.00084 -0.00079
Br29 0.04254 0.01409 0.06972
Br30 0.00665 -0.00045 -0.00039
Br31 -0.00008 -0.00020 0.00005
Br32 -0.00264 0.00122 -0.00124
Br33 0.00004 -0.00016 -0.00042
Br34 0.00026 -0.00123 0.00070
Br35 0.00063 -0.00009 0.00059
Br36 0.00042 0.00024 0.00006
Br37 0.00050 0.00289 -0.00113
Br38 -0.00025 0.00079 0.00120
Br39 0.00028 0.00042 -0.00027
Br40 -0.00026 -0.00085 0.00032
Br41 0.00049 -0.00114 0.00000
Br42 -0.00009 -0.00013 0.00051
Pb1 0.00010 0.00100 0.00192
Pb2 -0.00004 0.00024 -0.00014
Pb3 -0.00012 0.00060 0.00036
Pb4 0.00044 -0.00166 0.00123
Pb5 -0.00021 -0.00135 -0.00052
Pb6 0.00024 0.00186 0.00037

Br29 moved by -0.00057 0.01499 -0.00004; energy -229502.542439
B1 0.00027 -0.00049 -0.00140
B2 -0.00017 -0.00028 0.00023
B3 -0.00125 0.00108 -0.00016
B4 -0.00004 -0.00082 0.00085
B5 -0.00228 0.00103 -0.00206
B6 0.01877 0.04691 0.05426
Cu1 0.00036 -0.00018 0.00000
Cu2 0.00050 -0.00012 0.00007
Cu3 0.00010 -0.00053 0.00014
Cu4 -0.00017 0.00051 -0.00039
Cu5 0.00024 0.00005 -0.00034
Cu6 0.00017 0.00007 -0.00080
Br1 -0.00006 -0.00041 -0.00008
Br2 0.00061 0.00039 0.00064
Br3 -0.00679 -0.00554 -0.01057
Br4 -0.00017 -0.00116 0.00043
Br5 0.00058 -0.00071 -0.00122
Br6 0.00102 -0.00028 0.00050
Br7 -0.00006 -0.00038 0.00101
Br8 0.00036 -0.00005 0.00065
Br9 -0.00031 -0.00059 -0.00084
Br10 0.00001 -0.00118 -0.00006
Br11 -0.00034 -0.00040 0.00094
Br12 0.00065 -0.00040 -0.00163
Br13 0.00004 -0.00123 0.00097
Br14 0.00034 0.00070 -0.00034
Br15 -0.00007 0.00033 -0.00078
Br16 -0.00005 0.00090 -0.00044
Br17 0.00038 0.00019 0.00049
Br18 0.00130 0.00527 -0.00332
Br19 -0.00026 0.00124 -0.00036
Br20 -0.00054 0.00048 0.00029
Br21 -0.00010 -0.00197 0.00018
Br22 -0.00059 -0.00008 -0.00056
Br23 0.00049 0.00047 -0.00044
Br24 -0.00061 -0.00058 0.00078
Br25 -0.00083 0.00036 0.00173
Br26 0.00037 0.00154 -0.00160
Br27 -0.00024 0.00064 0.00153
Br28 0.00016 -0.00026 -0.00057
Br29 -0.01436 -0.07315 -0.06676
Br30 0.00175 0.01447 0.02418
Br31 0.00030 0.00025 -0.00083
Br32 -0.00082 0.00594 0.00120
Br33 -0.00002 -0.00028 -0.00016
Br34 0.00027 -0.00116 0.00078
Br35 0.00048 -0.00004 0.00111
Br36 0.00026 0.00007 0.00024
Br37 0.00051 0.00287 -0.00091
Br38 -0.00021 0.00045 0.00169
Br39 0.00024 0.00053 -0.00014
Br40 -0.00040 -0.00070 0.00063
Br41 0.00049 -0.00119 0.00010
Br42 -0.00008 0.00112 0.00275
Pb1 0.00002 0.00092 0.00048
Pb2 -0.00005 0.00014 0.00058
Pb3 -0.00011 0.00027 -0.00002
Pb4 0.00002 0.00456 -0.00214
Pb5 -0.00022 -0.00085 -0.00106
Pb6 0.00013 0.00124 0.00058

Br29 moved by 0.00057 -0.01499 0.00004; energy -229502.542498
B1 0.00042 -0.00032 -0.00089
B2 -0.00060 0.00046 0.00021
B3 -0.00143 0.00101 0.00019
B4 0.00102 0.00055 -0.00084
B5 -0.00250 0.00106 -0.00160
B6 -0.01672 -0.04408 -0.05569
Cu1 0.00044 -0.00094 -0.00009
Cu2 0.00055 -0.00003 -0.00004
Cu3 0.00005 -0.00031 0.00014
Cu4 -0.00027 0.00086 -0.00029
Cu5 -0.00002 0.00040 0.00004
Cu6 0.00026 -0.00025 -0.00028
Br1 0.00002 -0.00042 0.00006
Br2 0.00073 0.00033 0.00019
Br3 0.00484 0.00383 0.01176
Br4 -0.00018 -0.00119 0.00072
Br5 0.00059 -0.00080 -0.00120
Br6 0.00102 -0.00033 0.00044
Br7 -0.00015 -0.00044 0.00070
Br8 0.00048 0.00007 0.00048
Br9 -0.00029 -0.00073 -0.00123
Br10 0.00017 -0.00145 -0.00031
Br11 -0.00032 -0.00021 0.00089
Br12 0.00067 -0.00038 -0.00145
Br13 0.00008 -0.00134 0.00099
Br14 0.00034 0.00036 -0.00030
Br15 -0.00028 0.00031 -0.00013
Br16 -0.00031 0.00016 -0.00039
Br17 0.00069 -0.00020 0.00075
Br18 -0.00026 -0.00328 0.00161
Br19 -0.00023 0.00109 -0.00042
Br20 -0.00051 0.00033 0.00020
Br21 -0.00003 -0.00199 -0.00007
Br22 -0.00067 0.00001 -0.00068
Br23 0.00049 0.00042 -0.00056
Br24 -0.00061 -0.00056 0.00094
Br25 -0.00078 0.00026 0.00166
Br26 0.00036 0.00143 -0.00159
Br27 -0.00021 0.00045 0.00144
Br28 0.00012 0.00087 -0.00059
Br29 0.01364 0.06897 0.06699
Br30 -0.00282 -0.01642 -0.02387
Br31 -0.00022 -0.00025 0.00044
Br32 0.00102 -0.00367 -0.00332
Br33 -0.00012 0.00012 -0.00020
Br34 0.00028 -0.00116 0.00074
Br35 0.00057 -0.00008 0.00078
Br36 0.00037 0.00019 0.00013
Br37 0.00050 0.00293 -0.00101
Br38 -0.00022 0.00067 0.00124
Br39 0.00022 0.00058 -0.00023
Br40 -0.00013 -0.00077 0.00003
Br41 0.00046 -0.00097 0.00005
Br42 0.00006 -0.00060 0.00043
Pb1 -0.00001 0.00091 0.00150
Pb2 -0.00004 0.00035 -0.00024
Pb3 -0.00011 0.00056 0.00022
Pb4 -0.00008 -0.00538 0.00295
Pb5 -0.00021 -0.00132 -0.00080
Pb6 -0.00009 0.00033 -0.00060

Br29 moved by -0.00027 -0.00364 0.01455; energy -229502.541684
B1 -0.00009 -0.00072 -0.00240
B2 -0.00027 0.00132 0.00245
B3 -0.00078 0.00099 -0.00132
B4 -0.00098 -0.00088 0.00317
B5 -0.00167 0.00097 -0.00335
B6 0.04056 0.03899 0.14733
Cu1 0.00049 -0.00040 -0.00096
Cu2 0.00043 0.00094 -0.00038
Cu3 0.00005 -0.00003 0.00004
Cu4 -0.00017 0.00055 -0.00040
Cu5 0.00031 -0.00031 -0.00041
Cu6 0.00059 -0.00070 -0.00119
Br1 -0.00022 -0.00071 -0.00171
Br2 0.00102 -0.00016 0.00023
Br3 0.01796 -0.00477 0.03343
Br4 -0.00017 -0.00131 0.00004
Br5 0.00070 -0.00090 -0.00124
Br6 0.00101 -0.00007 0.00071
Br7 0.00013 -0.00025 0.00165
Br8 0.00005 -0.00038 0.00103
Br9 -0.00024 -0.00045 -0.00031
Br10 0.00013 -0.00111 0.00066
Br11 -0.00031 -0.00054 0.00109
Br12 0.00069 -0.00075 -0.00089
Br13 0.00000 -0.00161 0.00113
Br14 0.00032 0.00085 -0.00020
Br15 0.00027 0.00021 -0.00203
Br16 0.00006 0.00072 -0.00084
Br17 0.00031 0.00007 0.00015
Br18 -0.00038 -0.00413 0.00022
Br19 -0.00023 0.00131 -0.00038
Br20 -0.00057 0.00071 0.00046
Br21 -0.00029 -0.00185 0.00099
Br22 -0.00039 -0.00028 -0.00027
Br23 0.00048 0.00055 -0.00010
Br24 -0.00061 -0.00091 0.00081
Br25 -0.00084 0.00019 0.00180
Br26 0.00042 0.00143 -0.00168
Br27 -0.00028 0.00070 0.00159
Br28 0.00016 -0.00245 0.00056
Br29 -0.06068 -0.04994 -0.19283
Br30 0.00179 0.01536 0.01014
Br31 0.00076 0.00085 -0.00164
Br32 0.00046 0.00346 0.00033
Br33 -0.00038 -0.00005 0.00032
Br34 0.00029 -0.00099 0.00094
Br35 0.00019 0.00003 0.00192
Br36 -0.00003 -0.00023 0.00059
Br37 0.00050 0.00297 -0.00024
Br38 -0.00024 0.00031 0.00309
Br39 0.00011 0.00086 0.00007
Br40 -0.00040 -0.00042 0.00053
Br41 0.00045 -0.00101 0.00028
Br42 0.00025 0.00140 0.00500
Pb1 -0.00006 0.00066 -0.00068
Pb2 -0.00008 0.00074 0.00130
Pb3 -0.00010 0.00020 -0.00077
Pb4 -0.00014 0.00177 -0.00332
Pb5 -0.00023 -0.00019 -0.00274
Pb6 -0.00006 -0.00061 -0.00178

Br29 moved by 0.00027 0.00364 -0.01455; energy -229502.541638
B1 0.00077 -0.00009 0.00012
B2 -0.00052 -0.00109 -0.00199
B3 -0.00189 0.00110 0.00133
B4 0.00196 0.00062 -0.00313
B5 -0.00310 0.00111 -0.00033
B6 -0.04189 -0.04155 -0.15684
Cu1 0.00031 -0.00072 0.00086
Cu2 0.00062 -0.00109 0.00041
Cu3 0.00010 -0.00081 0.00023
Cu4 -0.00026 0.00082 -0.00028
Cu5 -0.00009 0.00077 0.00010
Cu6 -0.00016 0.00052 0.00010
Br1 0.00017 -0.00013 0.00169
Br2 0.00033 0.00085 0.00056
Br3 -0.02053 0.00325 -0.03315
Br4 -0.00017 -0.00105 0.00110
Br5 0.00046 -0.00061 -0.00118
Br6 0.00104 -0.00053 0.00023
Br7 -0.00033 -0.00057 0.00006
Br8 0.00079 0.00041 0.00010
Br9 -0.00036 -0.00088 -0.00177
Br10 0.00005 -0.00151 -0.00106
Br11 -0.00035 -0.00008 0.00074
Br12 0.00062 -0.00003 -0.00220
Br13 0.00011 -0.00096 0.00083
Br14 0.00036 0.00018 -0.00044
Br15 -0.00061 0.00043 0.00111
Br16 -0.00041 0.00033 0.00000
Br17 0.00077 -0.00009 0.00110
Br18 0.00144 0.00619 -0.00200
Br19 -0.00027 0.00102 -0.00040
Br20 -0.00049 0.00010 0.00003
Br21 0.00016 -0.00211 -0.00086
Br22 -0.00087 0.00021 -0.00096
Br23 0.00050 0.00033 -0.00090
Br24 -0.00061 -0.00024 0.00092
Br25 -0.00078 0.00043 0.00159
Br26 0.00031 0.00153 -0.00151
Br27 -0.00018 0.00038 0.00139
Br28 0.00013 0.00295 -0.00169
Br29 0.06392 0.05087 0.20170
Br30 -0.00288 -0.01711 -0.00921
Br31 -0.00066 -0.00085 0.00124
Br32 -0.00021 -0.00139 -0.00258
Br33 0.00024 -0.00011 -0.00068
Br34 0.00025 -0.00134 0.00058
Br35 0.00086 -0.00015 -0.00002
Br36 0.00066 0.00048 -0.00022
Br37 0.00051 0.00283 -0.00166
Br38 -0.00018 0.00083 -0.00009
Br39 0.00036 0.00025 -0.00044
Br40 -0.00013 -0.00105 0.00013
Br41 0.00049 -0.00116 -0.00014
Br42 -0.00026 -0.00083 -0.00177
Pb1 0.00007 0.00114 0.00269
Pb2 -0.00002 -0.00020 -0.00095
Pb3 -0.00012 0.00065 0.00097
Pb4 0.00010 -0.00252 0.00394
Pb5 -0.00020 -0.00196 0.00082
Pb6 0.00009 0.00218 0.00178

Br30 moved by 0.01500 -0.00001 0.00005; energy -229502.542737
B1 0.00037 -0.00036 -0.00104
B2 -0.00082 0.00114 0.00056
B3 -0.00138 0.00102 0.00006
B4 0.00056 0.00056 -0.00047
B5 -0.00239 0.00105 -0.00182
B6 0.03538 -0.04078 -0.01674
Cu1 0.00055 -0.00099 -0.00021
Cu2 0.00055 0.00001 -0.00012
Cu3 0.00006 -0.00024 0.00007
Cu4 -0.00026 0.00089 -0.00033
Cu5 -0.00003 0.00044 0.00000
Cu6 0.00024 -0.00030 -0.00041
Br1 -0.00001 -0.00058 -0.00029
Br2 0.00087 -0.00029 0.00018
Br3 0.00336 -0.02017 0.00393
Br4 -0.00017 -0.00125 0.00059
Br5 0.00058 -0.00082 -0.00117
Br6 0.00102 -0.00030 0.00047
Br7 -0.00012 -0.00043 0.00079
Br8 0.00042 0.00002 0.00056
Br9 -0.00029 -0.00066 -0.00108
Br10 0.00007 -0.00129 -0.00036
Br11 -0.00033 -0.00022 0.00092
Br12 0.00059 -0.00033 -0.00132
Br13 0.00008 -0.00136 0.00101
Br14 0.00034 0.00038 -0.00036
Br15 -0.00018 0.00029 -0.00033
Br16 -0.00019 0.00021 -0.00043
Br17 0.00070 -0.00032 0.00076
Br18 0.00181 0.00152 -0.00179
Br19 -0.00023 0.00109 -0.00041
Br20 -0.00052 0.00037 0.00022
Br21 -0.00005 -0.00198 0.00003
Br22 -0.00064 -0.00002 -0.00064
Br23 0.00049 0.00042 -0.00054
Br24 -0.00061 -0.00062 0.00087
Br25 -0.00079 0.00024 0.00168
Br26 0.00035 0.00141 -0.00156
Br27 -0.00022 0.00043 0.00145
Br28 0.00016 0.00036 -0.00056
Br29 -0.00768 0.00011 0.00251
Br30 -0.03418 0.05824 0.01200
Br31 0.00078 -0.00035 0.00014
Br32 -0.00010 0.00093 -0.00136
Br33 0.00027 0.00006 -0.00049
Br34 0.00028 -0.00115 0.00075
Br35 0.00053 -0.00006 0.00092
Br36 0.00034 0.00015 0.00018
Br37 0.00051 0.00290 -0.00095
Br38 -0.00016 0.00059 0.00156
Br39 0.00025 0.00056 -0.00023
Br40 -0.00010 -0.00074 0.00010
Br41 0.00045 -0.00092 0.00009
Br42 0.00001 0.00042 0.00154
Pb1 0.00000 0.00079 0.00110
Pb2 -0.00005 0.00044 0.00005
Pb3 -0.00011 0.00051 0.00018
Pb4 -0.00013 -0.00074 0.00020
Pb5 -0.00022 -0.00106 -0.00096
Pb6 0.00004 0.00076 0.00044

Br30 moved by -0.01500 0.00001 -0.00005; energy -229502.542757
B1 0.00032 -0.00045 -0.00123
B2 0.00003 -0.00094 -0.00013
B3 -0.00130 0.00108 -0.00003
B4 0.00044 -0.00080 0.00046
B5 -0.00239 0.00104 -0.00184
B6 -0.03226 0.04263 0.01590
Cu1 0.00025 -0.00014 0.00012
Cu2 0.00050 -0.00016 0.00015
Cu3 0.00010 -0.00060 0.00020
Cu4 -0.00018 0.00048 -0.00035
Cu5 0.00025 0.00003 -0.00030
Cu6 0.00019 0.00012 -0.00068
Br1 -0.00003 -0.00025 0.00030
Br2 0.00047 0.00099 0.00064
Br3 -0.00520 0.01879 -0.00293
Br4 -0.00017 -0.00111 0.00057
Br5 0.00059 -0.00068 -0.00125
Br6 0.00102 -0.00031 0.00047
Br7 -0.00009 -0.00040 0.00091
Br8 0.00042 0.00001 0.00057
Br9 -0.00030 -0.00067 -0.00101
Br10 0.00011 -0.00135 -0.00003
Br11 -0.00033 -0.00039 0.00090
Br12 0.00072 -0.00045 -0.00177
Br13 0.00004 -0.00121 0.00094
Br14 0.00034 0.00065 -0.00028
Br15 -0.00016 0.00034 -0.00057
Br16 -0.00016 0.00084 -0.00041
Br17 0.00038 0.00030 0.00049
Br18 -0.00072 0.00061 0.00010
Br19 -0.00026 0.00124 -0.00037
Br20 -0.00053 0.00044 0.00026
Br21 -0.00007 -0.00198 0.00008
Br22 -0.00062 -0.00004 -0.00060
Br23 0.00049 0.00046 -0.00046
Br24 -0.00061 -0.00053 0.00085
Br25 -0.00082 0.00038 0.00170
Br26 0.00037 0.00156 -0.00163
Br27 -0.00023 0.00065 0.00152
Br28 0.00012 0.00023 -0.00059
Br29 0.00663 -0.00407 -0.00313
Br30 0.03213 -0.05971 -0.01090
Br31 -0.00069 0.00029 -0.00053
Br32 0.00033 0.00116 -0.00086
Br33 -0.00041 -0.00021 0.00010
Br34 0.00027 -0.00118 0.00076
Br35 0.00053 -0.00006 0.00096
Br36 0.00030 0.00011 0.00020
Br37 0.00050 0.00290 -0.00097
Br38 -0.00026 0.00055 0.00140
Br39 0.00022 0.00055 -0.00014
Br40 -0.00043 -0.00074 0.00055
Br41 0.00050 -0.00125 0.00005
Br42 -0.00003 0.00009 0.00155
Pb1 0.00001 0.00103 0.00093
Pb2 -0.00005 0.00008 0.00028
Pb3 -0.00011 0.00034 0.00000
Pb4 0.00008 -0.00004 0.00042
Pb5 -0.00021 -0.00110 -0.00093
Pb6 -0.00001 0.00083 -0.00045

Br30 moved by -0.00057 0.01499 -0.00004; energy -229502.541065
B1 0.00017 -0.00066 -0.00177
B2 0.00073 -0.00260 -0.00012
B3 -0.00117 0.00112 -0.00028
B4 -0.00079 -0.00190 0.00192
B5 -0.00223 0.00111 -0.00213
B6 -0.04416 0.20565 0.06428
Cu1 0.00015 0.00108 0.00015
Cu2 0.00044 -0.00023 0.00036
Cu3 0.00014 -0.00089 0.00027
Cu4 -0.00008 0.00004 -0.00043
Cu5 0.00053 -0.00038 -0.00067
Cu6 0.00017 0.00024 -0.00138
Br1 -0.00009 -0.00003 0.00027
Br2 0.00021 0.00161 0.00107
Br3 -0.01867 0.03182 -0.00333
Br4 -0.00015 -0.00096 0.00042
Br5 0.00061 -0.00056 -0.00132
Br6 0.00102 -0.00034 0.00048
Br7 0.00001 -0.00032 0.00123
Br8 0.00032 -0.00009 0.00071
Br9 -0.00028 -0.00056 -0.00059
Br10 0.00008 -0.00126 0.00074
Br11 -0.00033 -0.00064 0.00092
Br12 0.00083 -0.00058 -0.00208
Br13 0.00000 -0.00109 0.00090
Br14 0.00032 0.00132 -0.00022
Br15 -0.00004 0.00028 -0.00093
Br16 0.00023 0.00185 -0.00043
Br17 -0.00001 0.00097 0.00006
Br18 0.00116 -0.00032 -0.00361
Br19 -0.00030 0.00140 -0.00034
Br20 -0.00056 0.00062 0.00037
Br21 -0.00013 -0.00197 0.00024
Br22 -0.00054 -0.00012 -0.00046
Br23 0.00048 0.00056 -0.00030
Br24 -0.00061 -0.00026 0.00074
Br25 -0.00087 0.00049 0.00176
Br26 0.00039 0.00170 -0.00170
Br27 -0.00027 0.00087 0.00161
Br28 0.00016 -0.00004 -0.00078
Br29 -0.00062 0.01353 0.02037
Br30 0.06221 -0.25725 -0.07899
Br31 0.00061 0.00292 -0.00152
Br32 0.00013 0.00196 0.00015
Br33 -0.00007 -0.00069 -0.00004
Br34 0.00026 -0.00117 0.00080
Br35 0.00049 -0.00005 0.00122
Br36 0.00023 0.00002 0.00026
Br37 0.00051 0.00287 -0.00101
Br38 -0.00017 0.00022 0.00095
Br39 0.00024 0.00056 -0.00005
Br40 -0.00062 -0.00039 0.00121
Br41 0.00055 -0.00150 0.00012
Br42 0.00004 -0.00022 0.00272
Pb1 -0.00002 0.00144 -0.00015
Pb2 -0.00004 -0.00058 0.00089
Pb3 -0.00010 -0.00019 -0.00033
Pb4 -0.00026 0.00281 0.00087
Pb5 -0.00022 -0.00106 -0.00084
Pb6 0.00003 -0.00017 -0.00223

Br30 moved by 0.00057 -0.01499 0.00004; energy -229502.541165
B1 0.00052 -0.00015 -0.00050
B2 -0.00151 0.00280 0.00056
B3 -0.00151 0.00097 0.00030
B4 0.00180 0.00165 -0.00195
B5 -0.00254 0.00098 -0.00154
B6 0.04222 -0.18942 -0.05891
Cu1 0.00065 -0.00219 -0.00025
Cu2 0.00061 0.00008 -0.00033
Cu3 0.00001 0.00005 0.00000
Cu4 -0.00036 0.00133 -0.00026
Cu5 -0.00031 0.00083 0.00037
Cu6 0.00027 -0.00045 0.00028
Br1 0.00004 -0.00080 -0.00027
Br2 0.00114 -0.00092 -0.00025
Br3 0.01613 -0.03261 0.00425
Br4 -0.00019 -0.00140 0.00073
Br5 0.00056 -0.00094 -0.00110
Br6 0.00103 -0.00026 0.00046
Br7 -0.00022 -0.00050 0.00049
Br8 0.00052 0.00012 0.00043
Br9 -0.00031 -0.00077 -0.00150
Br10 0.00010 -0.00138 -0.00112
Br11 -0.00033 0.00002 0.00090
Br12 0.00048 -0.00021 -0.00101
Br13 0.00012 -0.00147 0.00105
Br14 0.00036 -0.00028 -0.00041
Br15 -0.00030 0.00034 0.00004
Br16 -0.00060 -0.00082 -0.00040
Br17 0.00109 -0.00099 0.00119
Br18 -0.00008 0.00247 0.00183
Br19 -0.00019 0.00093 -0.00044
Br20 -0.00049 0.00019 0.00012
Br21 0.00000 -0.00199 -0.00012
Br22 -0.00072 0.00006 -0.00077
Br23 0.00050 0.00033 -0.00070
Br24 -0.00061 -0.00088 0.00099
Br25 -0.00074 0.00013 0.00163
Br26 0.00034 0.00127 -0.00150
Br27 -0.00018 0.00021 0.00136
Br28 0.00012 0.00063 -0.00037
Br29 -0.00044 -0.01716 -0.02051
Br30 -0.05843 0.24059 0.07354
Br31 -0.00053 -0.00305 0.00115
Br32 0.00011 0.00013 -0.00237
Br33 -0.00008 0.00052 -0.00030
Br34 0.00028 -0.00116 0.00072
Br35 0.00057 -0.00007 0.00067
Br36 0.00041 0.00024 0.00012
Br37 0.00050 0.00293 -0.00091
Br38 -0.00026 0.00091 0.00201
Br39 0.00022 0.00056 -0.00031
Br40 0.00010 -0.00108 -0.00058
Br41 0.00040 -0.00066 0.00002
Br42 -0.00005 0.00074 0.00038
Pb1 0.00003 0.00038 0.00217
Pb2 -0.00005 0.00110 -0.00056
Pb3 -0.00012 0.00104 0.00052
Pb4 0.00021 -0.00356 -0.00023
Pb5 -0.00022 -0.00110 -0.00104
Pb6 0.00000 0.00176 0.00221

Br30 moved by -0.00027 -0.00364 0.01455; energy -229502.542742
B1 0.00026 -0.00049 -0.00139
B2 -0.00032 0.00044 0.00082
B3 -0.00126 0.00104 -0.00018
B4 0.00021 -0.00112 0.00058
B5 -0.00224 0.00106 -0.00213
B6 -0.00382 0.01108 0.02890
Cu1 0.00044 -0.00053 -0.00008
Cu2 0.00052 0.00006 -0.00006
Cu3 0.00008 -0.00035 0.00008
Cu4 -0.00020 0.00071 -0.00041
Cu5 0.00006 0.00035 -0.00007
Cu6 0.00026 -0.00049 -0.00059
Br1 -0.00006 -0.00049 -0.00045
Br2 0.00069 0.00022 0.00033
Br3 0.00725 -0.01593 -0.00404
Br4 -0.00017 -0.00115 0.00035
Br5 0.00059 -0.00078 -0.00120
Br6 0.00102 -0.00028 0.00051
Br7 -0.00006 -0.00038 0.00100
Br8 0.00034 -0.00008 0.00067
Br9 -0.00030 -0.00059 -0.00083
Br10 0.00009 -0.00120 0.00008
Br11 -0.00033 -0.00038 0.00095
Br12 0.00071 -0.00029 -0.00165
Br13 0.00005 -0.00133 0.00100
Br14 0.00033 0.00080 -0.00038
Br15 -0.00023 0.00054 -0.00064
Br16 -0.00007 0.00090 -0.00040
Br17 0.00047 -0.00001 0.00048
Br18 -0.00068 0.00018 0.00306
Br19 -0.00027 0.00113 -0.00034
Br20 -0.00054 0.00048 0.00029
Br21 -0.00010 -0.00196 0.00020
Br22 -0.00059 -0.00007 -0.00056
Br23 0.00049 0.00047 -0.00045
Br24 -0.00061 -0.00057 0.00072
Br25 -0.00081 0.00029 0.00173
Br26 0.00036 0.00147 -0.00159
Br27 -0.00023 0.00049 0.00148
Br28 0.00014 -0.00016 -0.00047
Br29 0.00054 0.01782 0.01027
Br30 -0.00314 -0.01523 -0.03931
Br31 -0.00008 0.00067 -0.00058
Br32 0.00023 0.00159 -0.00066
Br33 -0.00046 -0.00038 0.00074
Br34 0.00028 -0.00114 0.00078
Br35 0.00046 -0.00005 0.00115
Br36 0.00027 0.00008 0.00024
Br37 0.00050 0.00289 -0.00088
Br38 -0.00026 0.00038 0.00172
Br39 0.00016 0.00065 -0.00015
Br40 -0.00015 -0.00061 0.00013
Br41 0.00049 -0.00102 0.00006
Br42 -0.00001 0.00038 0.00194
Pb1 0.00000 0.00090 0.00047
Pb2 -0.00005 0.00013 0.00080
Pb3 -0.00010 0.00022 0.00000
Pb4 0.00005 0.00034 -0.00038
Pb5 -0.00022 -0.00083 -0.00116
Pb6 0.00001 0.00011 -0.00055

Br30 moved by 0.00027 0.00364 -0.01455; energy -229502.542723
B1 0.00042 -0.00032 -0.00088
B2 -0.00046 -0.00023 -0.00039
B3 -0.00142 0.00105 0.00021
B4 0.00082 0.00090 -0.00067
B5 -0.00254 0.00103 -0.00154
B6 0.00650 -0.01019 -0.03036
Cu1 0.00036 -0.00061 -0.00002
Cu2 0.00053 -0.00022 0.00009
Cu3 0.00007 -0.00049 0.00019
Cu4 -0.00024 0.00067 -0.00027
Cu5 0.00016 0.00011 -0.00023
Cu6 0.00017 0.00030 -0.00050
Br1 0.00002 -0.00034 0.00045
Br2 0.00065 0.00048 0.00049
Br3 -0.00928 0.01430 0.00521
Br4 -0.00018 -0.00120 0.00081
Br5 0.00057 -0.00072 -0.00121
Br6 0.00103 -0.00033 0.00043
Br7 -0.00015 -0.00045 0.00071
Br8 0.00050 0.00010 0.00047
Br9 -0.00030 -0.00074 -0.00126
Br10 0.00009 -0.00144 -0.00046
Br11 -0.00033 -0.00023 0.00087
Br12 0.00060 -0.00050 -0.00143
Br13 0.00006 -0.00123 0.00095
Br14 0.00035 0.00024 -0.00026
Br15 -0.00013 0.00010 -0.00023
Br16 -0.00030 0.00014 -0.00042
Br17 0.00061 -0.00001 0.00077
Br18 0.00170 0.00193 -0.00466
Br19 -0.00022 0.00120 -0.00044
Br20 -0.00052 0.00033 0.00019
Br21 -0.00003 -0.00200 -0.00008
Br22 -0.00067 0.00001 -0.00068
Br23 0.00049 0.00041 -0.00055
Br24 -0.00061 -0.00058 0.00101
Br25 -0.00080 0.00034 0.00166
Br26 0.00036 0.00150 -0.00160
Br27 -0.00022 0.00059 0.00149
Br28 0.00014 0.00075 -0.00068
Br29 -0.00155 -0.02137 -0.01072
Br30 0.00179 0.01457 0.04059
Br31 0.00015 -0.00072 0.00027
Br32 0.00001 0.00051 -0.00155
Br33 0.00033 0.00023 -0.00116
Br34 0.00027 -0.00119 0.00074
Br35 0.00059 -0.00007 0.00074
Br36 0.00037 0.00018 0.00013
Br37 0.00051 0.00291 -0.00104
Br38 -0.00017 0.00075 0.00123
Br39 0.00030 0.00046 -0.00022
Br40 -0.00038 -0.00086 0.00052
Br41 0.00045 -0.00114 0.00009
Br42 0.00000 0.00014 0.00115
Pb1 0.00001 0.00092 0.00155
Pb2 -0.00004 0.00038 -0.00047
Pb3 -0.00012 0.00063 0.00019
Pb4 -0.00009 -0.00112 0.00103
Pb5 -0.00021 -0.00133 -0.00073
Pb6 0.00002 0.00148 0.00054

Br31 moved by 0.01500 -0.00001 0.00005; energy -229502.542469
B1 0.00052 -0.00036 -0.00067
B2 -0.00019 -0.00073 -0.00011
B3 -0.00158 0.00110 0.00060
B4 0.06397 0.05281 -0.05057
B5 -0.00254 0.00110 -0.00148
B6 0.00160 -0.00078 -0.00134
Cu1 0.00046 -0.00096 0.00005
Cu2 0.00059 -0.00025 -0.00001
Cu3 0.00010 -0.00039 0.00005
Cu4 -0.00028 0.00120 -0.00019
Cu5 0.00010 0.00071 0.00035
Cu6 0.00037 -0.00048 -0.00022
Br1 0.00006 -0.00027 0.00028
Br2 0.00049 0.00084 0.00059
Br3 -0.00106 -0.00057 0.00048
Br4 -0.00018 -0.00111 0.00018
Br5 0.00053 -0.00078 -0.00115
Br6 0.00102 -0.00039 0.00041
Br7 -0.00018 -0.00046 0.00053
Br8 0.00049 0.00009 0.00047
Br9 -0.00030 -0.00068 -0.00115
Br10 0.00009 -0.00112 -0.00023
Br11 -0.00034 -0.00017 0.00090
Br12 0.00063 -0.00029 -0.00153
Br13 0.00010 -0.00127 0.00097
Br14 0.00033 0.00120 -0.00073
Br15 0.00508 0.00571 -0.01871
Br16 -0.00085 0.01558 -0.00507
Br17 0.00053 0.00024 0.00047
Br18 0.00060 0.00095 -0.00074
Br19 -0.00019 0.00149 0.00017
Br20 -0.00052 0.00034 0.00018
Br21 0.00005 -0.00204 -0.00031
Br22 -0.00074 0.00009 -0.00077
Br23 0.00049 0.00042 -0.00078
Br24 -0.00061 -0.00048 0.00022
Br25 -0.00078 0.00023 0.00166
Br26 0.00029 0.00140 -0.00145
Br27 -0.00018 0.00038 0.00138
Br28 0.00016 -0.00038 -0.00113
Br29 -0.00040 -0.00164 0.00056
Br30 0.00021 -0.00021 0.00047
Br31 -0.07049 -0.07343 0.07408
Br32 0.00012 0.00119 -0.00099
Br33 -0.00013 0.00008 -0.00021
Br34 0.00026 -0.00125 0.00065
Br35 0.00060 -0.00009 0.00071
Br36 0.00046 0.00027 0.00002
Br37 0.00051 0.00278 -0.00124
Br38 -0.00021 0.00036 0.00153
Br39 0.00021 0.00048 -0.00021
Br40 0.00062 -0.00006 -0.00191
Br41 0.00045 -0.00083 -0.00004
Br42 -0.00001 0.00036 0.00152
Pb1 0.00000 0.00084 0.00125
Pb2 0.00002 -0.00067 0.00199
Pb3 -0.00010 0.00008 0.00077
Pb4 -0.00004 0.00023 -0.00017
Pb5 -0.00023 -0.00074 -0.00029
Pb6 0.00002 0.00036 -0.00008

Br31 moved by -0.01500 0.00001 -0.00005; energy -229502.542468
B1 0.00017 -0.00045 -0.00160
B2 -0.00058 0.00091 0.00054
B3 -0.00110 0.00099 -0.00057
B4 -0.06345 -0.05532 0.05275
B5 -0.00224 0.00099 -0.00219
B6 0.00076 0.00285 0.00059
Cu1 0.00034 -0.00017 -0.00014
Cu2 0.00046 0.00010 0.00004
Cu3 0.00006 -0.00045 0.00022
Cu4 -0.00016 0.00017 -0.00050
Cu5 0.00011 -0.00025 -0.00066
Cu6 0.00007 0.00030 -0.00086
Br1 -0.00010 -0.00056 -0.00028
Br2 0.00085 -0.00012 0.00024
Br3 -0.00094 -0.00103 0.00056
Br4 -0.00016 -0.00124 0.00097
Br5 0.00064 -0.00072 -0.00126
Br6 0.00103 -0.00022 0.00053
Br7 -0.00003 -0.00036 0.00118
Br8 0.00034 -0.00006 0.00066
Br9 -0.00030 -0.00065 -0.00094
Br10 0.00009 -0.00151 -0.00016
Br11 -0.00031 -0.00044 0.00092
Br12 0.00069 -0.00050 -0.00156
Br13 0.00002 -0.00129 0.00098
Br14 0.00035 -0.00015 0.00009
Br15 -0.00520 -0.00513 0.01807
Br16 0.00072 -0.01456 0.00426
Br17 0.00055 -0.00024 0.00077
Br18 0.00047 0.00118 -0.00102
Br19 -0.00030 0.00084 -0.00095
Br20 -0.00054 0.00047 0.00030
Br21 -0.00017 -0.00192 0.00042
Br22 -0.00052 -0.00015 -0.00047
Br23 0.00049 0.00047 -0.00022
Br24 -0.00061 -0.00067 0.00150
Br25 -0.00083 0.00039 0.00173
Br26 0.00043 0.00157 -0.00174
Br27 -0.00028 0.00070 0.00158
Br28 0.00012 0.00097 -0.00002
Br29 -0.00065 -0.00216 -0.00103
Br30 -0.00126 -0.00140 0.00039
Br31 0.07058 0.07570 -0.07688
Br32 0.00011 0.00091 -0.00122
Br33 -0.00001 -0.00024 -0.00016
Br34 0.00028 -0.00108 0.00087
Br35 0.00045 -0.00003 0.00118
Br36 0.00018 -0.00001 0.00035
Br37 0.00050 0.00302 -0.00068
Br38 -0.00022 0.00077 0.00143
Br39 0.00025 0.00063 -0.00015
Br40 -0.00115 -0.00139 0.00252
Br41 0.00049 -0.00133 0.00018
Br42 -0.00001 0.00016 0.00158
Pb1 0.00001 0.00098 0.00077
Pb2 -0.00012 0.00118 -0.00164
Pb3 -0.00012 0.00076 -0.00058
Pb4 -0.00001 -0.00098 0.00080
Pb5 -0.00020 -0.00142 -0.00160
Pb6 0.00001 0.00122 0.00006

Br31 moved by -0.00057 0.01499 -0.00004; energy -229502.542052
B1 0.00055 -0.00029 -0.00052
B2 0.00044 -0.00157 0.00060
B3 -0.00166 0.00110 0.00077
B4 0.04946 0.09665 -0.06991
B5 -0.00257 0.00109 -0.00141
B6 0.00097 -0.00034 -0.00194
Cu1 0.00053 -0.00118 -0.00001
Cu2 0.00066 -0.00040 -0.00009
Cu3 0.00016 -0.00041 -0.00012
Cu4 -0.00045 0.00153 -0.00031
Cu5 0.00011 0.00118 0.00054
Cu6 0.00041 -0.00117 -0.00014
Br1 0.00002 -0.00022 0.00010
Br2 0.00025 0.00134 0.00061
Br3 -0.00129 -0.00007 0.00038
Br4 -0.00013 -0.00154 -0.00040
Br5 0.00047 -0.00079 -0.00109
Br6 0.00102 -0.00039 0.00040
Br7 -0.00021 -0.00049 0.00042
Br8 0.00051 0.00011 0.00044
Br9 -0.00030 -0.00068 -0.00121
Br10 0.00009 -0.00108 -0.00034
Br11 -0.00037 -0.00006 0.00094
Br12 0.00061 -0.00020 -0.00152
Br13 0.00012 -0.00126 0.00098
Br14 0.00033 0.00097 -0.00087
Br15 0.00350 -0.00465 -0.00494
Br16 0.01682 0.03218 -0.01073
Br17 0.00029 0.00093 -0.00008
Br18 0.00052 0.00074 -0.00094
Br19 0.00044 0.00159 0.00042
Br20 -0.00051 0.00029 0.00016
Br21 0.00008 -0.00205 -0.00039
Br22 -0.00076 0.00011 -0.00081
Br23 0.00049 0.00039 -0.00088
Br24 -0.00059 -0.00048 0.00006
Br25 -0.00075 0.00016 0.00167
Br26 0.00020 0.00129 -0.00129
Br27 -0.00012 0.00023 0.00135
Br28 0.00016 -0.00029 -0.00092
Br29 -0.00033 -0.00165 0.00069
Br30 -0.00089 0.00219 0.00190
Br31 -0.07046 -0.12782 0.08493
Br32 0.00013 0.00124 -0.00109
Br33 -0.00029 0.00012 0.00003
Br34 0.00026 -0.00127 0.00061
Br35 0.00061 -0.00009 0.00066
Br36 0.00050 0.00031 -0.00002
Br37 0.00051 0.00279 -0.00125
Br38 -0.00021 0.00043 0.00150
Br39 0.00022 0.00032 -0.00022
Br40 0.00046 0.00034 -0.00256
Br41 0.00044 -0.00054 -0.00011
Br42 -0.00001 0.00049 0.00145
Pb1 0.00001 0.00076 0.00138
Pb2 -0.00009 0.00045 0.00221
Pb3 -0.00010 0.00008 0.00099
Pb4 -0.00003 0.00014 -0.00010
Pb5 -0.00023 -0.00073 -0.00026
Pb6 0.00002 0.00018 0.00027

Br31 moved by 0.00057 -0.01499 0.00004; energy -229502.542037
B1 0.00013 -0.00051 -0.00175
B2 -0.00121 0.00174 -0.00017
B3 -0.00102 0.00099 -0.00073
B4 -0.05183 -0.09954 0.07424
B5 -0.00221 0.00099 -0.00225
B6 0.00138 0.00237 0.00116
Cu1 0.00028 0.00004 -0.00007
Cu2 0.00039 0.00024 0.00012
Cu3 0.00000 -0.00044 0.00039
Cu4 0.00002 -0.00017 -0.00040
Cu5 0.00011 -0.00068 -0.00085
Cu6 0.00002 0.00098 -0.00094
Br1 -0.00007 -0.00061 -0.00010
Br2 0.00109 -0.00062 0.00022
Br3 -0.00073 -0.00150 0.00066
Br4 -0.00022 -0.00080 0.00154
Br5 0.00070 -0.00071 -0.00132
Br6 0.00103 -0.00022 0.00053
Br7 0.00000 -0.00034 0.00128
Br8 0.00033 -0.00008 0.00069
Br9 -0.00030 -0.00065 -0.00089
Br10 0.00009 -0.00155 -0.00004
Br11 -0.00029 -0.00054 0.00089
Br12 0.00070 -0.00058 -0.00157
Br13 -0.00001 -0.00130 0.00097
Br14 0.00035 0.00008 0.00022
Br15 -0.00373 0.00541 0.00374
Br16 -0.01770 -0.03199 0.01019
Br17 0.00078 -0.00094 0.00133
Br18 0.00056 0.00139 -0.00081
Br19 -0.00095 0.00073 -0.00120
Br20 -0.00055 0.00052 0.00033
Br21 -0.00020 -0.00191 0.00050
Br22 -0.00050 -0.00017 -0.00043
Br23 0.00049 0.00050 -0.00013
Br24 -0.00063 -0.00066 0.00166
Br25 -0.00086 0.00047 0.00173
Br26 0.00052 0.00168 -0.00190
Br27 -0.00032 0.00084 0.00161
Br28 0.00012 0.00086 -0.00025
Br29 -0.00072 -0.00215 -0.00114
Br30 -0.00019 -0.00372 -0.00101
Br31 0.07437 0.13106 -0.08962
Br32 0.00011 0.00087 -0.00111
Br33 0.00015 -0.00027 -0.00039
Br34 0.00028 -0.00106 0.00090
Br35 0.00044 -0.00003 0.00123
Br36 0.00014 -0.00005 0.00039
Br37 0.00050 0.00301 -0.00067
Br38 -0.00021 0.00071 0.00146
Br39 0.00024 0.00078 -0.00014
Br40 -0.00098 -0.00183 0.00318
Br41 0.00051 -0.00162 0.00024
Br42 -0.00001 0.00002 0.00166
Pb1 0.00001 0.00106 0.00064
Pb2 -0.00001 0.00004 -0.00183
Pb3 -0.00012 0.00076 -0.00079
Pb4 -0.00002 -0.00088 0.00072
Pb5 -0.00020 -0.00142 -0.00161
Pb6 0.00001 0.00139 -0.00031

Br31 moved by -0.00027 -0.00364 0.01455; energy -229502.541680
B1 0.00004 -0.00045 -0.00190
B2 -0.00082 0.00140 0.00071
B3 -0.00094 0.00094 -0.00096
B4 -0.06615 -0.10162 0.11357
B5 -0.00214 0.00092 -0.00245
B6 0.00052 0.00483 0.00207
Cu1 0.00034 -0.00006 -0.00020
Cu2 0.00044 0.00019 0.00003
Cu3 0.00004 -0.00052 0.00028
Cu4 0.00018 -0.00006 -0.00056
Cu5 0.00010 0.00004 -0.00078
Cu6 0.00022 0.00046 -0.00086
Br1 -0.00013 -0.00060 -0.00050
Br2 0.00100 -0.00049 0.00010
Br3 -0.00063 -0.00181 0.00071
Br4 -0.00035 -0.00165 0.00128
Br5 0.00067 -0.00071 -0.00129
Br6 0.00103 -0.00014 0.00058
Br7 0.00002 -0.00033 0.00139
Br8 0.00030 -0.00011 0.00073
Br9 -0.00030 -0.00064 -0.00088
Br10 0.00009 -0.00163 -0.00021
Br11 -0.00031 -0.00049 0.00094
Br12 0.00069 -0.00053 -0.00153
Br13 0.00000 -0.00129 0.00099
Br14 0.00035 -0.00065 0.00037
Br15 -0.02018 -0.00861 0.03243
Br16 -0.00829 -0.01324 -0.00233
Br17 0.00066 -0.00051 0.00097
Br18 0.00051 0.00150 -0.00098
Br19 0.00019 0.00261 0.00160
Br20 -0.00054 0.00049 0.00033
Br21 -0.00024 -0.00188 0.00066
Br22 -0.00044 -0.00024 -0.00037
Br23 0.00049 0.00048 -0.00005
Br24 -0.00062 -0.00079 0.00191
Br25 -0.00089 0.00054 0.00183
Br26 0.00050 0.00165 -0.00185
Br27 -0.00025 0.00065 0.00161
Br28 0.00017 0.00138 0.00025
Br29 -0.00081 -0.00259 -0.00207
Br30 -0.00014 -0.00286 -0.00069
Br31 0.09620 0.12401 -0.14911
Br32 0.00011 0.00078 -0.00139
Br33 0.00002 -0.00018 -0.00025
Br34 0.00029 -0.00102 0.00094
Br35 0.00039 -0.00001 0.00135
Br36 0.00009 -0.00010 0.00046
Br37 0.00050 0.00312 -0.00045
Br38 -0.00021 0.00094 0.00148
Br39 0.00026 0.00070 -0.00016
Br40 -0.00195 -0.00278 0.00486
Br41 0.00048 -0.00144 0.00023
Br42 -0.00001 0.00017 0.00153
Pb1 0.00001 0.00095 0.00067
Pb2 -0.00019 0.00202 -0.00320
Pb3 -0.00012 0.00105 -0.00101
Pb4 0.00000 -0.00168 0.00100
Pb5 -0.00021 -0.00163 -0.00215
Pb6 0.00000 0.00151 0.00033

Br31 moved by 0.00027 0.00364 -0.01455; energy -229502.541720
B1 0.00065 -0.00036 -0.00036
B2 0.00004 -0.00123 -0.00029
B3 -0.00174 0.00115 0.00100
B4 0.06182 0.09467 -0.10876
B5 -0.00264 0.00118 -0.00120
B6 0.00183 -0.00277 -0.00281
Cu1 0.00046 -0.00108 0.00011
Cu2 0.00061 -0.00034 0.00000
Cu3 0.00011 -0.00032 0.00000
Cu4 -0.00062 0.00143 -0.00012
Cu5 0.00012 0.00042 0.00049
Cu6 0.00021 -0.00065 -0.00023
Br1 0.00009 -0.00022 0.00051
Br2 0.00034 0.00121 0.00072
Br3 -0.00137 0.00020 0.00033
Br4 0.00001 -0.00070 -0.00015
Br5 0.00050 -0.00080 -0.00113
Br6 0.00101 -0.00047 0.00036
Br7 -0.00023 -0.00049 0.00031
Br8 0.00054 0.00014 0.00040
Br9 -0.00030 -0.00069 -0.00121
Br10 0.00009 -0.00100 -0.00018
Br11 -0.00035 -0.00011 0.00088
Br12 0.00062 -0.00025 -0.00156
Br13 0.00012 -0.00127 0.00097
Br14 0.00033 0.00170 -0.00101
Br15 0.01921 0.00906 -0.03249
Br16 0.00791 0.01436 0.00136
Br17 0.00042 0.00050 0.00027
Br18 0.00056 0.00062 -0.00078
Br19 -0.00070 -0.00032 -0.00243
Br20 -0.00052 0.00032 0.00015
Br21 0.00012 -0.00208 -0.00055
Br22 -0.00082 0.00018 -0.00087
Br23 0.00049 0.00040 -0.00096
Br24 -0.00060 -0.00035 -0.00020
Br25 -0.00072 0.00008 0.00156
Br26 0.00022 0.00132 -0.00134
Br27 -0.00021 0.00044 0.00136
Br28 0.00012 -0.00080 -0.00141
Br29 -0.00024 -0.00120 0.00161
Br30 -0.00091 0.00118 0.00150
Br31 -0.09019 -0.11724 0.14345
Br32 0.00013 0.00132 -0.00081
Br33 -0.00016 0.00002 -0.00011
Br34 0.00026 -0.00132 0.00058
Br35 0.00067 -0.00011 0.00053
Br36 0.00055 0.00036 -0.00010
Br37 0.00050 0.00268 -0.00147
Br38 -0.00021 0.00019 0.00147
Br39 0.00020 0.00041 -0.00020
Br40 0.00148 0.00139 -0.00437
Br41 0.00047 -0.00072 -0.00009
Br42 0.00000 0.00034 0.00157
Pb1 0.00000 0.00087 0.00137
Pb2 0.00009 -0.00151 0.00356
Pb3 -0.00010 -0.00021 0.00121
Pb4 -0.00005 0.00093 -0.00035
Pb5 -0.00022 -0.00053 0.00029
Pb6 0.00003 0.00007 -0.00035

Br32 moved by 0.01500 -0.00001 0.00005; energy -229502.542635
B1 0.00029 -0.00041 -0.00118
B2 -0.00015 0.00038 0.00027
B3 -0.00134 0.00104 0.00000
B4 0.00048 -0.00017 0.00001
B5 -0.00238 0.00106 -0.00184
B6 0.00169 0.00132 -0.00069
Cu1 0.00040 -0.00056 -0.00005
Cu2 0.00052 -0.00007 0.00001
Cu3 0.00008 -0.00041 0.00014
Cu4 -0.00022 0.00068 -0.00034
Cu5 0.00011 0.00022 -0.00016
Cu6 0.00022 -0.00010 -0.00055
Br1 0.00240 -0.00061 -0.00042
Br2 0.00262 0.00040 0.00113
Br3 -0.00093 -0.00081 0.00058
Br4 -0.00014 -0.00115 0.00059
Br5 0.00058 -0.00076 -0.00121
Br6 0.00103 -0.00031 0.00047
Br7 -0.00004 -0.00041 0.00092
Br8 0.00041 0.00001 0.00057
Br9 0.00051 -0.00069 -0.00104
Br10 0.01066 -0.00154 0.00009
Br11 -0.00033 -0.00031 0.00091
Br12 0.00066 -0.00039 -0.00154
Br13 0.00006 -0.00129 0.00098
Br14 -0.00012 0.00035 -0.00034
Br15 -0.00017 0.00032 -0.00045
Br16 -0.00017 0.00054 -0.00041
Br17 0.00055 -0.00008 0.00069
Br18 0.00056 0.00107 -0.00090
Br19 -0.00025 0.00117 -0.00039
Br20 -0.00052 0.00042 0.00025
Br21 -0.00007 -0.00198 0.00006
Br22 -0.00063 -0.00004 -0.00062
Br23 0.00046 0.00045 -0.00050
Br24 -0.00065 -0.00057 0.00086
Br25 -0.00081 0.00031 0.00170
Br26 0.00036 0.00148 -0.00160
Br27 -0.00023 0.00054 0.00149
Br28 0.00014 0.00029 -0.00058
Br29 0.00224 -0.00277 -0.00006
Br30 -0.00074 -0.00082 0.00053
Br31 0.00005 0.00001 -0.00021
Br32 -0.04817 0.00072 -0.00282
Br33 -0.00007 -0.00008 -0.00018
Br34 0.00027 -0.00116 0.00076
Br35 0.00053 -0.00006 0.00096
Br36 0.00032 0.00013 0.00019
Br37 0.00051 0.00290 -0.00096
Br38 -0.00019 0.00057 0.00146
Br39 0.00023 0.00056 -0.00018
Br40 -0.00027 -0.00073 0.00033
Br41 0.00047 -0.00108 0.00007
Br42 0.00322 0.00010 0.00146
Pb1 -0.00032 0.00106 0.00104
Pb2 -0.00010 0.00025 0.00013
Pb3 0.00004 0.00036 0.00007
Pb4 -0.00001 -0.00037 0.00034
Pb5 -0.00021 -0.00108 -0.00094
Pb6 0.02657 0.00206 0.00106

Br32 moved by -0.01500 0.00001 -0.00005; energy -229502.542632
B1 0.00039 -0.00040 -0.00111
B2 -0.00062 -0.00014 0.00017
B3 -0.00134 0.00105 0.00002
B4 0.00051 -0.00010 0.00000
B5 -0.00239 0.00104 -0.00183
B6 0.00067 0.00070 -0.00007
Cu1 0.00040 -0.00056 -0.00004
Cu2 0.00053 -0.00009 0.00001
Cu3 0.00008 -0.00043 0.00013
Cu4 -0.00022 0.00069 -0.00035
Cu5 0.00011 0.00023 -0.00015
Cu6 0.00021 -0.00008 -0.00054
Br1 -0.00244 -0.00013 0.00037
Br2 -0.00127 0.00032 -0.00040
Br3 -0.00108 -0.00078 0.00046
Br4 -0.00020 -0.00120 0.00055
Br5 0.00059 -0.00074 -0.00121
Br6 0.00101 -0.00030 0.00047
Br7 -0.00016 -0.00041 0.00079
Br8 0.00042 0.00002 0.00056
Br9 -0.00110 -0.00064 -0.00104
Br10 -0.01048 -0.00113 -0.00035
Br11 -0.00033 -0.00031 0.00091
Br12 0.00066 -0.00039 -0.00155
Br13 0.00006 -0.00128 0.00098
Br14 0.00080 0.00074 -0.00030
Br15 -0.00017 0.00031 -0.00046
Br16 -0.00018 0.00052 -0.00042
Br17 0.00053 0.00005 0.00056
Br18 0.00051 0.00106 -0.00086
Br19 -0.00025 0.00117 -0.00039
Br20 -0.00053 0.00039 0.00024
Br21 -0.00006 -0.00198 0.00005
Br22 -0.00063 -0.00003 -0.00061
Br23 0.00053 0.00043 -0.00050
Br24 -0.00057 -0.00057 0.00086
Br25 -0.00081 0.00031 0.00170
Br26 0.00036 0.00149 -0.00159
Br27 -0.00023 0.00054 0.00148
Br28 0.00014 0.00031 -0.00058
Br29 -0.00330 -0.00115 -0.00046
Br30 -0.00031 -0.00083 0.00030
Br31 0.00004 -0.00002 -0.00018
Br32 0.04839 0.00052 -0.00125
Br33 -0.00007 -0.00008 -0.00019
Br34 0.00027 -0.00117 0.00076
Br35 0.00052 -0.00006 0.00094
Br36 0.00032 0.00013 0.00019
Br37 0.00050 0.00290 -0.00096
Br38 -0.00023 0.00056 0.00149
Br39 0.00023 0.00055 -0.00018
Br40 -0.00026 -0.00074 0.00032
Br41 0.00047 -0.00108 0.00007
Br42 -0.00324 0.00032 0.00172
Pb1 0.00033 0.00080 0.00098
Pb2 0.00000 0.00023 0.00023
Pb3 -0.00026 0.00046 0.00010
Pb4 -0.00004 -0.00040 0.00031
Pb5 -0.00022 -0.00108 -0.00095
Pb6 -0.02653 0.00048 0.00076

Br32 moved by -0.00057 0.01499 -0.00004; energy -229502.542802
B1 0.00011 -0.00055 -0.00165
B2 -0.00006 0.00348 0.00348
B3 -0.00129 0.00091 -0.00022
B4 0.00028 -0.00058 0.00019
B5 -0.00235 0.00113 -0.00186
B6 0.00078 0.00083 -0.00309
Cu1 0.00042 -0.00053 -0.00017
Cu2 0.00050 0.00007 -0.00005
Cu3 0.00006 -0.00030 0.00014
Cu4 -0.00021 0.00065 -0.00036
Cu5 0.00015 0.00012 -0.00022
Cu6 0.00027 -0.00021 -0.00066
Br1 -0.00043 0.00386 -0.00396
Br2 0.00079 -0.00114 -0.00107
Br3 -0.00085 -0.00115 0.00092
Br4 -0.00017 -0.00103 0.00063
Br5 0.00061 -0.00080 -0.00121
Br6 0.00102 -0.00033 0.00044
Br7 0.00002 -0.00032 0.00109
Br8 0.00039 -0.00004 0.00059
Br9 -0.00034 -0.00142 -0.00150
Br10 -0.00022 -0.00237 0.00464
Br11 -0.00032 -0.00035 0.00093
Br12 0.00065 -0.00044 -0.00147
Br13 0.00005 -0.00134 0.00100
Br14 0.00036 0.00090 -0.00043
Br15 -0.00016 0.00035 -0.00057
Br16 -0.00013 0.00078 -0.00033
Br17 0.00050 -0.00034 0.00008
Br18 0.00054 0.00120 -0.00121
Br19 -0.00025 0.00120 -0.00038
Br20 -0.00052 0.00050 0.00033
Br21 -0.00011 -0.00194 0.00018
Br22 -0.00051 -0.00014 -0.00043
Br23 0.00049 0.00059 -0.00023
Br24 -0.00061 -0.00005 0.00088
Br25 -0.00081 0.00028 0.00171
Br26 0.00038 0.00148 -0.00163
Br27 -0.00024 0.00058 0.00151
Br28 0.00013 0.00088 -0.00074
Br29 -0.00076 0.00285 0.00339
Br30 -0.00063 0.00007 0.00119
Br31 0.00018 0.00018 -0.00042
Br32 0.00215 -0.02680 -0.02496
Br33 -0.00011 -0.00008 -0.00011
Br34 0.00030 -0.00105 0.00082
Br35 0.00052 -0.00009 0.00102
Br36 0.00030 0.00012 0.00021
Br37 0.00050 0.00294 -0.00099
Br38 -0.00019 0.00072 0.00111
Br39 0.00021 0.00061 -0.00013
Br40 -0.00029 -0.00068 0.00037
Br41 0.00047 -0.00107 0.00011
Br42 -0.00002 -0.00052 -0.00423
Pb1 0.00000 0.00403 0.00256
Pb2 -0.00003 -0.00062 0.00025
Pb3 -0.00011 -0.00061 -0.00052
Pb4 -0.00006 -0.00121 0.00136
Pb5 -0.00020 -0.00158 -0.00083
Pb6 -0.00111 0.01838 0.02448

Br32 moved by 0.00057 -0.01499 0.00004; energy -229502.542768
B1 0.00058 -0.00026 -0.00062
B2 -0.00070 -0.00329 -0.00307
B3 -0.00138 0.00119 0.00024
B4 0.00071 0.00033 -0.00018
B5 -0.00243 0.00096 -0.00181
B6 0.00157 0.00123 0.00238
Cu1 0.00038 -0.00059 0.00009
Cu2 0.00055 -0.00022 0.00008
Cu3 0.00009 -0.00055 0.00013
Cu4 -0.00022 0.00071 -0.00033
Cu5 0.00007 0.00034 -0.00008
Cu6 0.00015 0.00003 -0.00042
Br1 0.00038 -0.00453 0.00389
Br2 0.00055 0.00186 0.00191
Br3 -0.00116 -0.00044 0.00011
Br4 -0.00017 -0.00132 0.00053
Br5 0.00056 -0.00070 -0.00121
Br6 0.00102 -0.00027 0.00050
Br7 -0.00023 -0.00051 0.00062
Br8 0.00045 0.00006 0.00054
Br9 -0.00026 0.00010 -0.00059
Br10 0.00039 -0.00024 -0.00507
Br11 -0.00034 -0.00027 0.00089
Br12 0.00066 -0.00035 -0.00163
Br13 0.00006 -0.00122 0.00095
Br14 0.00032 0.00010 -0.00022
Br15 -0.00019 0.00029 -0.00034
Br16 -0.00023 0.00028 -0.00050
Br17 0.00057 0.00033 0.00117
Br18 0.00053 0.00094 -0.00054
Br19 -0.00025 0.00114 -0.00040
Br20 -0.00053 0.00031 0.00015
Br21 -0.00002 -0.00201 -0.00006
Br22 -0.00075 0.00007 -0.00081
Br23 0.00049 0.00030 -0.00079
Br24 -0.00061 -0.00110 0.00085
Br25 -0.00080 0.00035 0.00168
Br26 0.00034 0.00149 -0.00156
Br27 -0.00021 0.00051 0.00146
Br28 0.00016 -0.00031 -0.00041
Br29 -0.00028 -0.00682 -0.00398
Br30 -0.00041 -0.00175 -0.00036
Br31 -0.00010 -0.00020 0.00004
Br32 -0.00187 0.02935 0.02273
Br33 -0.00003 -0.00008 -0.00026
Br34 0.00025 -0.00128 0.00070
Br35 0.00053 -0.00003 0.00087
Br36 0.00034 0.00015 0.00016
Br37 0.00051 0.00286 -0.00093
Br38 -0.00023 0.00041 0.00185
Br39 0.00026 0.00049 -0.00024
Br40 -0.00024 -0.00079 0.00028
Br41 0.00048 -0.00110 0.00004
Br42 0.00001 0.00101 0.00743
Pb1 0.00001 -0.00225 -0.00055
Pb2 -0.00007 0.00115 0.00008
Pb3 -0.00011 0.00146 0.00073
Pb4 0.00001 0.00047 -0.00075
Pb5 -0.00023 -0.00056 -0.00104
Pb6 0.00108 -0.01718 -0.02433

Br32 moved by -0.00027 -0.00364 0.01455; energy -229502.542576
B1 -0.00016 -0.00088 -0.00255
B2 -0.00140 0.00301 -0.00053
B3 -0.00113 0.00094 -0.00054
B4 0.00027 0.00039 0.00086
B5 -0.00190 0.00127 -0.00273
B6 0.00128 -0.00005 -0.00208
Cu1 0.00050 -0.00067 -0.00033
Cu2 0.00063 -0.00006 -0.00034
Cu3 0.00013 -0.00016 -0.00021
Cu4 -0.00018 0.00091 -0.00056
Cu5 0.00017 0.00021 -0.00033
Cu6 0.00031 -0.00024 -0.00074
Br1 -0.00004 -0.00362 0.00089
Br2 0.00155 -0.00229 0.00433
Br3 -0.00117 -0.00082 0.00038
Br4 -0.00020 -0.00155 -0.00043
Br5 0.00050 -0.00088 -0.00106
Br6 0.00101 -0.00036 0.00053
Br7 0.00019 -0.00019 0.00158
Br8 0.00012 -0.00032 0.00092
Br9 -0.00030 -0.00092 -0.00024
Br10 -0.00013 -0.00204 0.00544
Br11 -0.00038 -0.00028 0.00104
Br12 0.00062 -0.00037 -0.00139
Br13 0.00005 -0.00137 0.00109
Br14 0.00024 0.00331 -0.00059
Br15 -0.00004 0.00016 -0.00100
Br16 -0.00016 0.00035 -0.00068
Br17 0.00091 -0.00083 0.00106
Br18 0.00055 0.00107 -0.00182
Br19 -0.00024 0.00115 -0.00036
Br20 -0.00056 0.00080 0.00053
Br21 -0.00017 -0.00192 0.00044
Br22 -0.00039 -0.00026 -0.00024
Br23 0.00047 0.00066 -0.00019
Br24 -0.00062 0.00023 0.00026
Br25 -0.00084 0.00022 0.00184
Br26 0.00033 0.00137 -0.00141
Br27 -0.00026 0.00049 0.00159
Br28 0.00014 0.00045 -0.00090
Br29 -0.00040 -0.00084 0.00088
Br30 -0.00073 0.00016 0.00098
Br31 0.00012 -0.00004 -0.00042
Br32 0.00041 -0.01587 -0.06032
Br33 -0.00012 -0.00003 -0.00009
Br34 0.00030 -0.00101 0.00084
Br35 0.00037 -0.00004 0.00169
Br36 0.00019 0.00000 0.00031
Br37 0.00050 0.00285 -0.00095
Br38 -0.00019 -0.00024 0.00089
Br39 0.00019 0.00058 -0.00005
Br40 -0.00028 -0.00069 0.00039
Br41 0.00044 -0.00101 0.00016
Br42 -0.00008 -0.00399 0.00616
Pb1 -0.00002 0.00355 -0.00046
Pb2 -0.00005 -0.00068 0.00230
Pb3 -0.00007 -0.00145 -0.00049
Pb4 -0.00005 0.00011 0.00285
Pb5 -0.00021 -0.00086 -0.00093
Pb6 0.00004 0.02263 0.04469

Br32 moved by 0.00027 0.00364 -0.01455; energy -229502.542617
B1 0.00085 0.00008 0.00029
B2 0.00063 -0.00287 0.00093
B3 -0.00155 0.00116 0.00058
B4 0.00072 -0.00066 -0.00087
B5 -0.00288 0.00082 -0.00092
B6 0.00105 0.00213 0.00133
Cu1 0.00030 -0.00045 0.00024
Cu2 0.00042 -0.00009 0.00038
Cu3 0.00003 -0.00069 0.00049
Cu4 -0.00026 0.00045 -0.00012
Cu5 0.00006 0.00025 0.00003
Cu6 0.00012 0.00007 -0.00034
Br1 0.00001 0.00284 -0.00087
Br2 -0.00023 0.00308 -0.00367
Br3 -0.00083 -0.00078 0.00066
Br4 -0.00015 -0.00080 0.00159
Br5 0.00067 -0.00062 -0.00137
Br6 0.00104 -0.00026 0.00041
Br7 -0.00040 -0.00063 0.00011
Br8 0.00072 0.00035 0.00021
Br9 -0.00030 -0.00040 -0.00186
Br10 0.00031 -0.00057 -0.00582
Br11 -0.00028 -0.00033 0.00078
Br12 0.00069 -0.00041 -0.00171
Br13 0.00007 -0.00119 0.00086
Br14 0.00045 -0.00228 -0.00005
Br15 -0.00031 0.00048 0.00010
Br16 -0.00019 0.00071 -0.00015
Br17 0.00017 0.00082 0.00019
Br18 0.00052 0.00106 0.00007
Br19 -0.00026 0.00118 -0.00042
Br20 -0.00049 0.00001 -0.00005
Br21 0.00005 -0.00204 -0.00034
Br22 -0.00088 0.00019 -0.00101
Br23 0.00051 0.00022 -0.00082
Br24 -0.00060 -0.00138 0.00147
Br25 -0.00077 0.00041 0.00155
Br26 0.00039 0.00160 -0.00179
Br27 -0.00020 0.00059 0.00138
Br28 0.00015 0.00014 -0.00025
Br29 -0.00065 -0.00295 -0.00133
Br30 -0.00031 -0.00183 -0.00013
Br31 -0.00003 0.00003 0.00004
Br32 -0.00013 0.01719 0.05760
Br33 -0.00002 -0.00013 -0.00028
Br34 0.00024 -0.00133 0.00067
Br35 0.00069 -0.00008 0.00018
Br36 0.00045 0.00027 0.00006
Br37 0.00051 0.00295 -0.00097
Br38 -0.00023 0.00138 0.00208
Br39 0.00027 0.00052 -0.00031
Br40 -0.00025 -0.00079 0.00027
Br41 0.00051 -0.00115 -0.00002
Br42 0.00006 0.00442 -0.00294
Pb1 0.00003 -0.00177 0.00249
Pb2 -0.00005 0.00120 -0.00198
Pb3 -0.00015 0.00231 0.00068
Pb4 0.00000 -0.00088 -0.00225
Pb5 -0.00022 -0.00131 -0.00096
Pb6 -0.00004 -0.02027 -0.04418

Br33 moved by 0.01500 -0.00001 0.00005; energy -229502.542685
B1 0.00036 -0.00030 -0.00101
B2 -0.00048 0.00029 0.00023
B3 -0.00139 0.00105 0.00001
B4 0.00060 0.00000 -0.00015
B5 -0.00238 0.00112 -0.00181
B6 0.00136 0.00080 0.00003
Cu1 0.00541 0.00003 -0.00093
Cu2 0.00094 0.00007 -0.00044
Cu3 0.00013 -0.00032 0.00016
Cu4 -0.00025 0.00099 -0.00037
Cu5 -0.00004 0.00030 0.00001
Cu6 0.02519 -0.01864 -0.02570
Br1 -0.00001 -0.00044 -0.00001
Br2 0.00071 0.00027 0.00037
Br3 -0.00147 0.00001 0.00111
Br4 -0.00017 -0.00118 0.00060
Br5 0.00054 -0.00080 -0.00115
Br6 0.00102 -0.00033 0.00046
Br7 -0.00013 -0.00044 0.00075
Br8 0.00042 -0.00001 0.00057
Br9 -0.00030 -0.00069 -0.00109
Br10 0.00009 -0.00134 -0.00025
Br11 -0.00174 -0.00036 0.00093
Br12 0.00312 -0.00626 -0.00094
Br13 0.00007 -0.00146 0.00098
Br14 0.00034 0.00049 -0.00034
Br15 -0.00024 0.00031 -0.00030
Br16 -0.00018 0.00054 -0.00040
Br17 0.00058 -0.00009 0.00066
Br18 0.00054 0.00109 -0.00093
Br19 -0.00014 0.00094 -0.00043
Br20 -0.00051 0.00031 0.00022
Br21 -0.00006 -0.00199 0.00005
Br22 -0.00065 -0.00002 -0.00064
Br23 0.00049 0.00044 -0.00054
Br24 -0.00061 -0.00055 0.00086
Br25 -0.00079 0.00020 0.00168
Br26 0.00034 0.00143 -0.00159
Br27 -0.00023 0.00027 0.00162
Br28 0.00014 0.00037 -0.00060
Br29 -0.00063 -0.00185 -0.00054
Br30 -0.00018 -0.00081 0.00004
Br31 -0.00002 -0.00022 -0.00015
Br32 0.00012 0.00101 -0.00116
Br33 -0.04162 0.02508 0.02981
Br34 0.00028 -0.00114 0.00074
Br35 0.00053 -0.00007 0.00092
Br36 0.00037 0.00015 0.00024
Br37 0.00050 0.00290 -0.00097
Br38 -0.00021 0.00059 0.00143
Br39 -0.00002 0.00212 0.00155
Br40 0.00330 -0.00855 0.00284
Br41 0.00736 0.00359 -0.00900
Br42 -0.00001 0.00024 0.00149
Pb1 0.00001 0.00094 0.00111
Pb2 -0.00005 0.00025 0.00012
Pb3 -0.00011 0.00043 0.00018
Pb4 -0.00003 -0.00047 0.00048
Pb5 -0.00022 -0.00112 -0.00090
Pb6 0.00001 0.00086 0.00009

Br33 moved by -0.01500 0.00001 -0.00005; energy -229502.542693
B1 0.00032 -0.00050 -0.00126
B2 -0.00029 -0.00010 0.00020
B3 -0.00129 0.00104 0.00001
B4 0.00039 -0.00027 0.00015
B5 -0.00240 0.00098 -0.00185
B6 0.00100 0.00124 -0.00077
Cu1 -0.00464 -0.00142 0.00105
Cu2 0.00011 -0.00022 0.00049
Cu3 0.00002 -0.00053 0.00010
Cu4 -0.00018 0.00037 -0.00031
Cu5 0.00027 0.00016 -0.00031
Cu6 -0.02353 0.01745 0.02329
Br1 -0.00003 -0.00039 0.00001
Br2 0.00063 0.00044 0.00046
Br3 -0.00055 -0.00162 -0.00010
Br4 -0.00017 -0.00117 0.00056
Br5 0.00063 -0.00070 -0.00127
Br6 0.00103 -0.00028 0.00048
Br7 -0.00008 -0.00038 0.00095
Br8 0.00042 0.00004 0.00056
Br9 -0.00030 -0.00064 -0.00100
Br10 0.00009 -0.00129 -0.00014
Br11 0.00108 -0.00023 0.00087
Br12 -0.00173 0.00553 -0.00219
Br13 0.00004 -0.00110 0.00097
Br14 0.00034 0.00055 -0.00030
Br15 -0.00011 0.00033 -0.00060
Br16 -0.00018 0.00052 -0.00043
Br17 0.00049 0.00007 0.00059
Br18 0.00053 0.00104 -0.00082
Br19 -0.00036 0.00139 -0.00035
Br20 -0.00055 0.00049 0.00026
Br21 -0.00007 -0.00197 0.00006
Br22 -0.00061 -0.00005 -0.00060
Br23 0.00049 0.00045 -0.00046
Br24 -0.00061 -0.00059 0.00086
Br25 -0.00083 0.00043 0.00171
Br26 0.00038 0.00154 -0.00160
Br27 -0.00023 0.00081 0.00135
Br28 0.00014 0.00022 -0.00055
Br29 -0.00042 -0.00194 0.00007
Br30 -0.00087 -0.00084 0.00082
Br31 0.00011 0.00021 -0.00023
Br32 0.00012 0.00109 -0.00105
Br33 0.04037 -0.02387 -0.02873
Br34 0.00026 -0.00119 0.00078
Br35 0.00052 -0.00005 0.00096
Br36 0.00027 0.00011 0.00013
Br37 0.00051 0.00290 -0.00094
Br38 -0.00021 0.00054 0.00153
Br39 0.00050 -0.00107 -0.00197
Br40 -0.00390 0.00692 -0.00217
Br41 -0.00653 -0.00569 0.00891
Br42 -0.00001 0.00028 0.00161
Pb1 0.00001 0.00088 0.00092
Pb2 -0.00005 0.00025 0.00022
Pb3 -0.00011 0.00041 0.00001
Pb4 -0.00002 -0.00029 0.00014
Pb5 -0.00022 -0.00103 -0.00098
Pb6 0.00002 0.00072 -0.00011

Br33 moved by -0.00057 0.01499 -0.00004; energy -229502.542309
B1 0.00045 -0.00089 -0.00138
B2 -0.00036 -0.00025 -0.00003
B3 -0.00103 0.00154 -0.00002
B4 0.00020 -0.00059 0.00038
B5 -0.00285 0.00056 -0.00141
B6 0.00066 0.00244 -0.00033
Cu1 0.00111 0.04287 -0.02983
Cu2 0.00047 -0.00103 0.00054
Cu3 0.00011 -0.00133 0.00013
Cu4 0.00000 -0.00072 -0.00032
Cu5 0.00067 -0.00110 -0.00103
Cu6 -0.01780 0.01839 0.01362
Br1 0.00002 -0.00034 0.00021
Br2 0.00059 0.00058 0.00043
Br3 -0.00016 -0.00006 0.00280
Br4 -0.00017 -0.00114 0.00055
Br5 0.00069 -0.00046 -0.00137
Br6 0.00108 -0.00018 0.00047
Br7 -0.00006 -0.00031 0.00108
Br8 0.00066 0.00044 0.00034
Br9 -0.00029 -0.00062 -0.00108
Br10 0.00009 -0.00123 -0.00016
Br11 -0.00029 -0.00094 0.00032
Br12 -0.00716 0.01597 0.00091
Br13 -0.00011 -0.00070 0.00112
Br14 0.00034 0.00059 -0.00027
Br15 -0.00008 0.00036 -0.00069
Br16 -0.00014 0.00068 -0.00045
Br17 0.00054 0.00004 0.00066
Br18 0.00054 0.00101 -0.00098
Br19 -0.00042 0.00196 -0.00035
Br20 -0.00062 0.00077 0.00029
Br21 -0.00009 -0.00205 0.00000
Br22 -0.00067 0.00002 -0.00064
Br23 0.00049 0.00045 -0.00043
Br24 -0.00061 -0.00061 0.00085
Br25 -0.00094 0.00109 0.00164
Br26 0.00025 0.00200 -0.00148
Br27 -0.00041 0.00141 0.00145
Br28 0.00014 0.00027 -0.00067
Br29 -0.00045 -0.00210 -0.00025
Br30 -0.00040 -0.00143 -0.00003
Br31 0.00021 0.00021 -0.00025
Br32 0.00012 0.00105 -0.00105
Br33 0.02538 -0.09091 0.01584
Br34 0.00017 -0.00153 0.00085
Br35 0.00066 -0.00001 0.00064
Br36 0.00019 0.00004 0.00016
Br37 0.00051 0.00285 -0.00105
Br38 -0.00021 0.00054 0.00137
Br39 0.00130 0.00275 0.00335
Br40 -0.00645 0.01657 -0.00072
Br41 0.00453 -0.00804 -0.00622
Br42 -0.00001 0.00022 0.00152
Pb1 0.00001 0.00082 0.00116
Pb2 -0.00005 0.00018 0.00028
Pb3 -0.00011 0.00040 -0.00006
Pb4 -0.00003 -0.00028 0.00050
Pb5 -0.00022 -0.00100 -0.00078
Pb6 0.00002 0.00077 -0.00015

Br33 moved by 0.00057 -0.01499 0.00004; energy -229502.542321
B1 0.00024 0.00009 -0.00088
B2 -0.00042 0.00044 0.00046
B3 -0.00165 0.00055 0.00005
B4 0.00079 0.00032 -0.00038
B5 -0.00193 0.00153 -0.00225
B6 0.00169 -0.00038 -0.00041
Cu1 -0.00030 -0.04152 0.02747
Cu2 0.00058 0.00090 -0.00052
Cu3 0.00004 0.00050 0.00014
Cu4 -0.00043 0.00208 -0.00037
Cu5 -0.00045 0.00154 0.00073
Cu6 0.01897 -0.01891 -0.01538
Br1 -0.00006 -0.00049 -0.00021
Br2 0.00075 0.00012 0.00040
Br3 -0.00184 -0.00152 -0.00171
Br4 -0.00018 -0.00121 0.00060
Br5 0.00049 -0.00107 -0.00105
Br6 0.00097 -0.00044 0.00047
Br7 -0.00014 -0.00051 0.00062
Br8 0.00018 -0.00042 0.00079
Br9 -0.00030 -0.00071 -0.00101
Br10 0.00009 -0.00140 -0.00022
Br11 -0.00038 0.00037 0.00146
Br12 0.00826 -0.01633 -0.00396
Br13 0.00023 -0.00187 0.00084
Br14 0.00034 0.00045 -0.00036
Br15 -0.00027 0.00028 -0.00021
Br16 -0.00022 0.00039 -0.00038
Br17 0.00054 -0.00006 0.00058
Br18 0.00054 0.00112 -0.00077
Br19 -0.00008 0.00037 -0.00042
Br20 -0.00043 0.00004 0.00019
Br21 -0.00004 -0.00191 0.00011
Br22 -0.00059 -0.00009 -0.00060
Br23 0.00049 0.00043 -0.00058
Br24 -0.00061 -0.00054 0.00088
Br25 -0.00068 -0.00046 0.00175
Br26 0.00046 0.00097 -0.00171
Br27 -0.00004 -0.00034 0.00152
Br28 0.00014 0.00032 -0.00048
Br29 -0.00060 -0.00170 -0.00023
Br30 -0.00064 -0.00023 0.00087
Br31 -0.00012 -0.00021 -0.00014
Br32 0.00012 0.00105 -0.00116
Br33 -0.02628 0.08868 -0.01331
Br34 0.00038 -0.00080 0.00067
Br35 0.00039 -0.00011 0.00124
Br36 0.00045 0.00022 0.00021
Br37 0.00050 0.00295 -0.00087
Br38 -0.00021 0.00060 0.00159
Br39 -0.00082 -0.00169 -0.00381
Br40 0.00612 -0.01845 0.00138
Br41 -0.00362 0.00581 0.00646
Br42 -0.00001 0.00029 0.00157
Pb1 0.00000 0.00100 0.00085
Pb2 -0.00005 0.00033 0.00006
Pb3 -0.00011 0.00044 0.00024
Pb4 -0.00002 -0.00047 0.00012
Pb5 -0.00021 -0.00116 -0.00111
Pb6 0.00001 0.00081 0.00012

Br33 moved by -0.00027 -0.00364 0.01455; energy -229502.542333
B1 0.00033 -0.00053 -0.00123
B2 -0.00028 -0.00004 0.00026
B3 -0.00127 0.00094 -0.00029
B4 0.00063 0.00007 -0.00013
B5 -0.00213 0.00126 -0.00213
B6 0.00095 0.00063 -0.00119
Cu1 -0.00184 -0.03901 0.03658
Cu2 0.00031 -0.00009 0.00082
Cu3 0.00003 -0.00015 0.00018
Cu4 -0.00029 0.00107 -0.00028
Cu5 -0.00039 0.00043 0.00138
Cu6 -0.01734 0.01118 0.02594
Br1 -0.00005 -0.00041 -0.00006
Br2 0.00065 0.00035 0.00048
Br3 -0.00014 0.00075 0.00291
Br4 -0.00017 -0.00118 0.00061
Br5 0.00056 -0.00077 -0.00120
Br6 0.00099 -0.00036 0.00049
Br7 -0.00009 -0.00038 0.00092
Br8 0.00029 -0.00020 0.00071
Br9 -0.00030 -0.00064 -0.00093
Br10 0.00009 -0.00132 -0.00008
Br11 -0.00043 -0.00046 -0.00012
Br12 0.00430 -0.00461 -0.00644
Br13 0.00014 -0.00135 0.00078
Br14 0.00034 0.00052 -0.00025
Br15 -0.00017 0.00031 -0.00044
Br16 -0.00022 0.00038 -0.00042
Br17 0.00048 0.00008 0.00057
Br18 0.00054 0.00107 -0.00070
Br19 -0.00022 0.00089 -0.00036
Br20 -0.00053 0.00046 0.00026
Br21 -0.00011 -0.00194 0.00026
Br22 -0.00062 -0.00002 -0.00061
Br23 0.00049 0.00047 -0.00042
Br24 -0.00061 -0.00059 0.00094
Br25 -0.00076 -0.00001 0.00177
Br26 0.00045 0.00132 -0.00170
Br27 -0.00004 0.00027 0.00122
Br28 0.00014 0.00017 -0.00042
Br29 -0.00030 -0.00182 0.00029
Br30 -0.00085 -0.00057 0.00154
Br31 -0.00002 0.00015 -0.00020
Br32 0.00012 0.00112 -0.00100
Br33 0.02294 0.03489 -0.08126
Br34 0.00029 -0.00103 0.00073
Br35 0.00045 -0.00007 0.00115
Br36 0.00029 0.00007 0.00026
Br37 0.00050 0.00292 -0.00082
Br38 -0.00021 0.00051 0.00168
Br39 0.00117 0.00338 0.00088
Br40 0.00165 -0.00345 -0.00430
Br41 -0.00929 -0.00603 0.02261
Br42 -0.00001 0.00030 0.00169
Pb1 0.00000 0.00092 0.00071
Pb2 -0.00005 0.00031 0.00005
Pb3 -0.00011 0.00040 -0.00009
Pb4 -0.00002 -0.00027 -0.00018
Pb5 -0.00022 -0.00102 -0.00126
Pb6 0.00002 0.00069 -0.00020

Br33 moved by 0.00027 0.00364 -0.01455; energy -229502.542323
B1 0.00036 -0.00029 -0.00104
B2 -0.00050 0.00022 0.00016
B3 -0.00141 0.00115 0.00031
B4 0.00037 -0.00033 0.00013
B5 -0.00264 0.00084 -0.00153
B6 0.00139 0.00142 0.00042
Cu1 0.00275 0.04056 -0.03835
Cu2 0.00074 -0.00006 -0.00079
Cu3 0.00012 -0.00069 0.00009
Cu4 -0.00015 0.00030 -0.00040
Cu5 0.00060 0.00004 -0.00167
Cu6 0.01837 -0.01193 -0.02730
Br1 0.00000 -0.00042 0.00007
Br2 0.00069 0.00036 0.00035
Br3 -0.00184 -0.00230 -0.00180
Br4 -0.00017 -0.00117 0.00054
Br5 0.00061 -0.00074 -0.00122
Br6 0.00105 -0.00025 0.00045
Br7 -0.00012 -0.00044 0.00078
Br8 0.00054 0.00023 0.00042
Br9 -0.00030 -0.00068 -0.00115
Br10 0.00009 -0.00131 -0.00030
Br11 -0.00023 -0.00011 0.00194
Br12 -0.00297 0.00371 0.00339
Br13 -0.00002 -0.00122 0.00118
Br14 0.00034 0.00052 -0.00039
Br15 -0.00017 0.00033 -0.00045
Br16 -0.00014 0.00067 -0.00041
Br17 0.00060 -0.00010 0.00068
Br18 0.00054 0.00106 -0.00105
Br19 -0.00028 0.00145 -0.00042
Br20 -0.00052 0.00035 0.00022
Br21 -0.00002 -0.00202 -0.00014
Br22 -0.00064 -0.00004 -0.00063
Br23 0.00049 0.00042 -0.00058
Br24 -0.00061 -0.00056 0.00079
Br25 -0.00085 0.00063 0.00162
Br26 0.00027 0.00165 -0.00150
Br27 -0.00040 0.00081 0.00175
Br28 0.00014 0.00041 -0.00073
Br29 -0.00074 -0.00197 -0.00075
Br30 -0.00020 -0.00109 -0.00064
Br31 0.00010 -0.00016 -0.00018
Br32 0.00011 0.00098 -0.00120
Br33 -0.02405 -0.03737 0.08329
Br34 0.00026 -0.00129 0.00079
Br35 0.00060 -0.00005 0.00074
Br36 0.00034 0.00018 0.00012
Br37 0.00051 0.00288 -0.00109
Br38 -0.00021 0.00062 0.00129
Br39 -0.00068 -0.00233 -0.00129
Br40 -0.00223 0.00210 0.00490
Br41 0.01051 0.00402 -0.02298
Br42 -0.00001 0.00021 0.00141
Pb1 0.00001 0.00089 0.00129
Pb2 -0.00005 0.00020 0.00029
Pb3 -0.00011 0.00044 0.00025
Pb4 -0.00003 -0.00048 0.00078
Pb5 -0.00022 -0.00115 -0.00064
Pb6 0.00001 0.00090 0.00016

Br34 moved by 0.01500 -0.00001 0.00005; energy -229502.542752
B1 0.00061 -0.00153 -0.00145
B2 -0.00041 0.00004 0.00010
B3 0.03295 0.04510 0.01650
B4 0.00050 -0.00011 -0.00002
B5 -0.00315 -0.00003 -0.00122
B6 0.00114 0.00107 -0.00041
Cu1 0.00035 -0.00022 -0.00010
Cu2 0.00063 -0.00026 -0.00020
Cu3 0.00014 -0.00064 0.00008
Cu4 -0.00019 0.00050 -0.00031
Cu5 0.00011 0.00007 0.00000
Cu6 0.00012 0.00039 -0.00038
Br1 0.00000 -0.00040 0.00006
Br2 0.00066 0.00040 0.00044
Br3 -0.00099 -0.00083 0.00053
Br4 -0.00016 -0.00117 0.00064
Br5 0.00055 -0.00066 -0.00117
Br6 0.00116 0.00005 0.00056
Br7 -0.00008 -0.00023 0.00113
Br8 0.00169 -0.00061 0.00006
Br9 -0.00029 -0.00058 -0.00108
Br10 0.00009 -0.00111 -0.00017
Br11 -0.00042 -0.00058 0.00062
Br12 0.00067 -0.00048 -0.00151
Br13 0.00002 -0.00120 0.00099
Br14 0.00032 0.00051 -0.00011
Br15 -0.00017 0.00032 -0.00043
Br16 -0.00018 0.00052 -0.00042
Br17 0.00055 -0.00001 0.00066
Br18 0.00055 0.00105 -0.00090
Br19 -0.00025 0.00124 -0.00041
Br20 -0.00059 0.00099 0.00049
Br21 -0.00739 -0.00266 -0.00166
Br22 -0.00081 0.00035 -0.00080
Br23 0.00028 0.00057 -0.00020
Br24 -0.00058 -0.00074 0.00094
Br25 -0.00082 0.00039 0.00170
Br26 0.00035 0.00158 -0.00158
Br27 -0.00023 0.00059 0.00146
Br28 0.00021 0.00023 -0.00066
Br29 -0.00051 -0.00190 -0.00022
Br30 -0.00052 -0.00084 0.00042
Br31 0.00003 -0.00002 -0.00018
Br32 0.00012 0.00107 -0.00107
Br33 -0.00006 -0.00018 -0.00019
Br34 -0.03289 -0.06243 -0.00900
Br35 0.00063 0.00000 0.00060
Br36 0.00444 0.01949 -0.00344
Br37 0.00211 0.00274 -0.00190
Br38 -0.00018 0.00045 0.00143
Br39 0.00037 0.00060 -0.00052
Br40 -0.00026 -0.00085 0.00032
Br41 0.00040 -0.00155 0.00037
Br42 -0.00001 0.00032 0.00151
Pb1 0.00001 0.00066 0.00124
Pb2 -0.00006 0.00038 0.00002
Pb3 -0.00009 0.00035 -0.00046
Pb4 -0.00003 -0.00037 0.00035
Pb5 -0.00041 -0.00048 -0.00099
Pb6 0.00002 0.00067 -0.00009

Br34 moved by -0.01500 0.00001 -0.00005; energy -229502.542749
B1 0.00008 0.00070 -0.00082
B2 -0.00037 0.00014 0.00032
B3 -0.03490 -0.04289 -0.01641
B4 0.00049 -0.00015 0.00001
B5 -0.00163 0.00210 -0.00244
B6 0.00121 0.00100 -0.00034
Cu1 0.00045 -0.00090 0.00001
Cu2 0.00042 0.00010 0.00022
Cu3 0.00001 -0.00021 0.00019
Cu4 -0.00024 0.00086 -0.00038
Cu5 0.00012 0.00039 -0.00030
Cu6 0.00030 -0.00057 -0.00071
Br1 -0.00004 -0.00043 -0.00006
Br2 0.00068 0.00032 0.00039
Br3 -0.00102 -0.00077 0.00051
Br4 -0.00018 -0.00118 0.00052
Br5 0.00062 -0.00084 -0.00125
Br6 0.00089 -0.00065 0.00038
Br7 -0.00013 -0.00059 0.00058
Br8 -0.00086 0.00069 0.00108
Br9 -0.00030 -0.00075 -0.00101
Br10 0.00009 -0.00151 -0.00021
Br11 -0.00023 -0.00004 0.00121
Br12 0.00064 -0.00031 -0.00158
Br13 0.00009 -0.00136 0.00096
Br14 0.00036 0.00054 -0.00052
Br15 -0.00017 0.00032 -0.00047
Br16 -0.00018 0.00054 -0.00041
Br17 0.00052 0.00000 0.00059
Br18 0.00053 0.00108 -0.00085
Br19 -0.00024 0.00110 -0.00037
Br20 -0.00047 -0.00017 -0.00001
Br21 0.00728 -0.00112 0.00193
Br22 -0.00045 -0.00041 -0.00044
Br23 0.00070 0.00032 -0.00079
Br24 -0.00064 -0.00040 0.00079
Br25 -0.00079 0.00024 0.00169
Br26 0.00038 0.00139 -0.00161
Br27 -0.00023 0.00049 0.00151
Br28 0.00008 0.00035 -0.00049
Br29 -0.00053 -0.00190 -0.00026
Br30 -0.00053 -0.00082 0.00042
Br31 0.00005 0.00000 -0.00020
Br32 0.00012 0.00103 -0.00114
Br33 -0.00008 0.00002 -0.00018
Br34 0.03250 0.05996 0.01031
Br35 0.00042 -0.00012 0.00128
Br36 -0.00363 -0.01944 0.00386
Br37 -0.00110 0.00306 -0.00010
Br38 -0.00024 0.00067 0.00153
Br39 0.00009 0.00050 0.00015
Br40 -0.00027 -0.00063 0.00034
Br41 0.00054 -0.00061 -0.00023
Br42 -0.00001 0.00020 0.00159
Pb1 0.00000 0.00115 0.00078
Pb2 -0.00004 0.00013 0.00030
Pb3 -0.00013 0.00048 0.00062
Pb4 -0.00002 -0.00038 0.00026
Pb5 -0.00002 -0.00165 -0.00091
Pb6 0.00001 0.00091 0.00006

Br34 moved by -0.00057 0.01499 -0.00004; energy -229502.541162
B1 0.00134 -0.00308 -0.00140
B2 -0.00055 -0.00015 -0.00045
B3 0.04028 0.19001 0.05492
B4 0.00063 -0.00003 -0.00026
B5 -0.00441 -0.00075 0.00029
B6 0.00099 0.00114 -0.00066
Cu1 0.00027 0.00046 -0.00053
Cu2 0.00104 -0.00069 -0.00064
Cu3 0.00026 -0.00114 -0.00002
Cu4 -0.00014 0.00017 -0.00028
Cu5 0.00008 -0.00012 0.00021
Cu6 -0.00003 0.00110 -0.00028
Br1 0.00009 -0.00033 0.00038
Br2 0.00062 0.00057 0.00054
Br3 -0.00092 -0.00093 0.00061
Br4 -0.00017 -0.00105 0.00104
Br5 0.00043 -0.00036 -0.00104
Br6 0.00167 0.00102 0.00061
Br7 -0.00013 -0.00003 0.00112
Br8 -0.00030 0.00561 -0.00069
Br9 -0.00028 -0.00043 -0.00120
Br10 0.00007 -0.00046 -0.00011
Br11 -0.00113 -0.00010 0.00210
Br12 0.00078 -0.00067 -0.00147
Br13 -0.00001 -0.00100 0.00093
Br14 0.00034 0.00058 0.00062
Br15 -0.00021 0.00034 -0.00021
Br16 -0.00019 0.00046 -0.00040
Br17 0.00063 -0.00007 0.00080
Br18 0.00053 0.00103 -0.00093
Br19 -0.00028 0.00134 -0.00043
Br20 -0.00084 0.00167 0.00083
Br21 0.00111 0.01419 0.02071
Br22 -0.00120 0.00096 -0.00123
Br23 0.00055 0.00138 0.00076
Br24 -0.00064 -0.00106 0.00211
Br25 -0.00084 0.00056 0.00170
Br26 0.00031 0.00176 -0.00154
Br27 -0.00021 0.00068 0.00141
Br28 0.00016 -0.00008 -0.00111
Br29 -0.00046 -0.00190 -0.00006
Br30 -0.00051 -0.00083 0.00045
Br31 -0.00005 -0.00011 -0.00007
Br32 0.00012 0.00117 -0.00091
Br33 -0.00005 -0.00044 -0.00014
Br34 -0.05705 -0.24350 -0.06844
Br35 0.00071 -0.00017 0.00025
Br36 0.01720 0.03056 -0.00427
Br37 0.00042 0.00147 -0.00361
Br38 -0.00022 0.00020 0.00126
Br39 0.00047 0.00058 -0.00083
Br40 -0.00026 -0.00098 0.00031
Br41 0.00036 -0.00126 -0.00054
Br42 -0.00001 0.00056 0.00142
Pb1 0.00001 0.00001 0.00180
Pb2 -0.00005 0.00078 -0.00100
Pb3 -0.00009 -0.00060 -0.00215
Pb4 -0.00003 -0.00034 0.00042
Pb5 -0.00025 0.00215 -0.00030
Pb6 0.00003 0.00018 -0.00042

Br34 moved by 0.00057 -0.01499 0.00004; energy -229502.541126
B1 -0.00066 0.00226 -0.00088
B2 -0.00023 0.00034 0.00088
B3 -0.04742 -0.20171 -0.06052
B4 0.00036 -0.00023 0.00027
B5 -0.00040 0.00283 -0.00392
B6 0.00136 0.00093 -0.00008
Cu1 0.00052 -0.00157 0.00045
Cu2 0.00001 0.00054 0.00067
Cu3 -0.00011 0.00030 0.00029
Cu4 -0.00029 0.00119 -0.00041
Cu5 0.00014 0.00057 -0.00051
Cu6 0.00046 -0.00129 -0.00080
Br1 -0.00013 -0.00050 -0.00039
Br2 0.00072 0.00014 0.00028
Br3 -0.00109 -0.00066 0.00043
Br4 -0.00017 -0.00130 0.00011
Br5 0.00074 -0.00114 -0.00137
Br6 0.00039 -0.00161 0.00033
Br7 -0.00008 -0.00079 0.00059
Br8 0.00108 -0.00537 0.00181
Br9 -0.00031 -0.00090 -0.00090
Br10 0.00011 -0.00217 -0.00027
Br11 0.00046 -0.00052 -0.00028
Br12 0.00053 -0.00012 -0.00162
Br13 0.00012 -0.00156 0.00103
Br14 0.00035 0.00046 -0.00125
Br15 -0.00014 0.00030 -0.00069
Br16 -0.00017 0.00059 -0.00043
Br17 0.00044 0.00005 0.00044
Br18 0.00054 0.00110 -0.00082
Br19 -0.00022 0.00100 -0.00035
Br20 -0.00021 -0.00084 -0.00034
Br21 -0.00130 -0.01835 -0.02097
Br22 -0.00006 -0.00103 -0.00001
Br23 0.00044 -0.00048 -0.00176
Br24 -0.00058 -0.00009 -0.00039
Br25 -0.00077 0.00007 0.00169
Br26 0.00041 0.00120 -0.00165
Br27 -0.00025 0.00041 0.00156
Br28 0.00013 0.00067 -0.00004
Br29 -0.00059 -0.00190 -0.00042
Br30 -0.00054 -0.00083 0.00039
Br31 0.00013 0.00010 -0.00032
Br32 0.00012 0.00093 -0.00130
Br33 -0.00009 0.00028 -0.00023
Br34 0.06270 0.25564 0.07578
Br35 0.00034 0.00006 0.00163
Br36 -0.01707 -0.03100 0.00477
Br37 0.00058 0.00431 0.00173
Br38 -0.00021 0.00093 0.00170
Br39 -0.00001 0.00054 0.00045
Br40 -0.00027 -0.00049 0.00034
Br41 0.00060 -0.00089 0.00066
Br42 0.00000 -0.00005 0.00168
Pb1 0.00000 0.00181 0.00024
Pb2 -0.00004 -0.00027 0.00134
Pb3 -0.00013 0.00144 0.00233
Pb4 -0.00002 -0.00041 0.00021
Pb5 -0.00018 -0.00431 -0.00159
Pb6 0.00000 0.00140 0.00040

Br34 moved by -0.00027 -0.00364 0.01455; energy -229502.542736
B1 0.00039 0.00003 -0.00052
B2 -0.00047 0.00003 -0.00005
B3 0.00214 0.00771 0.02769
B4 0.00066 -0.00009 -0.00033
B5 -0.00254 0.00022 -0.00106
B6 0.00110 0.00100 -0.00057
Cu1 0.00047 -0.00097 -0.00010
Cu2 0.00057 0.00014 0.00020
Cu3 0.00010 -0.00039 0.00009
Cu4 -0.00022 0.00076 -0.00039
Cu5 0.00010 0.00044 -0.00021
Cu6 0.00034 0.00013 -0.00056
Br1 0.00002 -0.00039 0.00015
Br2 0.00066 0.00042 0.00046
Br3 -0.00096 -0.00084 0.00058
Br4 -0.00017 -0.00110 0.00081
Br5 0.00055 -0.00079 -0.00121
Br6 0.00111 0.00008 0.00043
Br7 -0.00016 -0.00052 0.00038
Br8 0.00088 -0.00012 -0.00033
Br9 -0.00030 -0.00064 -0.00127
Br10 0.00008 -0.00102 -0.00024
Br11 -0.00071 0.00025 0.00148
Br12 0.00064 -0.00036 -0.00157
Br13 0.00003 -0.00135 0.00098
Br14 0.00034 0.00064 -0.00006
Br15 -0.00024 0.00035 -0.00023
Br16 -0.00019 0.00054 -0.00037
Br17 0.00058 -0.00006 0.00068
Br18 0.00053 0.00105 -0.00078
Br19 -0.00025 0.00111 -0.00038
Br20 -0.00050 0.00019 0.00015
Br21 -0.00036 0.01787 0.01064
Br22 -0.00068 -0.00006 -0.00074
Br23 0.00047 0.00097 -0.00009
Br24 -0.00061 -0.00044 0.00130
Br25 -0.00081 0.00030 0.00171
Br26 0.00035 0.00146 -0.00156
Br27 -0.00022 0.00050 0.00149
Br28 0.00013 0.00010 -0.00031
Br29 -0.00049 -0.00188 -0.00009
Br30 -0.00053 -0.00079 0.00044
Br31 -0.00004 -0.00012 -0.00008
Br32 0.00012 0.00108 -0.00105
Br33 -0.00010 0.00010 -0.00020
Br34 0.00628 -0.00989 -0.03908
Br35 0.00052 0.00016 0.00070
Br36 -0.00838 -0.01633 -0.00380
Br37 -0.00029 0.00207 0.00291
Br38 -0.00023 0.00012 0.00159
Br39 0.00026 0.00055 -0.00021
Br40 -0.00027 -0.00091 0.00043
Br41 0.00058 -0.00239 0.00157
Br42 -0.00001 0.00024 0.00141
Pb1 0.00000 0.00077 0.00163
Pb2 -0.00005 0.00023 -0.00040
Pb3 -0.00010 -0.00029 -0.00043
Pb4 -0.00003 -0.00011 0.00008
Pb5 -0.00011 -0.00037 -0.00163
Pb6 0.00002 0.00060 -0.00011

Br34 moved by 0.00027 0.00364 -0.01455; energy -229502.542707
B1 0.00030 -0.00086 -0.00176
B2 -0.00031 0.00015 0.00048
B3 -0.00448 -0.00431 -0.02701
B4 0.00033 -0.00017 0.00033
B5 -0.00229 0.00182 -0.00251
B6 0.00125 0.00107 -0.00018
Cu1 0.00033 -0.00015 0.00002
Cu2 0.00048 -0.00029 -0.00017
Cu3 0.00006 -0.00045 0.00018
Cu4 -0.00022 0.00060 -0.00030
Cu5 0.00012 0.00001 -0.00008
Cu6 0.00009 -0.00030 -0.00051
Br1 -0.00007 -0.00044 -0.00015
Br2 0.00068 0.00029 0.00037
Br3 -0.00105 -0.00076 0.00046
Br4 -0.00017 -0.00126 0.00035
Br5 0.00061 -0.00071 -0.00121
Br6 0.00095 -0.00066 0.00051
Br7 -0.00004 -0.00030 0.00133
Br8 -0.00003 0.00018 0.00139
Br9 -0.00030 -0.00068 -0.00083
Br10 0.00010 -0.00160 -0.00014
Br11 0.00004 -0.00085 0.00037
Br12 0.00068 -0.00042 -0.00152
Br13 0.00008 -0.00122 0.00098
Br14 0.00034 0.00040 -0.00057
Br15 -0.00010 0.00029 -0.00067
Br16 -0.00017 0.00052 -0.00046
Br17 0.00049 0.00004 0.00056
Br18 0.00054 0.00108 -0.00097
Br19 -0.00024 0.00122 -0.00040
Br20 -0.00056 0.00063 0.00034
Br21 0.00026 -0.02208 -0.01055
Br22 -0.00058 0.00000 -0.00050
Br23 0.00052 -0.00007 -0.00091
Br24 -0.00061 -0.00071 0.00044
Br25 -0.00080 0.00033 0.00168
Br26 0.00037 0.00151 -0.00163
Br27 -0.00024 0.00059 0.00148
Br28 0.00016 0.00048 -0.00084
Br29 -0.00056 -0.00192 -0.00038
Br30 -0.00051 -0.00087 0.00040
Br31 0.00013 0.00011 -0.00030
Br32 0.00012 0.00102 -0.00115
Br33 -0.00004 -0.00025 -0.00017
Br34 -0.00609 0.00651 0.04016
Br35 0.00054 -0.00028 0.00115
Br36 0.00898 0.01657 0.00406
Br37 0.00133 0.00375 -0.00498
Br38 -0.00020 0.00101 0.00137
Br39 0.00020 0.00056 -0.00017
Br40 -0.00026 -0.00057 0.00023
Br41 0.00038 0.00015 -0.00134
Br42 -0.00001 0.00027 0.00169
Pb1 0.00001 0.00104 0.00040
Pb2 -0.00005 0.00028 0.00073
Pb3 -0.00012 0.00113 0.00060
Pb4 -0.00002 -0.00064 0.00054
Pb5 -0.00033 -0.00176 -0.00029
Pb6 0.00001 0.00097 0.00008

Br35 moved by 0.01500 -0.00001 0.00005; energy -229502.542658
B1 0.00002 -0.00029 -0.00184
B2 -0.00023 0.00011 0.00064
B3 -0.00122 0.00066 -0.00065
B4 0.00031 0.00000 0.00048
B5 0.03888 -0.01827 -0.05299
B6 0.00142 0.00103 0.00016
Cu1 0.00041 -0.00097 0.00009
Cu2 0.00050 -0.00020 0.00031
Cu3 -0.00011 -0.00019 0.00037
Cu4 -0.00030 0.00087 -0.00027
Cu5 0.00009 0.00030 -0.00013
Cu6 0.00023 -0.00020 -0.00052
Br1 -0.00009 -0.00045 -0.00030
Br2 0.00068 0.00030 0.00037
Br3 -0.00114 -0.00064 0.00034
Br4 -0.00017 -0.00123 0.00044
Br5 0.00061 -0.00076 -0.00127
Br6 -0.00604 -0.00096 -0.00202
Br7 0.00001 -0.00040 0.00125
Br8 0.00781 0.00518 -0.01901
Br9 0.00237 0.00054 -0.00125
Br10 0.00015 -0.00082 -0.00041
Br11 -0.00033 0.00000 0.00056
Br12 0.00065 -0.00032 -0.00163
Br13 0.00025 -0.00135 0.00075
Br14 0.00034 0.00053 -0.00028
Br15 -0.00007 0.00026 -0.00074
Br16 -0.00018 0.00040 -0.00051
Br17 0.00044 0.00010 0.00050
Br18 0.00063 0.00090 -0.00129
Br19 -0.00021 0.00110 -0.00042
Br20 -0.00049 0.00040 0.00034
Br21 -0.00013 -0.00186 0.00057
Br22 -0.00046 -0.00024 -0.00033
Br23 0.00049 0.00047 -0.00035
Br24 -0.00061 -0.00082 0.00084
Br25 -0.00074 0.00019 0.00159
Br26 0.00040 0.00139 -0.00169
Br27 -0.00024 0.00049 0.00150
Br28 0.00026 0.00006 -0.00082
Br29 -0.00063 -0.00195 -0.00060
Br30 -0.00052 -0.00087 0.00034
Br31 0.00012 0.00009 -0.00031
Br32 0.00012 0.00104 -0.00127
Br33 -0.00007 0.00005 -0.00023
Br34 0.00038 -0.00098 0.00080
Br35 -0.04591 0.01323 0.07442
Br36 0.00022 0.00009 0.00033
Br37 0.00307 0.00419 -0.00073
Br38 -0.00010 0.00001 -0.00007
Br39 0.00022 0.00054 -0.00015
Br40 -0.00024 -0.00073 0.00028
Br41 0.00042 -0.00100 0.00009
Br42 0.00002 0.00049 0.00133
Pb1 -0.00047 -0.00078 0.00204
Pb2 -0.00005 0.00046 0.00044
Pb3 -0.00010 0.00043 -0.00026
Pb4 -0.00016 -0.00028 0.00130
Pb5 -0.00045 0.00011 -0.00055
Pb6 0.00001 0.00053 0.00042

Br35 moved by -0.01500 0.00001 -0.00005; energy -229502.542647
B1 0.00065 -0.00051 -0.00045
B2 -0.00054 0.00008 -0.00020
B3 -0.00145 0.00142 0.00067
B4 0.00067 -0.00026 -0.00046
B5 -0.04307 0.02063 0.05011
B6 0.00093 0.00104 -0.00089
Cu1 0.00039 -0.00015 -0.00017
Cu2 0.00055 0.00004 -0.00027
Cu3 0.00026 -0.00066 -0.00009
Cu4 -0.00014 0.00050 -0.00041
Cu5 0.00013 0.00017 -0.00017
Cu6 0.00019 0.00002 -0.00056
Br1 0.00004 -0.00039 0.00029
Br2 0.00066 0.00041 0.00046
Br3 -0.00087 -0.00095 0.00070
Br4 -0.00017 -0.00112 0.00071
Br5 0.00056 -0.00074 -0.00115
Br6 0.00816 0.00020 0.00279
Br7 -0.00021 -0.00042 0.00047
Br8 -0.00680 -0.00525 0.02046
Br9 -0.00296 -0.00177 -0.00086
Br10 0.00003 -0.00180 0.00002
Br11 -0.00033 -0.00061 0.00125
Br12 0.00067 -0.00047 -0.00146
Br13 -0.00013 -0.00121 0.00120
Br14 0.00034 0.00052 -0.00036
Br15 -0.00027 0.00038 -0.00017
Br16 -0.00018 0.00066 -0.00032
Br17 0.00063 -0.00011 0.00075
Br18 0.00044 0.00122 -0.00047
Br19 -0.00028 0.00123 -0.00036
Br20 -0.00056 0.00041 0.00015
Br21 0.00001 -0.00210 -0.00045
Br22 -0.00080 0.00017 -0.00090
Br23 0.00049 0.00042 -0.00065
Br24 -0.00061 -0.00033 0.00088
Br25 -0.00087 0.00043 0.00180
Br26 0.00032 0.00158 -0.00150
Br27 -0.00021 0.00059 0.00147
Br28 0.00003 0.00051 -0.00033
Br29 -0.00042 -0.00185 0.00011
Br30 -0.00052 -0.00079 0.00049
Br31 -0.00003 -0.00009 -0.00008
Br32 0.00011 0.00106 -0.00094
Br33 -0.00007 -0.00022 -0.00014
Br34 0.00017 -0.00135 0.00073
Br35 0.04612 -0.01331 -0.07342
Br36 0.00042 0.00017 0.00005
Br37 -0.00203 0.00151 -0.00122
Br38 -0.00034 0.00110 0.00299
Br39 0.00024 0.00056 -0.00021
Br40 -0.00029 -0.00074 0.00037
Br41 0.00053 -0.00117 0.00005
Br42 -0.00003 0.00003 0.00176
Pb1 0.00050 0.00253 0.00002
Pb2 -0.00004 0.00005 -0.00009
Pb3 -0.00012 0.00042 0.00044
Pb4 0.00012 -0.00047 -0.00066
Pb5 0.00001 -0.00224 -0.00135
Pb6 0.00002 0.00104 -0.00043

Br35 moved by -0.00057 0.01499 -0.00004; energy -229502.542470
B1 0.00081 -0.00100 -0.00048
B2 -0.00045 0.00012 0.00010
B3 -0.00152 0.00070 0.00009
B4 0.00057 -0.00020 -0.00019
B5 -0.02334 0.04332 0.05090
B6 0.00111 0.00101 -0.00052
Cu1 0.00039 -0.00064 0.00001
Cu2 0.00049 0.00013 0.00007
Cu3 -0.00003 -0.00006 -0.00006
Cu4 -0.00006 0.00053 -0.00055
Cu5 0.00016 0.00006 -0.00021
Cu6 0.00024 -0.00022 -0.00055
Br1 0.00000 -0.00041 0.00009
Br2 0.00068 0.00035 0.00042
Br3 -0.00097 -0.00083 0.00058
Br4 -0.00017 -0.00115 0.00063
Br5 0.00058 -0.00083 -0.00119
Br6 -0.00194 0.01352 0.02446
Br7 -0.00019 -0.00042 0.00059
Br8 0.00706 -0.00386 -0.01119
Br9 0.00054 0.00400 -0.00348
Br10 0.00011 -0.00163 -0.00026
Br11 -0.00030 -0.00030 0.00087
Br12 0.00065 -0.00043 -0.00154
Br13 0.00018 -0.00144 0.00098
Br14 0.00034 0.00055 -0.00039
Br15 -0.00022 0.00035 -0.00034
Br16 -0.00018 0.00059 -0.00038
Br17 0.00057 -0.00005 0.00066
Br18 0.00054 0.00110 -0.00073
Br19 -0.00027 0.00126 -0.00034
Br20 -0.00066 0.00073 0.00024
Br21 -0.00003 -0.00196 -0.00001
Br22 -0.00086 0.00020 -0.00113
Br23 0.00049 0.00047 -0.00062
Br24 -0.00062 -0.00039 0.00084
Br25 -0.00095 0.00031 0.00208
Br26 0.00040 0.00136 -0.00155
Br27 -0.00024 0.00060 0.00151
Br28 0.00023 0.00038 -0.00040
Br29 -0.00049 -0.00188 -0.00013
Br30 -0.00053 -0.00081 0.00044
Br31 0.00001 -0.00004 -0.00015
Br32 0.00012 0.00102 -0.00108
Br33 -0.00008 -0.00003 -0.00019
Br34 0.00033 -0.00128 0.00096
Br35 0.01562 -0.06957 -0.06215
Br36 0.00044 0.00029 0.00005
Br37 0.00242 0.00811 0.00120
Br38 -0.00025 0.00154 0.00295
Br39 0.00022 0.00062 -0.00017
Br40 -0.00029 -0.00066 0.00035
Br41 0.00047 -0.00105 0.00006
Br42 0.00002 0.00016 0.00165
Pb1 -0.00062 0.00711 -0.00264
Pb2 -0.00004 0.00009 0.00007
Pb3 -0.00011 0.00026 0.00045
Pb4 -0.00003 -0.00028 -0.00008
Pb5 -0.00037 -0.00042 -0.00058
Pb6 0.00001 0.00097 -0.00005

Br35 moved by 0.00057 -0.01499 0.00004; energy -229502.542470
B1 -0.00013 0.00020 -0.00179
B2 -0.00033 0.00006 0.00034
B3 -0.00115 0.00139 -0.00008
B4 0.00042 -0.00006 0.00021
B5 0.01837 -0.04205 -0.05406
B6 0.00124 0.00105 -0.00022
Cu1 0.00041 -0.00049 -0.00009
Cu2 0.00056 -0.00029 -0.00003
Cu3 0.00018 -0.00078 0.00034
Cu4 -0.00037 0.00084 -0.00013
Cu5 0.00006 0.00040 -0.00009
Cu6 0.00019 0.00004 -0.00054
Br1 -0.00004 -0.00042 -0.00009
Br2 0.00067 0.00035 0.00040
Br3 -0.00104 -0.00076 0.00046
Br4 -0.00017 -0.00121 0.00053
Br5 0.00059 -0.00068 -0.00123
Br6 0.00396 -0.01389 -0.02302
Br7 -0.00002 -0.00041 0.00111
Br8 -0.00617 0.00400 0.01219
Br9 -0.00112 -0.00518 0.00134
Br10 0.00007 -0.00103 -0.00011
Br11 -0.00036 -0.00031 0.00095
Br12 0.00066 -0.00036 -0.00155
Br13 -0.00006 -0.00113 0.00096
Br14 0.00034 0.00048 -0.00024
Br15 -0.00013 0.00029 -0.00057
Br16 -0.00018 0.00046 -0.00046
Br17 0.00050 0.00004 0.00059
Br18 0.00053 0.00102 -0.00104
Br19 -0.00022 0.00108 -0.00044
Br20 -0.00039 0.00007 0.00024
Br21 -0.00010 -0.00200 0.00014
Br22 -0.00040 -0.00027 -0.00011
Br23 0.00049 0.00041 -0.00038
Br24 -0.00060 -0.00078 0.00088
Br25 -0.00067 0.00032 0.00131
Br26 0.00032 0.00161 -0.00164
Br27 -0.00022 0.00048 0.00145
Br28 0.00005 0.00020 -0.00076
Br29 -0.00056 -0.00192 -0.00035
Br30 -0.00052 -0.00085 0.00040
Br31 0.00007 0.00003 -0.00024
Br32 0.00012 0.00108 -0.00112
Br33 -0.00006 -0.00013 -0.00019
Br34 0.00022 -0.00105 0.00056
Br35 -0.01434 0.06990 0.06358
Br36 0.00019 -0.00004 0.00032
Br37 -0.00148 -0.00250 -0.00321
Br38 -0.00018 -0.00043 -0.00009
Br39 0.00024 0.00049 -0.00019
Br40 -0.00025 -0.00081 0.00030
Br41 0.00047 -0.00112 0.00008
Br42 -0.00003 0.00037 0.00148
Pb1 0.00061 -0.00519 0.00443
Pb2 -0.00006 0.00043 0.00027
Pb3 -0.00011 0.00060 -0.00027
Pb4 -0.00002 -0.00049 0.00074
Pb5 -0.00006 -0.00172 -0.00132
Pb6 0.00002 0.00062 0.00002

Br35 moved by -0.00027 -0.00364 0.01455; energy -229502.541579
B1 0.00173 -0.00102 0.00207
B2 -0.00092 0.00010 -0.00119
B3 -0.00148 0.00274 0.00235
B4 0.00099 -0.00038 -0.00121
B5 -0.05020 0.03859 0.15673
B6 0.00048 0.00086 -0.00197
Cu1 0.00036 0.00033 -0.00039
Cu2 0.00056 0.00045 -0.00077
Cu3 0.00052 -0.00092 -0.00060
Cu4 0.00003 0.00012 -0.00066
Cu5 0.00018 0.00000 -0.00024
Cu6 0.00018 0.00016 -0.00063
Br1 0.00018 -0.00032 0.00101
Br2 0.00066 0.00048 0.00058
Br3 -0.00065 -0.00120 0.00101
Br4 -0.00017 -0.00109 0.00095
Br5 0.00052 -0.00078 -0.00103
Br6 -0.00234 0.01622 0.01143
Br7 -0.00051 -0.00052 -0.00077
Br8 -0.02018 -0.00663 0.03512
Br9 -0.00065 -0.00565 -0.00052
Br10 0.00015 -0.00486 0.00114
Br11 -0.00036 -0.00074 0.00135
Br12 0.00070 -0.00063 -0.00133
Br13 -0.00031 -0.00129 0.00149
Br14 0.00034 0.00006 -0.00041
Br15 -0.00044 0.00046 0.00032
Br16 -0.00017 0.00081 -0.00020
Br17 0.00088 -0.00037 0.00106
Br18 0.00046 0.00131 -0.00012
Br19 -0.00035 0.00136 -0.00029
Br20 -0.00072 0.00051 -0.00019
Br21 0.00022 -0.00237 -0.00168
Br22 -0.00132 0.00080 -0.00200
Br23 0.00052 0.00028 -0.00114
Br24 -0.00062 -0.00035 0.00094
Br25 -0.00094 0.00054 0.00202
Br26 0.00027 0.00171 -0.00129
Br27 -0.00020 0.00069 0.00147
Br28 0.00008 0.00059 0.00004
Br29 -0.00018 -0.00173 0.00076
Br30 -0.00054 -0.00057 0.00069
Br31 -0.00018 -0.00028 0.00013
Br32 0.00012 0.00113 -0.00034
Br33 -0.00008 -0.00039 -0.00006
Br34 -0.00007 -0.00181 0.00032
Br35 0.07292 -0.04463 -0.20702
Br36 0.00049 0.00008 -0.00020
Br37 0.00023 0.00480 -0.00012
Br38 -0.00082 0.00226 0.00628
Br39 0.00025 0.00061 -0.00025
Br40 -0.00033 -0.00072 0.00046
Br41 0.00059 -0.00129 0.00003
Br42 -0.00004 0.00018 0.00342
Pb1 0.00040 0.00271 -0.00166
Pb2 -0.00004 0.00015 -0.00064
Pb3 -0.00014 0.00112 0.00144
Pb4 0.00009 -0.00092 -0.00135
Pb5 -0.00011 -0.00254 -0.00231
Pb6 0.00000 0.00177 -0.00204

Br35 moved by 0.00027 0.00364 -0.01455; energy -229502.541595
B1 -0.00105 0.00020 -0.00437
B2 0.00015 0.00008 0.00164
B3 -0.00121 -0.00068 -0.00234
B4 0.00000 0.00011 0.00121
B5 0.04128 -0.03210 -0.15092
B6 0.00187 0.00121 0.00125
Cu1 0.00044 -0.00146 0.00030
Cu2 0.00049 -0.00061 0.00080
Cu3 -0.00037 0.00008 0.00088
Cu4 -0.00047 0.00125 -0.00002
Cu5 0.00004 0.00046 -0.00006
Cu6 0.00025 -0.00034 -0.00045
Br1 -0.00023 -0.00051 -0.00102
Br2 0.00068 0.00023 0.00025
Br3 -0.00136 -0.00040 0.00004
Br4 -0.00017 -0.00127 0.00020
Br5 0.00065 -0.00072 -0.00139
Br6 0.00433 -0.01671 -0.01055
Br7 0.00030 -0.00030 0.00249
Br8 0.02040 0.00649 -0.03318
Br9 0.00007 0.00438 -0.00153
Br10 0.00003 0.00234 -0.00155
Br11 -0.00030 0.00013 0.00047
Br12 0.00062 -0.00015 -0.00177
Br13 0.00043 -0.00127 0.00045
Br14 0.00034 0.00100 -0.00022
Br15 0.00009 0.00018 -0.00122
Br16 -0.00019 0.00025 -0.00063
Br17 0.00020 0.00036 0.00018
Br18 0.00061 0.00082 -0.00164
Br19 -0.00014 0.00097 -0.00049
Br20 -0.00033 0.00030 0.00068
Br21 -0.00034 -0.00159 0.00180
Br22 0.00006 -0.00087 0.00077
Br23 0.00046 0.00061 0.00014
Br24 -0.00060 -0.00078 0.00079
Br25 -0.00067 0.00009 0.00137
Br26 0.00045 0.00126 -0.00190
Br27 -0.00025 0.00039 0.00150
Br28 0.00021 -0.00001 -0.00117
Br29 -0.00087 -0.00207 -0.00124
Br30 -0.00051 -0.00110 0.00015
Br31 0.00027 0.00027 -0.00052
Br32 0.00011 0.00097 -0.00188
Br33 -0.00006 0.00023 -0.00031
Br34 0.00062 -0.00050 0.00122
Br35 -0.06711 0.03999 0.19890
Br36 0.00015 0.00020 0.00056
Br37 0.00080 0.00105 -0.00174
Br38 0.00041 -0.00121 -0.00349
Br39 0.00021 0.00050 -0.00011
Br40 -0.00020 -0.00075 0.00019
Br41 0.00036 -0.00088 0.00011
Br42 0.00002 0.00032 -0.00037
Pb1 -0.00040 -0.00085 0.00362
Pb2 -0.00005 0.00034 0.00098
Pb3 -0.00007 -0.00031 -0.00127
Pb4 -0.00015 0.00020 0.00198
Pb5 -0.00032 0.00039 0.00037
Pb6 0.00004 -0.00020 0.00205

Br36 moved by 0.01500 -0.00001 0.00005; energy -229502.542378
B1 0.00062 -0.00225 -0.00207
B2 -0.00025 0.00016 0.00066
B3 0.07043 0.05846 -0.05660
B4 0.00020 -0.00010 0.00064
B5 -0.00259 0.00008 -0.00196
B6 0.00138 0.00111 0.00015
Cu1 0.00017 0.00016 0.00014
Cu2 0.00054 0.00007 -0.00010
Cu3 0.00014 -0.00059 0.00008
Cu4 -0.00016 0.00032 -0.00031
Cu5 0.00030 -0.00039 0.00012
Cu6 0.00014 0.00024 -0.00014
Br1 -0.00009 -0.00045 -0.00029
Br2 0.00069 0.00027 0.00035
Br3 -0.00113 -0.00068 0.00036
Br4 -0.00017 -0.00131 0.00026
Br5 0.00059 -0.00069 -0.00121
Br6 0.00117 0.00027 0.00065
Br7 0.00002 -0.00015 0.00165
Br8 0.00045 0.00038 0.00028
Br9 -0.00029 -0.00052 -0.00094
Br10 0.00009 -0.00122 -0.00026
Br11 -0.00041 -0.00051 0.00108
Br12 0.00077 -0.00060 -0.00162
Br13 -0.00002 -0.00126 0.00102
Br14 0.00035 0.00033 -0.00031
Br15 -0.00003 0.00025 -0.00085
Br16 -0.00017 0.00045 -0.00053
Br17 0.00045 0.00008 0.00051
Br18 0.00054 0.00103 -0.00118
Br19 -0.00025 0.00143 -0.00048
Br20 0.00031 0.00019 0.00001
Br21 0.00507 0.00346 -0.01829
Br22 -0.00063 0.00014 -0.00063
Br23 0.00055 0.00028 -0.00042
Br24 -0.00060 -0.00126 0.00026
Br25 -0.00084 0.00037 0.00175
Br26 0.00037 0.00160 -0.00163
Br27 -0.00028 0.00068 0.00152
Br28 0.00015 0.00041 -0.00126
Br29 -0.00063 -0.00196 -0.00060
Br30 -0.00050 -0.00092 0.00035
Br31 0.00018 0.00018 -0.00038
Br32 0.00012 0.00103 -0.00124
Br33 -0.00002 -0.00020 -0.00024
Br34 0.00418 0.01617 -0.00383
Br35 0.00043 0.00006 0.00115
Br36 -0.08314 -0.07910 0.08004
Br37 0.00057 0.00299 -0.00139
Br38 -0.00022 0.00126 0.00103
Br39 0.00022 0.00148 -0.00167
Br40 -0.00028 -0.00074 0.00026
Br41 0.00190 -0.00102 0.00069
Br42 -0.00001 0.00046 0.00149
Pb1 0.00002 0.00047 0.00098
Pb2 -0.00006 0.00059 0.00091
Pb3 -0.00012 0.00106 -0.00032
Pb4 -0.00002 -0.00073 0.00105
Pb5 -0.00017 -0.00204 0.00100
Pb6 0.00001 0.00073 0.00029

Br36 moved by -0.01500 0.00001 -0.00005; energy -229502.542371
B1 0.00006 0.00143 -0.00019
B2 -0.00053 0.00003 -0.00023
B3 -0.07200 -0.05359 0.05388
B4 0.00079 -0.00016 -0.00064
B5 -0.00218 0.00202 -0.00171
B6 0.00097 0.00096 -0.00089
Cu1 0.00064 -0.00128 -0.00022
Cu2 0.00051 -0.00022 0.00013
Cu3 0.00001 -0.00025 0.00019
Cu4 -0.00028 0.00105 -0.00037
Cu5 -0.00008 0.00086 -0.00042
Cu6 0.00029 -0.00043 -0.00094
Br1 0.00004 -0.00038 0.00029
Br2 0.00066 0.00044 0.00048
Br3 -0.00088 -0.00092 0.00068
Br4 -0.00017 -0.00104 0.00089
Br5 0.00058 -0.00081 -0.00121
Br6 0.00088 -0.00088 0.00028
Br7 -0.00022 -0.00067 0.00005
Br8 0.00038 -0.00036 0.00085
Br9 -0.00030 -0.00081 -0.00115
Br10 0.00009 -0.00141 -0.00013
Br11 -0.00024 -0.00011 0.00073
Br12 0.00054 -0.00018 -0.00147
Br13 0.00013 -0.00130 0.00093
Br14 0.00033 0.00072 -0.00032
Br15 -0.00031 0.00039 -0.00005
Br16 -0.00019 0.00062 -0.00029
Br17 0.00062 -0.00010 0.00074
Br18 0.00053 0.00110 -0.00056
Br19 -0.00025 0.00090 -0.00030
Br20 -0.00136 0.00057 0.00046
Br21 -0.00543 -0.00735 0.01816
Br22 -0.00063 -0.00020 -0.00062
Br23 0.00043 0.00061 -0.00058
Br24 -0.00062 0.00011 0.00147
Br25 -0.00077 0.00025 0.00164
Br26 0.00035 0.00136 -0.00156
Br27 -0.00017 0.00041 0.00144
Br28 0.00013 0.00018 0.00011
Br29 -0.00042 -0.00184 0.00013
Br30 -0.00054 -0.00074 0.00050
Br31 -0.00010 -0.00019 0.00000
Br32 0.00012 0.00107 -0.00096
Br33 -0.00012 0.00004 -0.00013
Br34 -0.00388 -0.01832 0.00529
Br35 0.00063 -0.00018 0.00074
Br36 0.08316 0.07637 -0.07667
Br37 0.00044 0.00280 -0.00052
Br38 -0.00021 -0.00013 0.00193
Br39 0.00024 -0.00039 0.00131
Br40 -0.00025 -0.00072 0.00040
Br41 -0.00096 -0.00113 -0.00051
Br42 -0.00001 0.00006 0.00161
Pb1 -0.00001 0.00135 0.00104
Pb2 -0.00004 -0.00008 -0.00058
Pb3 -0.00010 -0.00022 0.00050
Pb4 -0.00003 -0.00002 -0.00043
Pb5 -0.00026 -0.00012 -0.00290
Pb6 0.00002 0.00085 -0.00032

Br36 moved by -0.00057 0.01499 -0.00004; energy -229502.542098
B1 0.00004 -0.00162 -0.00252
B2 -0.00026 0.00014 0.00061
B3 0.05281 0.09351 -0.06897
B4 0.00021 -0.00009 0.00063
B5 -0.00304 -0.00061 -0.00128
B6 0.00138 0.00113 0.00015
Cu1 -0.00005 0.00049 0.00025
Cu2 0.00059 0.00006 -0.00024
Cu3 0.00018 -0.00070 0.00003
Cu4 -0.00013 0.00024 -0.00034
Cu5 0.00029 -0.00047 0.00021
Cu6 0.00024 -0.00009 0.00018
Br1 -0.00008 -0.00045 -0.00027
Br2 0.00068 0.00029 0.00036
Br3 -0.00113 -0.00068 0.00036
Br4 -0.00017 -0.00128 0.00032
Br5 0.00058 -0.00065 -0.00118
Br6 0.00130 0.00068 0.00067
Br7 0.00006 -0.00009 0.00181
Br8 0.00085 0.00054 -0.00031
Br9 -0.00029 -0.00048 -0.00102
Br10 0.00009 -0.00111 -0.00028
Br11 -0.00050 -0.00071 0.00112
Br12 0.00077 -0.00073 -0.00165
Br13 -0.00005 -0.00124 0.00104
Br14 0.00034 0.00039 -0.00030
Br15 -0.00003 0.00025 -0.00084
Br16 -0.00017 0.00044 -0.00054
Br17 0.00046 0.00008 0.00052
Br18 0.00054 0.00102 -0.00120
Br19 -0.00025 0.00152 -0.00050
Br20 -0.00154 0.00392 0.00180
Br21 0.00365 -0.00727 -0.00382
Br22 -0.00092 0.00074 -0.00079
Br23 0.00048 0.00009 -0.00060
Br24 -0.00060 -0.00111 0.00056
Br25 -0.00085 0.00040 0.00176
Br26 0.00036 0.00165 -0.00162
Br27 -0.00031 0.00069 0.00158
Br28 0.00017 0.00038 -0.00129
Br29 -0.00063 -0.00196 -0.00061
Br30 -0.00050 -0.00093 0.00034
Br31 0.00018 0.00017 -0.00037
Br32 0.00012 0.00104 -0.00124
Br33 -0.00005 -0.00016 -0.00026
Br34 0.01991 0.03008 -0.00788
Br35 0.00050 0.00010 0.00091
Br36 -0.07667 -0.12295 0.08207
Br37 0.00055 0.00258 -0.00186
Br38 -0.00022 0.00097 0.00100
Br39 0.00075 0.00234 -0.00276
Br40 -0.00028 -0.00085 0.00032
Br41 0.00113 -0.00104 0.00051
Br42 -0.00001 0.00047 0.00142
Pb1 0.00001 0.00035 0.00125
Pb2 -0.00006 0.00058 0.00077
Pb3 -0.00011 0.00093 -0.00031
Pb4 -0.00002 -0.00069 0.00109
Pb5 -0.00028 -0.00092 0.00087
Pb6 0.00001 0.00066 0.00031

Br36 moved by 0.00057 -0.01499 0.00004; energy -229502.542107
B1 0.00066 0.00083 0.00028
B2 -0.00052 0.00005 -0.00019
B3 -0.05217 -0.08933 0.06520
B4 0.00079 -0.00018 -0.00064
B5 -0.00173 0.00272 -0.00238
B6 0.00097 0.00093 -0.00090
Cu1 0.00085 -0.00160 -0.00032
Cu2 0.00045 -0.00020 0.00027
Cu3 -0.00003 -0.00013 0.00024
Cu4 -0.00031 0.00114 -0.00035
Cu5 -0.00006 0.00094 -0.00052
Cu6 0.00019 -0.00014 -0.00126
Br1 0.00004 -0.00038 0.00027
Br2 0.00066 0.00042 0.00047
Br3 -0.00088 -0.00092 0.00068
Br4 -0.00017 -0.00107 0.00084
Br5 0.00059 -0.00086 -0.00124
Br6 0.00074 -0.00130 0.00027
Br7 -0.00027 -0.00074 -0.00013
Br8 -0.00001 -0.00052 0.00144
Br9 -0.00031 -0.00085 -0.00108
Br10 0.00009 -0.00153 -0.00010
Br11 -0.00016 0.00009 0.00070
Br12 0.00055 -0.00006 -0.00144
Br13 0.00016 -0.00133 0.00092
Br14 0.00034 0.00066 -0.00034
Br15 -0.00032 0.00039 -0.00006
Br16 -0.00019 0.00063 -0.00029
Br17 0.00062 -0.00010 0.00073
Br18 0.00053 0.00111 -0.00054
Br19 -0.00024 0.00080 -0.00027
Br20 0.00055 -0.00328 -0.00137
Br21 -0.00388 0.00320 0.00421
Br22 -0.00033 -0.00083 -0.00044
Br23 0.00051 0.00079 -0.00041
Br24 -0.00062 -0.00002 0.00118
Br25 -0.00076 0.00022 0.00163
Br26 0.00036 0.00131 -0.00157
Br27 -0.00014 0.00039 0.00139
Br28 0.00012 0.00021 0.00015
Br29 -0.00042 -0.00183 0.00014
Br30 -0.00054 -0.00073 0.00050
Br31 -0.00009 -0.00019 -0.00001
Br32 0.00012 0.00107 -0.00096
Br33 -0.00010 0.00001 -0.00011
Br34 -0.01880 -0.03163 0.00917
Br35 0.00056 -0.00022 0.00097
Br36 0.07348 0.12070 -0.07795
Br37 0.00046 0.00321 -0.00004
Br38 -0.00021 0.00015 0.00197
Br39 -0.00031 -0.00126 0.00246
Br40 -0.00025 -0.00061 0.00033
Br41 -0.00018 -0.00113 -0.00040
Br42 -0.00001 0.00004 0.00168
Pb1 0.00000 0.00148 0.00078
Pb2 -0.00004 -0.00008 -0.00044
Pb3 -0.00011 -0.00010 0.00050
Pb4 -0.00003 -0.00006 -0.00047
Pb5 -0.00016 -0.00123 -0.00279
Pb6 0.00002 0.00093 -0.00033

Br36 moved by -0.00027 -0.00364 0.01455; energy -229502.541770
B1 -0.00025 0.00325 0.00093
B2 -0.00058 -0.00005 -0.00045
B3 -0.06656 -0.08709 0.10404
B4 0.00091 -0.00018 -0.00091
B5 -0.00219 0.00230 -0.00141
B6 0.00085 0.00099 -0.00111
Cu1 0.00074 -0.00159 -0.00049
Cu2 0.00052 -0.00034 0.00016
Cu3 0.00001 -0.00023 0.00016
Cu4 -0.00026 0.00106 -0.00045
Cu5 -0.00001 0.00060 -0.00033
Cu6 0.00020 0.00020 -0.00105
Br1 0.00008 -0.00035 0.00043
Br2 0.00064 0.00051 0.00051
Br3 -0.00081 -0.00100 0.00076
Br4 -0.00016 -0.00095 0.00108
Br5 0.00056 -0.00080 -0.00122
Br6 0.00084 -0.00111 0.00016
Br7 -0.00033 -0.00116 -0.00097
Br8 0.00024 -0.00027 0.00094
Br9 -0.00031 -0.00093 -0.00134
Br10 0.00009 -0.00137 -0.00020
Br11 -0.00018 -0.00007 0.00063
Br12 0.00052 0.00000 -0.00135
Br13 0.00014 -0.00128 0.00093
Br14 0.00034 0.00089 -0.00029
Br15 -0.00037 0.00042 0.00012
Br16 -0.00019 0.00065 -0.00025
Br17 0.00066 -0.00013 0.00078
Br18 0.00053 0.00110 -0.00044
Br19 -0.00026 0.00091 -0.00029
Br20 -0.00012 -0.00140 -0.00042
Br21 -0.01987 -0.01035 0.03247
Br22 -0.00034 -0.00094 -0.00044
Br23 0.00044 0.00090 -0.00057
Br24 -0.00057 0.00049 0.00173
Br25 -0.00078 0.00026 0.00167
Br26 0.00033 0.00137 -0.00152
Br27 -0.00022 0.00046 0.00148
Br28 0.00013 0.00005 0.00042
Br29 -0.00038 -0.00182 0.00029
Br30 -0.00054 -0.00073 0.00052
Br31 -0.00016 -0.00026 0.00008
Br32 0.00012 0.00108 -0.00093
Br33 -0.00002 -0.00007 -0.00010
Br34 -0.00805 -0.01371 -0.00211
Br35 0.00067 -0.00023 0.00053
Br36 0.09423 0.10904 -0.13859
Br37 0.00038 0.00241 -0.00029
Br38 -0.00020 -0.00057 0.00215
Br39 -0.00082 -0.00197 0.00342
Br40 -0.00023 -0.00077 0.00034
Br41 0.00112 0.00067 0.00352
Br42 -0.00001 -0.00004 0.00154
Pb1 -0.00001 0.00157 0.00136
Pb2 -0.00005 -0.00027 -0.00105
Pb3 -0.00009 -0.00090 0.00069
Pb4 -0.00003 0.00024 -0.00075
Pb5 -0.00035 0.00072 -0.00418
Pb6 0.00002 0.00080 -0.00037

Br36 moved by 0.00027 0.00364 -0.01455; energy -229502.541735
B1 0.00094 -0.00406 -0.00321
B2 -0.00020 0.00023 0.00087
B3 0.06934 0.09521 -0.10829
B4 0.00008 -0.00008 0.00090
B5 -0.00259 -0.00020 -0.00226
B6 0.00149 0.00107 0.00036
Cu1 0.00007 0.00045 0.00039
Cu2 0.00053 0.00017 -0.00012
Cu3 0.00014 -0.00061 0.00012
Cu4 -0.00018 0.00032 -0.00024
Cu5 0.00023 -0.00013 0.00004
Cu6 0.00022 -0.00037 -0.00003
Br1 -0.00012 -0.00048 -0.00042
Br2 0.00070 0.00020 0.00031
Br3 -0.00119 -0.00060 0.00029
Br4 -0.00019 -0.00141 0.00008
Br5 0.00061 -0.00070 -0.00120
Br6 0.00120 0.00049 0.00078
Br7 0.00012 0.00033 0.00267
Br8 0.00060 0.00030 0.00020
Br9 -0.00028 -0.00040 -0.00076
Br10 0.00009 -0.00126 -0.00018
Br11 -0.00048 -0.00054 0.00118
Br12 0.00079 -0.00078 -0.00174
Br13 -0.00003 -0.00128 0.00102
Br14 0.00034 0.00015 -0.00033
Br15 0.00002 0.00022 -0.00101
Br16 -0.00016 0.00041 -0.00058
Br17 0.00042 0.00011 0.00047
Br18 0.00054 0.00103 -0.00130
Br19 -0.00024 0.00141 -0.00049
Br20 -0.00094 0.00224 0.00094
Br21 0.02038 0.00655 -0.03321
Br22 -0.00093 0.00089 -0.00081
Br23 0.00054 -0.00001 -0.00042
Br24 -0.00065 -0.00164 0.00001
Br25 -0.00083 0.00037 0.00172
Br26 0.00039 0.00160 -0.00167
Br27 -0.00024 0.00062 0.00148
Br28 0.00015 0.00053 -0.00156
Br29 -0.00067 -0.00197 -0.00076
Br30 -0.00051 -0.00093 0.00033
Br31 0.00024 0.00025 -0.00047
Br32 0.00012 0.00102 -0.00127
Br33 -0.00012 -0.00009 -0.00027
Br34 0.00861 0.01127 0.00376
Br35 0.00038 0.00011 0.00135
Br36 -0.09967 -0.11483 0.14370
Br37 0.00063 0.00339 -0.00161
Br38 -0.00022 0.00170 0.00082
Br39 0.00124 0.00297 -0.00365
Br40 -0.00030 -0.00070 0.00031
Br41 -0.00015 -0.00278 -0.00329
Br42 -0.00001 0.00055 0.00157
Pb1 0.00002 0.00025 0.00066
Pb2 -0.00004 0.00078 0.00137
Pb3 -0.00013 0.00173 -0.00053
Pb4 -0.00002 -0.00099 0.00136
Pb5 -0.00008 -0.00288 0.00227
Pb6 0.00001 0.00078 0.00034

Br37 moved by 0.01500 -0.00001 0.00005; energy -229502.542651
B1 0.00033 -0.00041 -0.00117
B2 -0.00038 0.00010 0.00024
B3 -0.00117 0.00099 0.00011
B4 0.00043 -0.00014 0.00002
B5 -0.00192 0.00093 -0.00165
B6 0.00118 0.00103 -0.00037
Cu1 0.00040 -0.00057 -0.00004
Cu2 0.00052 -0.00008 0.00002
Cu3 0.00007 -0.00041 0.00014
Cu4 -0.00022 0.00069 -0.00034
Cu5 0.00011 0.00023 -0.00015
Cu6 0.00021 -0.00009 -0.00054
Br1 -0.00003 -0.00042 -0.00001
Br2 0.00067 0.00035 0.00041
Br3 -0.00100 -0.00080 0.00052
Br4 -0.00020 -0.00117 0.00056
Br5 0.00059 -0.00075 -0.00121
Br6 0.00083 -0.00029 0.00043
Br7 -0.00010 -0.00041 0.00088
Br8 0.00047 0.00000 0.00056
Br9 -0.00027 -0.00066 -0.00105
Br10 0.00009 -0.00135 -0.00020
Br11 -0.00033 -0.00030 0.00091
Br12 0.00066 -0.00039 -0.00155
Br13 0.00006 -0.00128 0.00097
Br14 0.00030 0.00049 -0.00032
Br15 -0.00009 0.00033 -0.00051
Br16 -0.00017 0.00052 -0.00042
Br17 0.00054 0.00000 0.00062
Br18 0.00130 0.00106 -0.00084
Br19 -0.00025 0.00117 -0.00039
Br20 -0.00052 0.00041 0.00025
Br21 0.00227 -0.00071 -0.00011
Br22 -0.00062 -0.00004 -0.00061
Br23 0.00052 0.00046 -0.00047
Br24 -0.00110 -0.00094 0.00079
Br25 -0.00080 0.00031 0.00169
Br26 0.00036 0.00148 -0.00160
Br27 -0.00023 0.00054 0.00149
Br28 0.01086 0.00023 -0.00065
Br29 -0.00052 -0.00190 -0.00024
Br30 -0.00052 -0.00083 0.00042
Br31 0.00005 0.00000 -0.00019
Br32 0.00012 0.00105 -0.00111
Br33 -0.00007 -0.00008 -0.00018
Br34 0.00188 -0.00120 0.00000
Br35 0.00307 0.00205 0.00123
Br36 0.00038 0.00018 0.00007
Br37 -0.04649 0.00003 -0.00036
Br38 0.00259 0.00071 0.00156
Br39 0.00023 0.00056 -0.00018
Br40 -0.00027 -0.00073 0.00033
Br41 0.00047 -0.00109 0.00007
Br42 0.00001 0.00026 0.00154
Pb1 0.00003 0.00096 0.00103
Pb2 0.00009 0.00023 0.00021
Pb3 -0.00017 0.00050 0.00000
Pb4 -0.00031 -0.00040 0.00028
Pb5 0.02605 -0.00121 -0.00088
Pb6 0.00002 0.00081 0.00001

Br37 moved by -0.01500 0.00001 -0.00005; energy -229502.542636
B1 0.00035 -0.00041 -0.00112
B2 -0.00039 0.00009 0.00020
B3 -0.00150 0.00106 -0.00008
B4 0.00055 -0.00012 0.00000
B5 -0.00284 0.00120 -0.00201
B6 0.00118 0.00103 -0.00036
Cu1 0.00040 -0.00056 -0.00005
Cu2 0.00053 -0.00008 0.00001
Cu3 0.00008 -0.00043 0.00013
Cu4 -0.00022 0.00068 -0.00034
Cu5 0.00011 0.00023 -0.00015
Cu6 0.00021 -0.00009 -0.00054
Br1 -0.00002 -0.00041 0.00001
Br2 0.00067 0.00036 0.00042
Br3 -0.00101 -0.00080 0.00052
Br4 -0.00014 -0.00118 0.00059
Br5 0.00058 -0.00075 -0.00121
Br6 0.00121 -0.00034 0.00051
Br7 -0.00011 -0.00041 0.00084
Br8 0.00035 0.00001 0.00057
Br9 -0.00033 -0.00067 -0.00103
Br10 0.00009 -0.00129 -0.00018
Br11 -0.00033 -0.00031 0.00091
Br12 0.00066 -0.00040 -0.00155
Br13 0.00006 -0.00128 0.00098
Br14 0.00038 0.00054 -0.00031
Br15 -0.00025 0.00031 -0.00040
Br16 -0.00019 0.00053 -0.00041
Br17 0.00054 -0.00001 0.00063
Br18 -0.00023 0.00108 -0.00091
Br19 -0.00025 0.00117 -0.00039
Br20 -0.00053 0.00040 0.00024
Br21 -0.00239 -0.00334 0.00027
Br22 -0.00064 -0.00003 -0.00063
Br23 0.00046 0.00043 -0.00052
Br24 -0.00012 -0.00027 0.00093
Br25 -0.00081 0.00031 0.00170
Br26 0.00036 0.00148 -0.00159
Br27 -0.00023 0.00054 0.00148
Br28 -0.01057 0.00039 -0.00062
Br29 -0.00053 -0.00190 -0.00024
Br30 -0.00053 -0.00083 0.00042
Br31 0.00004 -0.00001 -0.00020
Br32 0.00011 0.00106 -0.00110
Br33 -0.00007 -0.00008 -0.00019
Br34 -0.00133 -0.00114 0.00160
Br35 -0.00203 -0.00206 0.00069
Br36 0.00026 0.00010 0.00030
Br37 0.04752 0.00659 0.00033
Br38 -0.00302 0.00052 0.00133
Br39 0.00023 0.00056 -0.00019
Br40 -0.00027 -0.00073 0.00032
Br41 0.00048 -0.00108 0.00007
Br42 -0.00002 0.00027 0.00156
Pb1 -0.00002 0.00087 0.00096
Pb2 -0.00018 0.00030 0.00014
Pb3 -0.00005 0.00036 0.00016
Pb4 0.00026 -0.00040 0.00034
Pb5 -0.02651 -0.00184 -0.00285
Pb6 0.00001 0.00077 -0.00003

Br37 moved by -0.00057 0.01499 -0.00004; energy -229502.542837
B1 0.00056 -0.00080 -0.00099
B2 -0.00042 -0.00003 0.00000
B3 -0.00171 0.00431 0.00308
B4 0.00076 -0.00026 -0.00051
B5 -0.00184 0.00083 -0.00449
B6 0.00113 0.00112 -0.00040
Cu1 0.00038 -0.00041 -0.00008
Cu2 0.00054 0.00000 -0.00009
Cu3 0.00014 -0.00051 0.00001
Cu4 -0.00017 0.00057 -0.00041
Cu5 0.00013 0.00018 -0.00017
Cu6 0.00020 -0.00001 -0.00054
Br1 0.00002 -0.00039 0.00011
Br2 0.00065 0.00046 0.00047
Br3 -0.00097 -0.00085 0.00055
Br4 -0.00016 -0.00103 0.00084
Br5 0.00057 -0.00074 -0.00118
Br6 0.00103 0.00053 0.00119
Br7 -0.00012 -0.00039 0.00075
Br8 0.00032 -0.00018 0.00106
Br9 -0.00026 -0.00050 -0.00139
Br10 0.00008 -0.00073 -0.00036
Br11 -0.00035 -0.00037 0.00097
Br12 0.00067 -0.00044 -0.00153
Br13 0.00002 -0.00129 0.00103
Br14 0.00034 0.00102 -0.00032
Br15 -0.00032 0.00040 -0.00022
Br16 -0.00020 0.00063 -0.00032
Br17 0.00055 -0.00002 0.00064
Br18 0.00050 0.00037 -0.00131
Br19 -0.00027 0.00121 -0.00037
Br20 -0.00060 0.00062 0.00032
Br21 0.00128 0.00212 -0.00395
Br22 -0.00076 0.00014 -0.00082
Br23 0.00050 0.00058 -0.00046
Br24 -0.00053 -0.00031 0.00071
Br25 -0.00084 0.00035 0.00176
Br26 0.00034 0.00152 -0.00155
Br27 -0.00023 0.00057 0.00149
Br28 -0.00048 -0.00074 0.00411
Br29 -0.00052 -0.00193 -0.00018
Br30 -0.00052 -0.00087 0.00040
Br31 -0.00008 -0.00012 0.00000
Br32 0.00012 0.00109 -0.00114
Br33 -0.00007 -0.00013 -0.00017
Br34 0.00006 -0.00259 -0.00046
Br35 0.00179 0.00531 0.00428
Br36 0.00041 -0.00018 -0.00039
Br37 -0.00097 -0.02421 -0.02428
Br38 -0.00041 -0.00050 -0.00374
Br39 0.00024 0.00056 -0.00021
Br40 -0.00027 -0.00075 0.00036
Br41 0.00048 -0.00114 0.00005
Br42 0.00001 0.00035 0.00117
Pb1 -0.00001 0.00010 0.00216
Pb2 -0.00006 -0.00078 -0.00038
Pb3 -0.00010 -0.00042 0.00017
Pb4 -0.00003 0.00259 0.00178
Pb5 -0.00056 0.01571 0.02281
Pb6 0.00003 0.00033 0.00011

Br37 moved by 0.00057 -0.01499 0.00004; energy -229502.542753
B1 0.00013 -0.00001 -0.00128
B2 -0.00036 0.00021 0.00042
B3 -0.00096 -0.00222 -0.00302
B4 0.00023 0.00000 0.00050
B5 -0.00294 0.00126 0.00080
B6 0.00122 0.00094 -0.00034
Cu1 0.00042 -0.00072 -0.00001
Cu2 0.00051 -0.00015 0.00012
Cu3 0.00001 -0.00034 0.00025
Cu4 -0.00027 0.00079 -0.00028
Cu5 0.00010 0.00028 -0.00013
Cu6 0.00023 -0.00017 -0.00055
Br1 -0.00006 -0.00044 -0.00010
Br2 0.00070 0.00025 0.00036
Br3 -0.00103 -0.00075 0.00050
Br4 -0.00018 -0.00132 0.00032
Br5 0.00060 -0.00076 -0.00124
Br6 0.00102 -0.00113 -0.00024
Br7 -0.00009 -0.00043 0.00095
Br8 0.00052 0.00021 0.00008
Br9 -0.00033 -0.00082 -0.00071
Br10 0.00010 -0.00190 -0.00001
Br11 -0.00031 -0.00025 0.00085
Br12 0.00064 -0.00034 -0.00157
Br13 0.00010 -0.00127 0.00093
Br14 0.00034 0.00003 -0.00032
Br15 -0.00003 0.00024 -0.00068
Br16 -0.00016 0.00043 -0.00051
Br17 0.00052 0.00000 0.00060
Br18 0.00058 0.00175 -0.00044
Br19 -0.00022 0.00113 -0.00041
Br20 -0.00046 0.00018 0.00016
Br21 -0.00144 -0.00624 0.00414
Br22 -0.00050 -0.00020 -0.00043
Br23 0.00048 0.00031 -0.00055
Br24 -0.00069 -0.00079 0.00102
Br25 -0.00077 0.00027 0.00163
Br26 0.00038 0.00145 -0.00165
Br27 -0.00023 0.00051 0.00148
Br28 0.00077 0.00130 -0.00521
Br29 -0.00053 -0.00187 -0.00030
Br30 -0.00053 -0.00080 0.00044
Br31 0.00016 0.00011 -0.00038
Br32 0.00012 0.00101 -0.00106
Br33 -0.00007 -0.00003 -0.00020
Br34 0.00049 0.00025 0.00196
Br35 -0.00068 -0.00525 -0.00229
Br36 0.00022 0.00044 0.00076
Br37 0.00188 0.02952 0.02232
Br38 -0.00003 0.00168 0.00661
Br39 0.00022 0.00054 -0.00016
Br40 -0.00026 -0.00073 0.00029
Br41 0.00046 -0.00102 0.00009
Br42 -0.00002 0.00016 0.00192
Pb1 0.00002 0.00170 -0.00013
Pb2 -0.00004 0.00128 0.00070
Pb3 -0.00012 0.00124 0.00003
Pb4 -0.00002 -0.00330 -0.00114
Pb5 0.00020 -0.01748 -0.02482
Pb6 0.00000 0.00125 -0.00014

Br37 moved by -0.00027 -0.00364 0.01455; energy -229502.542569
B1 0.00047 0.00014 -0.00025
B2 -0.00057 0.00001 -0.00037
B3 -0.00039 0.00364 -0.00112
B4 0.00109 -0.00059 -0.00143
B5 -0.00267 -0.00022 -0.00307
B6 0.00071 0.00122 -0.00129
Cu1 0.00048 -0.00049 -0.00042
Cu2 0.00065 -0.00016 -0.00027
Cu3 0.00018 -0.00059 -0.00008
Cu4 -0.00015 0.00063 -0.00050
Cu5 0.00013 0.00041 -0.00036
Cu6 0.00025 0.00020 -0.00085
Br1 0.00007 -0.00037 0.00041
Br2 0.00064 0.00050 0.00049
Br3 -0.00071 -0.00113 0.00088
Br4 -0.00018 -0.00094 0.00089
Br5 0.00052 -0.00070 -0.00112
Br6 0.00119 0.00062 0.00093
Br7 -0.00021 -0.00058 0.00028
Br8 0.00074 0.00032 0.00056
Br9 -0.00027 -0.00065 -0.00197
Br10 0.00009 -0.00109 -0.00053
Br11 -0.00041 -0.00033 0.00106
Br12 0.00065 -0.00039 -0.00140
Br13 0.00001 -0.00125 0.00104
Br14 0.00033 0.00137 -0.00094
Br15 -0.00053 0.00053 0.00029
Br16 -0.00019 0.00093 -0.00011
Br17 0.00065 -0.00013 0.00076
Br18 0.00055 0.00079 -0.00006
Br19 -0.00030 0.00114 -0.00031
Br20 -0.00049 0.00020 -0.00004
Br21 -0.00079 -0.00533 0.00142
Br22 -0.00069 -0.00006 -0.00084
Br23 0.00049 0.00008 -0.00154
Br24 -0.00078 0.00245 0.00052
Br25 -0.00084 0.00038 0.00178
Br26 0.00031 0.00153 -0.00146
Br27 -0.00021 0.00053 0.00151
Br28 0.00007 -0.00059 0.00525
Br29 -0.00036 -0.00183 0.00048
Br30 -0.00051 -0.00088 0.00050
Br31 -0.00020 -0.00027 0.00019
Br32 0.00012 0.00101 -0.00109
Br33 -0.00009 -0.00016 -0.00008
Br34 -0.00062 -0.00346 0.00442
Br35 0.00039 0.00075 0.00148
Br36 -0.00013 -0.00070 0.00075
Br37 0.00200 -0.01289 -0.06004
Br38 -0.00020 -0.00329 0.00542
Br39 0.00023 0.00045 -0.00006
Br40 -0.00029 -0.00083 0.00049
Br41 0.00041 -0.00119 0.00022
Br42 0.00001 -0.00062 0.00091
Pb1 -0.00002 0.00126 0.00366
Pb2 0.00001 -0.00171 -0.00040
Pb3 -0.00012 -0.00058 0.00231
Pb4 -0.00007 0.00242 -0.00110
Pb5 -0.00043 0.01946 0.04427
Pb6 0.00002 0.00102 0.00000

Br37 moved by 0.00027 0.00364 -0.01455; energy -229502.542617
B1 0.00022 -0.00095 -0.00200
B2 -0.00021 0.00018 0.00079
B3 -0.00228 -0.00150 0.00116
B4 -0.00010 0.00032 0.00142
B5 -0.00212 0.00229 -0.00057
B6 0.00164 0.00085 0.00054
Cu1 0.00032 -0.00063 0.00034
Cu2 0.00040 0.00001 0.00031
Cu3 -0.00003 -0.00026 0.00036
Cu4 -0.00029 0.00073 -0.00018
Cu5 0.00009 0.00005 0.00006
Cu6 0.00018 -0.00038 -0.00023
Br1 -0.00012 -0.00046 -0.00040
Br2 0.00070 0.00021 0.00034
Br3 -0.00129 -0.00047 0.00017
Br4 -0.00017 -0.00142 0.00026
Br5 0.00064 -0.00080 -0.00130
Br6 0.00086 -0.00123 0.00001
Br7 0.00000 -0.00025 0.00141
Br8 0.00011 -0.00027 0.00058
Br9 -0.00033 -0.00068 -0.00012
Br10 0.00010 -0.00154 0.00014
Br11 -0.00025 -0.00029 0.00077
Br12 0.00066 -0.00040 -0.00169
Br13 0.00010 -0.00131 0.00092
Br14 0.00035 -0.00032 0.00030
Br15 0.00018 0.00011 -0.00118
Br16 -0.00016 0.00013 -0.00072
Br17 0.00043 0.00011 0.00049
Br18 0.00053 0.00133 -0.00168
Br19 -0.00020 0.00119 -0.00047
Br20 -0.00056 0.00061 0.00052
Br21 0.00066 0.00132 -0.00133
Br22 -0.00057 0.00000 -0.00041
Br23 0.00049 0.00080 0.00053
Br24 -0.00044 -0.00359 0.00120
Br25 -0.00077 0.00025 0.00162
Br26 0.00041 0.00144 -0.00173
Br27 -0.00024 0.00056 0.00147
Br28 0.00022 0.00116 -0.00640
Br29 -0.00069 -0.00196 -0.00094
Br30 -0.00053 -0.00079 0.00035
Br31 0.00029 0.00026 -0.00057
Br32 0.00012 0.00109 -0.00111
Br33 -0.00006 0.00000 -0.00029
Br34 0.00114 0.00107 -0.00275
Br35 0.00066 -0.00088 0.00038
Br36 0.00077 0.00095 -0.00038
Br37 -0.00100 0.01949 0.05870
Br38 -0.00022 0.00448 -0.00257
Br39 0.00023 0.00066 -0.00030
Br40 -0.00024 -0.00064 0.00017
Br41 0.00054 -0.00098 -0.00007
Br42 -0.00002 0.00113 0.00218
Pb1 0.00003 0.00056 -0.00163
Pb2 -0.00010 0.00220 0.00074
Pb3 -0.00010 0.00142 -0.00211
Pb4 0.00002 -0.00314 0.00172
Pb5 0.00003 -0.02240 -0.04677
Pb6 0.00001 0.00057 -0.00001

Br38 moved by 0.01500 -0.00001 0.00005; energy -229502.542830
B1 0.00034 -0.00038 -0.00110
B2 -0.00039 0.00009 0.00021
B3 -0.00132 0.00104 -0.00002
B4 0.00051 -0.00014 0.00003
B5 -0.00281 0.00101 -0.00182
B6 0.00118 0.00102 -0.00037
Cu1 0.00040 -0.00057 -0.00004
Cu2 0.00053 -0.00009 0.00002
Cu3 0.00007 -0.00042 0.00014
Cu4 -0.00022 0.00069 -0.00034
Cu5 0.00011 0.00024 -0.00014
Cu6 0.00021 -0.00009 -0.00054
Br1 -0.00002 -0.00041 0.00000
Br2 0.00067 0.00035 0.00042
Br3 -0.00102 -0.00079 0.00050
Br4 -0.00021 -0.00118 0.00057
Br5 0.00058 -0.00075 -0.00121
Br6 0.00107 -0.00035 0.00045
Br7 -0.00012 -0.00041 0.00083
Br8 0.00044 0.00003 0.00061
Br9 -0.00074 -0.00064 -0.00118
Br10 0.00020 -0.00162 -0.00004
Br11 -0.00033 -0.00030 0.00091
Br12 0.00066 -0.00039 -0.00155
Br13 0.00006 -0.00128 0.00097
Br14 0.00039 0.00046 -0.00029
Br15 -0.00005 0.00042 -0.00048
Br16 -0.00020 0.00052 -0.00043
Br17 0.00054 -0.00001 0.00063
Br18 0.01131 0.00083 -0.00080
Br19 -0.00025 0.00117 -0.00039
Br20 -0.00052 0.00038 0.00023
Br21 -0.00001 -0.00195 0.00009
Br22 -0.00063 -0.00003 -0.00062
Br23 0.00049 0.00044 -0.00051
Br24 -0.00049 -0.00059 0.00086
Br25 -0.00080 0.00031 0.00169
Br26 0.00036 0.00148 -0.00160
Br27 -0.00023 0.00054 0.00148
Br28 0.00348 0.00019 -0.00059
Br29 -0.00049 -0.00190 -0.00028
Br30 -0.00047 -0.00078 0.00039
Br31 0.00005 0.00000 -0.00019
Br32 0.00014 0.00107 -0.00107
Br33 -0.00007 -0.00008 -0.00019
Br34 0.00030 -0.00117 0.00074
Br35 0.00065 -0.00009 0.00031
Br36 0.00032 0.00013 0.00019
Br37 0.00331 0.00276 -0.00087
Br38 -0.02191 0.00059 0.00314
Br39 0.00023 0.00055 -0.00018
Br40 -0.00026 -0.00074 0.00032
Br41 0.00047 -0.00108 0.00007
Br42 0.00034 0.00081 0.00131
Pb1 0.00038 0.00072 0.00104
Pb2 -0.00002 0.00033 0.00018
Pb3 -0.00012 0.00050 0.00008
Pb4 0.00279 -0.00026 -0.00048
Pb5 0.00113 -0.00089 -0.00101
Pb6 0.00000 0.00072 -0.00014

Br38 moved by -0.01500 0.00001 -0.00005; energy -229502.542836
B1 0.00034 -0.00044 -0.00117
B2 -0.00039 0.00009 0.00022
B3 -0.00136 0.00106 0.00007
B4 0.00048 -0.00011 -0.00002
B5 -0.00198 0.00109 -0.00183
B6 0.00118 0.00105 -0.00035
Cu1 0.00040 -0.00056 -0.00004
Cu2 0.00052 -0.00007 0.00001
Cu3 0.00008 -0.00042 0.00013
Cu4 -0.00022 0.00068 -0.00034
Cu5 0.00011 0.00022 -0.00015
Cu6 0.00021 -0.00009 -0.00054
Br1 -0.00002 -0.00042 0.00000
Br2 0.00067 0.00036 0.00041
Br3 -0.00099 -0.00080 0.00053
Br4 -0.00013 -0.00118 0.00059
Br5 0.00058 -0.00075 -0.00121
Br6 0.00097 -0.00027 0.00048
Br7 -0.00009 -0.00041 0.00087
Br8 0.00041 0.00000 0.00052
Br9 0.00015 -0.00069 -0.00091
Br10 -0.00002 -0.00102 -0.00033
Br11 -0.00033 -0.00031 0.00091
Br12 0.00066 -0.00040 -0.00154
Br13 0.00006 -0.00129 0.00098
Br14 0.00029 0.00059 -0.00034
Br15 -0.00029 0.00022 -0.00043
Br16 -0.00016 0.00053 -0.00041
Br17 0.00054 -0.00001 0.00062
Br18 -0.01024 0.00122 -0.00102
Br19 -0.00025 0.00117 -0.00039
Br20 -0.00053 0.00043 0.00025
Br21 -0.00012 -0.00201 0.00000
Br22 -0.00063 -0.00003 -0.00062
Br23 0.00049 0.00045 -0.00050
Br24 -0.00073 -0.00052 0.00089
Br25 -0.00081 0.00031 0.00170
Br26 0.00036 0.00148 -0.00159
Br27 -0.00023 0.00055 0.00149
Br28 -0.00320 0.00027 -0.00057
Br29 -0.00056 -0.00191 -0.00023
Br30 -0.00057 -0.00088 0.00045
Br31 0.00004 -0.00001 -0.00019
Br32 0.00010 0.00103 -0.00112
Br33 -0.00007 -0.00008 -0.00018
Br34 0.00024 -0.00116 0.00077
Br35 0.00042 -0.00003 0.00155
Br36 0.00033 0.00014 0.00017
Br37 -0.00230 0.00296 -0.00097
Br38 0.02145 0.00062 0.00061
Br39 0.00023 0.00056 -0.00018
Br40 -0.00027 -0.00073 0.00033
Br41 0.00047 -0.00109 0.00007
Br42 -0.00036 -0.00024 0.00179
Pb1 -0.00037 0.00109 0.00096
Pb2 -0.00008 0.00018 0.00013
Pb3 -0.00010 0.00033 0.00010
Pb4 -0.00282 -0.00041 0.00041
Pb5 -0.00156 -0.00121 -0.00093
Pb6 0.00003 0.00084 0.00011

Br38 moved by -0.00057 0.01499 -0.00004; energy -229502.542657
B1 0.00040 -0.00162 -0.00221
B2 -0.00012 -0.00033 0.00045
B3 -0.00236 0.00215 0.00305
B4 0.00089 -0.00028 -0.00067
B5 -0.00110 0.00147 -0.00299
B6 0.00149 0.00144 0.00065
Cu1 0.00032 -0.00038 0.00017
Cu2 0.00045 0.00010 0.00008
Cu3 0.00009 -0.00044 0.00009
Cu4 -0.00017 0.00053 -0.00041
Cu5 0.00014 0.00004 -0.00013
Cu6 0.00017 -0.00014 -0.00037
Br1 -0.00001 -0.00038 -0.00041
Br2 0.00059 0.00068 0.00050
Br3 -0.00111 -0.00070 0.00031
Br4 -0.00018 -0.00064 0.00156
Br5 0.00061 -0.00077 -0.00124
Br6 0.00084 -0.00072 0.00053
Br7 0.00008 -0.00021 0.00125
Br8 -0.00036 -0.00067 0.00157
Br9 -0.00055 -0.00023 0.00191
Br10 0.00001 0.00461 -0.00197
Br11 -0.00028 -0.00039 0.00086
Br12 0.00068 -0.00046 -0.00162
Br13 0.00003 -0.00132 0.00101
Br14 0.00028 0.00347 -0.00002
Br15 -0.00036 0.00047 -0.00020
Br16 -0.00022 0.00054 -0.00028
Br17 0.00034 0.00021 0.00037
Br18 0.00007 -0.00003 -0.00209
Br19 -0.00027 0.00124 -0.00037
Br20 -0.00067 0.00120 0.00070
Br21 0.00022 -0.00246 -0.00290
Br22 -0.00075 0.00018 -0.00064
Br23 0.00047 0.00099 -0.00023
Br24 -0.00099 0.00575 0.00234
Br25 -0.00084 0.00033 0.00176
Br26 0.00036 0.00152 -0.00160
Br27 -0.00024 0.00060 0.00151
Br28 -0.00003 0.00328 0.00565
Br29 -0.00075 -0.00201 -0.00053
Br30 -0.00050 -0.00118 0.00015
Br31 -0.00016 -0.00015 0.00016
Br32 0.00013 0.00121 -0.00191
Br33 -0.00005 -0.00011 -0.00024
Br34 0.00016 -0.00153 0.00021
Br35 -0.00002 0.00091 0.00298
Br36 0.00101 0.00057 -0.00086
Br37 0.00050 0.00185 -0.00523
Br38 0.00055 -0.04539 0.00482
Br39 0.00024 0.00063 -0.00028
Br40 -0.00027 -0.00069 0.00031
Br41 0.00054 -0.00110 -0.00006
Br42 0.00054 0.00486 -0.00081
Pb1 0.00002 -0.00116 -0.00137
Pb2 0.00005 -0.00254 -0.00228
Pb3 -0.00006 -0.00425 0.00018
Pb4 -0.00018 0.00865 0.00397
Pb5 0.00020 0.02570 -0.00729
Pb6 0.00015 -0.00287 0.00210

Br38 moved by 0.00057 -0.01499 0.00004; energy -229502.542631
B1 0.00028 0.00080 -0.00008
B2 -0.00065 0.00053 0.00000
B3 -0.00031 -0.00009 -0.00305
B4 0.00010 -0.00001 0.00065
B5 -0.00368 0.00063 -0.00067
B6 0.00084 0.00064 -0.00142
Cu1 0.00049 -0.00074 -0.00026
Cu2 0.00060 -0.00025 -0.00005
Cu3 0.00006 -0.00041 0.00018
Cu4 -0.00027 0.00083 -0.00028
Cu5 0.00008 0.00041 -0.00018
Cu6 0.00026 -0.00005 -0.00072
Br1 -0.00003 -0.00045 0.00040
Br2 0.00075 0.00003 0.00032
Br3 -0.00088 -0.00091 0.00075
Br4 -0.00017 -0.00171 -0.00042
Br5 0.00056 -0.00073 -0.00118
Br6 0.00120 0.00010 0.00040
Br7 -0.00028 -0.00061 0.00047
Br8 0.00119 0.00069 -0.00044
Br9 -0.00006 -0.00110 -0.00394
Br10 0.00017 -0.00714 0.00153
Br11 -0.00038 -0.00023 0.00096
Br12 0.00064 -0.00033 -0.00147
Br13 0.00009 -0.00125 0.00094
Br14 0.00040 -0.00240 -0.00063
Br15 0.00001 0.00017 -0.00068
Br16 -0.00013 0.00054 -0.00054
Br17 0.00074 -0.00022 0.00087
Br18 0.00100 0.00224 0.00044
Br19 -0.00022 0.00110 -0.00040
Br20 -0.00038 -0.00039 -0.00022
Br21 -0.00035 -0.00149 0.00305
Br22 -0.00051 -0.00025 -0.00059
Br23 0.00051 -0.00010 -0.00077
Br24 -0.00023 -0.00693 -0.00064
Br25 -0.00077 0.00030 0.00163
Br26 0.00036 0.00145 -0.00159
Br27 -0.00021 0.00048 0.00146
Br28 0.00033 -0.00279 -0.00691
Br29 -0.00030 -0.00178 0.00009
Br30 -0.00054 -0.00050 0.00069
Br31 0.00025 0.00014 -0.00054
Br32 0.00011 0.00089 -0.00032
Br33 -0.00009 -0.00005 -0.00012
Br34 0.00038 -0.00079 0.00132
Br35 0.00108 -0.00103 -0.00108
Br36 -0.00038 -0.00031 0.00124
Br37 0.00051 0.00400 0.00333
Br38 -0.00098 0.04831 -0.00263
Br39 0.00022 0.00048 -0.00008
Br40 -0.00026 -0.00078 0.00035
Br41 0.00040 -0.00107 0.00020
Br42 -0.00054 -0.00424 0.00383
Pb1 -0.00002 0.00320 0.00344
Pb2 -0.00015 0.00301 0.00267
Pb3 -0.00016 0.00508 -0.00001
Pb4 0.00014 -0.00946 -0.00335
Pb5 -0.00065 -0.02996 0.00613
Pb6 -0.00012 0.00444 -0.00207

Br38 moved by -0.00027 -0.00364 0.01455; energy -229502.542672
B1 0.00029 -0.00008 -0.00092
B2 -0.00054 0.00059 0.00044
B3 -0.00044 0.00125 -0.00194
B4 0.00060 -0.00118 -0.00136
B5 -0.00117 -0.00006 -0.00345
B6 0.00011 0.00165 -0.00238
Cu1 0.00048 -0.00038 -0.00050
Cu2 0.00059 0.00008 -0.00032
Cu3 0.00018 -0.00048 -0.00014
Cu4 -0.00011 0.00057 -0.00057
Cu5 0.00020 0.00023 -0.00047
Cu6 0.00031 0.00002 -0.00097
Br1 -0.00003 -0.00051 0.00001
Br2 0.00075 0.00015 0.00022
Br3 -0.00029 -0.00155 0.00143
Br4 -0.00016 -0.00132 -0.00028
Br5 0.00055 -0.00076 -0.00113
Br6 0.00096 0.00107 0.00129
Br7 -0.00012 -0.00049 0.00086
Br8 0.00006 -0.00020 0.00103
Br9 -0.00028 -0.00086 -0.00217
Br10 0.00009 -0.00145 -0.00120
Br11 -0.00039 -0.00039 0.00110
Br12 0.00066 -0.00045 -0.00134
Br13 0.00000 -0.00133 0.00109
Br14 0.00038 0.00008 -0.00130
Br15 -0.00043 0.00046 0.00037
Br16 -0.00010 0.00146 0.00002
Br17 0.00064 -0.00017 0.00064
Br18 0.00023 0.00598 0.00633
Br19 -0.00031 0.00120 -0.00029
Br20 -0.00052 0.00029 0.00009
Br21 -0.00028 -0.00187 0.00190
Br22 -0.00056 -0.00016 -0.00065
Br23 0.00049 0.00015 -0.00094
Br24 -0.00034 -0.00415 -0.00098
Br25 -0.00086 0.00035 0.00184
Br26 0.00033 0.00152 -0.00147
Br27 -0.00023 0.00057 0.00156
Br28 0.00008 0.00572 -0.00596
Br29 -0.00020 -0.00164 0.00149
Br30 -0.00045 -0.00126 0.00061
Br31 0.00014 0.00005 -0.00026
Br32 0.00010 0.00065 -0.00159
Br33 -0.00013 -0.00018 0.00000
Br34 0.00025 -0.00129 0.00095
Br35 -0.00085 0.00116 0.00576
Br36 -0.00029 -0.00046 0.00097
Br37 0.00053 -0.00192 0.00288
Br38 0.00155 0.01578 -0.04181
Br39 0.00020 0.00053 0.00001
Br40 -0.00033 -0.00074 0.00055
Br41 0.00043 -0.00116 0.00024
Br42 -0.00037 -0.00324 0.00066
Pb1 0.00002 -0.00041 0.00482
Pb2 -0.00003 -0.00031 0.00296
Pb3 -0.00009 0.00209 0.00079
Pb4 -0.00058 -0.00757 0.02021
Pb5 -0.00062 -0.00831 0.01040
Pb6 -0.00004 0.00268 0.00092

Br38 moved by 0.00027 0.00364 -0.01455; energy -229502.542631
B1 0.00040 -0.00072 -0.00135
B2 -0.00024 -0.00041 -0.00001
B3 -0.00224 0.00085 0.00198
B4 0.00039 0.00093 0.00137
B5 -0.00360 0.00216 -0.00018
B6 0.00224 0.00041 0.00164
Cu1 0.00032 -0.00074 0.00042
Cu2 0.00046 -0.00023 0.00036
Cu3 -0.00003 -0.00037 0.00041
Cu4 -0.00033 0.00079 -0.00011
Cu5 0.00002 0.00023 0.00017
Cu6 0.00012 -0.00020 -0.00010
Br1 -0.00001 -0.00032 -0.00001
Br2 0.00060 0.00057 0.00061
Br3 -0.00172 -0.00004 -0.00039
Br4 -0.00018 -0.00103 0.00144
Br5 0.00061 -0.00075 -0.00129
Br6 0.00108 -0.00167 -0.00034
Br7 -0.00009 -0.00034 0.00084
Br8 0.00078 0.00023 0.00010
Br9 -0.00031 -0.00047 0.00006
Br10 0.00009 -0.00121 0.00083
Br11 -0.00027 -0.00022 0.00072
Br12 0.00065 -0.00033 -0.00175
Br13 0.00012 -0.00124 0.00087
Br14 0.00030 0.00096 0.00066
Br15 0.00008 0.00018 -0.00127
Br16 -0.00026 -0.00041 -0.00085
Br17 0.00044 0.00016 0.00061
Br18 0.00085 -0.00392 -0.00821
Br19 -0.00019 0.00114 -0.00049
Br20 -0.00053 0.00052 0.00039
Br21 0.00016 -0.00209 -0.00180
Br22 -0.00070 0.00010 -0.00059
Br23 0.00049 0.00073 -0.00007
Br24 -0.00088 0.00301 0.00271
Br25 -0.00075 0.00027 0.00155
Br26 0.00040 0.00145 -0.00172
Br27 -0.00022 0.00051 0.00141
Br28 0.00020 -0.00510 0.00484
Br29 -0.00084 -0.00216 -0.00197
Br30 -0.00059 -0.00040 0.00024
Br31 -0.00006 -0.00007 -0.00011
Br32 0.00013 0.00145 -0.00061
Br33 -0.00001 0.00002 -0.00037
Br34 0.00030 -0.00104 0.00057
Br35 0.00188 -0.00123 -0.00370
Br36 0.00093 0.00073 -0.00060
Br37 0.00048 0.00757 -0.00468
Br38 -0.00202 -0.01402 0.04529
Br39 0.00026 0.00058 -0.00037
Br40 -0.00020 -0.00073 0.00011
Br41 0.00051 -0.00100 -0.00010
Br42 0.00037 0.00380 0.00244
Pb1 -0.00001 0.00225 -0.00280
Pb2 -0.00006 0.00082 -0.00263
Pb3 -0.00013 -0.00124 -0.00059
Pb4 0.00057 0.00676 -0.02043
Pb5 0.00019 0.00565 -0.01218
Pb6 0.00008 -0.00109 -0.00096

Br39 moved by 0.01500 -0.00001 0.00005; energy -229502.542731
B1 0.00028 0.00013 -0.00091
B2 -0.00044 0.00023 0.00025
B3 -0.00163 0.00082 0.00001
B4 0.00054 -0.00016 -0.00004
B5 -0.00233 0.00116 -0.00186
B6 0.00129 0.00095 -0.00016
Cu1 0.00024 -0.00040 0.00011
Cu2 0.00047 0.00028 -0.00003
Cu3 0.00013 -0.00030 0.00015
Cu4 0.00035 0.00083 -0.00062
Cu5 0.00536 0.00166 -0.00172
Cu6 0.02207 -0.01644 -0.02222
Br1 -0.00002 -0.00044 -0.00003
Br2 0.00070 0.00028 0.00039
Br3 -0.00109 -0.00073 0.00042
Br4 -0.00017 -0.00118 0.00057
Br5 0.00061 -0.00093 -0.00118
Br6 0.00101 -0.00035 0.00045
Br7 -0.00013 -0.00048 0.00071
Br8 0.00038 -0.00004 0.00059
Br9 -0.00030 -0.00070 -0.00109
Br10 0.00009 -0.00135 -0.00024
Br11 -0.00024 -0.00052 0.00088
Br12 0.00069 -0.00068 -0.00141
Br13 0.00006 -0.00138 0.00097
Br14 0.00034 0.00052 -0.00037
Br15 -0.00018 0.00033 -0.00044
Br16 -0.00017 0.00057 -0.00042
Br17 0.00056 -0.00006 0.00062
Br18 0.00054 0.00107 -0.00092
Br19 -0.00169 0.00097 -0.00039
Br20 -0.00043 0.00023 0.00050
Br21 -0.00003 -0.00196 0.00005
Br22 -0.00058 -0.00013 -0.00057
Br23 0.00049 0.00044 -0.00057
Br24 -0.00061 -0.00053 0.00083
Br25 -0.00088 0.00030 0.00178
Br26 0.00036 0.00134 -0.00163
Br27 0.00304 -0.00540 0.00199
Br28 0.00014 0.00033 -0.00059
Br29 -0.00058 -0.00189 -0.00036
Br30 -0.00051 -0.00082 0.00035
Br31 0.00002 -0.00002 -0.00017
Br32 0.00012 0.00103 -0.00115
Br33 -0.00035 0.00101 0.00106
Br34 0.00041 -0.00092 0.00085
Br35 0.00052 -0.00007 0.00096
Br36 0.00031 0.00065 -0.00073
Br37 0.00050 0.00291 -0.00095
Br38 -0.00021 0.00057 0.00145
Br39 -0.03552 0.02307 0.02963
Br40 0.00434 0.00365 -0.00947
Br41 0.00253 -0.00858 0.00204
Br42 -0.00001 0.00024 0.00150
Pb1 0.00000 0.00096 0.00108
Pb2 -0.00005 0.00022 0.00020
Pb3 -0.00011 0.00040 0.00025
Pb4 -0.00003 -0.00041 0.00041
Pb5 -0.00021 -0.00112 -0.00093
Pb6 0.00001 0.00083 0.00008

Br39 moved by -0.01500 0.00001 -0.00005; energy -229502.542720
B1 0.00041 -0.00094 -0.00137
B2 -0.00034 -0.00004 0.00018
B3 -0.00106 0.00126 0.00003
B4 0.00045 -0.00010 0.00005
B5 -0.00245 0.00093 -0.00181
B6 0.00106 0.00112 -0.00058
Cu1 0.00056 -0.00072 -0.00020
Cu2 0.00058 -0.00044 0.00006
Cu3 0.00002 -0.00054 0.00013
Cu4 -0.00078 0.00054 -0.00008
Cu5 -0.00510 -0.00093 0.00120
Cu6 -0.02253 0.01716 0.02225
Br1 -0.00002 -0.00039 0.00003
Br2 0.00064 0.00043 0.00043
Br3 -0.00091 -0.00087 0.00062
Br4 -0.00017 -0.00117 0.00059
Br5 0.00056 -0.00057 -0.00123
Br6 0.00103 -0.00026 0.00049
Br7 -0.00008 -0.00034 0.00100
Br8 0.00046 0.00007 0.00054
Br9 -0.00030 -0.00063 -0.00101
Br10 0.00009 -0.00129 -0.00014
Br11 -0.00042 -0.00010 0.00094
Br12 0.00062 -0.00011 -0.00168
Br13 0.00006 -0.00119 0.00098
Br14 0.00034 0.00052 -0.00026
Br15 -0.00016 0.00031 -0.00046
Br16 -0.00019 0.00049 -0.00042
Br17 0.00051 0.00004 0.00062
Br18 0.00054 0.00106 -0.00084
Br19 0.00119 0.00135 -0.00037
Br20 -0.00062 0.00058 -0.00001
Br21 -0.00010 -0.00200 0.00005
Br22 -0.00068 0.00006 -0.00067
Br23 0.00049 0.00045 -0.00043
Br24 -0.00061 -0.00062 0.00089
Br25 -0.00073 0.00033 0.00161
Br26 0.00037 0.00162 -0.00156
Br27 -0.00357 0.00641 0.00102
Br28 0.00014 0.00025 -0.00056
Br29 -0.00047 -0.00191 -0.00011
Br30 -0.00054 -0.00085 0.00049
Br31 0.00007 0.00001 -0.00022
Br32 0.00012 0.00108 -0.00106
Br33 0.00018 -0.00112 -0.00137
Br34 0.00014 -0.00140 0.00067
Br35 0.00054 -0.00004 0.00093
Br36 0.00033 -0.00038 0.00111
Br37 0.00051 0.00289 -0.00097
Br38 -0.00021 0.00056 0.00151
Br39 0.03673 -0.02312 -0.03117
Br40 -0.00474 -0.00516 0.01028
Br41 -0.00151 0.00651 -0.00190
Br42 -0.00001 0.00028 0.00159
Pb1 0.00001 0.00086 0.00095
Pb2 -0.00005 0.00028 0.00014
Pb3 -0.00011 0.00044 -0.00006
Pb4 -0.00002 -0.00035 0.00021
Pb5 -0.00022 -0.00103 -0.00095
Pb6 0.00002 0.00075 -0.00010

Br39 moved by -0.00057 0.01499 -0.00004; energy -229502.542329
B1 -0.00006 0.00008 -0.00160
B2 -0.00006 -0.00046 0.00043
B3 -0.00178 0.00084 0.00013
B4 0.00051 0.00066 0.00036
B5 -0.00257 0.00053 -0.00188
B6 0.00085 0.00126 -0.00091
Cu1 0.00110 -0.00198 -0.00089
Cu2 0.00082 -0.00158 0.00002
Cu3 0.00016 -0.00140 0.00013
Cu4 -0.00030 -0.00031 0.00031
Cu5 0.00103 0.04117 -0.02747
Cu6 -0.01889 0.01980 0.01529
Br1 -0.00008 -0.00035 -0.00011
Br2 0.00055 0.00060 0.00042
Br3 -0.00079 -0.00101 0.00077
Br4 -0.00018 -0.00122 0.00043
Br5 0.00046 0.00012 -0.00135
Br6 0.00111 -0.00002 0.00053
Br7 0.00002 -0.00045 0.00113
Br8 0.00052 0.00018 0.00051
Br9 -0.00030 -0.00062 -0.00097
Br10 0.00009 -0.00129 -0.00015
Br11 -0.00055 0.00056 0.00096
Br12 0.00044 0.00049 -0.00154
Br13 -0.00009 -0.00070 0.00102
Br14 0.00034 0.00055 -0.00037
Br15 -0.00010 0.00016 -0.00070
Br16 -0.00028 0.00011 -0.00070
Br17 0.00037 0.00026 0.00051
Br18 0.00053 0.00102 -0.00085
Br19 -0.00005 0.00040 -0.00075
Br20 -0.00027 0.00041 0.00062
Br21 0.00026 -0.00198 -0.00055
Br22 -0.00043 -0.00050 -0.00046
Br23 0.00049 0.00038 -0.00053
Br24 -0.00061 -0.00067 0.00073
Br25 -0.00073 0.00057 0.00165
Br26 0.00014 0.00215 -0.00144
Br27 -0.00772 0.01707 0.00263
Br28 0.00015 0.00021 -0.00067
Br29 -0.00039 -0.00192 0.00008
Br30 -0.00052 -0.00084 0.00052
Br31 -0.00003 -0.00023 -0.00010
Br32 0.00012 0.00111 -0.00106
Br33 0.00150 0.00217 0.00335
Br34 0.00032 -0.00115 0.00076
Br35 0.00052 0.00001 0.00102
Br36 0.00127 0.00196 -0.00188
Br37 0.00050 0.00291 -0.00107
Br38 -0.00022 0.00064 0.00147
Br39 0.02488 -0.08818 0.01533
Br40 0.00385 -0.00811 -0.00514
Br41 -0.00552 0.01530 -0.00054
Br42 -0.00001 0.00033 0.00161
Pb1 0.00001 0.00081 0.00088
Pb2 -0.00005 0.00032 0.00047
Pb3 -0.00011 0.00054 0.00008
Pb4 -0.00002 -0.00032 0.00021
Pb5 -0.00022 -0.00111 -0.00064
Pb6 0.00002 0.00067 -0.00004

Br39 moved by 0.00057 -0.01499 0.00004; energy -229502.542304
B1 0.00075 -0.00089 -0.00069
B2 -0.00071 0.00064 0.00000
B3 -0.00089 0.00124 -0.00012
B4 0.00048 -0.00092 -0.00035
B5 -0.00220 0.00156 -0.00179
B6 0.00150 0.00081 0.00017
Cu1 -0.00030 0.00087 0.00081
Cu2 0.00023 0.00143 0.00001
Cu3 -0.00001 0.00055 0.00014
Cu4 -0.00014 0.00165 -0.00098
Cu5 -0.00083 -0.04310 0.02944
Cu6 0.01851 -0.01952 -0.01555
Br1 0.00004 -0.00048 0.00011
Br2 0.00079 0.00010 0.00040
Br3 -0.00122 -0.00059 0.00027
Br4 -0.00017 -0.00114 0.00073
Br5 0.00071 -0.00163 -0.00107
Br6 0.00094 -0.00059 0.00041
Br7 -0.00022 -0.00037 0.00059
Br8 0.00032 -0.00016 0.00063
Br9 -0.00030 -0.00072 -0.00113
Br10 0.00009 -0.00135 -0.00023
Br11 -0.00011 -0.00117 0.00086
Br12 0.00086 -0.00127 -0.00155
Br13 0.00020 -0.00187 0.00093
Br14 0.00034 0.00049 -0.00027
Br15 -0.00025 0.00047 -0.00021
Br16 -0.00008 0.00094 -0.00014
Br17 0.00071 -0.00028 0.00073
Br18 0.00054 0.00111 -0.00090
Br19 -0.00045 0.00188 0.00002
Br20 -0.00078 0.00040 -0.00014
Br21 -0.00039 -0.00197 0.00067
Br22 -0.00082 0.00043 -0.00077
Br23 0.00049 0.00051 -0.00048
Br24 -0.00061 -0.00047 0.00099
Br25 -0.00089 0.00008 0.00174
Br26 0.00057 0.00083 -0.00175
Br27 0.00747 -0.01641 0.00032
Br28 0.00014 0.00038 -0.00049
Br29 -0.00066 -0.00188 -0.00056
Br30 -0.00053 -0.00083 0.00032
Br31 0.00012 0.00022 -0.00029
Br32 0.00011 0.00099 -0.00115
Br33 -0.00167 -0.00230 -0.00363
Br34 0.00023 -0.00118 0.00076
Br35 0.00053 -0.00013 0.00088
Br36 -0.00062 -0.00167 0.00220
Br37 0.00050 0.00289 -0.00085
Br38 -0.00021 0.00049 0.00148
Br39 -0.02363 0.09114 -0.01873
Br40 -0.00433 0.00669 0.00568
Br41 0.00628 -0.01707 0.00068
Br42 -0.00001 0.00018 0.00149
Pb1 0.00000 0.00101 0.00115
Pb2 -0.00005 0.00019 -0.00013
Pb3 -0.00011 0.00030 0.00012
Pb4 -0.00003 -0.00043 0.00042
Pb5 -0.00022 -0.00104 -0.00124
Pb6 0.00002 0.00092 0.00002

Br39 moved by -0.00027 -0.00364 0.01455; energy -229502.542287
B1 0.00100 -0.00215 -0.00111
B2 -0.00052 0.00013 -0.00009
B3 -0.00024 0.00200 -0.00005
B4 0.00064 -0.00034 -0.00043
B5 -0.00240 0.00112 -0.00178
B6 0.00115 0.00083 -0.00064
Cu1 -0.00017 -0.00062 0.00129
Cu2 0.00044 0.00025 0.00011
Cu3 0.00001 -0.00023 0.00020
Cu4 -0.00052 0.00053 0.00053
Cu5 -0.00250 -0.04085 0.03899
Cu6 -0.01767 0.01226 0.02649
Br1 0.00002 -0.00040 0.00017
Br2 0.00069 0.00035 0.00047
Br3 -0.00097 -0.00078 0.00060
Br4 -0.00017 -0.00114 0.00078
Br5 0.00063 -0.00110 -0.00110
Br6 0.00099 -0.00041 0.00048
Br7 -0.00013 -0.00005 0.00118
Br8 0.00044 0.00004 0.00057
Br9 -0.00029 -0.00061 -0.00097
Br10 0.00009 -0.00125 -0.00004
Br11 -0.00026 -0.00051 0.00092
Br12 0.00079 -0.00056 -0.00182
Br13 0.00018 -0.00145 0.00091
Br14 0.00034 0.00048 -0.00007
Br15 -0.00026 0.00040 -0.00016
Br16 -0.00016 0.00063 -0.00025
Br17 0.00061 -0.00008 0.00071
Br18 0.00053 0.00110 -0.00072
Br19 -0.00038 0.00093 -0.00158
Br20 -0.00053 0.00157 0.00061
Br21 -0.00049 -0.00205 0.00074
Br22 -0.00087 0.00037 -0.00096
Br23 0.00049 0.00053 -0.00026
Br24 -0.00061 -0.00063 0.00112
Br25 -0.00085 0.00039 0.00163
Br26 0.00048 0.00145 -0.00183
Br27 0.00385 -0.00435 -0.00329
Br28 0.00014 0.00023 -0.00038
Br29 -0.00047 -0.00185 -0.00005
Br30 -0.00056 -0.00071 0.00046
Br31 0.00004 0.00002 -0.00021
Br32 0.00012 0.00109 -0.00097
Br33 0.00124 0.00292 0.00095
Br34 -0.00007 -0.00180 0.00057
Br35 0.00056 -0.00007 0.00087
Br36 -0.00134 -0.00284 0.00348
Br37 0.00051 0.00287 -0.00082
Br38 -0.00021 0.00046 0.00165
Br39 0.02557 0.04016 -0.08707
Br40 -0.01108 -0.00486 0.02428
Br41 0.00260 -0.00274 -0.00414
Br42 -0.00001 0.00025 0.00167
Pb1 0.00000 0.00086 0.00086
Pb2 -0.00005 0.00033 -0.00031
Pb3 -0.00011 0.00036 -0.00044
Pb4 -0.00002 -0.00033 -0.00003
Pb5 -0.00022 -0.00088 -0.00139
Pb6 0.00002 0.00077 -0.00033

Br39 moved by 0.00027 0.00364 -0.01455; energy -229502.542311
B1 -0.00033 0.00138 -0.00117
B2 -0.00025 0.00005 0.00053
B3 -0.00246 0.00008 0.00007
B4 0.00033 0.00006 0.00046
B5 -0.00238 0.00097 -0.00189
B6 0.00120 0.00125 -0.00009
Cu1 0.00098 -0.00050 -0.00139
Cu2 0.00061 -0.00041 -0.00008
Cu3 0.00014 -0.00062 0.00007
Cu4 0.00008 0.00084 -0.00121
Cu5 0.00259 0.03859 -0.03753
Cu6 0.01749 -0.01183 -0.02720
Br1 -0.00007 -0.00043 -0.00018
Br2 0.00065 0.00036 0.00036
Br3 -0.00104 -0.00082 0.00044
Br4 -0.00018 -0.00122 0.00037
Br5 0.00054 -0.00040 -0.00132
Br6 0.00106 -0.00020 0.00046
Br7 -0.00008 -0.00078 0.00052
Br8 0.00040 -0.00001 0.00056
Br9 -0.00030 -0.00072 -0.00112
Br10 0.00009 -0.00138 -0.00034
Br11 -0.00040 -0.00011 0.00090
Br12 0.00051 -0.00022 -0.00127
Br13 -0.00007 -0.00111 0.00105
Br14 0.00034 0.00057 -0.00058
Br15 -0.00007 0.00024 -0.00076
Br16 -0.00019 0.00043 -0.00058
Br17 0.00046 0.00007 0.00053
Br18 0.00054 0.00103 -0.00104
Br19 -0.00011 0.00135 0.00082
Br20 -0.00053 -0.00080 -0.00015
Br21 0.00038 -0.00190 -0.00064
Br22 -0.00039 -0.00045 -0.00028
Br23 0.00049 0.00036 -0.00075
Br24 -0.00061 -0.00052 0.00059
Br25 -0.00077 0.00025 0.00176
Br26 0.00024 0.00152 -0.00137
Br27 -0.00432 0.00555 0.00620
Br28 0.00015 0.00036 -0.00078
Br29 -0.00058 -0.00195 -0.00044
Br30 -0.00048 -0.00096 0.00038
Br31 0.00006 -0.00001 -0.00018
Br32 0.00012 0.00101 -0.00124
Br33 -0.00141 -0.00303 -0.00129
Br34 0.00062 -0.00051 0.00095
Br35 0.00050 -0.00005 0.00103
Br36 0.00204 0.00324 -0.00328
Br37 0.00050 0.00293 -0.00110
Br38 -0.00021 0.00068 0.00131
Br39 -0.02414 -0.03695 0.08422
Br40 0.01025 0.00326 -0.02307
Br41 -0.00161 0.00045 0.00432
Br42 -0.00001 0.00026 0.00143
Pb1 0.00001 0.00096 0.00117
Pb2 -0.00005 0.00018 0.00067
Pb3 -0.00011 0.00048 0.00065
Pb4 -0.00003 -0.00042 0.00067
Pb5 -0.00021 -0.00128 -0.00048
Pb6 0.00001 0.00082 0.00031

Br40 moved by 0.01500 -0.00001 0.00005; energy -229502.542704
B1 0.00051 -0.00065 -0.00093
B2 -0.00047 0.00019 0.00013
B3 -0.00131 0.00107 -0.00006
B4 0.00039 -0.00054 -0.00007
B5 -0.00238 0.00116 -0.00174
B6 0.00093 0.00163 -0.00028
Cu1 0.00093 -0.00023 -0.00036
Cu2 0.00046 0.00031 0.00005
Cu3 0.00005 -0.00028 0.00014
Cu4 -0.00021 0.00050 -0.00035
Cu5 0.02388 -0.01807 -0.02396
Cu6 0.00525 0.00074 -0.00153
Br1 0.00000 -0.00042 0.00006
Br2 0.00069 0.00032 0.00042
Br3 -0.00092 -0.00093 0.00061
Br4 -0.00017 -0.00116 0.00058
Br5 0.00057 -0.00094 -0.00113
Br6 0.00101 -0.00038 0.00044
Br7 -0.00014 -0.00038 0.00077
Br8 0.00042 -0.00001 0.00054
Br9 -0.00030 -0.00068 -0.00110
Br10 0.00009 -0.00132 -0.00023
Br11 -0.00033 -0.00063 0.00093
Br12 0.00077 -0.00067 -0.00156
Br13 0.00022 -0.00155 0.00092
Br14 0.00034 0.00054 -0.00034
Br15 -0.00008 0.00039 -0.00058
Br16 -0.00009 0.00083 -0.00033
Br17 0.00059 -0.00007 0.00065
Br18 0.00054 0.00105 -0.00095
Br19 0.00154 -0.00650 0.00167
Br20 -0.00055 0.00053 0.00022
Br21 -0.00006 -0.00198 0.00007
Br22 -0.00069 0.00008 -0.00075
Br23 0.00049 0.00045 -0.00052
Br24 -0.00061 -0.00054 0.00085
Br25 -0.00078 0.00017 0.00183
Br26 0.00030 0.00160 -0.00162
Br27 -0.00075 0.00183 0.00256
Br28 0.00014 0.00033 -0.00062
Br29 -0.00053 -0.00203 -0.00041
Br30 -0.00036 -0.00119 0.00045
Br31 0.00093 0.00072 -0.00172
Br32 0.00012 0.00102 -0.00113
Br33 0.00358 -0.00620 0.00031
Br34 0.00028 -0.00116 0.00076
Br35 0.00055 -0.00008 0.00087
Br36 0.00031 0.00012 0.00022
Br37 0.00050 0.00289 -0.00098
Br38 -0.00021 0.00056 0.00142
Br39 0.00470 0.00480 -0.01003
Br40 -0.03879 0.02500 0.03319
Br41 -0.00090 -0.00135 0.00005
Br42 -0.00001 0.00022 0.00150
Pb1 0.00000 0.00094 0.00112
Pb2 -0.00005 0.00019 0.00020
Pb3 -0.00011 0.00039 0.00016
Pb4 -0.00003 -0.00038 0.00048
Pb5 -0.00022 -0.00109 -0.00089
Pb6 0.00002 0.00083 0.00003

Br40 moved by -0.01500 0.00001 -0.00005; energy -229502.542716
B1 0.00018 -0.00016 -0.00134
B2 -0.00031 -0.00001 0.00031
B3 -0.00137 0.00103 0.00009
B4 0.00060 0.00028 0.00007
B5 -0.00240 0.00093 -0.00192
B6 0.00141 0.00044 -0.00047
Cu1 -0.00013 -0.00089 0.00029
Cu2 0.00059 -0.00047 -0.00002
Cu3 0.00010 -0.00056 0.00014
Cu4 -0.00022 0.00086 -0.00033
Cu5 -0.02279 0.01760 0.02252
Cu6 -0.00486 -0.00120 0.00066
Br1 -0.00004 -0.00040 -0.00006
Br2 0.00065 0.00039 0.00041
Br3 -0.00108 -0.00067 0.00043
Br4 -0.00017 -0.00119 0.00057
Br5 0.00060 -0.00056 -0.00128
Br6 0.00104 -0.00023 0.00050
Br7 -0.00006 -0.00044 0.00094
Br8 0.00042 0.00004 0.00059
Br9 -0.00030 -0.00065 -0.00100
Br10 0.00009 -0.00131 -0.00016
Br11 -0.00033 0.00002 0.00089
Br12 0.00054 -0.00012 -0.00153
Br13 -0.00010 -0.00101 0.00104
Br14 0.00034 0.00050 -0.00030
Br15 -0.00027 0.00025 -0.00031
Br16 -0.00027 0.00023 -0.00050
Br17 0.00049 0.00005 0.00060
Br18 0.00054 0.00108 -0.00080
Br19 -0.00210 0.00874 -0.00244
Br20 -0.00050 0.00029 0.00026
Br21 -0.00007 -0.00198 0.00004
Br22 -0.00057 -0.00014 -0.00049
Br23 0.00049 0.00043 -0.00048
Br24 -0.00061 -0.00060 0.00088
Br25 -0.00083 0.00046 0.00156
Br26 0.00042 0.00138 -0.00157
Br27 0.00033 -0.00079 0.00035
Br28 0.00014 0.00026 -0.00053
Br29 -0.00052 -0.00177 -0.00006
Br30 -0.00068 -0.00048 0.00039
Br31 -0.00084 -0.00076 0.00138
Br32 0.00012 0.00108 -0.00108
Br33 -0.00364 0.00613 -0.00072
Br34 0.00027 -0.00118 0.00076
Br35 0.00051 -0.00004 0.00101
Br36 0.00033 0.00014 0.00015
Br37 0.00050 0.00291 -0.00094
Br38 -0.00021 0.00057 0.00155
Br39 -0.00437 -0.00366 0.00951
Br40 0.03750 -0.02526 -0.03137
Br41 0.00186 -0.00080 0.00008
Br42 -0.00001 0.00029 0.00160
Pb1 0.00001 0.00088 0.00090
Pb2 -0.00005 0.00032 0.00013
Pb3 -0.00011 0.00046 0.00003
Pb4 -0.00002 -0.00038 0.00015
Pb5 -0.00022 -0.00107 -0.00099
Pb6 0.00002 0.00075 -0.00005

Br40 moved by -0.00057 0.01499 -0.00004; energy -229502.542286
B1 -0.00010 0.00034 -0.00170
B2 -0.00014 -0.00039 0.00032
B3 -0.00136 0.00150 0.00055
B4 0.00057 -0.00027 0.00020
B5 -0.00262 0.00049 -0.00183
B6 0.00094 0.00115 -0.00076
Cu1 0.00037 -0.00210 0.00079
Cu2 0.00086 -0.00151 -0.00006
Cu3 0.00020 -0.00135 0.00013
Cu4 0.00022 -0.00025 -0.00095
Cu5 -0.01944 0.02060 0.01634
Cu6 0.00086 0.04355 -0.03046
Br1 -0.00006 -0.00035 -0.00004
Br2 0.00057 0.00059 0.00043
Br3 -0.00082 -0.00104 0.00068
Br4 -0.00017 -0.00119 0.00048
Br5 0.00055 -0.00019 -0.00130
Br6 0.00111 -0.00001 0.00053
Br7 0.00002 -0.00049 0.00116
Br8 0.00055 0.00023 0.00049
Br9 -0.00030 -0.00061 -0.00097
Br10 0.00009 -0.00128 -0.00012
Br11 -0.00057 0.00052 0.00102
Br12 0.00048 0.00048 -0.00151
Br13 -0.00017 -0.00054 0.00099
Br14 0.00034 0.00056 -0.00034
Br15 -0.00001 0.00031 -0.00090
Br16 -0.00026 0.00030 -0.00043
Br17 0.00041 0.00020 0.00055
Br18 0.00053 0.00102 -0.00085
Br19 -0.00607 0.01759 -0.00141
Br20 -0.00046 0.00014 0.00025
Br21 0.00000 -0.00209 -0.00023
Br22 -0.00039 -0.00045 -0.00029
Br23 0.00049 0.00039 -0.00051
Br24 -0.00061 -0.00066 0.00078
Br25 -0.00091 0.00095 0.00163
Br26 0.00032 0.00176 -0.00148
Br27 0.00147 0.00250 0.00495
Br28 0.00015 0.00020 -0.00066
Br29 -0.00040 -0.00185 0.00011
Br30 -0.00053 -0.00047 0.00064
Br31 0.00068 0.00109 -0.00199
Br32 0.00012 0.00111 -0.00104
Br33 -0.00804 0.01759 0.00112
Br34 0.00016 -0.00142 0.00052
Br35 0.00053 0.00001 0.00098
Br36 0.00031 0.00001 0.00011
Br37 0.00050 0.00289 -0.00107
Br38 -0.00022 0.00061 0.00149
Br39 0.00448 -0.00687 -0.00572
Br40 0.02570 -0.09321 0.01750
Br41 0.00048 -0.00129 -0.00047
Br42 -0.00001 0.00031 0.00162
Pb1 0.00001 0.00081 0.00088
Pb2 -0.00005 0.00027 0.00041
Pb3 -0.00011 0.00051 0.00002
Pb4 -0.00002 -0.00030 0.00019
Pb5 -0.00022 -0.00106 -0.00071
Pb6 0.00002 0.00068 -0.00011

Br40 moved by 0.00057 -0.01499 0.00004; energy -229502.542318
B1 0.00079 -0.00115 -0.00056
B2 -0.00064 0.00058 0.00011
B3 -0.00132 0.00060 -0.00052
B4 0.00042 0.00000 -0.00020
B5 -0.00216 0.00161 -0.00183
B6 0.00140 0.00092 0.00002
Cu1 0.00043 0.00100 -0.00089
Cu2 0.00019 0.00136 0.00009
Cu3 -0.00004 0.00050 0.00014
Cu4 -0.00066 0.00160 0.00025
Cu5 0.02050 -0.02061 -0.01751
Cu6 -0.00045 -0.04132 0.02709
Br1 0.00002 -0.00048 0.00004
Br2 0.00078 0.00012 0.00039
Br3 -0.00118 -0.00056 0.00037
Br4 -0.00017 -0.00116 0.00067
Br5 0.00062 -0.00132 -0.00112
Br6 0.00094 -0.00060 0.00041
Br7 -0.00023 -0.00033 0.00054
Br8 0.00029 -0.00020 0.00064
Br9 -0.00030 -0.00072 -0.00112
Br10 0.00009 -0.00135 -0.00026
Br11 -0.00009 -0.00112 0.00080
Br12 0.00084 -0.00127 -0.00158
Br13 0.00030 -0.00203 0.00096
Br14 0.00034 0.00048 -0.00030
Br15 -0.00033 0.00033 0.00000
Br16 -0.00010 0.00077 -0.00040
Br17 0.00067 -0.00022 0.00070
Br18 0.00054 0.00111 -0.00091
Br19 0.00577 -0.01569 0.00063
Br20 -0.00060 0.00067 0.00023
Br21 -0.00012 -0.00188 0.00033
Br22 -0.00088 0.00039 -0.00095
Br23 0.00049 0.00050 -0.00050
Br24 -0.00061 -0.00048 0.00095
Br25 -0.00070 -0.00031 0.00176
Br26 0.00040 0.00123 -0.00172
Br27 -0.00190 -0.00146 -0.00206
Br28 0.00014 0.00038 -0.00050
Br29 -0.00064 -0.00194 -0.00058
Br30 -0.00052 -0.00119 0.00021
Br31 -0.00060 -0.00108 0.00163
Br32 0.00011 0.00099 -0.00117
Br33 0.00769 -0.01732 -0.00147
Br34 0.00038 -0.00092 0.00099
Br35 0.00052 -0.00014 0.00090
Br36 0.00033 0.00025 0.00025
Br37 0.00050 0.00291 -0.00085
Br38 -0.00021 0.00052 0.00147
Br39 -0.00406 0.00792 0.00547
Br40 -0.02703 0.08982 -0.01372
Br41 0.00046 -0.00084 0.00057
Br42 -0.00001 0.00020 0.00147
Pb1 0.00000 0.00100 0.00114
Pb2 -0.00005 0.00024 -0.00007
Pb3 -0.00011 0.00032 0.00016
Pb4 -0.00003 -0.00046 0.00044
Pb5 -0.00021 -0.00111 -0.00118
Pb6 0.00001 0.00091 0.00009

Br40 moved by -0.00027 -0.00364 0.01455; energy -229502.542306
B1 0.00031 -0.00062 -0.00143
B2 -0.00041 0.00021 0.00028
B3 -0.00116 0.00095 -0.00047
B4 0.00132 0.00152 -0.00030
B5 -0.00227 0.00110 -0.00207
B6 0.00169 -0.00021 -0.00020
Cu1 0.00013 -0.00042 0.00075
Cu2 0.00045 0.00014 0.00008
Cu3 0.00006 -0.00031 0.00021
Cu4 -0.00082 0.00064 0.00103
Cu5 -0.01799 0.01289 0.02704
Cu6 -0.00196 -0.03886 0.03715
Br1 -0.00004 -0.00043 -0.00008
Br2 0.00071 0.00025 0.00040
Br3 -0.00125 -0.00043 0.00029
Br4 -0.00017 -0.00120 0.00074
Br5 0.00061 -0.00073 -0.00127
Br6 0.00100 -0.00032 0.00051
Br7 -0.00005 -0.00035 0.00108
Br8 0.00036 -0.00004 0.00065
Br9 -0.00030 -0.00063 -0.00093
Br10 0.00009 -0.00132 -0.00009
Br11 -0.00025 -0.00038 0.00063
Br12 0.00067 -0.00057 -0.00152
Br13 -0.00001 -0.00131 0.00104
Br14 0.00034 0.00038 -0.00013
Br15 -0.00063 0.00016 0.00052
Br16 -0.00038 -0.00011 -0.00062
Br17 0.00054 -0.00003 0.00065
Br18 0.00053 0.00116 -0.00068
Br19 0.00200 -0.00065 -0.00451
Br20 -0.00057 0.00056 0.00027
Br21 -0.00015 -0.00192 0.00036
Br22 -0.00060 -0.00006 -0.00055
Br23 0.00049 0.00048 -0.00033
Br24 -0.00061 -0.00064 0.00109
Br25 -0.00066 0.00014 0.00149
Br26 0.00041 0.00139 -0.00170
Br27 0.00129 0.00338 0.00248
Br28 0.00014 0.00028 -0.00032
Br29 -0.00054 -0.00161 -0.00004
Br30 -0.00074 -0.00004 0.00039
Br31 -0.00235 -0.00320 0.00425
Br32 0.00012 0.00108 -0.00105
Br33 0.00419 -0.00515 -0.00526
Br34 0.00029 -0.00112 0.00091
Br35 0.00048 -0.00006 0.00108
Br36 0.00025 0.00015 0.00021
Br37 0.00050 0.00293 -0.00076
Br38 -0.00021 0.00054 0.00170
Br39 -0.01043 -0.00327 0.02326
Br40 0.02549 0.03583 -0.08534
Br41 0.00051 -0.00157 -0.00099
Br42 -0.00001 0.00031 0.00167
Pb1 0.00001 0.00088 0.00073
Pb2 -0.00006 0.00048 -0.00037
Pb3 -0.00011 0.00048 -0.00030
Pb4 -0.00002 -0.00048 -0.00013
Pb5 -0.00022 -0.00103 -0.00142
Pb6 0.00001 0.00078 -0.00014

Br40 moved by 0.00027 0.00364 -0.01455; energy -229502.542276
B1 0.00038 -0.00021 -0.00085
B2 -0.00037 -0.00002 0.00015
B3 -0.00150 0.00116 0.00049
B4 -0.00032 -0.00177 0.00030
B5 -0.00251 0.00100 -0.00159
B6 0.00067 0.00224 -0.00055
Cu1 0.00067 -0.00070 -0.00085
Cu2 0.00060 -0.00029 -0.00006
Cu3 0.00009 -0.00053 0.00006
Cu4 0.00037 0.00072 -0.00170
Cu5 0.01885 -0.01307 -0.02774
Cu6 0.00249 0.04143 -0.04002
Br1 0.00000 -0.00040 0.00008
Br2 0.00064 0.00046 0.00042
Br3 -0.00076 -0.00116 0.00075
Br4 -0.00017 -0.00115 0.00042
Br5 0.00056 -0.00077 -0.00115
Br6 0.00104 -0.00029 0.00043
Br7 -0.00015 -0.00047 0.00063
Br8 0.00048 0.00007 0.00048
Br9 -0.00030 -0.00070 -0.00116
Br10 0.00009 -0.00131 -0.00029
Br11 -0.00041 -0.00023 0.00119
Br12 0.00065 -0.00022 -0.00158
Br13 0.00013 -0.00125 0.00092
Br14 0.00034 0.00066 -0.00050
Br15 0.00027 0.00048 -0.00139
Br16 0.00002 0.00116 -0.00022
Br17 0.00054 0.00001 0.00060
Br18 0.00054 0.00098 -0.00107
Br19 -0.00254 0.00311 0.00369
Br20 -0.00049 0.00026 0.00022
Br21 0.00002 -0.00204 -0.00024
Br22 -0.00066 0.00000 -0.00069
Br23 0.00049 0.00041 -0.00067
Br24 -0.00061 -0.00051 0.00064
Br25 -0.00095 0.00047 0.00190
Br26 0.00031 0.00158 -0.00150
Br27 -0.00172 -0.00234 0.00047
Br28 0.00014 0.00030 -0.00082
Br29 -0.00051 -0.00218 -0.00043
Br30 -0.00031 -0.00160 0.00046
Br31 0.00234 0.00309 -0.00443
Br32 0.00012 0.00102 -0.00116
Br33 -0.00432 0.00486 0.00496
Br34 0.00025 -0.00121 0.00061
Br35 0.00057 -0.00007 0.00081
Br36 0.00038 0.00010 0.00016
Br37 0.00050 0.00286 -0.00115
Br38 -0.00021 0.00060 0.00127
Br39 0.01120 0.00450 -0.02418
Br40 -0.02696 -0.03945 0.08850
Br41 0.00044 -0.00055 0.00112
Br42 -0.00001 0.00021 0.00143
Pb1 0.00000 0.00094 0.00127
Pb2 -0.00004 0.00003 0.00070
Pb3 -0.00011 0.00036 0.00046
Pb4 -0.00003 -0.00028 0.00073
Pb5 -0.00022 -0.00113 -0.00048
Pb6 0.00002 0.00081 0.00011

Br41 moved by 0.01500 -0.00001 0.00005; energy -229502.542688
B1 0.00025 -0.00024 -0.00115
B2 -0.00035 0.00013 0.00035
B3 -0.00124 0.00094 0.00052
B4 0.00051 -0.00005 0.00003
B5 -0.00228 0.00107 -0.00195
B6 0.00129 0.00087 -0.00036
Cu1 0.02433 -0.01789 -0.02357
Cu2 0.00049 -0.00034 0.00005
Cu3 0.00008 -0.00033 0.00014
Cu4 -0.00026 0.00102 -0.00031
Cu5 0.00050 0.00049 -0.00067
Cu6 0.00546 0.00108 -0.00191
Br1 -0.00005 -0.00043 -0.00010
Br2 0.00068 0.00031 0.00040
Br3 -0.00102 -0.00065 0.00045
Br4 -0.00017 -0.00120 0.00054
Br5 0.00059 -0.00088 -0.00105
Br6 0.00103 -0.00027 0.00048
Br7 -0.00009 -0.00043 0.00086
Br8 0.00036 -0.00010 0.00062
Br9 -0.00030 -0.00066 -0.00103
Br10 0.00009 -0.00134 -0.00021
Br11 0.00325 -0.00720 0.00320
Br12 0.00007 0.00153 0.00047
Br13 0.00000 -0.00114 0.00091
Br14 0.00034 0.00050 -0.00036
Br15 -0.00017 0.00030 -0.00046
Br16 -0.00018 0.00049 -0.00042
Br17 0.00051 0.00002 0.00059
Br18 0.00054 0.00107 -0.00089
Br19 -0.00025 0.00089 -0.00034
Br20 -0.00050 0.00035 0.00023
Br21 -0.00004 -0.00198 -0.00025
Br22 -0.00058 -0.00011 -0.00057
Br23 0.00049 0.00041 -0.00055
Br24 -0.00061 -0.00060 0.00081
Br25 -0.00082 0.00015 0.00177
Br26 0.00052 0.00122 -0.00170
Br27 -0.00013 0.00032 0.00148
Br28 0.00014 0.00031 -0.00063
Br29 -0.00054 -0.00189 -0.00025
Br30 -0.00055 -0.00075 0.00046
Br31 0.00002 -0.00004 -0.00020
Br32 0.00012 0.00105 -0.00114
Br33 0.00693 0.00419 -0.00899
Br34 0.00020 -0.00129 0.00083
Br35 0.00047 -0.00006 0.00106
Br36 0.00176 0.00083 0.00103
Br37 0.00050 0.00291 -0.00103
Br38 -0.00021 0.00064 0.00145
Br39 0.00222 -0.00530 0.00057
Br40 -0.00165 -0.00079 0.00033
Br41 -0.04137 0.02168 0.02783
Br42 -0.00001 0.00029 0.00155
Pb1 0.00001 0.00090 0.00097
Pb2 -0.00005 0.00028 0.00025
Pb3 -0.00011 0.00049 0.00017
Pb4 -0.00002 -0.00043 0.00035
Pb5 -0.00022 -0.00115 -0.00077
Pb6 0.00001 0.00079 0.00007

Br41 moved by -0.01500 0.00001 -0.00005; energy -229502.542668
B1 0.00043 -0.00058 -0.00112
B2 -0.00043 0.00005 0.00008
B3 -0.00143 0.00116 -0.00050
B4 0.00048 -0.00022 -0.00002
B5 -0.00250 0.00102 -0.00171
B6 0.00106 0.00120 -0.00038
Cu1 -0.02476 0.01777 0.02481
Cu2 0.00055 0.00018 -0.00002
Cu3 0.00007 -0.00051 0.00013
Cu4 -0.00018 0.00034 -0.00037
Cu5 -0.00028 -0.00004 0.00036
Cu6 -0.00500 -0.00099 0.00062
Br1 0.00000 -0.00040 0.00010
Br2 0.00066 0.00040 0.00043
Br3 -0.00099 -0.00094 0.00059
Br4 -0.00017 -0.00115 0.00062
Br5 0.00058 -0.00062 -0.00136
Br6 0.00102 -0.00034 0.00045
Br7 -0.00011 -0.00039 0.00085
Br8 0.00048 0.00012 0.00051
Br9 -0.00030 -0.00066 -0.00106
Br10 0.00009 -0.00129 -0.00017
Br11 -0.00385 0.00675 -0.00140
Br12 0.00123 -0.00227 -0.00350
Br13 0.00012 -0.00143 0.00104
Br14 0.00034 0.00055 -0.00027
Br15 -0.00017 0.00034 -0.00044
Br16 -0.00017 0.00057 -0.00041
Br17 0.00056 -0.00004 0.00065
Br18 0.00054 0.00106 -0.00086
Br19 -0.00025 0.00144 -0.00044
Br20 -0.00056 0.00047 0.00025
Br21 -0.00009 -0.00198 0.00036
Br22 -0.00068 0.00005 -0.00067
Br23 0.00049 0.00048 -0.00046
Br24 -0.00061 -0.00054 0.00092
Br25 -0.00079 0.00048 0.00162
Br26 0.00021 0.00174 -0.00149
Br27 -0.00033 0.00077 0.00149
Br28 0.00014 0.00027 -0.00052
Br29 -0.00051 -0.00191 -0.00022
Br30 -0.00050 -0.00091 0.00038
Br31 0.00006 0.00003 -0.00019
Br32 0.00012 0.00105 -0.00107
Br33 -0.00695 -0.00442 0.00884
Br34 0.00034 -0.00104 0.00068
Br35 0.00058 -0.00006 0.00083
Br36 -0.00110 -0.00060 -0.00071
Br37 0.00051 0.00289 -0.00089
Br38 -0.00021 0.00049 0.00150
Br39 -0.00184 0.00637 -0.00090
Br40 0.00111 -0.00070 0.00034
Br41 0.04341 -0.02517 -0.02906
Br42 -0.00001 0.00023 0.00155
Pb1 0.00000 0.00092 0.00105
Pb2 -0.00005 0.00022 0.00009
Pb3 -0.00011 0.00035 0.00002
Pb4 -0.00003 -0.00033 0.00027
Pb5 -0.00022 -0.00101 -0.00111
Pb6 0.00002 0.00079 -0.00009

Br41 moved by -0.00057 0.01499 -0.00004; energy -229502.542314
B1 0.00039 -0.00080 -0.00140
B2 -0.00032 -0.00036 -0.00003
B3 -0.00079 0.00249 0.00018
B4 0.00010 -0.00078 0.00049
B5 -0.00270 0.00065 -0.00153
B6 0.00069 0.00189 -0.00050
Cu1 -0.01796 0.01809 0.01440
Cu2 0.00096 -0.00110 -0.00067
Cu3 0.00018 -0.00137 0.00013
Cu4 0.00005 -0.00060 -0.00043
Cu5 0.00003 -0.00124 0.00058
Cu6 0.00115 0.04100 -0.02800
Br1 0.00002 -0.00032 0.00023
Br2 0.00056 0.00067 0.00042
Br3 -0.00082 -0.00120 0.00064
Br4 -0.00017 -0.00114 0.00053
Br5 0.00047 -0.00002 -0.00140
Br6 0.00107 -0.00018 0.00048
Br7 -0.00006 -0.00033 0.00108
Br8 0.00059 0.00025 0.00046
Br9 -0.00030 -0.00062 -0.00105
Br10 0.00009 -0.00124 -0.00014
Br11 -0.00596 0.01637 -0.00018
Br12 0.00187 0.00165 0.00229
Br13 0.00001 -0.00094 0.00110
Br14 0.00034 0.00061 -0.00028
Br15 -0.00002 0.00038 -0.00082
Br16 -0.00014 0.00070 -0.00045
Br17 0.00052 0.00008 0.00065
Br18 0.00054 0.00100 -0.00096
Br19 -0.00050 0.00190 -0.00022
Br20 -0.00059 0.00069 0.00026
Br21 -0.00011 -0.00218 0.00007
Br22 -0.00064 -0.00002 -0.00062
Br23 0.00049 0.00044 -0.00044
Br24 -0.00061 -0.00061 0.00083
Br25 -0.00086 0.00079 0.00170
Br26 0.00018 0.00215 -0.00151
Br27 -0.00037 0.00136 0.00142
Br28 0.00014 0.00024 -0.00068
Br29 -0.00047 -0.00201 -0.00019
Br30 -0.00036 -0.00125 0.00038
Br31 0.00029 0.00054 -0.00043
Br32 0.00012 0.00107 -0.00102
Br33 0.00436 -0.00695 -0.00673
Br34 -0.00019 -0.00136 -0.00063
Br35 0.00062 -0.00002 0.00074
Br36 0.00031 0.00016 0.00192
Br37 0.00050 0.00284 -0.00108
Br38 -0.00021 0.00054 0.00140
Br39 -0.00729 0.01648 0.00197
Br40 -0.00048 -0.00099 -0.00024
Br41 0.02566 -0.08854 0.01484
Br42 -0.00001 0.00023 0.00155
Pb1 0.00001 0.00083 0.00109
Pb2 -0.00005 0.00017 0.00034
Pb3 -0.00011 0.00040 -0.00005
Pb4 -0.00003 -0.00027 0.00043
Pb5 -0.00022 -0.00098 -0.00074
Pb6 0.00002 0.00076 -0.00019

Br41 moved by 0.00057 -0.01499 0.00004; energy -229502.542336
B1 0.00030 -0.00002 -0.00087
B2 -0.00046 0.00055 0.00046
B3 -0.00188 -0.00038 -0.00016
B4 0.00089 0.00051 -0.00049
B5 -0.00208 0.00145 -0.00213
B6 0.00165 0.00018 -0.00025
Cu1 0.01804 -0.01889 -0.01382
Cu2 0.00008 0.00096 0.00071
Cu3 -0.00003 0.00053 0.00014
Cu4 -0.00049 0.00196 -0.00025
Cu5 0.00019 0.00168 -0.00087
Cu6 -0.00075 -0.04367 0.02918
Br1 -0.00006 -0.00051 -0.00022
Br2 0.00078 0.00005 0.00041
Br3 -0.00119 -0.00040 0.00041
Br4 -0.00018 -0.00122 0.00062
Br5 0.00070 -0.00149 -0.00102
Br6 0.00098 -0.00043 0.00046
Br7 -0.00015 -0.00049 0.00063
Br8 0.00025 -0.00022 0.00067
Br9 -0.00030 -0.00070 -0.00104
Br10 0.00009 -0.00139 -0.00024
Br11 0.00512 -0.01660 0.00199
Br12 -0.00058 -0.00239 -0.00529
Br13 0.00012 -0.00164 0.00086
Br14 0.00034 0.00043 -0.00036
Br15 -0.00033 0.00026 -0.00008
Br16 -0.00022 0.00036 -0.00038
Br17 0.00056 -0.00009 0.00060
Br18 0.00054 0.00113 -0.00080
Br19 0.00001 0.00043 -0.00056
Br20 -0.00046 0.00013 0.00022
Br21 -0.00001 -0.00178 0.00003
Br22 -0.00062 -0.00005 -0.00063
Br23 0.00049 0.00044 -0.00056
Br24 -0.00061 -0.00053 0.00090
Br25 -0.00075 -0.00016 0.00170
Br26 0.00054 0.00083 -0.00168
Br27 -0.00008 -0.00027 0.00155
Br28 0.00014 0.00034 -0.00047
Br29 -0.00058 -0.00179 -0.00028
Br30 -0.00069 -0.00042 0.00046
Br31 -0.00021 -0.00056 0.00004
Br32 0.00012 0.00103 -0.00118
Br33 -0.00446 0.00687 0.00626
Br34 0.00073 -0.00097 0.00212
Br35 0.00044 -0.00010 0.00115
Br36 0.00033 0.00012 -0.00156
Br37 0.00051 0.00296 -0.00084
Br38 -0.00021 0.00059 0.00157
Br39 0.00795 -0.01578 -0.00237
Br40 -0.00005 -0.00052 0.00094
Br41 -0.02401 0.08847 -0.01759
Br42 -0.00001 0.00029 0.00154
Pb1 0.00000 0.00099 0.00093
Pb2 -0.00005 0.00034 -0.00001
Pb3 -0.00011 0.00044 0.00024
Pb4 -0.00002 -0.00048 0.00019
Pb5 -0.00021 -0.00119 -0.00114
Pb6 0.00001 0.00083 0.00016

Br41 moved by -0.00027 -0.00364 0.01455; energy -229502.542312
B1 0.00046 -0.00058 -0.00108
B2 -0.00040 0.00002 0.00012
B3 -0.00069 0.00159 -0.00092
B4 0.00074 0.00021 -0.00033
B5 -0.00231 0.00123 -0.00190
B6 0.00111 0.00085 -0.00067
Cu1 -0.01738 0.01110 0.02639
Cu2 0.00005 0.00011 0.00147
Cu3 0.00005 -0.00025 0.00022
Cu4 -0.00030 0.00095 -0.00028
Cu5 -0.00012 0.00039 0.00055
Cu6 -0.00255 -0.04141 0.03792
Br1 -0.00001 -0.00039 0.00006
Br2 0.00066 0.00039 0.00042
Br3 -0.00097 -0.00083 0.00057
Br4 -0.00017 -0.00116 0.00070
Br5 0.00069 -0.00091 -0.00139
Br6 0.00098 -0.00042 0.00045
Br7 -0.00013 -0.00039 0.00080
Br8 0.00038 0.00004 0.00058
Br9 -0.00030 -0.00067 -0.00101
Br10 0.00009 -0.00131 -0.00012
Br11 0.00136 -0.00304 -0.00321
Br12 0.00169 0.00251 -0.00028
Br13 0.00011 -0.00145 0.00090
Br14 0.00034 0.00051 -0.00020
Br15 -0.00027 0.00029 -0.00021
Br16 -0.00021 0.00043 -0.00040
Br17 0.00054 -0.00002 0.00062
Br18 0.00054 0.00109 -0.00074
Br19 -0.00011 0.00108 -0.00062
Br20 -0.00054 0.00038 0.00028
Br21 -0.00031 -0.00199 0.00062
Br22 -0.00071 0.00009 -0.00069
Br23 0.00049 0.00051 -0.00040
Br24 -0.00061 -0.00053 0.00102
Br25 -0.00078 0.00028 0.00164
Br26 0.00033 0.00141 -0.00156
Br27 -0.00024 0.00039 0.00152
Br28 0.00014 0.00024 -0.00038
Br29 -0.00047 -0.00185 -0.00004
Br30 -0.00054 -0.00069 0.00042
Br31 -0.00012 -0.00031 -0.00002
Br32 0.00012 0.00108 -0.00103
Br33 -0.01022 -0.00502 0.02290
Br34 0.00066 -0.00166 0.00236
Br35 0.00053 -0.00007 0.00095
Br36 0.00084 0.00057 0.00322
Br37 0.00051 0.00290 -0.00079
Br38 -0.00021 0.00045 0.00164
Br39 0.00394 -0.00367 -0.00508
Br40 -0.00018 -0.00121 -0.00070
Br41 0.02396 0.03746 -0.08502
Br42 -0.00001 0.00024 0.00163
Pb1 0.00000 0.00095 0.00090
Pb2 -0.00005 0.00028 -0.00015
Pb3 -0.00011 0.00031 -0.00012
Pb4 -0.00002 -0.00032 -0.00001
Pb5 -0.00022 -0.00095 -0.00143
Pb6 0.00002 0.00077 -0.00018

Br41 moved by 0.00027 0.00364 -0.01455; energy -229502.542316
B1 0.00022 -0.00022 -0.00120
B2 -0.00038 0.00017 0.00031
B3 -0.00200 0.00049 0.00096
B4 0.00024 -0.00048 0.00034
B5 -0.00247 0.00085 -0.00176
B6 0.00124 0.00123 -0.00006
Cu1 0.01759 -0.01167 -0.02621
Cu2 0.00101 -0.00027 -0.00146
Cu3 0.00010 -0.00060 0.00005
Cu4 -0.00014 0.00041 -0.00041
Cu5 0.00034 0.00007 -0.00085
Cu6 0.00286 0.03856 -0.03736
Br1 -0.00003 -0.00044 -0.00006
Br2 0.00069 0.00032 0.00040
Br3 -0.00104 -0.00077 0.00047
Br4 -0.00017 -0.00119 0.00046
Br5 0.00047 -0.00058 -0.00102
Br6 0.00106 -0.00018 0.00048
Br7 -0.00008 -0.00043 0.00091
Br8 0.00046 -0.00001 0.00055
Br9 -0.00030 -0.00066 -0.00108
Br10 0.00009 -0.00133 -0.00027
Br11 -0.00197 0.00231 0.00508
Br12 -0.00040 -0.00324 -0.00276
Br13 0.00001 -0.00112 0.00105
Br14 0.00034 0.00053 -0.00044
Br15 -0.00008 0.00035 -0.00070
Br16 -0.00015 0.00063 -0.00043
Br17 0.00054 0.00000 0.00062
Br18 0.00054 0.00104 -0.00102
Br19 -0.00038 0.00125 -0.00016
Br20 -0.00051 0.00043 0.00020
Br21 0.00019 -0.00197 -0.00052
Br22 -0.00055 -0.00016 -0.00055
Br23 0.00049 0.00037 -0.00061
Br24 -0.00061 -0.00061 0.00070
Br25 -0.00083 0.00035 0.00175
Br26 0.00040 0.00156 -0.00163
Br27 -0.00022 0.00070 0.00145
Br28 0.00015 0.00035 -0.00078
Br29 -0.00058 -0.00195 -0.00045
Br30 -0.00050 -0.00099 0.00041
Br31 0.00021 0.00030 -0.00037
Br32 0.00012 0.00102 -0.00118
Br33 0.00981 0.00472 -0.02276
Br34 -0.00014 -0.00063 -0.00094
Br35 0.00052 -0.00004 0.00094
Br36 -0.00022 -0.00033 -0.00294
Br37 0.00050 0.00290 -0.00113
Br38 -0.00021 0.00069 0.00132
Br39 -0.00349 0.00489 0.00466
Br40 -0.00035 -0.00031 0.00137
Br41 -0.02200 -0.03735 0.08287
Br42 -0.00001 0.00027 0.00147
Pb1 0.00001 0.00087 0.00112
Pb2 -0.00005 0.00022 0.00049
Pb3 -0.00011 0.00053 0.00031
Pb4 -0.00002 -0.00044 0.00064
Pb5 -0.00022 -0.00122 -0.00044
Pb6 0.00001 0.00082 0.00016

Br42 moved by 0.01500 -0.00001 0.00005; energy -229502.542833
B1 0.00037 -0.00037 -0.00117
B2 -0.00039 0.00008 0.00016
B3 -0.00134 0.00106 0.00002
B4 0.00048 -0.00010 0.00004
B5 -0.00240 0.00103 -0.00184
B6 0.00096 0.00102 -0.00040
Cu1 0.00040 -0.00056 -0.00005
Cu2 0.00053 -0.00008 0.00001
Cu3 0.00008 -0.00042 0.00013
Cu4 -0.00022 0.00069 -0.00034
Cu5 0.00011 0.00023 -0.00015
Cu6 0.00021 -0.00009 -0.00054
Br1 0.00005 -0.00042 0.00005
Br2 0.00071 0.00036 0.00045
Br3 -0.00103 -0.00079 0.00046
Br4 -0.00017 -0.00119 0.00057
Br5 0.00058 -0.00075 -0.00120
Br6 0.00108 -0.00032 0.00049
Br7 0.00001 -0.00046 0.00091
Br8 0.00041 0.00002 0.00058
Br9 0.01026 -0.00060 -0.00101
Br10 0.00319 -0.00116 -0.00018
Br11 -0.00033 -0.00031 0.00091
Br12 0.00066 -0.00039 -0.00155
Br13 0.00006 -0.00128 0.00098
Br14 0.00046 0.00043 -0.00035
Br15 -0.00017 0.00031 -0.00047
Br16 -0.00018 0.00051 -0.00043
Br17 0.00056 -0.00002 0.00065
Br18 0.00004 0.00109 -0.00102
Br19 -0.00025 0.00117 -0.00039
Br20 -0.00055 0.00041 0.00025
Br21 -0.00006 -0.00198 0.00006
Br22 -0.00062 -0.00004 -0.00062
Br23 0.00045 0.00044 -0.00052
Br24 -0.00056 -0.00063 0.00087
Br25 -0.00081 0.00031 0.00170
Br26 0.00036 0.00148 -0.00159
Br27 -0.00023 0.00054 0.00148
Br28 0.00026 -0.00002 -0.00044
Br29 -0.00044 -0.00196 0.00003
Br30 -0.00051 -0.00078 0.00043
Br31 0.00004 -0.00001 -0.00020
Br32 0.00335 0.00118 -0.00112
Br33 -0.00007 -0.00008 -0.00019
Br34 0.00027 -0.00117 0.00076
Br35 0.00055 -0.00003 0.00095
Br36 0.00032 0.00013 0.00019
Br37 0.00052 0.00291 -0.00094
Br38 0.00014 0.00109 0.00124
Br39 0.00023 0.00055 -0.00018
Br40 -0.00026 -0.00073 0.00033
Br41 0.00047 -0.00108 0.00007
Br42 -0.02169 -0.00021 0.00091
Pb1 0.00286 0.00085 0.00177
Pb2 -0.00006 0.00036 0.00017
Pb3 -0.00008 0.00048 0.00014
Pb4 0.00037 -0.00058 0.00031
Pb5 -0.00023 -0.00113 -0.00105
Pb6 0.00127 0.00101 -0.00014

Br42 moved by -0.01500 0.00001 -0.00005; energy -229502.542833
B1 0.00032 -0.00045 -0.00112
B2 -0.00039 0.00011 0.00025
B3 -0.00134 0.00104 0.00001
B4 0.00051 -0.00016 -0.00004
B5 -0.00237 0.00106 -0.00186
B6 0.00137 0.00104 -0.00036
Cu1 0.00040 -0.00056 -0.00004
Cu2 0.00052 -0.00007 0.00002
Cu3 0.00008 -0.00042 0.00014
Cu4 -0.00022 0.00068 -0.00034
Cu5 0.00011 0.00023 -0.00015
Cu6 0.00021 -0.00009 -0.00054
Br1 -0.00009 -0.00041 -0.00003
Br2 0.00063 0.00035 0.00038
Br3 -0.00097 -0.00081 0.00059
Br4 -0.00017 -0.00117 0.00059
Br5 0.00059 -0.00075 -0.00121
Br6 0.00096 -0.00028 0.00045
Br7 -0.00022 -0.00037 0.00081
Br8 0.00042 0.00000 0.00057
Br9 -0.01086 -0.00066 -0.00102
Br10 -0.00301 -0.00136 -0.00021
Br11 -0.00033 -0.00031 0.00091
Br12 0.00066 -0.00040 -0.00154
Br13 0.00006 -0.00128 0.00098
Br14 0.00022 0.00058 -0.00031
Br15 -0.00018 0.00033 -0.00043
Br16 -0.00018 0.00055 -0.00040
Br17 0.00053 0.00000 0.00060
Br18 0.00103 0.00104 -0.00073
Br19 -0.00025 0.00117 -0.00039
Br20 -0.00051 0.00041 0.00023
Br21 -0.00006 -0.00198 0.00006
Br22 -0.00064 -0.00003 -0.00062
Br23 0.00053 0.00045 -0.00049
Br24 -0.00066 -0.00052 0.00084
Br25 -0.00081 0.00031 0.00170
Br26 0.00036 0.00149 -0.00159
Br27 -0.00023 0.00055 0.00149
Br28 0.00002 0.00061 -0.00073
Br29 -0.00059 -0.00184 -0.00049
Br30 -0.00054 -0.00088 0.00042
Br31 0.00004 -0.00001 -0.00019
Br32 -0.00311 0.00100 -0.00117
Br33 -0.00007 -0.00008 -0.00018
Br34 0.00027 -0.00116 0.00076
Br35 0.00050 -0.00009 0.00098
Br36 0.00032 0.00013 0.00019
Br37 0.00049 0.00288 -0.00098
Br38 -0.00056 0.00000 0.00172
Br39 0.00023 0.00056 -0.00018
Br40 -0.00027 -0.00073 0.00033
Br41 0.00047 -0.00109 0.00007
Br42 0.02168 0.00064 0.00143
Pb1 -0.00284 0.00090 0.00092
Pb2 -0.00004 0.00016 0.00017
Pb3 -0.00013 0.00035 0.00007
Pb4 -0.00042 -0.00016 0.00034
Pb5 -0.00020 -0.00101 -0.00082
Pb6 -0.00125 0.00052 0.00017

Br42 moved by -0.00057 0.01499 -0.00004; energy -229502.542642
B1 0.00001 -0.00058 -0.00175
B2 0.00054 0.00137 0.00352
B3 -0.00160 0.00062 0.00026
B4 0.00059 -0.00152 -0.00113
B5 -0.00271 0.00139 -0.00083
B6 0.00005 0.00139 -0.00135
Cu1 0.00034 -0.00042 0.00000
Cu2 0.00041 0.00013 0.00021
Cu3 0.00001 -0.00041 0.00037
Cu4 -0.00021 0.00047 -0.00028
Cu5 0.00016 0.00005 -0.00021
Cu6 0.00024 -0.00015 -0.00060
Br1 -0.00029 -0.00080 -0.00361
Br2 0.00079 0.00002 -0.00014
Br3 -0.00031 -0.00136 0.00141
Br4 -0.00018 -0.00057 0.00096
Br5 0.00068 -0.00073 -0.00133
Br6 0.00103 -0.00066 0.00019
Br7 0.00005 -0.00025 0.00107
Br8 0.00051 0.00010 0.00037
Br9 -0.00088 -0.00181 -0.00213
Br10 0.00004 0.00142 0.00599
Br11 -0.00028 -0.00038 0.00083
Br12 0.00069 -0.00047 -0.00158
Br13 0.00007 -0.00130 0.00093
Br14 0.00005 0.00643 0.00116
Br15 -0.00045 0.00057 0.00000
Br16 -0.00013 0.00140 0.00006
Br17 -0.00022 0.00044 -0.00060
Br18 0.00034 0.00136 0.00227
Br19 -0.00027 0.00122 -0.00037
Br20 -0.00049 0.00043 0.00036
Br21 -0.00007 -0.00197 -0.00031
Br22 -0.00045 -0.00016 -0.00031
Br23 0.00047 0.00094 0.00045
Br24 -0.00067 0.00244 0.00115
Br25 -0.00080 0.00032 0.00165
Br26 0.00041 0.00155 -0.00177
Br27 -0.00024 0.00063 0.00150
Br28 0.00006 0.00655 -0.00256
Br29 -0.00013 -0.00103 0.00111
Br30 -0.00036 -0.00131 0.00043
Br31 0.00015 0.00024 -0.00022
Br32 -0.00010 0.00025 -0.00565
Br33 -0.00009 -0.00012 -0.00015
Br34 0.00033 -0.00086 0.00083
Br35 0.00076 -0.00016 0.00083
Br36 0.00052 0.00035 -0.00005
Br37 0.00050 0.00300 -0.00182
Br38 0.00030 0.00507 -0.00094
Br39 0.00021 0.00062 -0.00017
Br40 -0.00030 -0.00068 0.00039
Br41 0.00050 -0.00111 0.00005
Br42 0.00036 -0.04771 0.00652
Pb1 0.00001 0.01002 0.00451
Pb2 0.00004 -0.00444 0.00012
Pb3 -0.00004 -0.00236 -0.00229
Pb4 -0.00009 -0.00223 -0.00208
Pb5 -0.00006 -0.00473 0.00133
Pb6 0.00023 0.02946 -0.00659

Br42 moved by 0.00057 -0.01499 0.00004; energy -229502.542643
B1 0.00068 -0.00020 -0.00049
B2 -0.00131 -0.00116 -0.00306
B3 -0.00107 0.00147 -0.00025
B4 0.00040 0.00126 0.00115
B5 -0.00210 0.00068 -0.00280
B6 0.00229 0.00066 0.00059
Cu1 0.00046 -0.00070 -0.00009
Cu2 0.00064 -0.00029 -0.00018
Cu3 0.00014 -0.00043 -0.00009
Cu4 -0.00022 0.00089 -0.00040
Cu5 0.00006 0.00041 -0.00009
Cu6 0.00019 -0.00003 -0.00048
Br1 0.00025 -0.00004 0.00357
Br2 0.00055 0.00068 0.00096
Br3 -0.00169 -0.00023 -0.00036
Br4 -0.00016 -0.00179 0.00019
Br5 0.00049 -0.00078 -0.00109
Br6 0.00102 0.00006 0.00076
Br7 -0.00026 -0.00058 0.00061
Br8 0.00035 -0.00006 0.00075
Br9 0.00028 0.00040 -0.00006
Br10 0.00013 -0.00397 -0.00626
Br11 -0.00038 -0.00023 0.00099
Br12 0.00063 -0.00031 -0.00152
Br13 0.00005 -0.00126 0.00103
Br14 0.00063 -0.00536 -0.00177
Br15 0.00010 0.00007 -0.00091
Br16 -0.00022 -0.00034 -0.00090
Br17 0.00129 -0.00046 0.00184
Br18 0.00074 0.00079 -0.00407
Br19 -0.00022 0.00111 -0.00041
Br20 -0.00056 0.00036 0.00011
Br21 -0.00006 -0.00199 0.00043
Br22 -0.00081 0.00009 -0.00093
Br23 0.00051 -0.00005 -0.00144
Br24 -0.00055 -0.00360 0.00059
Br25 -0.00081 0.00030 0.00174
Br26 0.00032 0.00141 -0.00142
Br27 -0.00021 0.00045 0.00147
Br28 0.00022 -0.00607 0.00146
Br29 -0.00091 -0.00277 -0.00160
Br30 -0.00069 -0.00034 0.00041
Br31 -0.00006 -0.00025 -0.00017
Br32 0.00033 0.00179 0.00343
Br33 -0.00005 -0.00004 -0.00022
Br34 0.00021 -0.00147 0.00069
Br35 0.00030 0.00003 0.00102
Br36 0.00012 -0.00009 0.00043
Br37 0.00051 0.00281 -0.00007
Br38 -0.00074 -0.00403 0.00398
Br39 0.00025 0.00048 -0.00020
Br40 -0.00023 -0.00079 0.00026
Br41 0.00045 -0.00105 0.00009
Br42 -0.00036 0.04647 -0.00265
Pb1 -0.00001 -0.00815 -0.00247
Pb2 -0.00014 0.00497 0.00022
Pb3 -0.00018 0.00324 0.00243
Pb4 0.00005 0.00122 0.00265
Pb5 -0.00038 0.00257 -0.00327
Pb6 -0.00018 -0.02576 0.00584

Br42 moved by -0.00027 -0.00364 0.01455; energy -229502.542683
B1 0.00030 -0.00136 -0.00266
B2 -0.00123 0.00027 -0.00187
B3 -0.00120 0.00154 0.00024
B4 0.00052 0.00027 0.00024
B5 -0.00123 0.00181 -0.00386
B6 0.00011 -0.00037 -0.00212
Cu1 0.00048 -0.00048 -0.00038
Cu2 0.00061 0.00012 -0.00041
Cu3 0.00019 -0.00028 -0.00035
Cu4 -0.00010 0.00076 -0.00067
Cu5 0.00020 0.00013 -0.00040
Cu6 0.00031 -0.00019 -0.00079
Br1 0.00017 -0.00038 0.00215
Br2 0.00072 0.00018 0.00060
Br3 -0.00067 -0.00098 0.00098
Br4 -0.00018 -0.00150 0.00010
Br5 0.00050 -0.00086 -0.00105
Br6 0.00094 -0.00079 0.00059
Br7 0.00009 -0.00031 0.00173
Br8 -0.00034 -0.00079 0.00150
Br9 -0.00023 0.00435 0.00609
Br10 0.00005 0.00389 -0.00561
Br11 -0.00037 -0.00036 0.00109
Br12 0.00064 -0.00044 -0.00135
Br13 0.00000 -0.00140 0.00116
Br14 0.00055 -0.00261 -0.00217
Br15 -0.00014 0.00023 -0.00046
Br16 -0.00016 0.00039 -0.00056
Br17 0.00115 -0.00060 0.00149
Br18 0.00057 0.00084 -0.00194
Br19 -0.00028 0.00120 -0.00032
Br20 -0.00071 0.00130 0.00069
Br21 -0.00005 -0.00207 0.00005
Br22 -0.00069 0.00000 -0.00061
Br23 0.00049 0.00034 -0.00136
Br24 -0.00057 -0.00100 -0.00009
Br25 -0.00088 0.00027 0.00193
Br26 0.00031 0.00141 -0.00134
Br27 -0.00026 0.00054 0.00162
Br28 0.00015 0.00029 -0.00160
Br29 0.00039 -0.00095 0.00307
Br30 -0.00057 0.00042 0.00110
Br31 -0.00001 -0.00017 -0.00023
Br32 -0.00006 -0.00434 0.00307
Br33 -0.00013 -0.00010 -0.00006
Br34 0.00022 -0.00137 0.00057
Br35 0.00025 0.00004 0.00287
Br36 0.00021 -0.00005 0.00019
Br37 0.00050 0.00251 -0.00148
Br38 -0.00059 -0.00283 0.00062
Br39 0.00019 0.00060 -0.00005
Br40 -0.00031 -0.00068 0.00045
Br41 0.00047 -0.00107 0.00015
Br42 0.00040 0.01567 -0.04059
Pb1 0.00004 -0.00569 0.02123
Pb2 -0.00005 0.00178 0.00093
Pb3 -0.00009 -0.00016 0.00280
Pb4 -0.00007 -0.00183 0.00391
Pb5 -0.00029 0.00073 0.00004
Pb6 -0.00021 -0.00588 0.01113

Br42 moved by 0.00027 0.00364 -0.01455; energy -229502.542642
B1 0.00039 0.00055 0.00039
B2 0.00045 -0.00009 0.00228
B3 -0.00148 0.00056 -0.00020
B4 0.00048 -0.00054 -0.00025
B5 -0.00354 0.00030 0.00020
B6 0.00224 0.00243 0.00135
Cu1 0.00032 -0.00064 0.00029
Cu2 0.00044 -0.00027 0.00045
Cu3 -0.00004 -0.00057 0.00062
Cu4 -0.00034 0.00061 -0.00001
Cu5 0.00002 0.00033 0.00010
Cu6 0.00012 0.00001 -0.00029
Br1 -0.00021 -0.00045 -0.00213
Br2 0.00062 0.00053 0.00023
Br3 -0.00133 -0.00062 0.00007
Br4 -0.00017 -0.00086 0.00106
Br5 0.00067 -0.00064 -0.00137
Br6 0.00111 0.00017 0.00034
Br7 -0.00030 -0.00052 -0.00003
Br8 0.00117 0.00082 -0.00036
Br9 -0.00037 -0.00561 -0.00805
Br10 0.00014 -0.00655 0.00519
Br11 -0.00029 -0.00025 0.00074
Br12 0.00067 -0.00034 -0.00175
Br13 0.00011 -0.00116 0.00081
Br14 0.00013 0.00365 0.00152
Br15 -0.00021 0.00041 -0.00043
Br16 -0.00020 0.00067 -0.00027
Br17 -0.00008 0.00058 -0.00024
Br18 0.00050 0.00129 0.00020
Br19 -0.00022 0.00113 -0.00046
Br20 -0.00035 -0.00049 -0.00021
Br21 -0.00007 -0.00190 0.00005
Br22 -0.00058 -0.00006 -0.00063
Br23 0.00049 0.00055 0.00034
Br24 -0.00065 -0.00014 0.00182
Br25 -0.00073 0.00036 0.00146
Br26 0.00041 0.00156 -0.00186
Br27 -0.00019 0.00055 0.00136
Br28 0.00014 0.00032 0.00043
Br29 -0.00145 -0.00289 -0.00365
Br30 -0.00048 -0.00209 -0.00026
Br31 0.00010 0.00016 -0.00015
Br32 0.00030 0.00660 -0.00541
Br33 -0.00002 -0.00006 -0.00031
Br34 0.00032 -0.00097 0.00094
Br35 0.00080 -0.00016 -0.00099
Br36 0.00043 0.00031 0.00018
Br37 0.00051 0.00329 -0.00045
Br38 0.00015 0.00393 0.00234
Br39 0.00027 0.00051 -0.00031
Br40 -0.00022 -0.00080 0.00020
Br41 0.00048 -0.00110 -0.00001
Br42 -0.00039 -0.01585 0.04314
Pb1 -0.00004 0.00758 -0.01838
Pb2 -0.00005 -0.00127 -0.00060
Pb3 -0.00013 0.00100 -0.00259
Pb4 0.00002 0.00107 -0.00329
Pb5 -0.00014 -0.00289 -0.00190
Pb6 0.00025 0.00796 -0.01126

Pb1 moved by 0.01500 -0.00001 0.00005; energy -229502.542767
B1 0.00029 -0.00049 -0.00110
B2 -0.00037 0.00009 0.00025
B3 -0.00135 0.00104 0.00004
B4 0.00050 -0.00015 -0.00002
B5 -0.00213 0.00131 -0.00193
B6 0.00124 0.00105 -0.00035
Cu1 0.00040 -0.00056 -0.00004
Cu2 0.00052 -0.00008 0.00002
Cu3 0.00007 -0.00042 0.00014
Cu4 -0.00022 0.00068 -0.00034
Cu5 0.00011 0.00022 -0.00015
Cu6 0.00021 -0.00009 -0.00054
Br1 -0.00003 -0.00042 -0.00003
Br2 0.00066 0.00036 0.00041
Br3 -0.00100 -0.00080 0.00054
Br4 -0.00017 -0.00116 0.00058
Br5 0.00059 -0.00075 -0.00121
Br6 0.00086 -0.00020 0.00048
Br7 -0.00035 -0.00038 0.00076
Br8 0.00050 0.00001 0.00038
Br9 0.02611 -0.00007 0.00024
Br10 0.00132 -0.00109 -0.00032
Br11 -0.00033 -0.00031 0.00091
Br12 0.00066 -0.00039 -0.00155
Br13 0.00006 -0.00128 0.00097
Br14 0.00034 0.00069 -0.00035
Br15 -0.00018 0.00033 -0.00044
Br16 -0.00018 0.00054 -0.00041
Br17 0.00053 0.00000 0.00061
Br18 0.00068 0.00107 -0.00083
Br19 -0.00025 0.00117 -0.00039
Br20 -0.00050 0.00041 0.00023
Br21 -0.00006 -0.00198 0.00003
Br22 -0.00065 -0.00003 -0.00062
Br23 0.00043 0.00046 -0.00049
Br24 -0.00062 -0.00050 0.00088
Br25 -0.00081 0.00031 0.00169
Br26 0.00036 0.00148 -0.00160
Br27 -0.00023 0.00054 0.00149
Br28 0.00017 0.00038 -0.00054
Br29 -0.00062 -0.00189 -0.00031
Br30 -0.00053 -0.00086 0.00041
Br31 0.00004 0.00000 -0.00019
Br32 -0.00021 0.00102 -0.00115
Br33 -0.00007 -0.00008 -0.00019
Br34 0.00027 -0.00116 0.00076
Br35 0.00004 -0.00070 0.00120
Br36 0.00033 0.00014 0.00017
Br37 0.00053 0.00289 -0.00098
Br38 0.00017 0.00056 0.00151
Br39 0.00023 0.00056 -0.00018
Br40 -0.00027 -0.00073 0.00033
Br41 0.00047 -0.00108 0.00007
Br42 0.00284 0.00037 0.00159
Pb1 -0.03046 0.00033 -0.00019
Pb2 -0.00003 0.00013 0.00015
Pb3 0.00007 0.00030 0.00005
Pb4 -0.00015 -0.00027 0.00022
Pb5 -0.00005 -0.00127 -0.00084
Pb6 0.00022 0.00078 0.00017

Pb1 moved by -0.01500 0.00001 -0.00005; energy -229502.542767
B1 0.00039 -0.00030 -0.00115
B2 -0.00040 0.00010 0.00018
B3 -0.00132 0.00106 -0.00002
B4 0.00049 -0.00011 0.00003
B5 -0.00263 0.00070 -0.00178
B6 0.00110 0.00100 -0.00041
Cu1 0.00040 -0.00056 -0.00005
Cu2 0.00053 -0.00008 0.00001
Cu3 0.00008 -0.00043 0.00013
Cu4 -0.00022 0.00068 -0.00034
Cu5 0.00011 0.00023 -0.00015
Cu6 0.00021 -0.00009 -0.00055
Br1 -0.00001 -0.00041 0.00003
Br2 0.00068 0.00035 0.00042
Br3 -0.00101 -0.00080 0.00051
Br4 -0.00018 -0.00119 0.00056
Br5 0.00058 -0.00075 -0.00121
Br6 0.00119 -0.00038 0.00048
Br7 0.00014 -0.00044 0.00094
Br8 0.00032 0.00003 0.00077
Br9 -0.02670 -0.00041 -0.00067
Br10 -0.00115 -0.00155 -0.00008
Br11 -0.00033 -0.00031 0.00092
Br12 0.00066 -0.00039 -0.00154
Br13 0.00005 -0.00128 0.00098
Br14 0.00035 0.00035 -0.00030
Br15 -0.00017 0.00031 -0.00046
Br16 -0.00018 0.00052 -0.00042
Br17 0.00055 -0.00002 0.00064
Br18 0.00040 0.00106 -0.00093
Br19 -0.00025 0.00117 -0.00039
Br20 -0.00055 0.00038 0.00025
Br21 -0.00007 -0.00198 0.00009
Br22 -0.00061 -0.00004 -0.00062
Br23 0.00055 0.00043 -0.00050
Br24 -0.00060 -0.00064 0.00083
Br25 -0.00081 0.00031 0.00169
Br26 0.00036 0.00148 -0.00159
Br27 -0.00023 0.00054 0.00148
Br28 0.00012 0.00022 -0.00063
Br29 -0.00042 -0.00190 -0.00016
Br30 -0.00052 -0.00079 0.00044
Br31 0.00004 -0.00001 -0.00020
Br32 0.00044 0.00106 -0.00107
Br33 -0.00007 -0.00008 -0.00018
Br34 0.00027 -0.00117 0.00076
Br35 0.00100 0.00060 0.00074
Br36 0.00031 0.00012 0.00020
Br37 0.00048 0.00291 -0.00093
Br38 -0.00059 0.00050 0.00143
Br39 0.00023 0.00055 -0.00018
Br40 -0.00026 -0.00074 0.00033
Br41 0.00047 -0.00109 0.00007
Br42 -0.00287 0.00011 0.00119
Pb1 0.03047 0.00072 0.00085
Pb2 -0.00006 0.00038 0.00020
Pb3 -0.00028 0.00052 0.00011
Pb4 0.00010 -0.00055 0.00044
Pb5 -0.00038 -0.00086 -0.00107
Pb6 -0.00019 0.00095 -0.00015

Pb1 moved by -0.00057 0.01499 -0.00004; energy -229502.542577
B1 0.00184 0.00071 0.00277
B2 -0.00095 0.00003 -0.00138
B3 -0.00069 0.00256 -0.00003
B4 0.00040 0.00082 0.00078
B5 0.00017 -0.00634 -0.00996
B6 0.00162 0.00044 -0.00017
Cu1 0.00043 -0.00041 -0.00019
Cu2 0.00062 -0.00017 -0.00028
Cu3 0.00023 -0.00074 -0.00008
Cu4 -0.00020 0.00059 -0.00029
Cu5 0.00003 0.00041 0.00001
Cu6 0.00014 0.00017 -0.00049
Br1 0.00016 -0.00021 0.00107
Br2 0.00067 0.00035 0.00067
Br3 -0.00134 -0.00050 0.00011
Br4 -0.00017 -0.00168 0.00070
Br5 0.00052 -0.00070 -0.00111
Br6 0.00123 0.00317 0.00228
Br7 -0.00103 -0.00006 -0.00044
Br8 -0.00072 -0.00003 0.00277
Br9 -0.00101 0.01708 0.02539
Br10 0.00035 0.02838 -0.00111
Br11 -0.00039 -0.00036 0.00109
Br12 0.00065 -0.00039 -0.00148
Br13 -0.00004 -0.00123 0.00110
Br14 0.00026 -0.00323 0.00065
Br15 0.00003 0.00012 -0.00067
Br16 -0.00020 -0.00011 -0.00074
Br17 0.00091 -0.00036 0.00122
Br18 0.00053 0.00008 -0.00301
Br19 -0.00025 0.00116 -0.00042
Br20 -0.00055 -0.00052 -0.00067
Br21 -0.00001 -0.00215 0.00040
Br22 -0.00125 0.00049 -0.00183
Br23 0.00056 -0.00041 -0.00175
Br24 -0.00051 -0.00529 0.00130
Br25 -0.00083 0.00044 0.00170
Br26 0.00032 0.00157 -0.00149
Br27 -0.00017 0.00052 0.00136
Br28 0.00023 -0.00249 -0.00186
Br29 -0.00061 -0.00190 -0.00047
Br30 -0.00064 -0.00031 0.00055
Br31 -0.00003 -0.00017 -0.00019
Br32 0.00025 0.00421 0.00244
Br33 -0.00005 -0.00017 -0.00019
Br34 0.00003 -0.00208 0.00038
Br35 -0.00110 0.00601 0.00431
Br36 -0.00012 -0.00045 0.00070
Br37 0.00054 0.00210 -0.00081
Br38 -0.00040 -0.00174 -0.00045
Br39 0.00028 0.00045 -0.00026
Br40 -0.00024 -0.00083 0.00027
Br41 0.00047 -0.00116 0.00010
Br42 -0.00012 0.00930 -0.00302
Pb1 0.00100 -0.05701 -0.01285
Pb2 -0.00019 0.00481 -0.00039
Pb3 -0.00031 0.00837 0.00199
Pb4 0.00004 0.00061 0.00743
Pb5 -0.00036 0.00659 -0.00197
Pb6 -0.00001 -0.00834 -0.01352

Pb1 moved by 0.00057 -0.01499 0.00004; energy -229502.542558
B1 -0.00115 -0.00153 -0.00505
B2 0.00017 0.00016 0.00182
B3 -0.00199 -0.00046 0.00007
B4 0.00059 -0.00109 -0.00079
B5 -0.00497 0.00852 0.00635
B6 0.00073 0.00164 -0.00058
Cu1 0.00037 -0.00072 0.00010
Cu2 0.00042 0.00002 0.00031
Cu3 -0.00008 -0.00010 0.00035
Cu4 -0.00023 0.00077 -0.00040
Cu5 0.00019 0.00004 -0.00032
Cu6 0.00028 -0.00035 -0.00060
Br1 -0.00020 -0.00062 -0.00107
Br2 0.00068 0.00035 0.00016
Br3 -0.00066 -0.00110 0.00094
Br4 -0.00018 -0.00067 0.00046
Br5 0.00065 -0.00080 -0.00131
Br6 0.00081 -0.00382 -0.00136
Br7 0.00082 -0.00076 0.00215
Br8 0.00156 0.00005 -0.00165
Br9 0.00034 -0.01870 -0.02733
Br10 -0.00017 -0.02863 0.00000
Br11 -0.00027 -0.00025 0.00073
Br12 0.00066 -0.00040 -0.00161
Br13 0.00016 -0.00134 0.00086
Br14 0.00042 0.00430 -0.00129
Br15 -0.00038 0.00052 -0.00022
Br16 -0.00016 0.00117 -0.00009
Br17 0.00017 0.00034 0.00003
Br18 0.00054 0.00206 0.00128
Br19 -0.00025 0.00117 -0.00036
Br20 -0.00051 0.00134 0.00116
Br21 -0.00011 -0.00181 -0.00030
Br22 -0.00002 -0.00055 0.00059
Br23 0.00042 0.00130 0.00075
Br24 -0.00071 0.00418 0.00042
Br25 -0.00078 0.00019 0.00169
Br26 0.00041 0.00140 -0.00171
Br27 -0.00028 0.00056 0.00161
Br28 0.00006 0.00308 0.00072
Br29 -0.00044 -0.00190 0.00001
Br30 -0.00041 -0.00137 0.00029
Br31 0.00011 0.00015 -0.00019
Br32 -0.00002 -0.00210 -0.00463
Br33 -0.00009 0.00001 -0.00018
Br34 0.00052 -0.00025 0.00113
Br35 0.00218 -0.00625 -0.00234
Br36 0.00076 0.00072 -0.00034
Br37 0.00046 0.00370 -0.00112
Br38 -0.00001 0.00264 0.00339
Br39 0.00018 0.00065 -0.00010
Br40 -0.00029 -0.00064 0.00038
Br41 0.00048 -0.00100 0.00004
Br42 0.00011 -0.00881 0.00625
Pb1 -0.00095 0.05716 0.01532
Pb2 0.00009 -0.00433 0.00073
Pb3 0.00009 -0.00757 -0.00182
Pb4 -0.00009 -0.00134 -0.00690
Pb5 -0.00007 -0.00884 0.00011
Pb6 0.00004 0.00987 0.01346

Pb1 moved by -0.00027 -0.00364 0.01455; energy -229502.542412
B1 -0.00033 0.00152 0.00076
B2 0.00081 -0.00039 0.00295
B3 -0.00140 -0.00105 -0.00212
B4 0.00002 -0.00021 0.00102
B5 -0.00635 0.00186 0.00821
B6 0.00251 0.00248 0.00335
Cu1 0.00033 -0.00108 0.00056
Cu2 0.00042 -0.00066 0.00090
Cu3 -0.00024 -0.00044 0.00115
Cu4 -0.00054 0.00090 0.00033
Cu5 -0.00008 0.00052 0.00032
Cu6 0.00009 -0.00007 -0.00011
Br1 -0.00035 -0.00052 -0.00227
Br2 0.00060 0.00053 0.00019
Br3 -0.00156 -0.00026 -0.00040
Br4 -0.00017 -0.00093 0.00061
Br5 0.00071 -0.00059 -0.00150
Br6 0.00110 -0.00047 -0.00048
Br7 -0.00023 0.00010 -0.00055
Br8 0.00274 0.00212 -0.00300
Br9 -0.00090 0.01904 0.04311
Br10 -0.00021 -0.01399 0.00963
Br11 -0.00026 -0.00003 0.00052
Br12 0.00065 -0.00019 -0.00192
Br13 0.00026 -0.00105 0.00055
Br14 0.00025 0.00352 0.00095
Br15 0.00005 0.00026 -0.00125
Br16 -0.00021 0.00034 -0.00052
Br17 -0.00026 0.00085 -0.00042
Br18 0.00056 0.00077 -0.00105
Br19 -0.00014 0.00101 -0.00057
Br20 -0.00006 -0.00154 -0.00059
Br21 -0.00029 -0.00151 0.00125
Br22 -0.00008 -0.00051 0.00004
Br23 0.00042 0.00074 0.00210
Br24 -0.00063 0.00070 0.00149
Br25 -0.00060 0.00028 0.00117
Br26 0.00047 0.00149 -0.00208
Br27 -0.00018 0.00045 0.00128
Br28 0.00015 -0.00139 0.00194
Br29 -0.00139 -0.00243 -0.00201
Br30 -0.00041 -0.00208 -0.00042
Br31 0.00029 0.00040 -0.00045
Br32 0.00012 0.00179 -0.00306
Br33 0.00001 0.00009 -0.00043
Br34 0.00055 -0.00017 0.00166
Br35 0.00194 -0.00501 -0.00328
Br36 0.00040 0.00050 0.00046
Br37 0.00052 0.00422 0.00193
Br38 -0.00015 -0.00123 0.00518
Br39 0.00028 0.00045 -0.00035
Br40 -0.00016 -0.00084 0.00004
Br41 0.00044 -0.00099 -0.00002
Br42 0.00029 0.00144 0.02290
Pb1 0.00039 0.00027 -0.08085
Pb2 -0.00004 -0.00143 0.00019
Pb3 0.00008 -0.00282 -0.00605
Pb4 -0.00011 0.00664 -0.00072
Pb5 -0.00020 -0.00143 -0.00632
Pb6 0.00015 -0.00998 0.00603

Pb1 moved by 0.00027 0.00364 -0.01455; energy -229502.542387
B1 0.00101 -0.00233 -0.00306
B2 -0.00158 0.00058 -0.00251
B3 -0.00128 0.00312 0.00214
B4 0.00096 -0.00005 -0.00101
B5 0.00154 0.00027 -0.01175
B6 -0.00016 -0.00041 -0.00409
Cu1 0.00047 -0.00004 -0.00065
Cu2 0.00063 0.00051 -0.00086
Cu3 0.00039 -0.00040 -0.00087
Cu4 0.00010 0.00047 -0.00101
Cu5 0.00030 -0.00007 -0.00062
Cu6 0.00035 -0.00011 -0.00097
Br1 0.00031 -0.00032 0.00227
Br2 0.00075 0.00018 0.00064
Br3 -0.00044 -0.00133 0.00144
Br4 -0.00018 -0.00142 0.00054
Br5 0.00046 -0.00092 -0.00092
Br6 0.00095 -0.00017 0.00140
Br7 0.00002 -0.00094 0.00226
Br8 -0.00190 -0.00210 0.00411
Br9 0.00026 -0.01960 -0.04457
Br10 0.00038 0.01197 -0.01010
Br11 -0.00040 -0.00057 0.00130
Br12 0.00066 -0.00059 -0.00118
Br13 -0.00014 -0.00152 0.00140
Br14 0.00044 -0.00248 -0.00161
Br15 -0.00039 0.00037 0.00034
Br16 -0.00015 0.00071 -0.00031
Br17 0.00133 -0.00087 0.00167
Br18 0.00052 0.00135 -0.00071
Br19 -0.00036 0.00132 -0.00021
Br20 -0.00099 0.00236 0.00108
Br21 0.00016 -0.00244 -0.00113
Br22 -0.00118 0.00044 -0.00127
Br23 0.00057 0.00015 -0.00310
Br24 -0.00059 -0.00183 0.00022
Br25 -0.00101 0.00035 0.00222
Br26 0.00025 0.00148 -0.00111
Br27 -0.00027 0.00063 0.00170
Br28 0.00014 0.00197 -0.00309
Br29 0.00034 -0.00136 0.00154
Br30 -0.00064 0.00042 0.00126
Br31 -0.00020 -0.00041 0.00006
Br32 0.00011 0.00030 0.00085
Br33 -0.00015 -0.00025 0.00006
Br34 0.00000 -0.00215 -0.00014
Br35 -0.00086 0.00473 0.00528
Br36 0.00024 -0.00024 -0.00009
Br37 0.00049 0.00159 -0.00382
Br38 -0.00028 0.00236 -0.00222
Br39 0.00018 0.00066 -0.00001
Br40 -0.00037 -0.00063 0.00061
Br41 0.00051 -0.00117 0.00017
Br42 -0.00030 -0.00107 -0.02065
Pb1 -0.00034 0.00039 0.08303
Pb2 -0.00006 0.00194 0.00016
Pb3 -0.00030 0.00363 0.00624
Pb4 0.00006 -0.00740 0.00136
Pb5 -0.00023 -0.00072 0.00439
Pb6 -0.00011 0.01167 -0.00607

Pb2 moved by 0.01500 -0.00001 0.00005; energy -229502.542762
B1 0.00036 -0.00041 -0.00110
B2 -0.00042 0.00000 0.00021
B3 -0.00124 0.00108 0.00004
B4 0.00062 0.00022 -0.00004
B5 -0.00238 0.00102 -0.00186
B6 0.00120 0.00102 -0.00033
Cu1 0.00040 -0.00057 -0.00004
Cu2 0.00053 -0.00009 0.00002
Cu3 0.00008 -0.00042 0.00013
Cu4 -0.00022 0.00069 -0.00034
Cu5 0.00011 0.00024 -0.00014
Cu6 0.00021 -0.00009 -0.00053
Br1 -0.00024 -0.00045 -0.00007
Br2 0.00069 0.00038 0.00041
Br3 -0.00102 -0.00078 0.00050
Br4 0.02680 -0.00109 0.00072
Br5 0.00058 -0.00075 -0.00120
Br6 0.00102 -0.00029 0.00048
Br7 -0.00012 -0.00041 0.00082
Br8 0.00042 0.00001 0.00057
Br9 -0.00029 -0.00064 -0.00103
Br10 0.00008 -0.00114 -0.00022
Br11 -0.00033 -0.00031 0.00091
Br12 0.00066 -0.00039 -0.00155
Br13 0.00006 -0.00128 0.00098
Br14 0.00160 0.00101 -0.00055
Br15 -0.00042 -0.00033 -0.00026
Br16 -0.00042 0.00058 -0.00045
Br17 0.00052 0.00000 0.00062
Br18 0.00057 0.00104 -0.00091
Br19 -0.00025 0.00116 -0.00039
Br20 -0.00053 0.00041 0.00024
Br21 -0.00018 -0.00200 0.00014
Br22 -0.00064 -0.00002 -0.00064
Br23 0.00018 0.00046 -0.00056
Br24 0.00222 -0.00054 0.00092
Br25 -0.00081 0.00031 0.00169
Br26 0.00036 0.00148 -0.00159
Br27 -0.00023 0.00054 0.00148
Br28 0.00051 0.00028 -0.00056
Br29 -0.00053 -0.00190 -0.00028
Br30 -0.00052 -0.00082 0.00042
Br31 0.00013 -0.00004 -0.00036
Br32 0.00007 0.00107 -0.00110
Br33 -0.00007 -0.00008 -0.00019
Br34 0.00026 -0.00118 0.00075
Br35 0.00052 -0.00005 0.00095
Br36 0.00032 0.00013 0.00017
Br37 0.00064 0.00289 -0.00090
Br38 -0.00019 0.00065 0.00154
Br39 0.00023 0.00055 -0.00019
Br40 -0.00026 -0.00073 0.00032
Br41 0.00047 -0.00108 0.00007
Br42 -0.00002 0.00036 0.00158
Pb1 0.00002 0.00077 0.00098
Pb2 -0.03113 0.00005 0.00008
Pb3 0.00007 0.00032 0.00029
Pb4 0.00015 -0.00064 0.00047
Pb5 -0.00033 -0.00088 -0.00108
Pb6 0.00018 0.00066 -0.00003

Pb2 moved by -0.01500 0.00001 -0.00005; energy -229502.542763
B1 0.00033 -0.00041 -0.00118
B2 -0.00034 0.00017 0.00021
B3 -0.00144 0.00102 0.00001
B4 0.00035 -0.00041 0.00008
B5 -0.00239 0.00107 -0.00181
B6 0.00116 0.00104 -0.00040
Cu1 0.00040 -0.00056 -0.00005
Cu2 0.00052 -0.00007 0.00002
Cu3 0.00007 -0.00042 0.00014
Cu4 -0.00022 0.00068 -0.00035
Cu5 0.00011 0.00022 -0.00016
Cu6 0.00021 -0.00009 -0.00055
Br1 0.00019 -0.00039 0.00008
Br2 0.00065 0.00034 0.00042
Br3 -0.00099 -0.00081 0.00054
Br4 -0.02718 -0.00210 -0.00125
Br5 0.00059 -0.00075 -0.00121
Br6 0.00102 -0.00032 0.00046
Br7 -0.00009 -0.00041 0.00088
Br8 0.00042 0.00001 0.00057
Br9 -0.00030 -0.00068 -0.00105
Br10 0.00010 -0.00150 -0.00016
Br11 -0.00033 -0.00031 0.00091
Br12 0.00066 -0.00040 -0.00155
Br13 0.00006 -0.00128 0.00098
Br14 -0.00091 0.00004 -0.00006
Br15 0.00009 0.00095 -0.00069
Br16 0.00006 0.00045 -0.00040
Br17 0.00055 -0.00001 0.00062
Br18 0.00051 0.00109 -0.00084
Br19 -0.00025 0.00117 -0.00039
Br20 -0.00052 0.00040 0.00025
Br21 0.00006 -0.00196 -0.00003
Br22 -0.00062 -0.00004 -0.00060
Br23 0.00080 0.00045 -0.00043
Br24 -0.00345 -0.00057 0.00113
Br25 -0.00081 0.00031 0.00170
Br26 0.00036 0.00148 -0.00160
Br27 -0.00023 0.00055 0.00149
Br28 -0.00024 0.00039 -0.00058
Br29 -0.00052 -0.00190 -0.00021
Br30 -0.00052 -0.00084 0.00042
Br31 -0.00003 0.00002 -0.00003
Br32 0.00017 0.00103 -0.00112
Br33 -0.00007 -0.00008 -0.00018
Br34 0.00028 -0.00116 0.00076
Br35 0.00053 -0.00007 0.00094
Br36 0.00033 0.00014 0.00019
Br37 0.00037 0.00290 -0.00101
Br38 -0.00024 0.00047 0.00144
Br39 0.00023 0.00056 -0.00018
Br40 -0.00027 -0.00073 0.00033
Br41 0.00047 -0.00109 0.00007
Br42 0.00001 0.00016 0.00153
Pb1 -0.00001 0.00105 0.00102
Pb2 0.03109 0.00123 0.00163
Pb3 -0.00029 0.00038 -0.00015
Pb4 -0.00020 -0.00015 0.00017
Pb5 -0.00011 -0.00121 -0.00085
Pb6 -0.00015 0.00094 0.00004

Pb2 moved by -0.00057 0.01499 -0.00004; energy -229502.542584
B1 -0.00025 -0.00050 -0.00265
B2 0.00092 0.00114 0.00420
B3 -0.00182 0.00037 0.00030
B4 0.00279 -0.00757 -0.00695
B5 -0.00244 0.00192 -0.00102
B6 0.00054 0.00236 -0.00057
Cu1 0.00034 -0.00035 -0.00003
Cu2 0.00041 0.00015 0.00016
Cu3 0.00005 -0.00041 0.00026
Cu4 -0.00013 0.00040 -0.00047
Cu5 0.00021 0.00001 -0.00045
Cu6 0.00024 -0.00002 -0.00072
Br1 -0.00082 0.00000 -0.00130
Br2 0.00076 -0.00059 -0.00052
Br3 -0.00053 -0.00137 0.00107
Br4 -0.00058 0.01644 0.02695
Br5 0.00067 -0.00073 -0.00131
Br6 0.00098 -0.00092 0.00010
Br7 0.00012 -0.00016 0.00185
Br8 0.00032 -0.00015 0.00057
Br9 -0.00030 -0.00120 -0.00094
Br10 0.00002 -0.00509 0.00075
Br11 -0.00028 -0.00040 0.00085
Br12 0.00069 -0.00048 -0.00158
Br13 0.00005 -0.00130 0.00095
Br14 0.00067 0.02720 -0.00003
Br15 -0.00160 0.00534 0.00313
Br16 -0.00006 0.00400 0.00103
Br17 -0.00005 0.00053 -0.00058
Br18 0.00057 0.00028 -0.00056
Br19 -0.00032 0.00125 -0.00027
Br20 -0.00050 0.00039 0.00051
Br21 -0.00003 -0.00193 -0.00023
Br22 -0.00027 -0.00037 -0.00005
Br23 0.00052 0.00351 0.00310
Br24 -0.00066 0.00861 -0.00425
Br25 -0.00083 0.00033 0.00174
Br26 0.00039 0.00157 -0.00171
Br27 -0.00026 0.00064 0.00159
Br28 -0.00020 -0.00111 -0.00242
Br29 -0.00051 -0.00200 0.00022
Br30 -0.00034 -0.00167 0.00008
Br31 -0.00090 0.00017 0.00166
Br32 0.00014 0.00016 -0.00231
Br33 -0.00007 -0.00015 -0.00014
Br34 0.00040 -0.00062 0.00087
Br35 0.00073 -0.00022 0.00081
Br36 0.00065 0.00047 -0.00026
Br37 0.00047 0.00186 -0.00325
Br38 -0.00014 -0.00221 0.00019
Br39 0.00020 0.00062 -0.00009
Br40 -0.00033 -0.00072 0.00057
Br41 0.00051 -0.00116 0.00008
Br42 0.00009 -0.00447 0.00195
Pb1 -0.00012 0.00550 0.00041
Pb2 0.00055 -0.05501 -0.01530
Pb3 -0.00018 -0.00848 -0.01349
Pb4 -0.00015 0.00767 -0.00099
Pb5 -0.00010 -0.00010 0.00669
Pb6 -0.00019 0.00858 0.00177

Pb2 moved by 0.00057 -0.01499 0.00004; energy -229502.542568
B1 0.00094 -0.00031 0.00037
B2 -0.00170 -0.00094 -0.00376
B3 -0.00086 0.00171 -0.00027
B4 -0.00178 0.00722 0.00691
B5 -0.00235 0.00018 -0.00262
B6 0.00180 -0.00029 -0.00019
Cu1 0.00046 -0.00077 -0.00006
Cu2 0.00063 -0.00030 -0.00013
Cu3 0.00010 -0.00043 0.00002
Cu4 -0.00031 0.00096 -0.00021
Cu5 0.00001 0.00045 0.00015
Cu6 0.00019 -0.00016 -0.00036
Br1 0.00078 -0.00083 0.00129
Br2 0.00059 0.00129 0.00134
Br3 -0.00147 -0.00023 -0.00002
Br4 0.00032 -0.01848 -0.02592
Br5 0.00050 -0.00077 -0.00111
Br6 0.00107 0.00031 0.00084
Br7 -0.00032 -0.00066 -0.00014
Br8 0.00052 0.00018 0.00056
Br9 -0.00030 -0.00013 -0.00116
Br10 0.00016 0.00243 -0.00113
Br11 -0.00038 -0.00021 0.00097
Br12 0.00062 -0.00030 -0.00152
Br13 0.00006 -0.00126 0.00100
Br14 0.00000 -0.02852 0.00010
Br15 0.00123 -0.00461 -0.00406
Br16 -0.00030 -0.00291 -0.00185
Br17 0.00113 -0.00054 0.00183
Br18 0.00051 0.00185 -0.00118
Br19 -0.00017 0.00108 -0.00051
Br20 -0.00055 0.00042 -0.00002
Br21 -0.00009 -0.00203 0.00034
Br22 -0.00099 0.00031 -0.00119
Br23 0.00046 -0.00264 -0.00411
Br24 -0.00056 -0.00971 0.00584
Br25 -0.00078 0.00029 0.00165
Br26 0.00033 0.00140 -0.00148
Br27 -0.00019 0.00044 0.00139
Br28 0.00046 0.00198 0.00130
Br29 -0.00054 -0.00180 -0.00069
Br30 -0.00070 0.00000 0.00076
Br31 0.00098 -0.00017 -0.00205
Br32 0.00010 0.00194 0.00009
Br33 -0.00007 -0.00001 -0.00022
Br34 0.00014 -0.00170 0.00065
Br35 0.00032 0.00010 0.00107
Br36 -0.00001 -0.00021 0.00063
Br37 0.00054 0.00392 0.00130
Br38 -0.00029 0.00334 0.00276
Br39 0.00026 0.00049 -0.00027
Br40 -0.00020 -0.00075 0.00009
Br41 0.00044 -0.00100 0.00006
Br42 -0.00011 0.00494 0.00115
Pb1 0.00013 -0.00365 0.00161
Pb2 -0.00068 0.05712 0.01514
Pb3 -0.00004 0.00938 0.01370
Pb4 0.00009 -0.00834 0.00159
Pb5 -0.00033 -0.00209 -0.00847
Pb6 0.00022 -0.00695 -0.00179

Pb2 moved by -0.00027 -0.00364 0.01455; energy -229502.542405
B1 0.00157 -0.00083 0.00149
B2 -0.00132 0.00186 0.00191
B3 -0.00259 0.00258 0.00381
B4 -0.00301 0.00058 0.00889
B5 -0.00281 0.00108 -0.00092
B6 0.00114 -0.00091 -0.00238
Cu1 0.00029 -0.00066 0.00041
Cu2 0.00033 0.00014 0.00042
Cu3 -0.00017 -0.00016 0.00076
Cu4 -0.00053 0.00080 0.00053
Cu5 -0.00004 -0.00019 0.00080
Cu6 0.00017 -0.00074 0.00011
Br1 -0.00011 0.00006 -0.00126
Br2 0.00126 -0.00145 -0.00037
Br3 -0.00108 -0.00042 0.00077
Br4 -0.00022 0.01804 0.04469
Br5 0.00071 -0.00084 -0.00137
Br6 0.00097 -0.00056 0.00042
Br7 -0.00050 -0.00060 -0.00121
Br8 0.00068 0.00032 0.00033
Br9 -0.00029 -0.00042 -0.00100
Br10 -0.00002 0.00175 0.00113
Br11 -0.00022 -0.00032 0.00068
Br12 0.00066 -0.00045 -0.00167
Br13 0.00012 -0.00138 0.00084
Br14 0.00000 -0.01279 0.00941
Br15 0.00103 -0.00322 -0.00534
Br16 -0.00011 0.00067 -0.00124
Br17 0.00114 -0.00052 0.00140
Br18 0.00054 0.00229 0.00185
Br19 0.00002 0.00127 -0.00075
Br20 -0.00057 0.00056 -0.00001
Br21 0.00074 -0.00257 -0.00172
Br22 -0.00142 0.00084 -0.00166
Br23 0.00051 0.00121 -0.00238
Br24 -0.00059 0.00051 0.02376
Br25 -0.00067 0.00021 0.00130
Br26 0.00051 0.00140 -0.00203
Br27 -0.00018 0.00060 0.00117
Br28 0.00024 -0.00153 0.00302
Br29 -0.00022 -0.00146 0.00088
Br30 -0.00068 0.00007 0.00131
Br31 0.00204 0.00198 -0.00347
Br32 0.00006 0.00135 0.00134
Br33 -0.00012 0.00004 -0.00029
Br34 0.00011 -0.00244 -0.00012
Br35 0.00073 -0.00011 0.00016
Br36 0.00096 0.00066 -0.00074
Br37 0.00054 0.00262 -0.00111
Br38 -0.00021 -0.00116 0.00398
Br39 0.00027 0.00083 -0.00062
Br40 -0.00022 -0.00050 -0.00020
Br41 0.00055 -0.00090 -0.00021
Br42 -0.00003 0.00135 0.00221
Pb1 0.00001 -0.00074 0.00103
Pb2 0.00017 -0.00055 -0.08156
Pb3 0.00005 -0.01046 0.00572
Pb4 -0.00002 -0.00076 -0.00478
Pb5 -0.00035 0.00603 -0.00214
Pb6 0.00021 -0.00204 -0.00599

Pb2 moved by 0.00027 0.00364 -0.01455; energy -229502.542404
B1 -0.00088 0.00002 -0.00376
B2 0.00055 -0.00167 -0.00145
B3 -0.00009 -0.00048 -0.00378
B4 0.00403 -0.00089 -0.00900
B5 -0.00197 0.00101 -0.00275
B6 0.00120 0.00300 0.00164
Cu1 0.00051 -0.00045 -0.00050
Cu2 0.00072 -0.00030 -0.00038
Cu3 0.00032 -0.00069 -0.00049
Cu4 0.00010 0.00056 -0.00121
Cu5 0.00026 0.00065 -0.00111
Cu6 0.00026 0.00057 -0.00120
Br1 0.00006 -0.00088 0.00126
Br2 0.00008 0.00215 0.00119
Br3 -0.00093 -0.00118 0.00028
Br4 -0.00009 -0.02118 -0.04417
Br5 0.00046 -0.00066 -0.00104
Br6 0.00108 -0.00005 0.00052
Br7 0.00029 -0.00023 0.00291
Br8 0.00015 -0.00029 0.00081
Br9 -0.00030 -0.00090 -0.00109
Br10 0.00020 -0.00438 -0.00152
Br11 -0.00044 -0.00029 0.00114
Br12 0.00065 -0.00034 -0.00142
Br13 0.00000 -0.00118 0.00111
Br14 0.00068 0.01327 -0.00998
Br15 -0.00139 0.00396 0.00440
Br16 -0.00025 0.00041 0.00043
Br17 -0.00006 0.00052 -0.00016
Br18 0.00054 -0.00018 -0.00363
Br19 -0.00052 0.00106 -0.00002
Br20 -0.00048 0.00025 0.00049
Br21 -0.00086 -0.00139 0.00183
Br22 0.00016 -0.00090 0.00042
Br23 0.00048 -0.00032 0.00138
Br24 -0.00065 -0.00152 -0.02119
Br25 -0.00094 0.00041 0.00209
Br26 0.00021 0.00157 -0.00116
Br27 -0.00027 0.00048 0.00181
Br28 0.00005 0.00211 -0.00417
Br29 -0.00083 -0.00234 -0.00136
Br30 -0.00036 -0.00174 -0.00047
Br31 -0.00196 -0.00199 0.00311
Br32 0.00017 0.00075 -0.00355
Br33 -0.00002 -0.00020 -0.00009
Br34 0.00044 0.00011 0.00164
Br35 0.00032 -0.00001 0.00174
Br36 -0.00033 -0.00040 0.00112
Br37 0.00047 0.00317 -0.00081
Br38 -0.00021 0.00229 -0.00102
Br39 0.00019 0.00028 0.00026
Br40 -0.00031 -0.00097 0.00086
Br41 0.00040 -0.00127 0.00035
Br42 0.00002 -0.00083 0.00089
Pb1 0.00000 0.00256 0.00099
Pb2 -0.00028 0.00228 0.08169
Pb3 -0.00027 0.01119 -0.00551
Pb4 -0.00003 -0.00001 0.00545
Pb5 -0.00008 -0.00817 0.00022
Pb6 -0.00018 0.00364 0.00597

Pb3 moved by 0.01500 -0.00001 0.00005; energy -229502.542763
B1 0.00062 -0.00045 -0.00095
B2 -0.00032 0.00010 0.00024
B3 -0.00137 0.00107 -0.00005
B4 0.00048 -0.00014 0.00004
B5 -0.00240 0.00104 -0.00181
B6 0.00117 0.00102 -0.00039
Cu1 0.00040 -0.00056 -0.00004
Cu2 0.00052 -0.00008 0.00002
Cu3 0.00007 -0.00042 0.00014
Cu4 -0.00022 0.00069 -0.00034
Cu5 0.00011 0.00023 -0.00014
Cu6 0.00021 -0.00009 -0.00054
Br1 -0.00011 -0.00040 -0.00007
Br2 0.00067 0.00033 0.00041
Br3 -0.00100 -0.00080 0.00052
Br4 -0.00051 -0.00119 0.00053
Br5 0.00058 -0.00075 -0.00121
Br6 0.00103 -0.00030 0.00047
Br7 -0.00053 -0.00026 0.00072
Br8 0.00043 0.00002 0.00056
Br9 -0.00028 -0.00070 -0.00107
Br10 0.00048 -0.00144 -0.00022
Br11 -0.00033 -0.00031 0.00091
Br12 0.00066 -0.00039 -0.00155
Br13 0.00006 -0.00128 0.00097
Br14 0.00325 0.00058 -0.00027
Br15 -0.00017 0.00031 -0.00048
Br16 -0.00018 0.00054 -0.00042
Br17 0.00055 -0.00001 0.00065
Br18 0.00054 0.00108 -0.00087
Br19 -0.00025 0.00117 -0.00039
Br20 -0.00071 0.00025 0.00022
Br21 -0.00031 -0.00214 0.00010
Br22 -0.00062 -0.00001 -0.00050
Br23 0.02714 0.00144 0.00126
Br24 0.00066 -0.00012 0.00067
Br25 -0.00081 0.00031 0.00169
Br26 0.00036 0.00148 -0.00160
Br27 -0.00023 0.00054 0.00149
Br28 0.00012 0.00045 -0.00059
Br29 -0.00052 -0.00190 -0.00024
Br30 -0.00052 -0.00082 0.00043
Br31 0.00005 0.00001 -0.00021
Br32 0.00027 0.00105 -0.00106
Br33 -0.00007 -0.00008 -0.00018
Br34 0.00029 -0.00116 0.00077
Br35 0.00053 -0.00006 0.00092
Br36 0.00030 0.00013 0.00021
Br37 0.00045 0.00291 -0.00095
Br38 -0.00023 0.00062 0.00151
Br39 0.00023 0.00056 -0.00018
Br40 -0.00027 -0.00073 0.00032
Br41 0.00047 -0.00108 0.00007
Br42 0.00002 0.00033 0.00158
Pb1 0.00018 0.00074 0.00114
Pb2 0.00013 0.00022 0.00036
Pb3 -0.03087 -0.00078 -0.00178
Pb4 -0.00001 -0.00049 0.00029
Pb5 -0.00004 -0.00117 -0.00101
Pb6 -0.00013 0.00091 -0.00009

Pb3 moved by -0.01500 0.00001 -0.00005; energy -229502.542767
B1 0.00005 -0.00045 -0.00137
B2 -0.00046 0.00007 0.00018
B3 -0.00130 0.00104 0.00008
B4 0.00051 -0.00012 -0.00003
B5 -0.00237 0.00105 -0.00187
B6 0.00118 0.00105 -0.00034
Cu1 0.00040 -0.00056 -0.00004
Cu2 0.00053 -0.00008 0.00001
Cu3 0.00008 -0.00042 0.00013
Cu4 -0.00022 0.00068 -0.00035
Cu5 0.00011 0.00023 -0.00015
Cu6 0.00021 -0.00009 -0.00054
Br1 0.00007 -0.00043 0.00007
Br2 0.00067 0.00039 0.00043
Br3 -0.00100 -0.00080 0.00052
Br4 0.00016 -0.00118 0.00061
Br5 0.00058 -0.00075 -0.00121
Br6 0.00102 -0.00031 0.00047
Br7 0.00034 -0.00054 0.00104
Br8 0.00040 0.00000 0.00058
Br9 -0.00032 -0.00063 -0.00102
Br10 -0.00029 -0.00128 -0.00019
Br11 -0.00033 -0.00031 0.00091
Br12 0.00066 -0.00040 -0.00155
Br13 0.00006 -0.00128 0.00098
Br14 -0.00257 0.00043 -0.00069
Br15 -0.00017 0.00032 -0.00042
Br16 -0.00017 0.00052 -0.00041
Br17 0.00053 0.00000 0.00061
Br18 0.00053 0.00105 -0.00089
Br19 -0.00025 0.00117 -0.00039
Br20 -0.00034 0.00059 0.00028
Br21 0.00018 -0.00181 0.00000
Br22 -0.00063 -0.00005 -0.00073
Br23 -0.02612 0.00026 -0.00059
Br24 -0.00189 -0.00103 0.00102
Br25 -0.00081 0.00031 0.00170
Br26 0.00036 0.00149 -0.00159
Br27 -0.00023 0.00055 0.00148
Br28 0.00017 0.00013 -0.00056
Br29 -0.00053 -0.00190 -0.00025
Br30 -0.00052 -0.00084 0.00041
Br31 0.00003 -0.00002 -0.00018
Br32 -0.00003 0.00105 -0.00115
Br33 -0.00007 -0.00008 -0.00018
Br34 0.00025 -0.00118 0.00074
Br35 0.00052 -0.00006 0.00098
Br36 0.00033 0.00013 0.00017
Br37 0.00056 0.00289 -0.00096
Br38 -0.00020 0.00051 0.00144
Br39 0.00023 0.00055 -0.00018
Br40 -0.00027 -0.00073 0.00033
Br41 0.00047 -0.00109 0.00007
Br42 -0.00003 0.00020 0.00149
Pb1 -0.00017 0.00112 0.00087
Pb2 -0.00023 0.00043 0.00002
Pb3 0.03061 0.00086 0.00060
Pb4 -0.00004 -0.00026 0.00035
Pb5 -0.00039 -0.00101 -0.00091
Pb6 0.00016 0.00060 0.00012

Pb3 moved by -0.00057 0.01499 -0.00004; energy -229502.542591
B1 -0.00127 -0.00784 -0.00824
B2 0.00011 -0.00050 0.00053
B3 -0.00275 0.00215 0.00402
B4 0.00116 -0.00015 -0.00145
B5 -0.00169 0.00247 -0.00214
B6 0.00122 0.00189 0.00048
Cu1 0.00032 -0.00037 0.00013
Cu2 0.00044 0.00017 0.00007
Cu3 0.00009 -0.00028 0.00000
Cu4 -0.00011 0.00055 -0.00063
Cu5 0.00023 -0.00008 -0.00035
Cu6 0.00022 -0.00019 -0.00048
Br1 -0.00006 -0.00037 -0.00039
Br2 0.00052 0.00089 0.00053
Br3 -0.00093 -0.00092 0.00050
Br4 -0.00008 0.00198 0.00411
Br5 0.00061 -0.00081 -0.00123
Br6 0.00088 -0.00116 0.00010
Br7 0.00101 0.00494 0.00443
Br8 -0.00010 -0.00064 0.00118
Br9 -0.00027 -0.00154 -0.00080
Br10 -0.00016 -0.00289 -0.00209
Br11 -0.00028 -0.00039 0.00086
Br12 0.00068 -0.00047 -0.00161
Br13 0.00004 -0.00135 0.00102
Br14 0.00024 0.00945 -0.00531
Br15 -0.00041 0.00054 0.00050
Br16 -0.00023 0.00046 -0.00015
Br17 0.00019 0.00031 0.00014
Br18 0.00055 0.00059 -0.00076
Br19 -0.00031 0.00124 -0.00031
Br20 -0.00097 0.00372 0.00172
Br21 0.00095 -0.00146 -0.00127
Br22 0.00033 0.00011 0.00141
Br23 -0.00001 0.01714 0.02554
Br24 -0.00025 0.02698 0.00075
Br25 -0.00086 0.00026 0.00188
Br26 0.00035 0.00148 -0.00154
Br27 -0.00028 0.00063 0.00170
Br28 0.00006 -0.00330 0.00046
Br29 -0.00071 -0.00205 -0.00051
Br30 -0.00044 -0.00144 0.00006
Br31 -0.00030 -0.00036 0.00036
Br32 0.00007 0.00001 -0.00329
Br33 -0.00006 -0.00010 -0.00021
Br34 0.00021 -0.00218 -0.00023
Br35 0.00053 -0.00023 0.00163
Br36 0.00097 0.00067 -0.00103
Br37 0.00058 0.00207 -0.00220
Br38 -0.00013 -0.00407 0.00203
Br39 0.00022 0.00067 -0.00021
Br40 -0.00030 -0.00064 0.00041
Br41 0.00054 -0.00110 -0.00005
Br42 0.00006 -0.00253 0.00025
Pb1 -0.00010 0.00882 -0.00031
Pb2 -0.00004 -0.00869 -0.01325
Pb3 0.00028 -0.05476 -0.01466
Pb4 -0.00014 0.00408 -0.00026
Pb5 -0.00048 0.00688 0.00071
Pb6 0.00012 0.00171 0.00739

Pb3 moved by 0.00057 -0.01499 0.00004; energy -229502.542585
B1 0.00196 0.00712 0.00601
B2 -0.00089 0.00070 -0.00010
B3 0.00007 -0.00006 -0.00400
B4 -0.00017 -0.00011 0.00145
B5 -0.00310 -0.00038 -0.00152
B6 0.00112 0.00017 -0.00124
Cu1 0.00048 -0.00076 -0.00022
Cu2 0.00061 -0.00032 -0.00004
Cu3 0.00007 -0.00057 0.00027
Cu4 -0.00033 0.00081 -0.00006
Cu5 -0.00001 0.00054 0.00005
Cu6 0.00021 0.00001 -0.00061
Br1 0.00001 -0.00045 0.00040
Br2 0.00083 -0.00018 0.00030
Br3 -0.00107 -0.00068 0.00054
Br4 -0.00026 -0.00432 -0.00295
Br5 0.00056 -0.00069 -0.00119
Br6 0.00117 0.00055 0.00084
Br7 -0.00123 -0.00586 -0.00268
Br8 0.00095 0.00067 -0.00005
Br9 -0.00033 0.00022 -0.00130
Br10 0.00036 -0.00002 0.00167
Br11 -0.00038 -0.00022 0.00096
Br12 0.00063 -0.00031 -0.00149
Br13 0.00007 -0.00121 0.00093
Br14 0.00045 -0.00844 0.00481
Br15 0.00006 0.00009 -0.00140
Br16 -0.00013 0.00060 -0.00068
Br17 0.00088 -0.00033 0.00110
Br18 0.00053 0.00154 -0.00099
Br19 -0.00019 0.00109 -0.00047
Br20 -0.00008 -0.00295 -0.00125
Br21 -0.00108 -0.00249 0.00139
Br22 -0.00159 -0.00019 -0.00266
Br23 0.00091 -0.01657 -0.02643
Br24 -0.00096 -0.02584 0.00030
Br25 -0.00075 0.00037 0.00151
Br26 0.00037 0.00148 -0.00165
Br27 -0.00018 0.00045 0.00128
Br28 0.00022 0.00390 -0.00163
Br29 -0.00034 -0.00174 0.00004
Br30 -0.00061 -0.00022 0.00078
Br31 0.00039 0.00035 -0.00075
Br32 0.00016 0.00210 0.00111
Br33 -0.00008 -0.00006 -0.00016
Br34 0.00034 -0.00015 0.00175
Br35 0.00052 0.00011 0.00025
Br36 -0.00033 -0.00040 0.00140
Br37 0.00043 0.00373 0.00029
Br38 -0.00029 0.00525 0.00093
Br39 0.00025 0.00043 -0.00015
Br40 -0.00023 -0.00083 0.00024
Br41 0.00041 -0.00107 0.00019
Br42 -0.00007 0.00306 0.00286
Pb1 0.00011 -0.00710 0.00234
Pb2 -0.00005 0.00915 0.01356
Pb3 -0.00046 0.05408 0.01534
Pb4 0.00009 -0.00486 0.00089
Pb5 0.00005 -0.00908 -0.00261
Pb6 -0.00009 -0.00011 -0.00751

Pb3 moved by -0.00027 -0.00364 0.01455; energy -229502.542403
B1 0.00357 0.00096 0.00823
B2 0.00069 0.00145 0.00406
B3 -0.00063 0.00308 0.00177
B4 -0.00080 -0.00076 0.00255
B5 -0.00218 -0.00093 -0.00408
B6 0.00162 0.00110 0.00071
Cu1 0.00022 -0.00027 0.00042
Cu2 0.00037 -0.00007 0.00042
Cu3 0.00003 -0.00102 0.00078
Cu4 -0.00041 0.00011 0.00055
Cu5 -0.00016 0.00026 0.00085
Cu6 -0.00006 0.00020 0.00016
Br1 -0.00071 -0.00097 -0.00176
Br2 0.00087 -0.00082 -0.00040
Br3 -0.00128 -0.00047 0.00024
Br4 -0.00018 -0.00041 -0.00130
Br5 0.00072 -0.00055 -0.00143
Br6 0.00110 0.00056 0.00145
Br7 -0.00110 -0.00441 -0.00400
Br8 0.00048 0.00038 0.00088
Br9 -0.00029 0.00063 0.00181
Br10 0.00012 -0.00332 0.00327
Br11 -0.00027 -0.00041 0.00078
Br12 0.00071 -0.00047 -0.00178
Br13 0.00001 -0.00116 0.00087
Br14 0.00071 0.00184 0.02183
Br15 0.00027 0.00018 -0.00246
Br16 -0.00013 0.00077 -0.00070
Br17 -0.00003 0.00052 -0.00032
Br18 0.00055 0.00128 -0.00088
Br19 -0.00014 0.00125 -0.00064
Br20 -0.00053 0.00026 -0.00066
Br21 0.00024 -0.00157 -0.00145
Br22 -0.00274 0.00179 -0.00403
Br23 0.00048 0.02031 0.04458
Br24 -0.00087 -0.01258 0.01031
Br25 -0.00074 0.00057 0.00128
Br26 0.00047 0.00177 -0.00209
Br27 -0.00007 0.00068 0.00096
Br28 0.00001 0.00329 0.00060
Br29 -0.00075 -0.00199 -0.00108
Br30 -0.00046 -0.00109 0.00032
Br31 0.00078 0.00096 -0.00120
Br32 0.00011 0.00070 -0.00131
Br33 0.00001 -0.00022 -0.00038
Br34 -0.00024 -0.00311 -0.00008
Br35 0.00018 0.00032 0.00221
Br36 -0.00024 -0.00041 0.00098
Br37 0.00040 0.00317 0.00156
Br38 -0.00024 0.00179 0.00206
Br39 0.00039 0.00051 -0.00072
Br40 -0.00019 -0.00083 -0.00008
Br41 0.00053 -0.00122 -0.00014
Br42 0.00000 -0.00135 0.00398
Pb1 0.00002 0.00082 -0.00438
Pb2 0.00014 -0.01069 0.00574
Pb3 -0.00023 -0.00179 -0.08177
Pb4 -0.00001 -0.00199 0.00042
Pb5 0.00001 -0.00423 -0.00669
Pb6 -0.00010 0.00755 -0.00081

Pb3 moved by 0.00027 0.00364 -0.01455; energy -229502.542401
B1 -0.00285 -0.00172 -0.01039
B2 -0.00146 -0.00127 -0.00364
B3 -0.00204 -0.00098 -0.00177
B4 0.00179 0.00050 -0.00255
B5 -0.00260 0.00301 0.00041
B6 0.00072 0.00097 -0.00145
Cu1 0.00058 -0.00086 -0.00051
Cu2 0.00068 -0.00009 -0.00038
Cu3 0.00012 0.00017 -0.00051
Cu4 -0.00003 0.00125 -0.00123
Cu5 0.00038 0.00020 -0.00114
Cu6 0.00048 -0.00038 -0.00124
Br1 0.00067 0.00015 0.00177
Br2 0.00048 0.00153 0.00123
Br3 -0.00073 -0.00113 0.00080
Br4 -0.00016 -0.00196 0.00245
Br5 0.00045 -0.00096 -0.00099
Br6 0.00095 -0.00117 -0.00051
Br7 0.00088 0.00348 0.00574
Br8 0.00036 -0.00035 0.00025
Br9 -0.00031 -0.00194 -0.00387
Br10 0.00006 0.00069 -0.00365
Br11 -0.00039 -0.00020 0.00105
Br12 0.00061 -0.00032 -0.00131
Br13 0.00011 -0.00141 0.00109
Br14 -0.00002 -0.00094 -0.02333
Br15 -0.00062 0.00046 0.00157
Br16 -0.00022 0.00029 -0.00013
Br17 0.00111 -0.00053 0.00157
Br18 0.00053 0.00085 -0.00088
Br19 -0.00035 0.00108 -0.00014
Br20 -0.00052 0.00052 0.00112
Br21 -0.00037 -0.00241 0.00155
Br22 0.00147 -0.00186 0.00277
Br23 0.00046 -0.01864 -0.04493
Br24 -0.00035 0.01199 -0.00866
Br25 -0.00087 0.00006 0.00211
Br26 0.00025 0.00119 -0.00110
Br27 -0.00038 0.00040 0.00201
Br28 0.00028 -0.00272 -0.00176
Br29 -0.00030 -0.00181 0.00061
Br30 -0.00059 -0.00058 0.00052
Br31 -0.00070 -0.00097 0.00082
Br32 0.00013 0.00140 -0.00090
Br33 -0.00015 0.00006 0.00001
Br34 0.00078 0.00078 0.00160
Br35 0.00087 -0.00044 -0.00032
Br36 0.00087 0.00066 -0.00061
Br37 0.00061 0.00263 -0.00348
Br38 -0.00018 -0.00065 0.00090
Br39 0.00008 0.00059 0.00036
Br40 -0.00034 -0.00065 0.00074
Br41 0.00042 -0.00095 0.00029
Br42 -0.00002 0.00186 -0.00089
Pb1 0.00000 0.00100 0.00636
Pb2 -0.00024 0.01132 -0.00541
Pb3 0.00003 0.00144 0.08216
Pb4 -0.00004 0.00123 0.00022
Pb5 -0.00044 0.00204 0.00481
Pb6 0.00013 -0.00598 0.00081

Pb4 moved by 0.01500 -0.00001 0.00005; energy -229502.542767
B1 0.00034 -0.00042 -0.00116
B2 -0.00037 0.00008 0.00024
B3 -0.00135 0.00105 0.00005
B4 0.00047 -0.00013 -0.00010
B5 -0.00227 0.00107 -0.00183
B6 0.00147 0.00118 -0.00009
Cu1 0.00040 -0.00056 -0.00004
Cu2 0.00052 -0.00007 0.00002
Cu3 0.00008 -0.00042 0.00014
Cu4 -0.00022 0.00068 -0.00034
Cu5 0.00011 0.00023 -0.00015
Cu6 0.00021 -0.00009 -0.00054
Br1 -0.00002 -0.00042 -0.00003
Br2 0.00067 0.00037 0.00042
Br3 -0.00100 -0.00081 0.00060
Br4 -0.00023 -0.00116 0.00058
Br5 0.00059 -0.00075 -0.00121
Br6 0.00101 -0.00030 0.00047
Br7 -0.00010 -0.00041 0.00086
Br8 0.00041 0.00001 0.00056
Br9 -0.00015 -0.00066 -0.00100
Br10 0.00012 -0.00124 -0.00016
Br11 -0.00033 -0.00031 0.00091
Br12 0.00066 -0.00039 -0.00155
Br13 0.00006 -0.00128 0.00098
Br14 0.00033 0.00059 -0.00029
Br15 -0.00043 0.00013 -0.00039
Br16 -0.00016 0.00056 -0.00038
Br17 0.00053 0.00001 0.00061
Br18 0.02691 0.00132 -0.00116
Br19 -0.00025 0.00117 -0.00039
Br20 -0.00053 0.00042 0.00025
Br21 -0.00006 -0.00198 0.00003
Br22 -0.00063 -0.00003 -0.00062
Br23 0.00049 0.00046 -0.00049
Br24 -0.00063 -0.00041 0.00083
Br25 -0.00081 0.00031 0.00170
Br26 0.00036 0.00149 -0.00160
Br27 -0.00023 0.00054 0.00149
Br28 0.00143 0.00064 -0.00078
Br29 -0.00100 -0.00189 -0.00040
Br30 -0.00063 -0.00108 0.00042
Br31 0.00003 -0.00001 -0.00017
Br32 0.00014 0.00102 -0.00113
Br33 -0.00007 -0.00008 -0.00018
Br34 0.00027 -0.00116 0.00075
Br35 0.00040 -0.00007 0.00105
Br36 0.00033 0.00014 0.00017
Br37 0.00022 0.00289 -0.00101
Br38 0.00259 0.00054 0.00117
Br39 0.00023 0.00056 -0.00018
Br40 -0.00027 -0.00073 0.00033
Br41 0.00047 -0.00109 0.00007
Br42 0.00038 0.00025 0.00152
Pb1 -0.00012 0.00102 0.00091
Pb2 0.00013 0.00014 0.00014
Pb3 -0.00010 0.00030 0.00007
Pb4 -0.03047 -0.00072 0.00069
Pb5 -0.00008 -0.00103 -0.00076
Pb6 0.00019 0.00060 0.00012

Pb4 moved by -0.01500 0.00001 -0.00005; energy -229502.542767
B1 0.00034 -0.00038 -0.00112
B2 -0.00040 0.00011 0.00020
B3 -0.00133 0.00104 -0.00002
B4 0.00051 -0.00015 0.00009
B5 -0.00252 0.00103 -0.00181
B6 0.00089 0.00096 -0.00061
Cu1 0.00040 -0.00057 -0.00005
Cu2 0.00053 -0.00008 0.00001
Cu3 0.00008 -0.00042 0.00014
Cu4 -0.00022 0.00069 -0.00034
Cu5 0.00011 0.00023 -0.00015
Cu6 0.00021 -0.00009 -0.00055
Br1 -0.00002 -0.00041 0.00002
Br2 0.00067 0.00035 0.00041
Br3 -0.00102 -0.00080 0.00043
Br4 -0.00012 -0.00119 0.00057
Br5 0.00058 -0.00075 -0.00121
Br6 0.00104 -0.00032 0.00046
Br7 -0.00011 -0.00041 0.00085
Br8 0.00043 0.00002 0.00056
Br9 -0.00044 -0.00066 -0.00108
Br10 0.00006 -0.00141 -0.00021
Br11 -0.00033 -0.00030 0.00091
Br12 0.00066 -0.00039 -0.00154
Br13 0.00006 -0.00128 0.00098
Br14 0.00035 0.00045 -0.00033
Br15 0.00009 0.00051 -0.00050
Br16 -0.00020 0.00052 -0.00044
Br17 0.00055 -0.00002 0.00064
Br18 -0.02589 -0.00001 -0.00226
Br19 -0.00025 0.00117 -0.00039
Br20 -0.00052 0.00039 0.00023
Br21 -0.00006 -0.00197 0.00008
Br22 -0.00063 -0.00004 -0.00062
Br23 0.00049 0.00043 -0.00050
Br24 -0.00059 -0.00073 0.00090
Br25 -0.00081 0.00031 0.00169
Br26 0.00036 0.00148 -0.00159
Br27 -0.00023 0.00054 0.00148
Br28 -0.00113 -0.00006 -0.00035
Br29 -0.00006 -0.00193 -0.00012
Br30 -0.00041 -0.00061 0.00041
Br31 0.00006 0.00000 -0.00022
Br32 0.00010 0.00108 -0.00108
Br33 -0.00007 -0.00008 -0.00019
Br34 0.00028 -0.00116 0.00076
Br35 0.00067 -0.00005 0.00083
Br36 0.00031 0.00013 0.00020
Br37 0.00079 0.00293 -0.00089
Br38 -0.00304 0.00063 0.00212
Br39 0.00023 0.00055 -0.00018
Br40 -0.00026 -0.00074 0.00033
Br41 0.00047 -0.00108 0.00007
Br42 -0.00041 0.00036 0.00160
Pb1 0.00013 0.00086 0.00106
Pb2 -0.00023 0.00039 0.00023
Pb3 -0.00012 0.00054 0.00010
Pb4 0.03051 0.00072 0.00129
Pb5 -0.00035 -0.00127 -0.00118
Pb6 -0.00016 0.00095 -0.00012

Pb4 moved by -0.00057 0.01499 -0.00004; energy -229502.542582
B1 0.00037 0.00048 -0.00025
B2 -0.00110 0.00144 -0.00002
B3 -0.00077 0.00094 -0.00149
B4 -0.00116 0.00096 0.00390
B5 -0.00299 0.00033 -0.00133
B6 -0.00065 -0.00600 -0.00725
Cu1 0.00050 -0.00077 -0.00034
Cu2 0.00057 0.00000 -0.00014
Cu3 0.00003 -0.00021 0.00015
Cu4 -0.00031 0.00092 -0.00019
Cu5 0.00010 0.00022 -0.00003
Cu6 0.00033 -0.00037 -0.00067
Br1 -0.00003 -0.00058 0.00058
Br2 0.00095 -0.00050 0.00007
Br3 -0.00004 -0.00072 0.00244
Br4 -0.00014 -0.00208 -0.00064
Br5 0.00057 -0.00083 -0.00117
Br6 0.00113 0.00022 0.00056
Br7 -0.00028 -0.00060 0.00057
Br8 0.00084 0.00043 0.00005
Br9 -0.00035 -0.00171 -0.00327
Br10 0.00016 -0.00413 -0.00148
Br11 -0.00036 -0.00026 0.00097
Br12 0.00063 -0.00039 -0.00135
Br13 0.00008 -0.00136 0.00099
Br14 0.00042 -0.00416 0.00017
Br15 0.00098 0.00082 -0.00174
Br16 -0.00004 -0.00044 -0.00135
Br17 0.00100 -0.00058 0.00120
Br18 -0.00017 0.01834 0.02515
Br19 -0.00016 0.00113 -0.00048
Br20 -0.00043 -0.00022 -0.00010
Br21 -0.00025 -0.00175 0.00103
Br22 -0.00057 -0.00016 -0.00065
Br23 0.00051 -0.00004 -0.00038
Br24 -0.00071 -0.00417 0.00189
Br25 -0.00076 0.00023 0.00163
Br26 0.00038 0.00138 -0.00161
Br27 -0.00022 0.00050 0.00144
Br28 0.00035 0.02632 -0.00036
Br29 0.00081 0.00318 0.00325
Br30 -0.00087 0.00237 0.00197
Br31 0.00066 0.00052 -0.00139
Br32 0.00013 0.00021 -0.00081
Br33 -0.00016 0.00001 -0.00006
Br34 0.00028 -0.00113 0.00104
Br35 0.00062 0.00005 0.00039
Br36 -0.00004 -0.00020 0.00073
Br37 0.00050 0.00584 0.00264
Br38 -0.00022 0.00963 -0.00375
Br39 0.00020 0.00061 -0.00013
Br40 -0.00026 -0.00066 0.00024
Br41 0.00042 -0.00097 0.00016
Br42 -0.00024 -0.00133 -0.00036
Pb1 0.00013 0.00188 0.00854
Pb2 -0.00031 0.00829 0.00180
Pb3 -0.00022 0.00490 -0.00045
Pb4 0.00041 -0.05463 -0.01477
Pb5 -0.00011 -0.01000 -0.01422
Pb6 -0.00009 0.00878 -0.00136

Pb4 moved by 0.00057 -0.01499 0.00004; energy -229502.542585
B1 0.00032 -0.00128 -0.00201
B2 0.00032 -0.00125 0.00044
B3 -0.00191 0.00115 0.00152
B4 0.00215 -0.00121 -0.00389
B5 -0.00179 0.00175 -0.00233
B6 0.00299 0.00798 0.00646
Cu1 0.00030 -0.00035 0.00025
Cu2 0.00048 -0.00015 0.00018
Cu3 0.00013 -0.00064 0.00012
Cu4 -0.00012 0.00044 -0.00049
Cu5 0.00013 0.00024 -0.00026
Cu6 0.00010 0.00019 -0.00041
Br1 -0.00001 -0.00025 -0.00056
Br2 0.00039 0.00121 0.00076
Br3 -0.00196 -0.00087 -0.00139
Br4 -0.00020 -0.00028 0.00178
Br5 0.00060 -0.00068 -0.00126
Br6 0.00091 -0.00083 0.00038
Br7 0.00007 -0.00023 0.00113
Br8 0.00000 -0.00040 0.00108
Br9 -0.00025 0.00037 0.00115
Br10 0.00002 0.00148 0.00110
Br11 -0.00030 -0.00035 0.00085
Br12 0.00069 -0.00039 -0.00175
Br13 0.00004 -0.00120 0.00097
Br14 0.00026 0.00517 -0.00081
Br15 -0.00133 -0.00019 0.00083
Br16 -0.00032 0.00149 0.00052
Br17 0.00008 0.00056 0.00005
Br18 0.00132 -0.01589 -0.02702
Br19 -0.00033 0.00120 -0.00030
Br20 -0.00062 0.00102 0.00058
Br21 0.00012 -0.00221 -0.00092
Br22 -0.00069 0.00009 -0.00060
Br23 0.00047 0.00092 -0.00062
Br24 -0.00051 0.00300 -0.00016
Br25 -0.00085 0.00040 0.00177
Br26 0.00034 0.00159 -0.00158
Br27 -0.00023 0.00058 0.00153
Br28 -0.00006 -0.02805 -0.00007
Br29 -0.00185 -0.00689 -0.00376
Br30 -0.00018 -0.00400 -0.00111
Br31 -0.00057 -0.00054 0.00101
Br32 0.00011 0.00188 -0.00139
Br33 0.00002 -0.00017 -0.00031
Br34 0.00027 -0.00120 0.00048
Br35 0.00043 -0.00017 0.00148
Br36 0.00068 0.00046 -0.00036
Br37 0.00051 -0.00005 -0.00457
Br38 -0.00020 -0.00846 0.00657
Br39 0.00026 0.00050 -0.00024
Br40 -0.00027 -0.00082 0.00041
Br41 0.00052 -0.00119 -0.00002
Br42 0.00020 0.00212 0.00350
Pb1 -0.00012 -0.00008 -0.00643
Pb2 0.00020 -0.00773 -0.00145
Pb3 0.00000 -0.00404 0.00064
Pb4 -0.00051 0.05546 0.01488
Pb5 -0.00033 0.00788 0.01236
Pb6 0.00012 -0.00710 0.00131

Pb4 moved by -0.00027 -0.00364 0.01455; energy -229502.542408
B1 0.00079 -0.00036 -0.00004
B2 -0.00023 -0.00191 -0.00196
B3 -0.00259 0.00063 0.00261
B4 0.00101 0.00202 0.00169
B5 -0.00384 0.00231 0.00185
B6 0.00457 0.00235 0.00871
Cu1 0.00027 -0.00098 0.00091
Cu2 0.00049 -0.00072 0.00063
Cu3 -0.00006 -0.00054 0.00058
Cu4 -0.00042 0.00092 0.00007
Cu5 -0.00013 0.00053 0.00048
Cu6 -0.00007 0.00002 0.00037
Br1 0.00016 0.00003 0.00127
Br2 0.00033 0.00128 0.00131
Br3 -0.00317 0.00105 -0.00280
Br4 -0.00027 -0.00084 0.00307
Br5 0.00058 -0.00067 -0.00132
Br6 0.00101 -0.00156 -0.00039
Br7 -0.00030 -0.00049 0.00002
Br8 0.00099 0.00055 -0.00035
Br9 -0.00029 -0.00101 -0.00117
Br10 0.00009 -0.00289 0.00225
Br11 -0.00026 -0.00006 0.00059
Br12 0.00064 -0.00017 -0.00202
Br13 0.00017 -0.00107 0.00075
Br14 0.00031 0.00173 0.00027
Br15 0.00013 0.00075 -0.00188
Br16 -0.00042 -0.00152 -0.00121
Br17 0.00048 0.00030 0.00094
Br18 0.00073 0.02018 0.04336
Br19 -0.00016 0.00104 -0.00057
Br20 -0.00048 0.00018 0.00014
Br21 0.00031 -0.00215 -0.00201
Br22 -0.00091 0.00031 -0.00091
Br23 0.00050 0.00065 -0.00051
Br24 -0.00073 0.00249 0.00207
Br25 -0.00070 0.00032 0.00141
Br26 0.00039 0.00146 -0.00176
Br27 -0.00018 0.00041 0.00130
Br28 -0.00003 -0.01295 0.00917
Br29 -0.00173 -0.00559 -0.00538
Br30 -0.00054 -0.00106 -0.00052
Br31 -0.00057 -0.00055 0.00066
Br32 0.00012 0.00228 0.00162
Br33 0.00012 0.00009 -0.00064
Br34 0.00032 -0.00106 0.00049
Br35 0.00146 -0.00045 -0.00066
Br36 0.00113 0.00099 -0.00079
Br37 0.00049 0.00360 -0.00288
Br38 -0.00081 0.00204 0.02437
Br39 0.00034 0.00044 -0.00057
Br40 -0.00010 -0.00088 -0.00011
Br41 0.00053 -0.00099 -0.00024
Br42 0.00001 -0.00161 0.00505
Pb1 -0.00013 0.00763 -0.00012
Pb2 0.00017 -0.00292 -0.00564
Pb3 -0.00012 -0.00121 0.00019
Pb4 0.00069 -0.00102 -0.08148
Pb5 -0.00005 -0.01193 0.00488
Pb6 0.00003 0.00057 -0.00519

Pb4 moved by 0.00027 0.00364 -0.01455; energy -229502.542399
B1 -0.00010 -0.00044 -0.00224
B2 -0.00055 0.00211 0.00240
B3 -0.00009 0.00146 -0.00259
B4 -0.00003 -0.00228 -0.00166
B5 -0.00094 -0.00022 -0.00551
B6 -0.00224 -0.00034 -0.00956
Cu1 0.00053 -0.00014 -0.00100
Cu2 0.00056 0.00057 -0.00060
Cu3 0.00022 -0.00030 -0.00031
Cu4 -0.00002 0.00044 -0.00075
Cu5 0.00035 -0.00007 -0.00078
Cu6 0.00050 -0.00021 -0.00145
Br1 -0.00020 -0.00086 -0.00128
Br2 0.00101 -0.00058 -0.00049
Br3 0.00117 -0.00264 0.00387
Br4 -0.00007 -0.00152 -0.00192
Br5 0.00059 -0.00084 -0.00111
Br6 0.00104 0.00095 0.00133
Br7 0.00009 -0.00033 0.00170
Br8 -0.00016 -0.00053 0.00149
Br9 -0.00030 -0.00032 -0.00091
Br10 0.00009 0.00026 -0.00263
Br11 -0.00040 -0.00055 0.00123
Br12 0.00067 -0.00062 -0.00107
Br13 -0.00005 -0.00149 0.00121
Br14 0.00037 -0.00070 -0.00091
Br15 -0.00047 -0.00010 0.00097
Br16 0.00006 0.00257 0.00037
Br17 0.00059 -0.00032 0.00030
Br18 0.00039 -0.01884 -0.04577
Br19 -0.00033 0.00129 -0.00021
Br20 -0.00057 0.00063 0.00034
Br21 -0.00044 -0.00180 0.00212
Br22 -0.00035 -0.00038 -0.00032
Br23 0.00048 0.00023 -0.00050
Br24 -0.00050 -0.00363 -0.00035
Br25 -0.00091 0.00031 0.00198
Br26 0.00033 0.00151 -0.00144
Br27 -0.00027 0.00067 0.00168
Br28 0.00032 0.01294 -0.01024
Br29 0.00069 0.00189 0.00487
Br30 -0.00051 -0.00058 0.00138
Br31 0.00066 0.00054 -0.00105
Br32 0.00011 -0.00019 -0.00385
Br33 -0.00026 -0.00024 0.00028
Br34 0.00023 -0.00126 0.00103
Br35 -0.00041 0.00033 0.00256
Br36 -0.00049 -0.00073 0.00116
Br37 0.00052 0.00220 0.00097
Br38 0.00034 -0.00077 -0.02055
Br39 0.00013 0.00067 0.00021
Br40 -0.00043 -0.00060 0.00077
Br41 0.00042 -0.00117 0.00038
Br42 -0.00002 0.00213 -0.00195
Pb1 0.00014 -0.00581 0.00211
Pb2 -0.00026 0.00347 0.00600
Pb3 -0.00010 0.00206 0.00001
Pb4 -0.00072 0.00151 0.08188
Pb5 -0.00039 0.00967 -0.00674
Pb6 0.00001 0.00099 0.00519

Pb5 moved by 0.01500 -0.00001 0.00005; energy -229502.542764
B1 0.00036 -0.00041 -0.00111
B2 -0.00039 0.00007 0.00019
B3 -0.00112 0.00135 0.00001
B4 0.00060 -0.00011 -0.00001
B5 -0.00239 0.00105 -0.00192
B6 0.00119 0.00104 -0.00033
Cu1 0.00040 -0.00055 -0.00004
Cu2 0.00053 -0.00008 0.00001
Cu3 0.00008 -0.00043 0.00013
Cu4 -0.00022 0.00068 -0.00034
Cu5 0.00011 0.00023 -0.00015
Cu6 0.00021 -0.00008 -0.00054
Br1 -0.00002 -0.00041 0.00001
Br2 0.00067 0.00037 0.00042
Br3 -0.00101 -0.00079 0.00051
Br4 -0.00004 -0.00118 0.00063
Br5 0.00058 -0.00075 -0.00121
Br6 0.00104 -0.00028 0.00050
Br7 -0.00011 -0.00042 0.00082
Br8 0.00040 0.00000 0.00057
Br9 -0.00035 -0.00064 -0.00103
Br10 0.00008 -0.00121 -0.00018
Br11 -0.00033 -0.00031 0.00091
Br12 0.00066 -0.00039 -0.00155
Br13 0.00006 -0.00128 0.00098
Br14 0.00036 0.00063 -0.00028
Br15 -0.00029 0.00032 -0.00035
Br16 -0.00019 0.00053 -0.00041
Br17 0.00054 0.00000 0.00063
Br18 0.00025 0.00103 -0.00095
Br19 -0.00025 0.00117 -0.00039
Br20 -0.00053 0.00041 0.00024
Br21 -0.00041 -0.00252 0.00025
Br22 -0.00064 -0.00002 -0.00064
Br23 0.00052 0.00042 -0.00054
Br24 -0.00021 -0.00063 0.00086
Br25 -0.00081 0.00032 0.00170
Br26 0.00036 0.00149 -0.00159
Br27 -0.00023 0.00054 0.00148
Br28 0.00288 0.00025 -0.00110
Br29 -0.00054 -0.00190 -0.00026
Br30 -0.00053 -0.00083 0.00042
Br31 0.00003 -0.00002 -0.00019
Br32 0.00012 0.00107 -0.00110
Br33 -0.00007 -0.00008 -0.00019
Br34 0.00008 -0.00119 0.00086
Br35 0.00029 -0.00023 0.00100
Br36 0.00037 0.00008 0.00002
Br37 0.02681 0.00399 0.00045
Br38 0.00113 0.00100 0.00122
Br39 0.00023 0.00055 -0.00019
Br40 -0.00026 -0.00074 0.00033
Br41 0.00047 -0.00109 0.00007
Br42 -0.00002 0.00043 0.00151
Pb1 0.00017 0.00075 0.00096
Pb2 -0.00016 0.00035 0.00007
Pb3 0.00007 0.00018 0.00023
Pb4 0.00011 -0.00023 0.00056
Pb5 -0.03066 -0.00213 -0.00197
Pb6 0.00003 0.00064 -0.00002

Pb5 moved by -0.01500 0.00001 -0.00005; energy -229502.542771
B1 0.00032 -0.00040 -0.00118
B2 -0.00038 0.00012 0.00025
B3 -0.00154 0.00067 -0.00003
B4 0.00040 -0.00017 0.00000
B5 -0.00238 0.00106 -0.00174
B6 0.00116 0.00103 -0.00041
Cu1 0.00040 -0.00057 -0.00004
Cu2 0.00052 -0.00007 0.00002
Cu3 0.00007 -0.00041 0.00014
Cu4 -0.00022 0.00069 -0.00034
Cu5 0.00011 0.00023 -0.00015
Cu6 0.00022 -0.00010 -0.00055
Br1 -0.00003 -0.00042 -0.00001
Br2 0.00068 0.00034 0.00040
Br3 -0.00099 -0.00081 0.00054
Br4 -0.00031 -0.00118 0.00052
Br5 0.00059 -0.00075 -0.00121
Br6 0.00101 -0.00034 0.00044
Br7 -0.00010 -0.00041 0.00090
Br8 0.00043 0.00002 0.00056
Br9 -0.00025 -0.00069 -0.00105
Br10 0.00010 -0.00143 -0.00022
Br11 -0.00033 -0.00031 0.00090
Br12 0.00066 -0.00039 -0.00154
Br13 0.00006 -0.00128 0.00097
Br14 0.00032 0.00042 -0.00037
Br15 -0.00007 0.00033 -0.00055
Br16 -0.00017 0.00054 -0.00041
Br17 0.00054 -0.00001 0.00062
Br18 0.00083 0.00108 -0.00081
Br19 -0.00025 0.00117 -0.00039
Br20 -0.00053 0.00040 0.00024
Br21 0.00028 -0.00142 -0.00008
Br22 -0.00061 -0.00005 -0.00060
Br23 0.00046 0.00047 -0.00046
Br24 -0.00101 -0.00060 0.00085
Br25 -0.00081 0.00031 0.00169
Br26 0.00036 0.00148 -0.00160
Br27 -0.00023 0.00054 0.00149
Br28 -0.00257 0.00029 -0.00036
Br29 -0.00051 -0.00190 -0.00021
Br30 -0.00052 -0.00083 0.00042
Br31 0.00005 0.00000 -0.00019
Br32 0.00011 0.00103 -0.00111
Br33 -0.00007 -0.00008 -0.00018
Br34 0.00047 -0.00111 0.00067
Br35 0.00075 0.00010 0.00088
Br36 0.00026 0.00019 0.00036
Br37 -0.02575 0.00261 -0.00069
Br38 -0.00156 0.00013 0.00171
Br39 0.00023 0.00055 -0.00017
Br40 -0.00027 -0.00073 0.00033
Br41 0.00047 -0.00108 0.00008
Br42 0.00000 0.00009 0.00158
Pb1 -0.00016 0.00105 0.00103
Pb2 0.00006 0.00009 0.00031
Pb3 -0.00028 0.00070 -0.00007
Pb4 -0.00016 -0.00038 0.00011
Pb5 0.03015 -0.00076 -0.00129
Pb6 0.00000 0.00094 0.00002

Pb5 moved by -0.00057 0.01499 -0.00004; energy -229502.542564
B1 -0.00028 0.00095 -0.00132
B2 -0.00043 0.00094 0.00109
B3 0.00034 -0.00599 -0.00702
B4 0.00004 -0.00089 0.00027
B5 -0.00411 0.00180 0.00222
B6 0.00054 0.00094 -0.00187
Cu1 0.00050 -0.00086 -0.00025
Cu2 0.00054 -0.00018 0.00008
Cu3 -0.00002 -0.00022 0.00029
Cu4 -0.00029 0.00091 -0.00030
Cu5 0.00013 0.00035 -0.00029
Cu6 0.00031 -0.00023 -0.00083
Br1 -0.00018 -0.00060 -0.00023
Br2 0.00082 -0.00025 0.00006
Br3 -0.00063 -0.00113 0.00107
Br4 -0.00023 -0.00226 -0.00164
Br5 0.00060 -0.00077 -0.00124
Br6 0.00114 -0.00126 -0.00055
Br7 -0.00011 -0.00054 0.00130
Br8 0.00106 0.00064 -0.00062
Br9 -0.00028 -0.00157 -0.00220
Br10 0.00020 -0.00597 0.00021
Br11 -0.00034 -0.00019 0.00087
Br12 0.00063 -0.00032 -0.00147
Br13 0.00013 -0.00129 0.00090
Br14 0.00042 -0.00222 -0.00161
Br15 -0.00013 0.00038 -0.00074
Br16 -0.00010 0.00116 -0.00031
Br17 0.00061 -0.00013 0.00060
Br18 0.00051 0.00410 0.00273
Br19 -0.00021 0.00109 -0.00039
Br20 -0.00033 -0.00045 -0.00008
Br21 -0.00114 0.00289 0.00378
Br22 -0.00018 -0.00060 -0.00007
Br23 0.00051 -0.00035 -0.00019
Br24 -0.00096 -0.00241 -0.00115
Br25 -0.00075 0.00023 0.00161
Br26 0.00038 0.00140 -0.00166
Br27 -0.00024 0.00048 0.00152
Br28 0.00014 0.00936 -0.00546
Br29 -0.00026 -0.00166 0.00075
Br30 -0.00050 -0.00082 0.00069
Br31 0.00038 0.00035 -0.00066
Br32 0.00011 0.00054 -0.00100
Br33 -0.00012 0.00000 -0.00010
Br34 0.00085 0.00207 0.00229
Br35 0.00172 0.00064 -0.00036
Br36 -0.00065 0.00024 0.00206
Br37 -0.00030 0.01933 0.02466
Br38 -0.00008 0.02957 0.00086
Br39 0.00019 0.00051 0.00002
Br40 -0.00028 -0.00072 0.00038
Br41 0.00040 -0.00098 0.00024
Br42 -0.00007 -0.00340 0.00249
Pb1 -0.00020 0.00862 0.00259
Pb2 0.00010 0.00126 0.00770
Pb3 -0.00019 0.00836 -0.00112
Pb4 0.00012 -0.00934 -0.01307
Pb5 0.00029 -0.05681 -0.01499
Pb6 -0.00009 0.00526 -0.00055

Pb5 moved by 0.00057 -0.01499 0.00004; energy -229502.542604
B1 0.00097 -0.00176 -0.00095
B2 -0.00035 -0.00076 -0.00067
B3 -0.00302 0.00817 0.00709
B4 0.00095 0.00064 -0.00026
B5 -0.00068 0.00027 -0.00588
B6 0.00181 0.00113 0.00113
Cu1 0.00030 -0.00027 0.00016
Cu2 0.00051 0.00002 -0.00005
Cu3 0.00018 -0.00062 -0.00002
Cu4 -0.00015 0.00046 -0.00039
Cu5 0.00010 0.00011 -0.00001
Cu6 0.00011 0.00005 -0.00026
Br1 0.00014 -0.00023 0.00023
Br2 0.00052 0.00097 0.00077
Br3 -0.00138 -0.00046 -0.00003
Br4 -0.00011 -0.00008 0.00282
Br5 0.00057 -0.00073 -0.00119
Br6 0.00091 0.00066 0.00149
Br7 -0.00010 -0.00029 0.00040
Br8 -0.00021 -0.00061 0.00175
Br9 -0.00032 0.00025 0.00012
Br10 -0.00002 0.00338 -0.00059
Br11 -0.00032 -0.00042 0.00095
Br12 0.00068 -0.00047 -0.00162
Br13 -0.00002 -0.00128 0.00106
Br14 0.00026 0.00327 0.00098
Br15 -0.00021 0.00026 -0.00016
Br16 -0.00026 -0.00011 -0.00052
Br17 0.00047 0.00011 0.00065
Br18 0.00056 -0.00196 -0.00447
Br19 -0.00028 0.00124 -0.00039
Br20 -0.00073 0.00126 0.00056
Br21 0.00103 -0.00694 -0.00363
Br22 -0.00108 0.00053 -0.00118
Br23 0.00047 0.00124 -0.00082
Br24 -0.00023 0.00098 0.00284
Br25 -0.00086 0.00039 0.00178
Br26 0.00034 0.00157 -0.00154
Br27 -0.00022 0.00060 0.00146
Br28 0.00014 -0.00882 0.00444
Br29 -0.00079 -0.00214 -0.00122
Br30 -0.00054 -0.00085 0.00016
Br31 -0.00030 -0.00037 0.00028
Br32 0.00012 0.00156 -0.00121
Br33 -0.00002 -0.00016 -0.00027
Br34 -0.00031 -0.00444 -0.00079
Br35 -0.00066 -0.00075 0.00226
Br36 0.00129 0.00001 -0.00170
Br37 0.00123 -0.01384 -0.02647
Br38 -0.00034 -0.02611 0.00138
Br39 0.00028 0.00059 -0.00038
Br40 -0.00025 -0.00076 0.00027
Br41 0.00054 -0.00118 -0.00009
Br42 0.00005 0.00394 0.00060
Pb1 0.00022 -0.00684 -0.00058
Pb2 -0.00020 -0.00073 -0.00745
Pb3 -0.00003 -0.00761 0.00133
Pb4 -0.00017 0.00854 0.01368
Pb5 -0.00068 0.05306 0.01366
Pb6 0.00012 -0.00370 0.00053

Pb5 moved by -0.00027 -0.00364 0.01455; energy -229502.542392
B1 0.00037 -0.00242 -0.00315
B2 0.00001 0.00009 0.00130
B3 -0.00458 0.00220 0.00917
B4 -0.00097 0.00134 0.00370
B5 -0.00145 0.00314 -0.00072
B6 0.00246 0.00064 0.00223
Cu1 0.00016 -0.00055 0.00092
Cu2 0.00024 0.00017 0.00065
Cu3 -0.00013 -0.00013 0.00060
Cu4 -0.00036 0.00069 0.00006
Cu5 0.00006 -0.00029 0.00045
Cu6 0.00009 -0.00068 0.00034
Br1 -0.00019 -0.00047 -0.00087
Br2 0.00071 0.00016 0.00034
Br3 -0.00180 0.00008 -0.00049
Br4 -0.00017 -0.00149 0.00043
Br5 0.00072 -0.00086 -0.00140
Br6 0.00065 -0.00211 -0.00025
Br7 0.00015 0.00006 0.00203
Br8 -0.00037 -0.00073 0.00155
Br9 -0.00038 -0.00036 0.00141
Br10 0.00006 -0.00023 0.00044
Br11 -0.00014 -0.00034 0.00053
Br12 0.00069 -0.00045 -0.00191
Br13 0.00012 -0.00136 0.00085
Br14 0.00035 -0.00119 0.00213
Br15 0.00075 -0.00029 -0.00217
Br16 -0.00015 -0.00071 -0.00125
Br17 0.00027 0.00029 0.00035
Br18 0.00055 0.00178 -0.00283
Br19 -0.00013 0.00127 -0.00058
Br20 -0.00071 0.00131 0.00110
Br21 0.00088 -0.00560 -0.00525
Br22 -0.00071 0.00034 -0.00037
Br23 0.00049 0.00164 0.00220
Br24 -0.00053 -0.00233 0.00447
Br25 -0.00074 0.00020 0.00152
Br26 0.00047 0.00142 -0.00189
Br27 -0.00026 0.00061 0.00141
Br28 -0.00022 0.00132 0.02110
Br29 -0.00100 -0.00210 -0.00230
Br30 -0.00054 -0.00074 0.00017
Br31 0.00060 0.00058 -0.00112
Br32 0.00012 0.00128 -0.00109
Br33 -0.00002 0.00006 -0.00047
Br34 0.00010 -0.00134 -0.00014
Br35 0.00063 0.00014 0.00003
Br36 0.00246 0.00195 -0.00300
Br37 0.00075 0.02253 0.04449
Br38 -0.00035 -0.01239 0.01117
Br39 0.00026 0.00085 -0.00062
Br40 -0.00021 -0.00051 -0.00009
Br41 0.00066 -0.00090 -0.00041
Br42 -0.00011 0.00338 0.00283
Pb1 0.00018 -0.00198 -0.00496
Pb2 -0.00019 0.00735 -0.00100
Pb3 -0.00012 0.00009 -0.00497
Pb4 0.00012 -0.01103 0.00613
Pb5 0.00044 -0.00250 -0.08286
Pb6 0.00002 -0.00086 0.00006

Pb5 moved by 0.00027 0.00364 -0.01455; energy -229502.542409
B1 0.00032 0.00160 0.00087
B2 -0.00079 0.00010 -0.00086
B3 0.00188 -0.00006 -0.00903
B4 0.00196 -0.00161 -0.00370
B5 -0.00332 -0.00104 -0.00297
B6 -0.00011 0.00143 -0.00297
Cu1 0.00064 -0.00057 -0.00100
Cu2 0.00081 -0.00032 -0.00062
Cu3 0.00029 -0.00071 -0.00033
Cu4 -0.00007 0.00067 -0.00074
Cu5 0.00016 0.00075 -0.00075
Cu6 0.00033 0.00050 -0.00142
Br1 0.00015 -0.00037 0.00087
Br2 0.00063 0.00055 0.00049
Br3 -0.00020 -0.00168 0.00154
Br4 -0.00018 -0.00086 0.00072
Br5 0.00045 -0.00065 -0.00101
Br6 0.00139 0.00151 0.00119
Br7 -0.00036 -0.00088 -0.00032
Br8 0.00120 0.00074 -0.00040
Br9 -0.00022 -0.00096 -0.00350
Br10 0.00012 -0.00239 -0.00084
Br11 -0.00052 -0.00028 0.00128
Br12 0.00063 -0.00033 -0.00118
Br13 0.00000 -0.00121 0.00110
Br14 0.00033 0.00223 -0.00277
Br15 -0.00109 0.00093 0.00127
Br16 -0.00021 0.00177 0.00042
Br17 0.00081 -0.00031 0.00089
Br18 0.00053 0.00035 0.00107
Br19 -0.00037 0.00106 -0.00019
Br20 -0.00035 -0.00049 -0.00061
Br21 -0.00099 0.00155 0.00538
Br22 -0.00055 -0.00040 -0.00087
Br23 0.00049 -0.00074 -0.00319
Br24 -0.00069 0.00118 -0.00276
Br25 -0.00087 0.00043 0.00187
Br26 0.00026 0.00155 -0.00130
Br27 -0.00020 0.00047 0.00156
Br28 0.00054 -0.00088 -0.02309
Br29 -0.00005 -0.00170 0.00183
Br30 -0.00050 -0.00093 0.00067
Br31 -0.00051 -0.00059 0.00073
Br32 0.00011 0.00082 -0.00112
Br33 -0.00012 -0.00022 0.00011
Br34 0.00044 -0.00101 0.00164
Br35 0.00042 -0.00028 0.00186
Br36 -0.00181 -0.00169 0.00336
Br37 0.00022 -0.01595 -0.04572
Br38 -0.00007 0.01410 -0.00829
Br39 0.00021 0.00026 0.00025
Br40 -0.00032 -0.00096 0.00075
Br41 0.00029 -0.00126 0.00055
Br42 0.00009 -0.00286 0.00025
Pb1 -0.00017 0.00378 0.00699
Pb2 0.00009 -0.00686 0.00136
Pb3 -0.00009 0.00076 0.00513
Pb4 -0.00017 0.01039 -0.00553
Pb5 -0.00088 -0.00089 0.08117
Pb6 0.00001 0.00245 -0.00007

Pb6 moved by 0.01500 -0.00001 0.00005; energy -229502.542766
B1 0.00040 -0.00039 -0.00111
B2 -0.00007 0.00000 0.00034
B3 -0.00133 0.00103 -0.00001
B4 0.00048 -0.00014 0.00003
B5 -0.00241 0.00104 -0.00180
B6 0.00113 0.00096 -0.00037
Cu1 0.00040 -0.00056 -0.00005
Cu2 0.00053 -0.00008 0.00002
Cu3 0.00007 -0.00042 0.00014
Cu4 -0.00022 0.00069 -0.00034
Cu5 0.00011 0.00023 -0.00015
Cu6 0.00021 -0.00009 -0.00054
Br1 -0.00047 -0.00018 -0.00017
Br2 0.00047 0.00028 0.00028
Br3 -0.00102 -0.00079 0.00053
Br4 -0.00015 -0.00121 0.00054
Br5 0.00058 -0.00075 -0.00121
Br6 0.00102 -0.00030 0.00046
Br7 -0.00019 -0.00040 0.00079
Br8 0.00043 0.00002 0.00055
Br9 -0.00064 -0.00067 -0.00108
Br10 0.00295 -0.00117 0.00009
Br11 -0.00033 -0.00031 0.00091
Br12 0.00066 -0.00039 -0.00155
Br13 0.00006 -0.00128 0.00097
Br14 0.00072 0.00055 -0.00033
Br15 -0.00017 0.00032 -0.00048
Br16 -0.00018 0.00054 -0.00042
Br17 0.00053 0.00002 0.00078
Br18 0.00048 0.00107 -0.00088
Br19 -0.00025 0.00117 -0.00039
Br20 -0.00053 0.00037 0.00023
Br21 -0.00007 -0.00197 0.00007
Br22 -0.00062 -0.00004 -0.00060
Br23 0.00064 0.00044 -0.00045
Br24 -0.00059 -0.00050 0.00090
Br25 -0.00080 0.00031 0.00169
Br26 0.00036 0.00148 -0.00159
Br27 -0.00023 0.00054 0.00148
Br28 0.00013 0.00036 -0.00055
Br29 -0.00076 -0.00180 -0.00029
Br30 -0.00050 -0.00081 0.00042
Br31 0.00005 0.00000 -0.00021
Br32 0.02666 0.00062 -0.00126
Br33 -0.00007 -0.00008 -0.00018
Br34 0.00027 -0.00115 0.00077
Br35 0.00052 -0.00006 0.00091
Br36 0.00032 0.00013 0.00019
Br37 0.00051 0.00291 -0.00095
Br38 -0.00022 0.00071 0.00146
Br39 0.00023 0.00055 -0.00018
Br40 -0.00026 -0.00073 0.00033
Br41 0.00047 -0.00108 0.00007
Br42 0.00126 0.00048 0.00144
Pb1 0.00021 0.00078 0.00114
Pb2 0.00012 0.00004 0.00032
Pb3 -0.00026 0.00057 -0.00003
Pb4 0.00015 -0.00047 0.00029
Pb5 -0.00020 -0.00119 -0.00097
Pb6 -0.03059 0.00078 -0.00004

Pb6 moved by -0.01500 0.00001 -0.00005; energy -229502.542766
B1 0.00029 -0.00041 -0.00114
B2 -0.00070 0.00027 0.00014
B3 -0.00134 0.00107 0.00004
B4 0.00051 -0.00013 -0.00002
B5 -0.00237 0.00105 -0.00186
B6 0.00123 0.00109 -0.00039
Cu1 0.00040 -0.00056 -0.00005
Cu2 0.00052 -0.00008 0.00001
Cu3 0.00008 -0.00042 0.00013
Cu4 -0.00022 0.00068 -0.00035
Cu5 0.00011 0.00023 -0.00015
Cu6 0.00021 -0.00009 -0.00054
Br1 0.00042 -0.00067 0.00012
Br2 0.00088 0.00040 0.00053
Br3 -0.00099 -0.00080 0.00051
Br4 -0.00020 -0.00114 0.00061
Br5 0.00059 -0.00076 -0.00121
Br6 0.00103 -0.00031 0.00048
Br7 -0.00003 -0.00043 0.00091
Br8 0.00041 0.00001 0.00058
Br9 0.00004 -0.00064 -0.00100
Br10 -0.00277 -0.00142 -0.00015
Br11 -0.00033 -0.00031 0.00091
Br12 0.00066 -0.00039 -0.00155
Br13 0.00006 -0.00128 0.00098
Br14 -0.00005 0.00057 -0.00029
Br15 -0.00018 0.00032 -0.00043
Br16 -0.00018 0.00053 -0.00041
Br17 0.00053 -0.00005 0.00045
Br18 0.00060 0.00106 -0.00089
Br19 -0.00025 0.00117 -0.00039
Br20 -0.00052 0.00042 0.00025
Br21 -0.00006 -0.00198 0.00005
Br22 -0.00064 -0.00003 -0.00064
Br23 0.00034 0.00044 -0.00055
Br24 -0.00063 -0.00066 0.00084
Br25 -0.00081 0.00031 0.00170
Br26 0.00036 0.00149 -0.00160
Br27 -0.00023 0.00054 0.00148
Br28 0.00016 0.00022 -0.00059
Br29 -0.00030 -0.00200 -0.00017
Br30 -0.00055 -0.00084 0.00043
Br31 0.00004 -0.00001 -0.00018
Br32 -0.02644 0.00064 -0.00261
Br33 -0.00007 -0.00008 -0.00018
Br34 0.00027 -0.00118 0.00075
Br35 0.00053 -0.00006 0.00097
Br36 0.00032 0.00013 0.00018
Br37 0.00050 0.00289 -0.00096
Br38 -0.00020 0.00042 0.00151
Br39 0.00023 0.00055 -0.00019
Br40 -0.00027 -0.00074 0.00033
Br41 0.00047 -0.00108 0.00007
Br42 -0.00127 0.00004 0.00168
Pb1 -0.00020 0.00090 0.00084
Pb2 -0.00022 0.00043 0.00003
Pb3 0.00003 0.00033 0.00017
Pb4 -0.00020 -0.00026 0.00036
Pb5 -0.00023 -0.00097 -0.00093
Pb6 0.03064 0.00157 0.00137

Pb6 moved by -0.00057 0.01499 -0.00004; energy -229502.542594
B1 0.00077 -0.00101 -0.00097
B2 -0.00170 -0.00773 -0.00779
B3 -0.00134 0.00194 0.00086
B4 0.00102 0.00149 -0.00012
B5 -0.00167 0.00103 -0.00342
B6 0.00278 0.00207 0.00354
Cu1 0.00040 -0.00058 0.00006
Cu2 0.00065 -0.00034 -0.00012
Cu3 0.00020 -0.00064 -0.00020
Cu4 -0.00016 0.00082 -0.00052
Cu5 0.00006 0.00045 -0.00013
Cu6 0.00012 0.00015 -0.00039
Br1 0.00088 0.00560 0.00365
Br2 -0.00008 0.00384 0.00205
Br3 -0.00163 -0.00024 -0.00065
Br4 -0.00013 -0.00202 0.00073
Br5 0.00046 -0.00070 -0.00110
Br6 0.00097 -0.00030 0.00073
Br7 -0.00015 -0.00042 0.00061
Br8 0.00002 -0.00036 0.00116
Br9 -0.00018 0.00248 0.00248
Br10 -0.00007 0.00764 -0.00497
Br11 -0.00038 -0.00025 0.00098
Br12 0.00065 -0.00031 -0.00162
Br13 0.00003 -0.00121 0.00104
Br14 0.00012 -0.00144 -0.00233
Br15 -0.00011 0.00013 -0.00008
Br16 -0.00028 -0.00044 -0.00075
Br17 0.00155 0.00014 0.00285
Br18 0.00059 0.00022 -0.00213
Br19 -0.00027 0.00111 -0.00037
Br20 -0.00066 0.00097 0.00036
Br21 0.00011 -0.00216 -0.00020
Br22 -0.00095 0.00027 -0.00103
Br23 0.00046 -0.00055 -0.00267
Br24 -0.00053 -0.00335 -0.00045
Br25 -0.00085 0.00037 0.00181
Br26 0.00028 0.00144 -0.00131
Br27 -0.00021 0.00046 0.00150
Br28 0.00026 -0.00445 -0.00007
Br29 -0.00159 -0.00149 -0.00159
Br30 -0.00056 -0.00180 -0.00053
Br31 -0.00039 -0.00063 0.00038
Br32 -0.00015 0.01902 0.02524
Br33 0.00000 -0.00010 -0.00029
Br34 0.00015 -0.00178 0.00041
Br35 0.00027 0.00010 0.00201
Br36 0.00026 0.00000 0.00016
Br37 0.00053 0.00243 -0.00084
Br38 -0.00028 -0.00311 0.00251
Br39 0.00027 0.00043 -0.00024
Br40 -0.00022 -0.00085 0.00029
Br41 0.00047 -0.00112 0.00003
Br42 0.00021 0.02673 0.00165
Pb1 -0.00005 -0.00817 -0.01242
Pb2 -0.00019 0.00806 -0.00082
Pb3 0.00003 0.00132 0.00735
Pb4 -0.00021 0.00759 0.00210
Pb5 -0.00036 0.00341 -0.00153
Pb6 0.00077 -0.05417 -0.01489

Pb6 moved by 0.00057 -0.01499 0.00004; energy -229502.542562
B1 -0.00009 0.00020 -0.00131
B2 0.00092 0.00783 0.00818
B3 -0.00134 0.00016 -0.00082
B4 -0.00003 -0.00176 0.00012
B5 -0.00311 0.00106 -0.00026
B6 -0.00044 0.00001 -0.00427
Cu1 0.00040 -0.00054 -0.00015
Cu2 0.00040 0.00018 0.00016
Cu3 -0.00004 -0.00020 0.00047
Cu4 -0.00028 0.00055 -0.00016
Cu5 0.00016 0.00001 -0.00016
Cu6 0.00031 -0.00033 -0.00069
Br1 -0.00091 -0.00631 -0.00371
Br2 0.00142 -0.00309 -0.00121
Br3 -0.00038 -0.00136 0.00169
Br4 -0.00021 -0.00034 0.00043
Br5 0.00071 -0.00080 -0.00132
Br6 0.00107 -0.00031 0.00021
Br7 -0.00005 -0.00041 0.00109
Br8 0.00082 0.00039 -0.00002
Br9 -0.00042 -0.00382 -0.00458
Br10 0.00025 -0.01024 0.00445
Br11 -0.00028 -0.00036 0.00084
Br12 0.00066 -0.00048 -0.00147
Br13 0.00009 -0.00135 0.00091
Br14 0.00054 0.00272 0.00172
Br15 -0.00023 0.00051 -0.00081
Br16 -0.00007 0.00150 -0.00008
Br17 -0.00048 -0.00014 -0.00160
Br18 0.00048 0.00191 0.00036
Br19 -0.00023 0.00122 -0.00041
Br20 -0.00040 -0.00015 0.00013
Br21 -0.00024 -0.00180 0.00031
Br22 -0.00031 -0.00033 -0.00020
Br23 0.00052 0.00143 0.00164
Br24 -0.00069 0.00219 0.00216
Br25 -0.00077 0.00026 0.00159
Br26 0.00044 0.00153 -0.00187
Br27 -0.00024 0.00063 0.00147
Br28 0.00003 0.00499 -0.00108
Br29 0.00054 -0.00231 0.00110
Br30 -0.00049 0.00012 0.00136
Br31 0.00047 0.00062 -0.00077
Br32 0.00046 -0.01662 -0.02759
Br33 -0.00014 -0.00006 -0.00007
Br34 0.00039 -0.00055 0.00111
Br35 0.00079 -0.00023 -0.00011
Br36 0.00038 0.00026 0.00021
Br37 0.00048 0.00336 -0.00107
Br38 -0.00015 0.00422 0.00046
Br39 0.00019 0.00067 -0.00013
Br40 -0.00031 -0.00063 0.00037
Br41 0.00048 -0.00105 0.00010
Br42 -0.00022 -0.02854 0.00216
Pb1 0.00006 0.01005 0.01448
Pb2 0.00009 -0.00746 0.00115
Pb3 -0.00025 -0.00050 -0.00707
Pb4 0.00016 -0.00831 -0.00146
Pb5 -0.00007 -0.00554 -0.00035
Pb6 -0.00080 0.05737 0.01440

Pb6 moved by -0.00027 -0.00364 0.01455; energy -229502.542399
B1 0.00160 0.00109 0.00267
B2 0.00260 0.00111 0.00990
B3 -0.00181 0.00110 0.00112
B4 0.00076 -0.00232 -0.00207
B5 -0.00381 0.00054 0.00085
B6 0.00044 0.00298 0.00136
Cu1 0.00015 -0.00026 0.00059
Cu2 0.00021 0.00002 0.00092
Cu3 -0.00011 -0.00089 0.00117
Cu4 -0.00035 -0.00001 0.00032
Cu5 0.00000 0.00014 0.00031
Cu6 0.00002 0.00017 -0.00010
Br1 -0.00079 -0.00476 -0.00462
Br2 0.00081 0.00027 -0.00038
Br3 -0.00035 -0.00130 0.00124
Br4 -0.00015 0.00012 0.00341
Br5 0.00086 -0.00048 -0.00165
Br6 0.00106 -0.00020 0.00025
Br7 -0.00087 -0.00103 -0.00094
Br8 0.00129 0.00095 -0.00050
Br9 -0.00031 0.00011 -0.00299
Br10 0.00030 0.00011 0.02206
Br11 -0.00019 -0.00040 0.00056
Br12 0.00074 -0.00050 -0.00192
Br13 0.00010 -0.00111 0.00068
Br14 0.00033 -0.00139 0.00323
Br15 -0.00051 0.00083 0.00079
Br16 -0.00015 0.00146 0.00043
Br17 -0.00154 0.00182 -0.00279
Br18 0.00046 0.00136 0.00170
Br19 -0.00027 0.00124 -0.00048
Br20 -0.00040 -0.00080 -0.00057
Br21 0.00015 -0.00207 -0.00082
Br22 -0.00122 0.00050 -0.00159
Br23 0.00053 0.00011 -0.00074
Br24 -0.00061 -0.00228 0.00330
Br25 -0.00071 0.00051 0.00127
Br26 0.00050 0.00183 -0.00228
Br27 -0.00015 0.00073 0.00120
Br28 0.00011 0.00152 0.00001
Br29 -0.00062 -0.00145 -0.00156
Br30 -0.00008 -0.00274 -0.00043
Br31 0.00008 0.00043 0.00009
Br32 -0.00052 0.02016 0.04252
Br33 0.00001 -0.00020 -0.00037
Br34 0.00023 -0.00142 0.00065
Br35 0.00101 -0.00012 -0.00136
Br36 0.00063 0.00048 -0.00008
Br37 0.00052 0.00313 -0.00095
Br38 -0.00032 0.00348 0.00268
Br39 0.00031 0.00055 -0.00049
Br40 -0.00024 -0.00081 0.00019
Br41 0.00055 -0.00124 -0.00013
Br42 -0.00028 -0.01275 0.01134
Pb1 0.00015 -0.01001 0.00706
Pb2 -0.00004 0.00009 -0.00513
Pb3 -0.00024 0.00743 -0.00066
Pb4 0.00015 -0.00360 -0.00563
Pb5 -0.00020 -0.00269 -0.00087
Pb6 0.00024 0.00045 -0.08179

Pb6 moved by 0.00027 0.00364 -0.01455; energy -229502.542407
B1 -0.00092 -0.00189 -0.00493
B2 -0.00339 -0.00097 -0.00959
B3 -0.00086 0.00100 -0.00110
B4 0.00023 0.00208 0.00208
B5 -0.00098 0.00155 -0.00451
B6 0.00192 -0.00092 -0.00207
Cu1 0.00065 -0.00086 -0.00068
Cu2 0.00085 -0.00018 -0.00089
Cu3 0.00026 0.00005 -0.00090
Cu4 -0.00008 0.00138 -0.00100
Cu5 0.00023 0.00032 -0.00062
Cu6 0.00041 -0.00035 -0.00098
Br1 0.00076 0.00408 0.00454
Br2 0.00053 0.00046 0.00123
Br3 -0.00166 -0.00028 -0.00021
Br4 -0.00019 -0.00249 -0.00228
Br5 0.00030 -0.00102 -0.00076
Br6 0.00098 -0.00041 0.00069
Br7 0.00066 0.00021 0.00264
Br8 -0.00045 -0.00092 0.00163
Br9 -0.00029 -0.00143 0.00091
Br10 -0.00013 -0.00259 -0.02160
Br11 -0.00047 -0.00021 0.00126
Br12 0.00057 -0.00028 -0.00117
Br13 0.00002 -0.00146 0.00127
Br14 0.00035 0.00244 -0.00387
Br15 0.00017 -0.00019 -0.00169
Br16 -0.00021 -0.00042 -0.00127
Br17 0.00262 -0.00184 0.00406
Br18 0.00062 0.00077 -0.00346
Br19 -0.00023 0.00109 -0.00030
Br20 -0.00065 0.00161 0.00106
Br21 -0.00028 -0.00189 0.00094
Br22 -0.00004 -0.00057 0.00036
Br23 0.00045 0.00077 -0.00026
Br24 -0.00061 0.00113 -0.00158
Br25 -0.00090 0.00011 0.00211
Br26 0.00022 0.00114 -0.00091
Br27 -0.00030 0.00035 0.00177
Br28 0.00018 -0.00095 -0.00115
Br29 -0.00044 -0.00234 0.00108
Br30 -0.00097 0.00107 0.00126
Br31 0.00001 -0.00044 -0.00047
Br32 0.00080 -0.01883 -0.04535
Br33 -0.00015 0.00005 0.00000
Br34 0.00032 -0.00091 0.00087
Br35 0.00005 0.00000 0.00324
Br36 0.00001 -0.00022 0.00045
Br37 0.00049 0.00267 -0.00096
Br38 -0.00010 -0.00234 0.00029
Br39 0.00015 0.00055 0.00012
Br40 -0.00029 -0.00067 0.00047
Br41 0.00039 -0.00092 0.00027
Br42 0.00027 0.01267 -0.00815
Pb1 -0.00014 0.01171 -0.00502
Pb2 -0.00006 0.00042 0.00550
Pb3 0.00002 -0.00657 0.00084
Pb4 -0.00020 0.00287 0.00625
Pb5 -0.00023 0.00053 -0.00103
Pb6 -0.00024 0.00230 0.08157
```

The force constants are Φ(iα, jβ) = −ΔF(jβ)/Δu(iα), with the forces at rest taken off. In the first cell the force on B1 changes by -0.14268 eV/Å along its shift, so its spring that way is 0.14268/0.015 = 9.512 eV/Å² from this one sense. The two senses are averaged, and symmetry supplies the other atoms.

An exact Φ is symmetric, and each row sums to zero over the atoms, since moving the whole crystal costs nothing. The raw one is asymmetric by 0.00031 eV/Å² in root mean square and 0.0056 at most, and its sums miss zero by up to 0.0024. Both faults were taken out. That repair, weighted by the masses and applied to a mode's eigenvector, measures the mode's noise, which is taken as no less than the root-mean-square asymmetry divided by the mode's mean mass, weighted by the squared displacements. For the lowest mode its size is 9.1e-06 eV/Å²/amu, which is worth 521.47 × √9.1e-06 = 1.6 cm⁻¹. A mode whose frequency is under its own noise can't be told from zero.

Each site's own block of Φ gives the springs that hold it when all other atoms stand still, and the frequencies at which it would rattle alone:

| Site | Atoms | Principal springs (eV/Å²) | Lone frequencies (cm⁻¹) |
| --- | --- | --- | --- |
| B1 | 1 | 5.06 23.05 25.16 | 357 762 796 |
| B2 | 1 | 5.06 22.98 25.25 | 357 760 797 |
| B3 | 1 | 5.05 23.09 25.11 | 357 762 795 |
| B4 | 1 | 5.12 23.19 25.26 | 359 764 797 |
| B5 | 1 | 5.07 22.79 25.40 | 357 757 799 |
| B6 | 1 | 5.07 22.78 25.03 | 357 757 793 |
| Cu1 | 1 | 1.03 9.14 10.47 | 66 198 212 |
| Cu2 | 1 | 0.99 9.40 10.67 | 65 201 214 |
| Cu3 | 1 | 1.04 8.82 10.45 | 67 194 211 |
| Cu4 | 1 | 0.99 9.81 10.74 | 65 205 214 |
| Cu5 | 1 | 1.01 9.39 10.57 | 66 200 213 |
| Cu6 | 1 | 0.99 9.31 10.59 | 65 200 213 |
| Br1 | 1 | 1.04 3.30 18.23 | 59 106 249 |
| Br2 | 1 | 0.93 2.69 19.44 | 56 96 257 |
| Br3 | 1 | 1.39 2.86 17.90 | 69 99 247 |
| Br4 | 1 | 1.12 3.25 5.30 | 62 105 134 |
| Br5 | 1 | 0.93 6.34 6.77 | 56 147 152 |
| Br6 | 1 | 0.88 2.47 19.54 | 55 92 258 |
| Br7 | 1 | 1.09 3.23 18.25 | 61 105 249 |
| Br8 | 1 | 1.13 2.87 18.34 | 62 99 250 |
| Br9 | 1 | 1.16 3.21 5.21 | 63 105 133 |
| Br10 | 1 | 1.45 2.63 3.41 | 70 95 108 |
| Br11 | 1 | 0.83 6.34 6.75 | 53 147 152 |
| Br12 | 1 | 0.84 6.15 7.01 | 53 145 154 |
| Br13 | 1 | 0.82 6.52 6.81 | 53 149 152 |
| Br14 | 1 | 1.48 2.71 3.35 | 71 96 107 |
| Br15 | 1 | 1.01 3.34 18.23 | 59 107 249 |
| Br16 | 1 | 0.88 2.82 19.54 | 55 98 258 |
| Br17 | 1 | 1.13 3.12 18.26 | 62 103 249 |
| Br18 | 1 | 1.10 3.20 5.21 | 61 104 133 |
| Br19 | 1 | 0.91 6.60 6.76 | 56 150 152 |
| Br20 | 1 | 0.98 2.59 19.32 | 58 94 256 |
| Br21 | 1 | 1.01 3.33 18.44 | 59 106 250 |
| Br22 | 1 | 1.16 2.67 18.26 | 63 95 249 |
| Br23 | 1 | 1.12 3.25 5.25 | 62 105 134 |
| Br24 | 1 | 1.45 2.71 3.25 | 70 96 105 |
| Br25 | 1 | 0.80 6.51 6.84 | 52 149 153 |
| Br26 | 1 | 0.98 5.88 6.79 | 58 141 152 |
| Br27 | 1 | 1.10 6.25 6.87 | 61 146 153 |
| Br28 | 1 | 1.44 2.70 3.30 | 70 96 106 |
| Br29 | 1 | 1.20 3.20 18.09 | 64 104 248 |
| Br30 | 1 | 1.01 2.47 19.20 | 59 92 256 |
| Br31 | 1 | 1.00 2.65 18.35 | 58 95 250 |
| Br32 | 1 | 1.11 3.22 5.22 | 61 105 133 |
| Br33 | 1 | 0.94 6.36 6.72 | 57 147 151 |
| Br34 | 1 | 0.90 2.64 19.40 | 55 95 257 |
| Br35 | 1 | 1.14 3.49 17.95 | 62 109 247 |
| Br36 | 1 | 1.21 2.75 18.14 | 64 97 248 |
| Br37 | 1 | 1.06 3.15 5.20 | 60 103 133 |
| Br38 | 1 | 1.44 2.77 3.29 | 70 97 106 |
| Br39 | 1 | 0.71 6.21 6.96 | 49 145 154 |
| Br40 | 1 | 0.69 6.57 6.99 | 48 149 154 |
| Br41 | 1 | 1.06 6.26 6.80 | 60 146 152 |
| Br42 | 1 | 1.44 2.63 3.32 | 70 95 106 |
| Pb1 | 1 | 2.03 3.44 6.25 | 52 67 91 |
| Pb2 | 1 | 2.07 3.33 6.29 | 52 66 91 |
| Pb3 | 1 | 2.05 3.24 6.28 | 52 65 91 |
| Pb4 | 1 | 2.03 3.29 6.26 | 52 66 91 |
| Pb5 | 1 | 2.03 3.30 6.25 | 52 66 91 |
| Pb6 | 1 | 2.04 3.33 6.25 | 52 66 91 |

### The modes

Dividing Φ by the square roots of the two masses gives the dynamical matrix, whose eigenvalues are the squared frequencies. Three are the crystal's rigid translations, which leaves 177 optical modes. The matrix was first split by the point group's representations, so that each mode has a label however close two frequencies lie. By symmetry the optical modes are 177A, allowed in both Raman and infrared spectra.

For the highest mode the eigenvalue is 2.5480 eV/Å²/amu, and 521.47 × √2.5480 = 832.4 cm⁻¹. These are transverse frequencies, without the field of a long polar wave. The number of atoms that take part is the inverse of the sum of the squares of their shares of the kinetic energy.

| Mode | cm⁻¹ | THz | Symmetry | Allowed in | Atoms taking part | Kinetic energy and motion |
| --- | --- | --- | --- | --- | --- | --- |
| 1 | 5.9 | 0.18 | A | Raman and infrared | 32.8 | Br 69%, Cu 19% |
| 2 | 9.9 | 0.30 | A | Raman and infrared | 34.5 | Br 67%, Cu 17%, Pb 16% |
| 3 | 12.9 | 0.39 | A | Raman and infrared | 24.6 | Br 74%, Pb 23% |
| 4 | 13.5 | 0.41 | A | Raman and infrared | 19.5 | Br 73%, Pb 23% |
| 5 | 14.9 | 0.45 | A | Raman and infrared | 25.4 | Br 72%, Pb 24% |
| 6 | 16.2 | 0.48 | A | Raman and infrared | 25.9 | Br 78%, Pb 18%; shifts BBr₃ groups |
| 7 | 16.9 | 0.51 | A | Raman and infrared | 24.5 | Br 67%, Pb 30% |
| 8 | 17.9 | 0.54 | A | Raman and infrared | 21.7 | Br 62%, Pb 35% |
| 9 | 18.6 | 0.56 | A | Raman and infrared | 22.3 | Br 64%, Pb 33% |
| 10 | 19.9 | 0.60 | A | Raman and infrared | 32.3 | Br 77% |
| 11 | 20.2 | 0.61 | A | Raman and infrared | 34.3 | Br 69%, Pb 24% |
| 12 | 20.7 | 0.62 | A | Raman and infrared | 32.0 | Br 75%, Pb 17% |
| 13 | 22.2 | 0.67 | A | Raman and infrared | 31.2 | Br 68%, Pb 22% |
| 14 | 23.5 | 0.70 | A | Raman and infrared | 17.2 | Br 81% |
| 15 | 24.5 | 0.73 | A | Raman and infrared | 19.9 | Br 82%; shifts BBr₃ groups |
| 16 | 24.6 | 0.74 | A | Raman and infrared | 22.0 | Br 78%, Pb 17% |
| 17 | 26.0 | 0.78 | A | Raman and infrared | 13.4 | Br 83% |
| 18 | 26.6 | 0.80 | A | Raman and infrared | 31.8 | Br 75% |
| 19 | 27.2 | 0.82 | A | Raman and infrared | 34.4 | Br 77%, Pb 17% |
| 20 | 27.7 | 0.83 | A | Raman and infrared | 28.8 | Br 76% |
| 21 | 28.5 | 0.85 | A | Raman and infrared | 21.6 | Br 75%, Pb 21% |
| 22 | 29.2 | 0.88 | A | Raman and infrared | 33.9 | Br 71%, Pb 20% |
| 23 | 30.0 | 0.90 | A | Raman and infrared | 22.2 | Br 61%, Pb 34% |
| 24 | 30.4 | 0.91 | A | Raman and infrared | 28.0 | Br 64%, Pb 29% |
| 25 | 31.4 | 0.94 | A | Raman and infrared | 13.8 | Br 55%, Pb 42% |
| 26 | 32.0 | 0.96 | A | Raman and infrared | 14.3 | Br 56%, Pb 42% |
| 27 | 32.7 | 0.98 | A | Raman and infrared | 18.6 | Br 54%, Pb 44% |
| 28 | 33.6 | 1.01 | A | Raman and infrared | 15.5 | Br 56%, Pb 43% |
| 29 | 34.0 | 1.02 | A | Raman and infrared | 26.6 | Br 81%, Pb 15%; shifts BBr₃ groups |
| 30 | 34.7 | 1.04 | A | Raman and infrared | 17.3 | Br 68%, Pb 30% |
| 31 | 35.2 | 1.06 | A | Raman and infrared | 25.5 | Br 70%, Pb 27% |
| 32 | 36.1 | 1.08 | A | Raman and infrared | 18.8 | Br 70%, Pb 26% |
| 33 | 36.6 | 1.10 | A | Raman and infrared | 22.3 | Br 83% |
| 34 | 37.7 | 1.13 | A | Raman and infrared | 27.4 | Br 78%, Pb 18% |
| 35 | 38.3 | 1.15 | A | Raman and infrared | 15.9 | Br 86% |
| 36 | 38.7 | 1.16 | A | Raman and infrared | 16.2 | Br 84% |
| 37 | 39.3 | 1.18 | A | Raman and infrared | 20.3 | Br 79%, Pb 16% |
| 38 | 39.9 | 1.20 | A | Raman and infrared | 21.9 | Br 87% |
| 39 | 40.4 | 1.21 | A | Raman and infrared | 14.4 | Br 88% |
| 40 | 41.5 | 1.24 | A | Raman and infrared | 14.7 | Br 79%, Pb 17% |
| 41 | 42.7 | 1.28 | A | Raman and infrared | 10.9 | Br 92%; turns BBr₃ groups |
| 42 | 43.7 | 1.31 | A | Raman and infrared | 14.5 | Br 89% |
| 43 | 44.1 | 1.32 | A | Raman and infrared | 11.5 | Br 94% |
| 44 | 45.4 | 1.36 | A | Raman and infrared | 17.2 | Br 89% |
| 45 | 46.5 | 1.40 | A | Raman and infrared | 19.1 | Br 89%; turns BBr₃ groups |
| 46 | 47.4 | 1.42 | A | Raman and infrared | 20.1 | Br 89% |
| 47 | 47.5 | 1.42 | A | Raman and infrared | 23.0 | Br 87% |
| 48 | 48.0 | 1.44 | A | Raman and infrared | 29.1 | Br 71%, Pb 23% |
| 49 | 48.8 | 1.46 | A | Raman and infrared | 10.8 | Br 83% |
| 50 | 49.1 | 1.47 | A | Raman and infrared | 19.1 | Br 84% |
| 51 | 49.6 | 1.49 | A | Raman and infrared | 15.1 | Br 87% |
| 52 | 50.0 | 1.50 | A | Raman and infrared | 16.0 | Br 85% |
| 53 | 50.5 | 1.51 | A | Raman and infrared | 24.7 | Br 83% |
| 54 | 51.8 | 1.55 | A | Raman and infrared | 19.3 | Br 71%, Cu 25% |
| 55 | 52.3 | 1.57 | A | Raman and infrared | 15.3 | Br 84% |
| 56 | 52.6 | 1.58 | A | Raman and infrared | 12.6 | Br 89%; turns BBr₃ groups |
| 57 | 53.4 | 1.60 | A | Raman and infrared | 23.3 | Br 55%, Pb 42% |
| 58 | 54.0 | 1.62 | A | Raman and infrared | 21.6 | Br 77%, Pb 15% |
| 59 | 55.2 | 1.65 | A | Raman and infrared | 13.8 | Br 79%, Cu 18% |
| 60 | 56.5 | 1.69 | A | Raman and infrared | 11.9 | Br 88% |
| 61 | 57.0 | 1.71 | A | Raman and infrared | 5.0 | Br 93%; turns BBr₃ groups |
| 62 | 58.2 | 1.75 | A | Raman and infrared | 10.7 | Br 90% |
| 63 | 59.1 | 1.77 | A | Raman and infrared | 10.6 | Br 80%, Cu 17% |
| 64 | 60.0 | 1.80 | A | Raman and infrared | 6.9 | Br 91% |
| 65 | 61.7 | 1.85 | A | Raman and infrared | 17.4 | Br 63%, Pb 34% |
| 66 | 61.8 | 1.85 | A | Raman and infrared | 15.2 | Br 53%, Pb 45% |
| 67 | 62.5 | 1.87 | A | Raman and infrared | 20.1 | Br 80%, Pb 16% |
| 68 | 63.4 | 1.90 | A | Raman and infrared | 13.8 | Br 55%, Pb 44% |
| 69 | 63.4 | 1.90 | A | Raman and infrared | 9.4 | Br 82%, Pb 17% |
| 70 | 64.1 | 1.92 | A | Raman and infrared | 11.4 | Br 77%, Pb 22% |
| 71 | 64.9 | 1.95 | A | Raman and infrared | 10.3 | Br 74%, Pb 26% |
| 72 | 65.3 | 1.96 | A | Raman and infrared | 8.0 | Br 71%, Pb 29% |
| 73 | 66.4 | 1.99 | A | Raman and infrared | 10.0 | Br 93% |
| 74 | 67.0 | 2.01 | A | Raman and infrared | 12.9 | Br 92% |
| 75 | 67.8 | 2.03 | A | Raman and infrared | 9.6 | Br 93% |
| 76 | 69.1 | 2.07 | A | Raman and infrared | 16.7 | Br 69%, Cu 31% |
| 77 | 70.0 | 2.10 | A | Raman and infrared | 27.4 | Br 79%, Cu 20% |
| 78 | 70.1 | 2.10 | A | Raman and infrared | 11.9 | Cu 60%, Br 40% |
| 79 | 71.2 | 2.13 | A | Raman and infrared | 29.1 | Br 80%, Cu 19% |
| 80 | 73.5 | 2.20 | A | Raman and infrared | 14.9 | Br 66%, Cu 34% |
| 81 | 73.8 | 2.21 | A | Raman and infrared | 3.7 | Br 94% |
| 82 | 74.1 | 2.22 | A | Raman and infrared | 17.9 | Br 69%, Cu 31% |
| 83 | 74.1 | 2.22 | A | Raman and infrared | 3.4 | Br 92% |
| 84 | 74.6 | 2.24 | A | Raman and infrared | 2.6 | Br 94% |
| 85 | 77.2 | 2.32 | A | Raman and infrared | 8.2 | Br 51%, Cu 49% |
| 86 | 77.7 | 2.33 | A | Raman and infrared | 8.0 | Cu 59%, Br 41% |
| 87 | 79.0 | 2.37 | A | Raman and infrared | 9.5 | Br 52%, Cu 48% |
| 88 | 79.5 | 2.38 | A | Raman and infrared | 9.9 | Cu 53%, Br 47% |
| 89 | 80.5 | 2.41 | A | Raman and infrared | 5.9 | Cu 53%, Br 47% |
| 90 | 83.2 | 2.49 | A | Raman and infrared | 11.3 | Br 75%, Pb 25% |
| 91 | 97.6 | 2.93 | A | Raman and infrared | 5.5 | Br 94% |
| 92 | 97.7 | 2.93 | A | Raman and infrared | 7.2 | Br 94% |
| 93 | 100.0 | 3.00 | A | Raman and infrared | 7.0 | Br 96% |
| 94 | 102.7 | 3.08 | A | Raman and infrared | 6.4 | Br 85% |
| 95 | 102.9 | 3.09 | A | Raman and infrared | 7.5 | Br 86% |
| 96 | 106.4 | 3.19 | A | Raman and infrared | 17.1 | Br 61%, Cu 39% |
| 97 | 108.7 | 3.26 | A | Raman and infrared | 8.7 | Br 84%, Pb 16% |
| 98 | 109.6 | 3.29 | A | Raman and infrared | 11.8 | Br 99% |
| 99 | 112.7 | 3.38 | A | Raman and infrared | 3.3 | Br 87% |
| 100 | 113.1 | 3.39 | A | Raman and infrared | 9.8 | Br 86% |
| 101 | 113.7 | 3.41 | A | Raman and infrared | 8.8 | Br 88% |
| 102 | 113.8 | 3.41 | A | Raman and infrared | 5.5 | Br 88% |
| 103 | 114.1 | 3.42 | A | Raman and infrared | 3.1 | Br 89% |
| 104 | 114.3 | 3.43 | A | Raman and infrared | 15.6 | Br 72%, Cu 28% |
| 105 | 114.5 | 3.43 | A | Raman and infrared | 4.8 | Br 90% |
| 106 | 114.6 | 3.44 | A | Raman and infrared | 4.4 | Br 89% |
| 107 | 115.2 | 3.45 | A | Raman and infrared | 2.9 | Br 90% |
| 108 | 115.3 | 3.46 | A | Raman and infrared | 16.0 | Br 72%, Cu 28% |
| 109 | 118.4 | 3.55 | A | Raman and infrared | 12.2 | Br 100% |
| 110 | 120.2 | 3.60 | A | Raman and infrared | 17.1 | Br 73%, Cu 27% |
| 111 | 123.7 | 3.71 | A | Raman and infrared | 9.5 | Br 85% |
| 112 | 126.2 | 3.78 | A | Raman and infrared | 9.6 | Br 99% |
| 113 | 127.2 | 3.81 | A | Raman and infrared | 12.7 | Br 97% |
| 114 | 127.7 | 3.83 | A | Raman and infrared | 9.5 | Br 82%, Pb 18% |
| 115 | 128.1 | 3.84 | A | Raman and infrared | 7.8 | Br 80%, Pb 20% |
| 116 | 138.2 | 4.14 | A | Raman and infrared | 13.0 | Br 95% |
| 117 | 138.7 | 4.16 | A | Raman and infrared | 13.0 | Br 95% |
| 118 | 147.9 | 4.43 | A | Raman and infrared | 11.6 | Br 83%, Pb 16% |
| 119 | 148.3 | 4.45 | A | Raman and infrared | 11.2 | Br 82%, Pb 17% |
| 120 | 150.8 | 4.52 | A | Raman and infrared | 7.4 | Br 97%; bends BBr₃ groups |
| 121 | 151.5 | 4.54 | A | Raman and infrared | 12.0 | Br 96%; bends BBr₃ groups |
| 122 | 152.0 | 4.56 | A | Raman and infrared | 18.4 | Br 94%; bends BBr₃ groups |
| 123 | 152.3 | 4.57 | A | Raman and infrared | 9.4 | Br 97%; bends BBr₃ groups |
| 124 | 153.0 | 4.59 | A | Raman and infrared | 13.5 | Br 95%; bends BBr₃ groups |
| 125 | 153.6 | 4.60 | A | Raman and infrared | 10.6 | Br 95%; bends BBr₃ groups |
| 126 | 154.2 | 4.62 | A | Raman and infrared | 8.4 | Br 96%; bends BBr₃ groups |
| 127 | 154.6 | 4.63 | A | Raman and infrared | 12.1 | Br 95%; bends BBr₃ groups |
| 128 | 154.9 | 4.64 | A | Raman and infrared | 15.9 | Br 94%; bends BBr₃ groups |
| 129 | 155.5 | 4.66 | A | Raman and infrared | 11.1 | Br 97%; bends BBr₃ groups |
| 130 | 156.0 | 4.68 | A | Raman and infrared | 8.0 | Br 92%; bends BBr₃ groups |
| 131 | 156.3 | 4.69 | A | Raman and infrared | 22.2 | Br 84% |
| 132 | 156.9 | 4.70 | A | Raman and infrared | 12.7 | Br 76%, Pb 23% |
| 133 | 157.3 | 4.72 | A | Raman and infrared | 10.8 | Br 87%; bends BBr₃ groups |
| 134 | 159.1 | 4.77 | A | Raman and infrared | 12.6 | Br 75%, Pb 25% |
| 135 | 159.4 | 4.78 | A | Raman and infrared | 9.2 | Br 75%, Pb 25% |
| 136 | 168.5 | 5.05 | A | Raman and infrared | 8.3 | Br 99% |
| 137 | 169.9 | 5.09 | A | Raman and infrared | 10.0 | Br 100% |
| 138 | 170.9 | 5.12 | A | Raman and infrared | 8.6 | Br 99% |
| 139 | 172.3 | 5.17 | A | Raman and infrared | 8.6 | Br 99% |
| 140 | 175.5 | 5.26 | A | Raman and infrared | 11.9 | Br 100% |
| 141 | 179.7 | 5.39 | A | Raman and infrared | 11.7 | Br 100% |
| 142 | 226.0 | 6.78 | A | Raman and infrared | 8.4 | Cu 70%, Br 30%; stretches Cu–Br |
| 143 | 227.7 | 6.83 | A | Raman and infrared | 7.7 | Cu 68%, Br 32%; stretches Cu–Br |
| 144 | 229.2 | 6.87 | A | Raman and infrared | 5.4 | Cu 65%, Br 35%; stretches Cu–Br |
| 145 | 231.6 | 6.94 | A | Raman and infrared | 6.8 | Cu 63%, Br 37%; stretches Cu–Br |
| 146 | 237.6 | 7.12 | A | Raman and infrared | 7.3 | Cu 70%, Br 30%; stretches Cu–Br |
| 147 | 240.9 | 7.22 | A | Raman and infrared | 7.0 | Cu 70%, Br 30%; stretches Cu–Br |
| 148 | 246.1 | 7.38 | A | Raman and infrared | 6.9 | Cu 71%, Br 29%; stretches Cu–Br |
| 149 | 246.7 | 7.40 | A | Raman and infrared | 6.3 | Cu 70%, Br 30%; stretches Cu–Br |
| 150 | 249.8 | 7.49 | A | Raman and infrared | 5.5 | Cu 71%, Br 29%; stretches Cu–Br |
| 151 | 250.3 | 7.50 | A | Raman and infrared | 4.7 | Cu 71%, Br 29%; stretches Cu–Br |
| 152 | 251.8 | 7.55 | A | Raman and infrared | 5.7 | Cu 73%, Br 27%; stretches Cu–Br |
| 153 | 253.7 | 7.60 | A | Raman and infrared | 9.3 | Cu 71%, Br 29%; stretches Cu–Br |
| 154 | 276.2 | 8.28 | A | Raman and infrared | 3.1 | Br 100%; stretches B–Br symmetrically |
| 155 | 277.5 | 8.32 | A | Raman and infrared | 3.4 | Br 100%; stretches B–Br symmetrically |
| 156 | 277.5 | 8.32 | A | Raman and infrared | 4.9 | Br 100%; stretches B–Br symmetrically |
| 157 | 277.6 | 8.32 | A | Raman and infrared | 4.0 | Br 100%; stretches B–Br symmetrically |
| 158 | 278.1 | 8.34 | A | Raman and infrared | 4.7 | Br 100%; stretches B–Br symmetrically |
| 159 | 278.1 | 8.34 | A | Raman and infrared | 5.8 | Br 100%; stretches B–Br symmetrically |
| 160 | 363.5 | 10.90 | A | Raman and infrared | 2.6 | B 96%; bends BBr₃ groups |
| 161 | 364.1 | 10.92 | A | Raman and infrared | 1.9 | B 96%; bends BBr₃ groups |
| 162 | 364.7 | 10.93 | A | Raman and infrared | 1.7 | B 96%; bends BBr₃ groups |
| 163 | 364.8 | 10.94 | A | Raman and infrared | 2.7 | B 96%; bends BBr₃ groups |
| 164 | 365.5 | 10.96 | A | Raman and infrared | 2.6 | B 96%; bends BBr₃ groups |
| 165 | 367.4 | 11.01 | A | Raman and infrared | 1.4 | B 96%; bends BBr₃ groups |
| 166 | 780.4 | 23.39 | A | Raman and infrared | 2.5 | B 93%; stretches B–Br out of phase |
| 167 | 783.2 | 23.48 | A | Raman and infrared | 3.3 | B 93%; stretches B–Br out of phase |
| 168 | 784.6 | 23.52 | A | Raman and infrared | 2.2 | B 93%; stretches B–Br out of phase |
| 169 | 786.3 | 23.57 | A | Raman and infrared | 2.3 | B 93%; stretches B–Br out of phase |
| 170 | 787.5 | 23.61 | A | Raman and infrared | 4.0 | B 93%; stretches B–Br out of phase |
| 171 | 794.0 | 23.80 | A | Raman and infrared | 6.1 | B 93%; stretches B–Br out of phase |
| 172 | 818.3 | 24.53 | A | Raman and infrared | 6.2 | B 93%; stretches B–Br out of phase |
| 173 | 826.8 | 24.79 | A | Raman and infrared | 4.7 | B 93%; stretches B–Br out of phase |
| 174 | 827.7 | 24.81 | A | Raman and infrared | 3.6 | B 93%; stretches B–Br out of phase |
| 175 | 829.2 | 24.86 | A | Raman and infrared | 5.5 | B 93%; stretches B–Br out of phase |
| 176 | 830.5 | 24.90 | A | Raman and infrared | 3.4 | B 93%; stretches B–Br out of phase |
| 177 | 832.4 | 24.95 | A | Raman and infrared | 2.6 | B 93%; stretches B–Br out of phase |

The eigenvectors of the lowest and highest modes follow, weighted by mass and of unit length, with one partner of any degenerate set:

| Atom | 6 cm⁻¹ (A) | 10 cm⁻¹ (A) | 13 cm⁻¹ (A) | 830 cm⁻¹ (A) | 832 cm⁻¹ (A) |
| --- | --- | --- | --- | --- | --- |
| B1 | 0.021 -0.007 0.001 | -0.001 -0.004 -0.008 | 0.051 -0.055 0.006 | 0.051 -0.111 0.024 | -0.091 0.271 0.021 |
| B2 | 0.008 0.006 -0.018 | -0.039 -0.011 0.022 | 0.044 0.030 -0.007 | 0.157 -0.535 -0.174 | 0.072 -0.234 -0.067 |
| B3 | 0.014 -0.003 0.005 | -0.001 0.004 -0.008 | -0.006 -0.033 -0.003 | -0.018 -0.057 -0.011 | 0.035 0.261 0.158 |
| B4 | 0.029 -0.016 0.010 | 0.027 -0.018 -0.012 | 0.019 0.029 0.009 | 0.103 0.605 0.140 | 0.041 0.293 0.088 |
| B5 | 0.044 0.012 -0.005 | -0.034 -0.008 0.007 | -0.044 -0.036 0.002 | 0.064 0.357 0.142 | -0.153 -0.717 -0.232 |
| B6 | 0.016 -0.013 0.010 | 0.007 -0.018 -0.001 | -0.054 0.059 -0.020 | -0.022 -0.082 -0.122 | -0.009 -0.027 -0.043 |
| Cu1 | -0.163 0.060 0.004 | 0.061 0.155 0.016 | 0.000 0.009 0.001 | 0.000 -0.001 0.001 | 0.000 0.001 -0.001 |
| Cu2 | -0.178 0.055 -0.016 | 0.090 0.165 0.035 | -0.016 0.003 -0.005 | 0.000 0.000 0.001 | 0.001 -0.003 -0.001 |
| Cu3 | -0.192 0.050 -0.014 | 0.089 0.165 0.036 | -0.018 0.000 0.003 | 0.000 -0.001 -0.002 | 0.001 -0.004 0.001 |
| Cu4 | -0.161 0.063 0.030 | 0.052 0.150 0.011 | -0.010 0.005 0.016 | 0.001 0.001 -0.002 | -0.001 0.002 0.001 |
| Cu5 | -0.156 0.065 0.028 | 0.018 0.136 -0.010 | 0.006 0.011 0.023 | 0.000 0.002 0.000 | -0.001 0.003 0.001 |
| Cu6 | -0.145 0.071 0.026 | 0.030 0.142 -0.005 | 0.001 0.011 0.012 | 0.000 0.000 0.001 | 0.000 0.002 0.000 |
| Br1 | 0.042 -0.011 -0.045 | -0.067 -0.082 0.070 | 0.091 0.065 -0.007 | 0.010 0.032 0.054 | 0.004 0.013 0.022 |
| Br2 | 0.014 0.022 -0.078 | -0.119 -0.014 0.004 | 0.129 0.087 -0.025 | -0.036 0.122 0.040 | -0.016 0.053 0.017 |
| Br3 | 0.043 -0.023 0.043 | 0.030 -0.027 0.010 | -0.151 0.199 -0.010 | 0.004 -0.002 0.007 | 0.002 -0.001 0.003 |
| Br4 | 0.074 -0.047 0.013 | 0.011 -0.085 -0.023 | 0.135 0.026 0.051 | 0.000 -0.003 -0.003 | 0.000 -0.002 -0.001 |
| Br5 | -0.215 0.051 -0.025 | 0.112 0.190 0.042 | -0.021 -0.002 -0.001 | 0.000 0.001 0.000 | 0.000 0.001 0.000 |
| Br6 | 0.134 0.049 -0.063 | -0.072 -0.020 0.007 | -0.108 -0.112 0.040 | -0.016 -0.082 -0.031 | 0.032 0.161 0.061 |
| Br7 | 0.069 -0.034 0.005 | -0.025 -0.036 -0.008 | 0.096 -0.092 0.006 | -0.001 0.003 -0.001 | -0.003 -0.012 -0.014 |
| Br8 | 0.124 0.067 0.030 | -0.116 0.002 0.028 | -0.137 -0.108 -0.024 | -0.019 -0.031 0.018 | 0.043 0.068 -0.042 |
| Br9 | 0.080 -0.020 -0.040 | -0.067 -0.058 0.001 | -0.008 -0.082 -0.002 | 0.000 -0.001 -0.002 | 0.000 0.003 0.003 |
| Br10 | 0.070 -0.033 -0.036 | -0.067 -0.089 -0.004 | 0.002 -0.018 0.023 | 0.000 0.000 0.000 | 0.000 0.002 0.000 |
| Br11 | -0.198 0.053 -0.011 | 0.108 0.189 0.042 | -0.009 0.006 -0.002 | 0.000 0.001 -0.001 | -0.001 0.000 0.001 |
| Br12 | -0.176 0.078 0.002 | 0.078 0.173 0.029 | -0.023 0.000 -0.012 | 0.000 0.000 -0.001 | 0.000 0.001 0.000 |
| Br13 | -0.223 0.057 -0.028 | 0.117 0.191 0.047 | -0.015 0.006 -0.001 | 0.000 0.000 0.000 | -0.001 0.002 0.000 |
| Br14 | 0.075 -0.041 0.001 | 0.007 -0.088 0.007 | 0.134 -0.002 0.029 | 0.000 -0.001 -0.001 | 0.000 -0.001 0.000 |
| Br15 | 0.064 -0.053 0.026 | 0.035 -0.090 -0.030 | -0.018 0.026 0.020 | 0.017 -0.033 -0.050 | 0.010 -0.017 -0.028 |
| Br16 | 0.100 -0.043 0.019 | 0.107 -0.044 -0.067 | 0.202 0.054 0.028 | -0.021 -0.136 -0.037 | -0.010 -0.067 -0.019 |
| Br17 | 0.009 0.031 -0.024 | -0.129 0.008 0.116 | 0.138 0.090 -0.028 | -0.031 0.044 -0.033 | -0.015 0.020 -0.015 |
| Br18 | 0.068 -0.059 0.008 | -0.004 -0.086 -0.027 | -0.130 0.092 -0.066 | 0.000 0.001 0.002 | 0.000 0.000 0.000 |
| Br19 | -0.185 0.068 0.031 | 0.027 0.159 -0.009 | 0.004 0.014 0.028 | 0.000 -0.001 0.000 | 0.000 -0.001 0.000 |
| Br20 | 0.050 -0.016 -0.011 | 0.011 -0.004 -0.036 | 0.178 -0.156 0.069 | -0.006 0.023 0.006 | 0.016 -0.060 -0.017 |
| Br21 | 0.055 -0.017 0.020 | 0.006 -0.035 -0.002 | 0.015 -0.044 -0.015 | -0.001 0.003 0.004 | 0.011 -0.020 -0.040 |
| Br22 | 0.054 -0.007 0.017 | 0.009 -0.002 -0.021 | 0.141 -0.197 -0.033 | -0.012 0.015 -0.014 | 0.021 -0.028 0.025 |
| Br23 | 0.073 -0.032 0.001 | 0.005 -0.038 -0.013 | 0.133 -0.087 0.055 | 0.000 0.000 -0.001 | 0.000 -0.001 0.000 |
| Br24 | 0.074 -0.037 0.009 | 0.008 -0.081 -0.018 | 0.141 -0.021 0.058 | 0.000 0.000 -0.001 | 0.000 -0.002 0.000 |
| Br25 | -0.211 0.070 0.007 | 0.069 0.165 0.021 | -0.018 0.005 0.013 | 0.000 0.000 0.001 | 0.001 0.001 -0.002 |
| Br26 | -0.195 0.053 0.010 | 0.103 0.190 0.045 | -0.018 0.000 0.009 | -0.001 -0.001 0.002 | -0.001 0.001 0.001 |
| Br27 | -0.158 0.081 0.045 | 0.016 0.149 -0.018 | -0.004 0.005 0.018 | 0.000 0.000 0.000 | 0.000 -0.001 -0.001 |
| Br28 | 0.070 -0.040 0.019 | -0.018 -0.095 -0.027 | -0.135 0.019 -0.061 | 0.000 -0.001 0.002 | 0.000 -0.001 -0.001 |
| Br29 | 0.056 -0.051 0.028 | 0.002 -0.080 0.013 | -0.117 0.101 -0.043 | 0.008 0.011 0.027 | 0.003 0.004 0.009 |
| Br30 | 0.035 -0.032 0.010 | 0.023 -0.038 -0.030 | -0.175 0.170 -0.105 | -0.004 0.021 0.010 | -0.001 0.007 0.004 |
| Br31 | 0.068 -0.030 0.033 | 0.074 -0.013 0.003 | -0.031 0.148 0.034 | -0.032 -0.054 0.039 | -0.014 -0.024 0.016 |
| Br32 | 0.063 -0.015 -0.048 | -0.066 -0.102 -0.004 | 0.005 0.083 -0.001 | 0.000 0.002 0.001 | 0.000 0.001 0.001 |
| Br33 | -0.173 0.079 0.020 | 0.023 0.150 -0.016 | 0.015 0.024 0.018 | 0.000 0.000 0.000 | 0.000 0.000 0.000 |
| Br34 | 0.024 -0.001 0.005 | -0.032 0.032 -0.066 | -0.081 -0.079 0.010 | 0.003 0.012 0.004 | -0.015 -0.061 -0.022 |
| Br35 | 0.098 -0.014 -0.007 | -0.091 -0.051 0.029 | -0.112 -0.066 -0.002 | 0.012 -0.019 -0.037 | -0.020 0.036 0.063 |
| Br36 | 0.035 -0.007 0.012 | 0.014 0.028 0.011 | 0.017 -0.136 -0.028 | 0.004 0.006 -0.004 | -0.008 -0.015 0.006 |
| Br37 | 0.070 -0.015 0.011 | -0.022 -0.057 -0.037 | -0.126 -0.044 -0.045 | 0.000 0.001 0.001 | 0.000 -0.002 -0.002 |
| Br38 | 0.069 -0.035 0.000 | -0.012 -0.085 -0.017 | -0.131 -0.005 -0.031 | 0.000 0.000 0.002 | 0.000 0.000 -0.001 |
| Br39 | -0.174 0.071 0.026 | 0.018 0.150 -0.008 | 0.013 0.011 0.028 | 0.000 -0.001 0.000 | 0.000 -0.001 0.000 |
| Br40 | -0.160 0.085 0.033 | 0.021 0.153 -0.008 | 0.004 0.017 0.019 | 0.000 0.000 -0.001 | 0.000 -0.001 -0.001 |
| Br41 | -0.160 0.072 0.023 | 0.047 0.167 0.001 | -0.014 -0.003 -0.007 | 0.000 0.000 0.000 | 0.000 -0.001 0.000 |
| Br42 | 0.076 -0.030 -0.033 | -0.067 -0.098 0.011 | -0.004 0.011 -0.029 | 0.000 0.002 0.000 | 0.000 0.001 0.000 |
| Pb1 | 0.130 -0.047 -0.055 | -0.111 -0.131 0.016 | -0.015 -0.065 -0.032 | 0.000 0.002 0.000 | 0.000 -0.005 0.000 |
| Pb2 | 0.121 -0.067 0.015 | 0.016 -0.155 -0.026 | 0.221 0.018 0.086 | 0.000 0.004 0.001 | 0.000 0.002 0.000 |
| Pb3 | 0.119 -0.059 0.003 | 0.006 -0.117 0.004 | 0.225 -0.066 0.059 | 0.000 -0.001 0.001 | 0.000 0.001 -0.001 |
| Pb4 | 0.111 -0.076 0.003 | -0.011 -0.156 -0.033 | -0.220 0.057 -0.067 | 0.000 -0.001 -0.002 | 0.000 -0.001 0.000 |
| Pb5 | 0.115 -0.050 0.027 | -0.035 -0.132 -0.040 | -0.208 -0.027 -0.087 | 0.000 0.000 -0.001 | 0.000 0.002 0.001 |
| Pb6 | 0.105 -0.049 -0.060 | -0.108 -0.172 -0.001 | 0.010 0.059 0.028 | 0.000 -0.003 0.001 | 0.000 -0.002 0.000 |

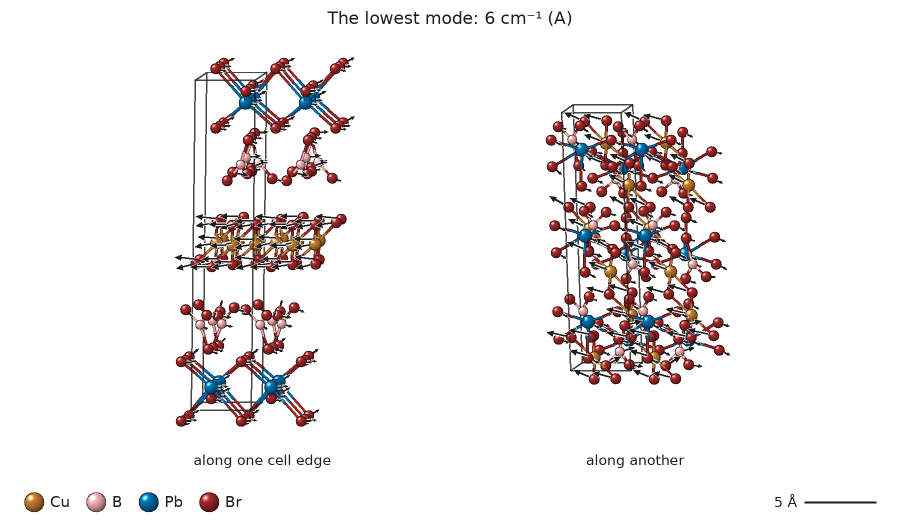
The lowest mode of polymorph S4 of CuBPbBr7, at 6 cm⁻¹ (A). Its kinetic energy and motion: Br 69%, Cu 19%. The arrows give the atoms' displacements, much enlarged and seen along two edges of the cell. Those under 15% of the largest are left out.

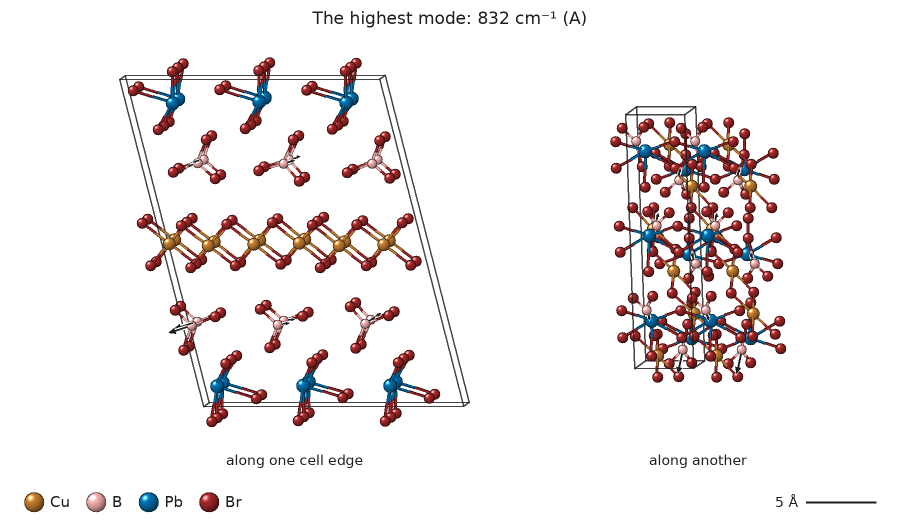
The highest mode of polymorph S4 of CuBPbBr7, at 832 cm⁻¹ (A). Its kinetic energy and motion: B 93%; stretches B–Br out of phase. The arrows give the atoms' displacements, much enlarged and seen along two edges of the cell. Those under 15% of the largest are left out.

### Convergence and error bars

To test the settings, a mode was frozen in, by 0.03 Å for the atom that moves most, in both senses. The table has its normal coordinate Q in Å √amu, and the returned forces projected on it, in eV/(Å √amu). The frequency is 521.47 times the root of (F₋ − F₊)/2Q.

| Mode | k-mesh | Cutoff (eV) | Q | F₊ | F₋ | cm⁻¹ |
| --- | --- | --- | --- | --- | --- | --- |
| 83 cm⁻¹ (A) | 8×2×2 | 500 | 0.76301 | -0.019529 | 0.019413 | 83.30 |
| 83 cm⁻¹ (A) | 13×3×3 | 500 | 0.76301 | -0.019528 | 0.019412 | 83.30 |
| 83 cm⁻¹ (A) | 8×2×2 | 650 | 0.76301 | -0.019548 | 0.019427 | 83.34 |
| 832 cm⁻¹ (A) | 8×2×2 | 500 | 0.12831 | -0.317441 | 0.337188 | 832.87 |
| 832 cm⁻¹ (A) | 13×3×3 | 500 | 0.12831 | -0.316925 | 0.338003 | 833.06 |
| 832 cm⁻¹ (A) | 8×2×2 | 650 | 0.12831 | -0.317329 | 0.337034 | 832.70 |

So the mode at 83 cm⁻¹ (A) moves by 0.00 for the finer mesh, 0.03 for the higher cutoff, 0.10 for freezing the mode in place of single atoms and 0.02 for the noise in the force constants, which add in quadrature to ±0.2 cm⁻¹.

So the mode at 832 cm⁻¹ (A) moves by 0.19 for the finer mesh, 0.17 for the higher cutoff, 0.48 for freezing the mode in place of single atoms and 0.04 for the noise in the force constants, which add in quadrature to ±0.6 cm⁻¹.

The error bars are numerical, and rounded up. They leave out the functional's own error, which is usually the larger, and all effects of temperature.

### Against the learned potential

The search for structures calculated the same modes in its learned interatomic potential, which is neither PET-MAD nor PET-OMat, and returned the frequencies in the last column.

| Place | DFT (cm⁻¹) | Potential (cm⁻¹) |
| --- | --- | --- |
| 1 | 6 | 6 |
| 2 | 10 | 9 |
| 3 | 13 | 12 |
| 4 | 14 | 13 |
| 5 | 15 | 14 |
| 6 | 16 | 16 |
| 7 | 17 | 16 |
| 8 | 18 | 17 |
| 9 | 19 | 18 |
| 10 | 20 | 19 |
| 11 | 20 | 19 |
| 12 | 21 | 20 |
| 13 | 22 | 21 |
| 14 | 23 | 23 |
| 15 | 25 | 24 |
| 16 | 25 | 24 |
| 17 | 26 | 25 |
| 18 | 27 | 26 |
| 19 | 27 | 26 |
| 20 | 28 | 27 |
| 21 | 28 | 28 |
| 22 | 29 | 28 |
| 23 | 30 | 29 |
| 24 | 30 | 29 |
| 25 | 31 | 30 |
| 26 | 32 | 31 |
| 27 | 33 | 32 |
| 28 | 34 | 33 |
| 29 | 34 | 33 |
| 30 | 35 | 34 |
| 31 | 35 | 34 |
| 32 | 36 | 35 |
| 33 | 37 | 35 |
| 34 | 38 | 36 |
| 35 | 38 | 37 |
| 36 | 39 | 38 |
| 37 | 39 | 38 |
| 38 | 40 | 39 |
| 39 | 40 | 39 |
| 40 | 42 | 40 |
| 41 | 43 | 41 |
| 42 | 44 | 43 |
| 43 | 44 | 44 |
| 44 | 45 | 44 |
| 45 | 47 | 46 |
| 46 | 47 | 46 |
| 47 | 48 | 47 |
| 48 | 48 | 47 |
| 49 | 49 | 47 |
| 50 | 49 | 48 |
| 51 | 50 | 49 |
| 52 | 50 | 49 |
| 53 | 51 | 50 |
| 54 | 52 | 51 |
| 55 | 52 | 51 |
| 56 | 53 | 52 |
| 57 | 53 | 52 |
| 58 | 54 | 54 |
| 59 | 55 | 54 |
| 60 | 56 | 55 |
| 61 | 57 | 58 |
| 62 | 58 | 59 |
| 63 | 59 | 60 |
| 64 | 60 | 60 |
| 65 | 62 | 61 |
| 66 | 62 | 61 |
| 67 | 62 | 62 |
| 68 | 63 | 62 |
| 69 | 63 | 62 |
| 70 | 64 | 63 |
| 71 | 65 | 63 |
| 72 | 65 | 64 |
| 73 | 66 | 64 |
| 74 | 67 | 65 |
| 75 | 68 | 65 |
| 76 | 69 | 67 |
| 77 | 70 | 71 |
| 78 | 70 | 72 |
| 79 | 71 | 72 |
| 80 | 73 | 72 |
| 81 | 74 | 73 |
| 82 | 74 | 76 |
| 83 | 74 | 77 |
| 84 | 75 | 77 |
| 85 | 77 | 84 |
| 86 | 78 | 86 |
| 87 | 79 | 88 |
| 88 | 80 | 90 |
| 89 | 81 | 91 |
| 90 | 83 | 92 |
| 91 | 98 | 96 |
| 92 | 98 | 96 |
| 93 | 100 | 98 |
| 94 | 103 | 103 |
| 95 | 103 | 103 |
| 96 | 106 | 108 |
| 97 | 109 | 111 |
| 98 | 110 | 111 |
| 99 | 113 | 112 |
| 100 | 113 | 112 |
| 101 | 114 | 113 |
| 102 | 114 | 113 |
| 103 | 114 | 113 |
| 104 | 114 | 115 |
| 105 | 114 | 116 |
| 106 | 115 | 116 |
| 107 | 115 | 119 |
| 108 | 115 | 120 |
| 109 | 118 | 120 |
| 110 | 120 | 125 |
| 111 | 124 | 126 |
| 112 | 126 | 132 |
| 113 | 127 | 133 |
| 114 | 128 | 134 |
| 115 | 128 | 134 |
| 116 | 138 | 144 |
| 117 | 139 | 144 |
| 118 | 148 | 150 |
| 119 | 148 | 150 |
| 120 | 151 | 151 |
| 121 | 152 | 152 |
| 122 | 152 | 152 |
| 123 | 152 | 153 |
| 124 | 153 | 153 |
| 125 | 154 | 154 |
| 126 | 154 | 154 |
| 127 | 155 | 155 |
| 128 | 155 | 155 |
| 129 | 156 | 155 |
| 130 | 156 | 156 |
| 131 | 156 | 157 |
| 132 | 157 | 160 |
| 133 | 157 | 160 |
| 134 | 159 | 163 |
| 135 | 159 | 163 |
| 136 | 168 | 171 |
| 137 | 170 | 172 |
| 138 | 171 | 173 |
| 139 | 172 | 174 |
| 140 | 176 | 181 |
| 141 | 180 | 182 |
| 142 | 226 | 237 |
| 143 | 228 | 239 |
| 144 | 229 | 239 |
| 145 | 232 | 241 |
| 146 | 238 | 248 |
| 147 | 241 | 249 |
| 148 | 246 | 256 |
| 149 | 247 | 256 |
| 150 | 250 | 257 |
| 151 | 250 | 257 |
| 152 | 252 | 258 |
| 153 | 254 | 267 |
| 154 | 276 | 279 |
| 155 | 277 | 281 |
| 156 | 278 | 281 |
| 157 | 278 | 281 |
| 158 | 278 | 281 |
| 159 | 278 | 281 |
| 160 | 364 | 371 |
| 161 | 364 | 371 |
| 162 | 365 | 372 |
| 163 | 365 | 372 |
| 164 | 366 | 373 |
| 165 | 367 | 374 |
| 166 | 780 | 805 |
| 167 | 783 | 808 |
| 168 | 785 | 809 |
| 169 | 786 | 810 |
| 170 | 787 | 811 |
| 171 | 794 | 817 |
| 172 | 818 | 836 |
| 173 | 827 | 844 |
| 174 | 828 | 848 |
| 175 | 829 | 849 |
| 176 | 830 | 850 |
| 177 | 832 | 851 |

Paired in order of frequency, the learned potential's 177 optical modes differ from DFT's by 7 cm⁻¹ in root mean square, and by 25 at most. Above 100 cm⁻¹ the potential is 1.9% higher at the median. Its lowest is 6 cm⁻¹ and its highest 851. Each method is on its own relaxed cell.

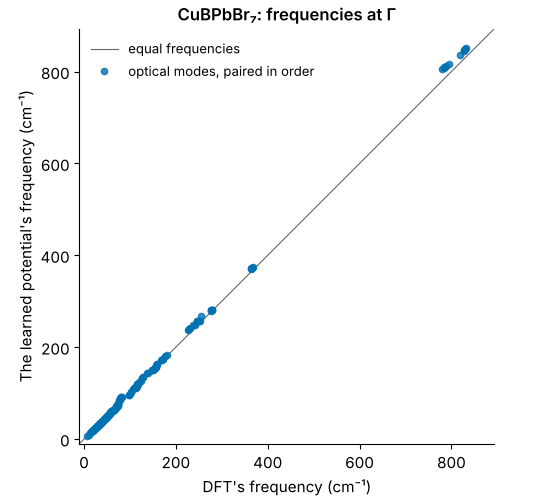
The optical frequencies at Γ of polymorph S4 of CuBPbBr7, in the learned potential against DFT, paired in order of frequency and not by symmetry. An imaginary frequency is drawn as negative.

```
Our DFT code, r²SCAN+rVV10+U with spin, the search for a lower electronic state: 60 atoms (P1 at rest), 4×1×1 k-points, 500 eV, 57 s on one NVIDIA GB200 GPU
Our DFT code, r²SCAN+rVV10+U with spin, a relaxation of the cell and the atoms: 60 atoms (P1 at rest), 8×2×2 k-points, 500 eV, 9.3 min on one NVIDIA GB200 GPU
Our DFT code, r²SCAN+rVV10+U with spin, the forces and stress at rest: 60 atoms (P1 at rest), 8×2×2 k-points, 500 eV, 50 s on one NVIDIA GB200 GPU
Our DFT code, r²SCAN+rVV10+U with spin, the forces of a displaced cell: 60 atoms (P1 at rest), 8×2×2 k-points, 500 eV, 44 s (median of 361 runs) on one NVIDIA GB200 GPU
Our DFT code, r²SCAN+rVV10+U with spin, the forces of a frozen mode: 60 atoms (P1 at rest), 8×2×2 k-points, 500 eV, 43 s (median of 4 runs) on one NVIDIA GB200 GPU
Our DFT code, r²SCAN+rVV10+U with spin, the forces of a frozen mode: 60 atoms (P1 at rest), 13×3×3 k-points, 500 eV, 130 s (median of 4 runs) on one NVIDIA GB200 GPU
Our DFT code, r²SCAN+rVV10+U with spin, the forces of a frozen mode: 60 atoms (P1 at rest), 8×2×2 k-points, 650 eV, 64 s (median of 4 runs) on one NVIDIA GB200 GPU
```

### Limits

Only Γ was calculated, so these modes say nothing of distortions that enlarge the cell. They are harmonic, at 0 K.

## Permittivity and Born charges: polymorph S4 of CuBPbBr7

### The electrons' response

A steady field polarises the electrons while the nuclei stay where they are. Density-functional perturbation theory gives that response, local fields included, here in HSE06 in our DFT code, starting from a mesh of 7×2×2 k-points. The cell is the one that was relaxed for the vibrations, in r²SCAN+rVV10 with a Hubbard U of 3.57 eV on Cu, and the axes are its Cartesian ones. The gap in this run is 1.74 eV.

It printed the following, with the sites numbered from 0 in the order B1, B2, B3, B4, B5, B6, Cu1, Cu2, Cu3, Cu4, Cu5, Cu6, Br1, Br2, Br3, Br4, Br5, Br6, Br7, Br8, Br9, Br10, Br11, Br12, Br13, Br14, Br15, Br16, Br17, Br18, Br19, Br20, Br21, Br22, Br23, Br24, Br25, Br26, Br27, Br28, Br29, Br30, Br31, Br32, Br33, Br34, Br35, Br36, Br37, Br38, Br39, Br40, Br41, Br42, Pb1, Pb2, Pb3, Pb4, Pb5, Pb6.

```
  ε∞ (high-frequency dielectric tensor):
        3.673580    -0.278509    -0.112536
       -0.278508     4.062359    -0.056430
       -0.112535    -0.056431     3.493362
  Born effective charges Z* (e; rows j = field, columns β = displacement):
    site 0:
         0.82565   -0.56020    0.63119
        -0.72206    1.91090    0.12491
         0.91489    0.24489    2.36265
    site 1:
         0.84936   -0.69768    0.47559
        -0.78882    1.86850    0.12585
         0.81335    0.23479    2.38118
    site 2:
         0.92119    0.64381   -0.68826
         0.75852    1.97011    0.16246
        -0.90904    0.26193    2.32281
    site 3:
         0.82626    0.37890   -0.83873
         0.53449    2.04854    0.06786
        -0.99145    0.13932    2.26386
    site 4:
         0.93287    0.56088   -0.78041
         0.70322    1.93377    0.06916
        -0.97563    0.22505    2.23304
    site 5:
         0.89158   -0.59824    0.63092
        -0.72277    1.92895    0.14757
         0.94123    0.27171    2.29397
    site 6:
         1.62198   -0.43545    0.03802
        -0.45785    2.22700    0.00167
        -0.20102   -0.09226    0.86028
    site 7:
         1.61039   -0.44583    0.05734
        -0.48369    2.20028    0.00631
        -0.20737   -0.12653    0.82945
    site 8:
         1.60912   -0.42609    0.05501
        -0.41455    2.14559   -0.01059
        -0.21561   -0.12120    0.86870
    site 9:
         1.52788   -0.44155    0.00879
        -0.40236    2.21054    0.00930
        -0.24513   -0.13788    0.83166
    site 10:
         1.58736   -0.43277    0.01487
        -0.44556    2.23807   -0.00198
        -0.20462   -0.09751    0.87205
    site 11:
         1.60353   -0.45955    0.00590
        -0.48864    2.32832    0.01498
        -0.20084   -0.12904    0.85130
    site 12:
        -0.16643    0.01861   -0.21221
        -0.00097   -0.26336   -0.02335
        -0.35925   -0.20117   -1.56586
    site 13:
        -0.19262    0.33836    0.05963
         0.39241   -1.03627   -0.34208
         0.05240   -0.35596   -0.33721
    site 14:
        -0.50764    0.38282   -0.37355
         0.42905   -0.66399    0.46689
        -0.51686    0.54858   -0.66111
    site 15:
        -2.44236   -0.00909    0.03740
        -0.00640   -0.48296   -0.17629
        -0.02084   -0.25761   -1.06095
    site 16:
        -0.83969    0.20751   -0.03700
         0.20636   -1.07140    0.03797
         0.13196    0.08024   -0.35477
    site 17:
        -0.14095   -0.17325   -0.00518
        -0.22490   -1.03343   -0.39694
        -0.01406   -0.41802   -0.33827
    site 18:
        -0.19481   -0.01120   -0.30313
        -0.01389   -0.25626   -0.07177
        -0.41578   -0.24630   -1.51513
    site 19:
        -0.51472   -0.41972    0.43168
        -0.46765   -0.71779    0.48793
         0.51720    0.55222   -0.63779
    site 20:
        -2.43231   -0.02473    0.01251
        -0.00631   -0.49855   -0.17322
        -0.01967   -0.24229   -1.04861
    site 21:
        -1.41012    0.01199    0.02209
         0.04493   -2.17868    0.10619
         0.00508    0.24454   -1.24055
    site 22:
        -0.77646    0.18942   -0.00776
         0.22913   -1.06905   -0.01716
         0.11284    0.06297   -0.42060
    site 23:
        -0.74621    0.21551   -0.05011
         0.23533   -1.07241   -0.00529
         0.06870    0.03691   -0.44589
    site 24:
        -0.80473    0.21258   -0.06855
         0.21588   -1.06942    0.04106
         0.08960    0.07874   -0.34050
    site 25:
        -1.42982    0.02003    0.02566
         0.03545   -2.14304    0.12012
         0.00979    0.23361   -1.24529
    site 26:
        -0.27351    0.05120    0.44573
         0.06771   -0.28694   -0.06142
         0.46800   -0.22201   -1.44885
    site 27:
        -0.10500   -0.09230    0.03011
        -0.16581   -1.09759   -0.30666
         0.01788   -0.31781   -0.35101
    site 28:
        -0.47265    0.36503   -0.32472
         0.40777   -0.66572    0.43302
        -0.49874    0.53001   -0.67002
    site 29:
        -2.44030    0.06121    0.03474
         0.00613   -0.46885   -0.16863
         0.00990   -0.23656   -1.07024
    site 30:
        -0.78044    0.21556   -0.00240
         0.21395   -1.04095   -0.02464
         0.11705    0.05129   -0.33964
    site 31:
        -0.14674    0.20944    0.03102
         0.27820   -1.05613   -0.34477
         0.03317   -0.36034   -0.34630
    site 32:
        -0.21823    0.01098    0.34419
         0.02677   -0.27194   -0.08057
         0.40861   -0.23630   -1.50005
    site 33:
        -0.47792    0.37446   -0.37472
         0.43682   -0.64987    0.48650
        -0.52837    0.56627   -0.71821
    site 34:
        -2.44247    0.03838    0.01565
         0.01243   -0.46791   -0.16253
         0.00377   -0.24100   -1.07528
    site 35:
        -1.42407    0.06383    0.04852
         0.04061   -2.17725    0.11808
         0.00463    0.23142   -1.23674
    site 36:
        -0.77052    0.22457   -0.02382
         0.21785   -1.07559   -0.00750
         0.11810    0.05626   -0.45701
    site 37:
        -0.79966    0.20973   -0.01061
         0.20102   -1.10320    0.00032
         0.11256    0.09020   -0.51162
    site 38:
        -0.79735    0.18433   -0.03714
         0.16708   -1.06397    0.00240
         0.08327    0.04443   -0.36853
    site 39:
        -1.41682    0.08262    0.06031
         0.04874   -2.17025    0.13719
         0.01039    0.24050   -1.23316
    site 40:
        -0.22354   -0.01144   -0.30731
        -0.02133   -0.24527   -0.06521
        -0.46919   -0.23555   -1.49323
    site 41:
        -0.15601    0.23301    0.05122
         0.28756   -1.06441   -0.38513
         0.04370   -0.40547   -0.34824
    site 42:
        -0.45752   -0.36119    0.36694
        -0.39764   -0.70142    0.50342
         0.47611    0.60538   -0.67492
    site 43:
        -2.43596   -0.03426    0.02437
        -0.00859   -0.48257   -0.16872
        -0.01438   -0.24604   -1.05994
    site 44:
        -0.83686    0.24537   -0.04107
         0.24935   -1.15174    0.02524
         0.09259    0.06284   -0.35831
    site 45:
        -0.15042   -0.27983   -0.04317
        -0.34217   -1.12165   -0.37210
        -0.04646   -0.39440   -0.35970
    site 46:
        -0.27113    0.01272    0.41320
         0.03363   -0.24686    0.06041
         0.48016   -0.14508   -1.49650
    site 47:
        -0.55654   -0.40510    0.41182
        -0.43023   -0.65357    0.44136
         0.53831    0.54294   -0.65549
    site 48:
        -2.44752    0.05429    0.02509
         0.01768   -0.46178   -0.17390
        -0.00061   -0.23327   -1.06973
    site 49:
        -1.42207    0.05118    0.05438
         0.03606   -2.13254    0.13828
         0.01271    0.24470   -1.24849
    site 50:
        -0.76312    0.22927    0.01521
         0.26338   -1.20167    0.01464
         0.09842    0.07992   -0.48552
    site 51:
        -0.75527    0.23977    0.03175
         0.26961   -1.16353   -0.02654
         0.10838    0.03905   -0.48683
    site 52:
        -0.85702    0.24084   -0.00792
         0.24100   -1.14231   -0.01095
         0.09278    0.05221   -0.37327
    site 53:
        -1.41233    0.03521    0.02404
         0.04071   -2.17683    0.11102
        -0.00073    0.24794   -1.23597
    site 54:
         3.83127    0.00859   -0.07437
        -0.05404    2.69240   -0.18838
         0.01645   -0.24448    2.49251
    site 55:
         3.85885   -0.03222   -0.12564
        -0.06681    2.68811   -0.13017
         0.01403   -0.18311    2.46382
    site 56:
         3.86496   -0.06467   -0.00041
        -0.04604    2.68283   -0.13208
         0.01658   -0.17396    2.49755
    site 57:
         3.85971   -0.10844   -0.05555
        -0.05216    2.67684   -0.13540
         0.00654   -0.18341    2.47966
    site 58:
         3.84927   -0.07039   -0.11081
        -0.06960    2.67261   -0.13542
         0.00494   -0.19581    2.46792
    site 59:
         3.83862   -0.02679   -0.03034
        -0.04798    2.67552   -0.16271
         0.00956   -0.22051    2.51293
  Z* charge neutrality: 3.474e-4 e pre-enforcement
```

The principal values of the electronic permittivity ε∞ are 3.384, 3.638 and 4.208, with a mean of 3.743. Their square roots, 1.839, 1.907 and 2.051, are the refractive indices well below the gap and above the vibrations.

The log of the vibrations tells of the spins and the U.

With spin, this code has no perturbation theory for an electric field in r²SCAN, so that is in the hybrid HSE06, without a U, on the same structure and in the same spin order.

### Born charges

A Born charge Z*(αβ) is the dipole along α that appears for each Å that the atom moves along β, which is also the force along β in a field along α. The charges have to sum to zero over the cell. Our DFT code's raw ones missed that by 0.00035 e, which it took off itself. The printed tensors come to the following in e, for one atom of each site:

| Site | Atoms | Mean | Principal values of the symmetric part |
| --- | --- | --- | --- |
| B1 | 1 | 1.700 | 0.24 2.16 2.69 |
| B2 | 1 | 1.700 | 0.26 2.21 2.63 |
| B3 | 1 | 1.738 | 0.25 2.26 2.70 |
| B4 | 1 | 1.713 | 0.26 2.15 2.73 |
| B5 | 1 | 1.700 | 0.25 2.13 2.71 |
| B6 | 1 | 1.705 | 0.26 2.20 2.66 |
| Cu1 | 1 | 1.570 | 0.84 1.40 2.46 |
| Cu2 | 1 | 1.547 | 0.81 1.37 2.46 |
| Cu3 | 1 | 1.541 | 0.85 1.40 2.38 |
| Cu4 | 1 | 1.523 | 0.80 1.36 2.41 |
| Cu5 | 1 | 1.566 | 0.85 1.39 2.46 |
| Cu6 | 1 | 1.594 | 0.83 1.39 2.56 |
| Br1 | 1 | -0.665 | -1.63 -0.26 -0.10 |
| Br2 | 1 | -0.522 | -1.30 -0.24 -0.03 |
| Br3 | 1 | -0.611 | -1.53 -0.18 -0.13 |
| Br4 | 1 | -1.329 | -2.44 -1.13 -0.41 |
| Br5 | 1 | -0.755 | -1.19 -0.73 -0.34 |
| Br6 | 1 | -0.504 | -1.25 -0.21 -0.05 |
| Br7 | 1 | -0.655 | -1.62 -0.24 -0.10 |
| Br8 | 1 | -0.623 | -1.59 -0.18 -0.10 |
| Br9 | 1 | -1.326 | -2.43 -1.12 -0.43 |
| Br10 | 1 | -1.610 | -2.21 -1.41 -1.21 |
| Br11 | 1 | -0.755 | -1.18 -0.68 -0.41 |
| Br12 | 1 | -0.755 | -1.19 -0.63 -0.44 |
| Br13 | 1 | -0.738 | -1.19 -0.69 -0.33 |
| Br14 | 1 | -1.606 | -2.18 -1.43 -1.21 |
| Br15 | 1 | -0.670 | -1.62 -0.27 -0.12 |
| Br16 | 1 | -0.518 | -1.22 -0.26 -0.07 |
| Br17 | 1 | -0.603 | -1.47 -0.19 -0.15 |
| Br18 | 1 | -1.326 | -2.44 -1.13 -0.41 |
| Br19 | 1 | -0.720 | -1.16 -0.67 -0.33 |
| Br20 | 1 | -0.516 | -1.25 -0.23 -0.07 |
| Br21 | 1 | -0.663 | -1.62 -0.26 -0.11 |
| Br22 | 1 | -0.615 | -1.55 -0.16 -0.13 |
| Br23 | 1 | -1.329 | -2.44 -1.14 -0.41 |
| Br24 | 1 | -1.613 | -2.21 -1.43 -1.20 |
| Br25 | 1 | -0.768 | -1.19 -0.67 -0.44 |
| Br26 | 1 | -0.805 | -1.21 -0.72 -0.49 |
| Br27 | 1 | -0.743 | -1.15 -0.71 -0.37 |
| Br28 | 1 | -1.607 | -2.21 -1.42 -1.19 |
| Br29 | 1 | -0.654 | -1.62 -0.23 -0.11 |
| Br30 | 1 | -0.523 | -1.30 -0.21 -0.06 |
| Br31 | 1 | -0.611 | -1.54 -0.18 -0.11 |
| Br32 | 1 | -1.326 | -2.44 -1.13 -0.42 |
| Br33 | 1 | -0.782 | -1.29 -0.71 -0.35 |
| Br34 | 1 | -0.544 | -1.36 -0.24 -0.04 |
| Br35 | 1 | -0.671 | -1.64 -0.25 -0.12 |
| Br36 | 1 | -0.622 | -1.55 -0.19 -0.12 |
| Br37 | 1 | -1.326 | -2.45 -1.13 -0.40 |
| Br38 | 1 | -1.601 | -2.17 -1.43 -1.20 |
| Br39 | 1 | -0.817 | -1.31 -0.68 -0.46 |
| Br40 | 1 | -0.802 | -1.29 -0.66 -0.46 |
| Br41 | 1 | -0.791 | -1.28 -0.73 -0.37 |
| Br42 | 1 | -1.608 | -2.21 -1.41 -1.20 |
| Pb1 | 1 | 3.005 | 2.35 2.83 3.83 |
| Pb2 | 1 | 3.004 | 2.38 2.77 3.86 |
| Pb3 | 1 | 3.015 | 2.41 2.77 3.87 |
| Pb4 | 1 | 3.005 | 2.39 2.76 3.87 |
| Pb5 | 1 | 2.997 | 2.37 2.76 3.85 |
| Pb6 | 1 | 3.009 | 2.39 2.80 3.84 |

The mean Born charges are +1.71 on B (nominally +3), +1.56 on Cu (nominally +2), -0.90 on Br (nominally -1) and +3.01 on Pb (nominally +2). A Born charge differs from the ion's own charge because electrons shift along the bonds as their lengths change. The nominal charges are only those assumed for the formula, and needn't be the ions' own.

### The lattice's part

In a slow field the ions move too, along the modes that were calculated for the vibrations at Γ. A mode with the mass-weighted eigenvector e has the dipole p(α) = Σ Z*(αβ) e(β)/√m, summed over the atoms, and adds 4π(e²/4πε₀) p(α) p(β)/(V ω²) to the permittivity, where e²/4πε₀ = 14.400 eV Å.

For the mode that adds most, at 83 cm⁻¹ (A), |p|² is 0.46089 e²/amu, ω² is 0.02546 eV/Å²/amu and V is 1834.16 Å³. So it adds 4π × 14.400 × 0.46089/(1834.16 × 0.02546) = 1.786 to the trace, or 0.595 to the mean. All the real modes that carry a dipole follow.

| cm⁻¹ | Symmetry | Dipole p (e/√amu) | Δε xx | yy | zz | yz | xz | xy | Mean |
| --- | --- | --- | --- | --- | --- | --- | --- | --- | --- |
| 5.9 | A | 0.0013 0.0013 0.0012 | 0.001 | 0.001 | 0.001 | 0.001 | 0.001 | 0.001 | 0.001 |
| 9.9 | A | -0.0007 0.0019 0.0071 | 0.000 | 0.001 | 0.014 | 0.004 | -0.001 | 0.000 | 0.005 |
| 12.9 | A | 0.0007 0.0002 0.0013 | 0.000 | 0.000 | 0.000 | 0.000 | 0.000 | 0.000 | 0.000 |
| 13.5 | A | 0.0000 0.0035 0.0019 | 0.000 | 0.002 | 0.001 | 0.001 | 0.000 | 0.000 | 0.001 |
| 14.9 | A | -0.0015 0.0003 0.0063 | 0.000 | 0.000 | 0.005 | 0.000 | -0.001 | 0.000 | 0.002 |
| 16.2 | A | -0.0025 0.0021 -0.0018 | 0.001 | 0.000 | 0.000 | 0.000 | 0.000 | -0.001 | 0.000 |
| 16.9 | A | 0.0001 -0.0023 -0.0045 | 0.000 | 0.000 | 0.002 | 0.001 | 0.000 | 0.000 | 0.001 |
| 17.9 | A | 0.0036 -0.0039 0.0030 | 0.001 | 0.001 | 0.001 | -0.001 | 0.001 | -0.001 | 0.001 |
| 18.6 | A | -0.0093 0.0043 -0.0078 | 0.007 | 0.001 | 0.005 | -0.003 | 0.006 | -0.003 | 0.004 |
| 19.9 | A | 0.0116 -0.0059 0.0144 | 0.009 | 0.002 | 0.014 | -0.006 | 0.011 | -0.005 | 0.009 |
| 20.2 | A | -0.0020 -0.0088 0.0126 | 0.000 | 0.005 | 0.010 | -0.007 | -0.002 | 0.001 | 0.005 |
| 20.7 | A | 0.0100 0.0007 -0.0043 | 0.006 | 0.000 | 0.001 | 0.000 | -0.003 | 0.000 | 0.002 |
| 22.2 | A | -0.0079 -0.0262 0.0378 | 0.003 | 0.037 | 0.077 | -0.054 | -0.016 | 0.011 | 0.039 |
| 23.5 | A | -0.0014 -0.0026 0.0022 | 0.000 | 0.000 | 0.000 | 0.000 | 0.000 | 0.000 | 0.000 |
| 24.5 | A | 0.0314 0.0027 -0.0106 | 0.044 | 0.000 | 0.005 | -0.001 | -0.015 | 0.004 | 0.016 |
| 24.6 | A | 0.0384 -0.0174 0.0200 | 0.065 | 0.014 | 0.018 | -0.016 | 0.034 | -0.030 | 0.032 |
| 26.0 | A | 0.0119 -0.0072 0.0077 | 0.006 | 0.002 | 0.002 | -0.002 | 0.004 | -0.003 | 0.003 |
| 26.6 | A | 0.0211 -0.0019 0.0007 | 0.017 | 0.000 | 0.000 | 0.000 | 0.001 | -0.002 | 0.006 |
| 27.2 | A | 0.0093 0.0163 -0.0363 | 0.003 | 0.010 | 0.048 | -0.021 | -0.012 | 0.005 | 0.020 |
| 27.7 | A | -0.0200 -0.0060 0.0054 | 0.014 | 0.001 | 0.001 | -0.001 | -0.004 | 0.004 | 0.005 |
| 28.5 | A | 0.0014 -0.0052 -0.0024 | 0.000 | 0.001 | 0.000 | 0.000 | 0.000 | 0.000 | 0.000 |
| 29.2 | A | 0.0020 -0.0074 0.0101 | 0.000 | 0.002 | 0.003 | -0.002 | 0.001 | 0.000 | 0.002 |
| 30.0 | A | -0.0067 -0.0079 0.0082 | 0.001 | 0.002 | 0.002 | -0.002 | -0.002 | 0.002 | 0.002 |
| 30.4 | A | -0.0096 -0.0079 0.0101 | 0.003 | 0.002 | 0.003 | -0.002 | -0.003 | 0.002 | 0.002 |
| 31.4 | A | -0.0101 -0.0018 0.0038 | 0.003 | 0.000 | 0.000 | 0.000 | -0.001 | 0.000 | 0.001 |
| 32.0 | A | -0.0047 0.0082 -0.0128 | 0.001 | 0.002 | 0.004 | -0.003 | 0.002 | -0.001 | 0.002 |
| 32.7 | A | -0.0054 0.0110 -0.0095 | 0.001 | 0.003 | 0.002 | -0.003 | 0.001 | -0.002 | 0.002 |
| 33.6 | A | -0.0119 -0.0004 0.0042 | 0.003 | 0.000 | 0.000 | 0.000 | -0.001 | 0.000 | 0.001 |
| 34.0 | A | -0.0044 0.0033 0.0009 | 0.000 | 0.000 | 0.000 | 0.000 | 0.000 | 0.000 | 0.000 |
| 34.7 | A | 0.0065 0.0115 -0.0152 | 0.001 | 0.003 | 0.005 | -0.004 | -0.002 | 0.002 | 0.003 |
| 35.2 | A | -0.0103 -0.0003 0.0113 | 0.002 | 0.000 | 0.003 | 0.000 | -0.003 | 0.000 | 0.002 |
| 36.1 | A | -0.0211 -0.0016 0.0074 | 0.009 | 0.000 | 0.001 | 0.000 | -0.003 | 0.001 | 0.003 |
| 36.6 | A | 0.0066 0.0014 -0.0074 | 0.001 | 0.000 | 0.001 | 0.000 | -0.001 | 0.000 | 0.001 |
| 37.7 | A | -0.0004 -0.0014 0.0021 | 0.000 | 0.000 | 0.000 | 0.000 | 0.000 | 0.000 | 0.000 |
| 38.3 | A | -0.0343 0.0102 -0.0136 | 0.021 | 0.002 | 0.003 | -0.003 | 0.009 | -0.006 | 0.009 |
| 38.7 | A | -0.0153 -0.0168 0.0236 | 0.004 | 0.005 | 0.010 | -0.007 | -0.006 | 0.005 | 0.006 |
| 39.3 | A | -0.0228 -0.0368 0.0701 | 0.009 | 0.024 | 0.085 | -0.045 | -0.028 | 0.015 | 0.039 |
| 39.9 | A | 0.0169 0.0112 -0.0374 | 0.005 | 0.002 | 0.024 | -0.007 | -0.011 | 0.003 | 0.010 |
| 40.4 | A | -0.0147 0.0214 -0.0406 | 0.004 | 0.008 | 0.027 | -0.014 | 0.010 | -0.005 | 0.013 |
| 41.5 | A | 0.0093 -0.0119 0.0250 | 0.001 | 0.002 | 0.010 | -0.005 | 0.004 | -0.002 | 0.004 |
| 42.7 | A | -0.0622 0.0007 -0.0275 | 0.057 | 0.000 | 0.011 | 0.000 | 0.025 | -0.001 | 0.023 |
| 43.7 | A | 0.0128 -0.0152 0.0460 | 0.002 | 0.003 | 0.030 | -0.010 | 0.008 | -0.003 | 0.012 |
| 44.1 | A | -0.0193 -0.0019 0.0092 | 0.005 | 0.000 | 0.001 | 0.000 | -0.002 | 0.001 | 0.002 |
| 45.4 | A | -0.0147 -0.0001 0.0237 | 0.003 | 0.000 | 0.007 | 0.000 | -0.005 | 0.000 | 0.003 |
| 46.5 | A | -0.0241 0.0016 0.0269 | 0.007 | 0.000 | 0.009 | 0.001 | -0.008 | 0.000 | 0.005 |
| 47.4 | A | -0.0171 -0.0041 -0.0055 | 0.003 | 0.000 | 0.000 | 0.000 | 0.001 | 0.001 | 0.001 |
| 47.5 | A | -0.0155 -0.0011 0.0177 | 0.003 | 0.000 | 0.004 | 0.000 | -0.003 | 0.000 | 0.002 |
| 48.0 | A | 0.0042 -0.0008 -0.0064 | 0.000 | 0.000 | 0.000 | 0.000 | 0.000 | 0.000 | 0.000 |
| 48.8 | A | -0.0008 0.0018 -0.0004 | 0.000 | 0.000 | 0.000 | 0.000 | 0.000 | 0.000 | 0.000 |
| 49.1 | A | 0.0055 -0.0079 0.0048 | 0.000 | 0.001 | 0.000 | 0.000 | 0.000 | 0.000 | 0.000 |
| 49.6 | A | 0.0197 -0.0060 0.0175 | 0.004 | 0.000 | 0.003 | -0.001 | 0.004 | -0.001 | 0.003 |
| 50.0 | A | -0.0024 0.0124 -0.0256 | 0.000 | 0.002 | 0.007 | -0.003 | 0.001 | 0.000 | 0.003 |
| 50.5 | A | -0.0137 0.0043 -0.0078 | 0.002 | 0.000 | 0.001 | 0.000 | 0.001 | -0.001 | 0.001 |
| 51.8 | A | -0.0272 0.0049 -0.0146 | 0.007 | 0.000 | 0.002 | -0.001 | 0.004 | -0.001 | 0.003 |
| 52.3 | A | -0.0057 -0.0153 0.0335 | 0.000 | 0.002 | 0.011 | -0.005 | -0.002 | 0.001 | 0.005 |
| 52.6 | A | 0.0002 -0.0077 0.0150 | 0.000 | 0.001 | 0.002 | -0.001 | 0.000 | 0.000 | 0.001 |
| 53.4 | A | -0.0121 -0.0024 0.0211 | 0.001 | 0.000 | 0.004 | 0.000 | -0.002 | 0.000 | 0.002 |
| 54.0 | A | 0.0031 -0.0113 0.0065 | 0.000 | 0.001 | 0.000 | -0.001 | 0.000 | 0.000 | 0.001 |
| 55.2 | A | 0.0248 -0.0080 -0.0036 | 0.005 | 0.001 | 0.000 | 0.000 | -0.001 | -0.002 | 0.002 |
| 56.5 | A | -0.0324 0.0018 0.0335 | 0.009 | 0.000 | 0.009 | 0.001 | -0.009 | 0.000 | 0.006 |
| 57.0 | A | 0.0306 -0.0102 0.0163 | 0.008 | 0.001 | 0.002 | -0.001 | 0.004 | -0.003 | 0.004 |
| 58.2 | A | -0.0009 0.0062 -0.0113 | 0.000 | 0.000 | 0.001 | -0.001 | 0.000 | 0.000 | 0.000 |
| 59.1 | A | 0.0189 -0.0110 0.0148 | 0.003 | 0.001 | 0.002 | -0.001 | 0.002 | -0.002 | 0.002 |
| 60.0 | A | -0.0073 -0.0018 0.0083 | 0.000 | 0.000 | 0.001 | 0.000 | 0.000 | 0.000 | 0.000 |
| 61.7 | A | 0.0046 0.0106 -0.0047 | 0.000 | 0.001 | 0.000 | 0.000 | 0.000 | 0.000 | 0.000 |
| 61.8 | A | 0.0444 -0.0130 0.0106 | 0.014 | 0.001 | 0.001 | -0.001 | 0.003 | -0.004 | 0.005 |
| 62.5 | A | 0.0091 -0.0031 0.0026 | 0.001 | 0.000 | 0.000 | 0.000 | 0.000 | 0.000 | 0.000 |
| 63.4 | A | -0.0079 0.0061 -0.0013 | 0.000 | 0.000 | 0.000 | 0.000 | 0.000 | 0.000 | 0.000 |
| 63.4 | A | -0.2290 0.0075 -0.0095 | 0.350 | 0.000 | 0.001 | 0.000 | 0.015 | -0.011 | 0.117 |
| 64.1 | A | -0.4532 0.0146 -0.0043 | 1.342 | 0.001 | 0.000 | 0.000 | 0.013 | -0.043 | 0.448 |
| 64.9 | A | 0.4663 -0.0260 0.0039 | 1.385 | 0.004 | 0.000 | -0.001 | 0.012 | -0.077 | 0.463 |
| 65.3 | A | -0.0315 0.0073 0.0017 | 0.006 | 0.000 | 0.000 | 0.000 | 0.000 | -0.001 | 0.002 |
| 66.4 | A | 0.2307 -0.0125 0.0076 | 0.324 | 0.001 | 0.000 | -0.001 | 0.011 | -0.018 | 0.108 |
| 67.0 | A | 0.0001 0.0009 0.0044 | 0.000 | 0.000 | 0.000 | 0.000 | 0.000 | 0.000 | 0.000 |
| 67.8 | A | 0.0118 -0.0007 0.0041 | 0.001 | 0.000 | 0.000 | 0.000 | 0.000 | 0.000 | 0.000 |
| 69.1 | A | -0.0028 0.0049 0.0150 | 0.000 | 0.000 | 0.001 | 0.000 | 0.000 | 0.000 | 0.000 |
| 70.0 | A | 0.0135 -0.0069 -0.0453 | 0.001 | 0.000 | 0.011 | 0.002 | -0.003 | -0.001 | 0.004 |
| 70.1 | A | -0.0040 -0.0067 -0.0100 | 0.000 | 0.000 | 0.001 | 0.000 | 0.000 | 0.000 | 0.000 |
| 71.2 | A | 0.0094 -0.0071 -0.0337 | 0.000 | 0.000 | 0.006 | 0.001 | -0.002 | 0.000 | 0.002 |
| 73.5 | A | -0.0082 -0.0022 -0.0027 | 0.000 | 0.000 | 0.000 | 0.000 | 0.000 | 0.000 | 0.000 |
| 73.8 | A | -0.0003 -0.0044 -0.0008 | 0.000 | 0.000 | 0.000 | 0.000 | 0.000 | 0.000 | 0.000 |
| 74.1 | A | 0.0273 0.0123 0.0033 | 0.004 | 0.001 | 0.000 | 0.000 | 0.000 | 0.002 | 0.001 |
| 74.1 | A | -0.0033 -0.0024 0.0016 | 0.000 | 0.000 | 0.000 | 0.000 | 0.000 | 0.000 | 0.000 |
| 74.6 | A | -0.0143 0.0124 0.0020 | 0.001 | 0.001 | 0.000 | 0.000 | 0.000 | -0.001 | 0.001 |
| 77.2 | A | 0.1701 0.0693 0.0261 | 0.130 | 0.022 | 0.003 | 0.008 | 0.020 | 0.053 | 0.052 |
| 77.7 | A | 0.3042 0.1264 0.0509 | 0.412 | 0.071 | 0.012 | 0.029 | 0.069 | 0.171 | 0.165 |
| 79.0 | A | -0.1461 -0.0639 -0.0297 | 0.092 | 0.018 | 0.004 | 0.008 | 0.019 | 0.040 | 0.038 |
| 79.5 | A | -0.0187 -0.0047 -0.0055 | 0.001 | 0.000 | 0.000 | 0.000 | 0.000 | 0.000 | 0.001 |
| 80.5 | A | 0.1391 0.0637 0.0224 | 0.080 | 0.017 | 0.002 | 0.006 | 0.013 | 0.037 | 0.033 |
| 83.2 | A | -0.0028 0.6774 -0.0452 | 0.000 | 1.778 | 0.008 | -0.119 | 0.000 | -0.007 | 0.595 |
| 97.6 | A | -0.0011 -0.0121 -0.0010 | 0.000 | 0.000 | 0.000 | 0.000 | 0.000 | 0.000 | 0.000 |
| 97.7 | A | -0.0155 0.0082 0.0011 | 0.001 | 0.000 | 0.000 | 0.000 | 0.000 | 0.000 | 0.000 |
| 100.0 | A | -0.0129 0.0033 -0.0001 | 0.000 | 0.000 | 0.000 | 0.000 | 0.000 | 0.000 | 0.000 |
| 102.7 | A | 0.0301 0.0008 -0.0034 | 0.002 | 0.000 | 0.000 | 0.000 | 0.000 | 0.000 | 0.001 |
| 102.9 | A | -0.0142 0.0155 -0.0071 | 0.001 | 0.001 | 0.000 | 0.000 | 0.000 | -0.001 | 0.000 |
| 106.4 | A | 0.0005 0.0013 -0.0067 | 0.000 | 0.000 | 0.000 | 0.000 | 0.000 | 0.000 | 0.000 |
| 108.7 | A | -0.0140 0.0048 -0.0023 | 0.000 | 0.000 | 0.000 | 0.000 | 0.000 | 0.000 | 0.000 |
| 109.6 | A | 0.0000 -0.0013 -0.0057 | 0.000 | 0.000 | 0.000 | 0.000 | 0.000 | 0.000 | 0.000 |
| 112.7 | A | 0.1352 0.0008 -0.0059 | 0.039 | 0.000 | 0.000 | 0.000 | -0.002 | 0.000 | 0.013 |
| 113.1 | A | -0.1031 0.0014 -0.0060 | 0.022 | 0.000 | 0.000 | 0.000 | 0.001 | 0.000 | 0.007 |
| 113.7 | A | 0.3461 0.0038 -0.0100 | 0.248 | 0.000 | 0.000 | 0.000 | -0.007 | 0.003 | 0.083 |
| 113.8 | A | 0.1104 0.0015 -0.0113 | 0.025 | 0.000 | 0.000 | 0.000 | -0.003 | 0.000 | 0.009 |
| 114.1 | A | -0.2404 -0.0086 0.0088 | 0.119 | 0.000 | 0.000 | 0.000 | -0.004 | 0.004 | 0.040 |
| 114.3 | A | 0.0122 -0.0046 -0.0029 | 0.000 | 0.000 | 0.000 | 0.000 | 0.000 | 0.000 | 0.000 |
| 114.5 | A | 0.3751 -0.0036 0.0113 | 0.288 | 0.000 | 0.000 | 0.000 | 0.009 | -0.003 | 0.096 |
| 114.6 | A | 0.0908 -0.0041 0.0038 | 0.017 | 0.000 | 0.000 | 0.000 | 0.001 | -0.001 | 0.006 |
| 115.2 | A | -0.3307 0.0129 -0.0036 | 0.221 | 0.000 | 0.000 | 0.000 | 0.002 | -0.009 | 0.074 |
| 115.3 | A | -0.0221 -0.0061 0.0013 | 0.001 | 0.000 | 0.000 | 0.000 | 0.000 | 0.000 | 0.000 |
| 118.4 | A | 0.0192 0.0075 -0.0478 | 0.001 | 0.000 | 0.004 | -0.001 | -0.002 | 0.000 | 0.002 |
| 120.2 | A | 0.0034 -0.0070 -0.0023 | 0.000 | 0.000 | 0.000 | 0.000 | 0.000 | 0.000 | 0.000 |
| 123.7 | A | 0.0511 0.2891 -0.3940 | 0.005 | 0.147 | 0.272 | -0.200 | -0.035 | 0.026 | 0.141 |
| 126.2 | A | -0.0034 0.0125 -0.0074 | 0.000 | 0.000 | 0.000 | 0.000 | 0.000 | 0.000 | 0.000 |
| 127.2 | A | 0.0041 0.0039 -0.0047 | 0.000 | 0.000 | 0.000 | 0.000 | 0.000 | 0.000 | 0.000 |
| 127.7 | A | -0.0017 0.0105 -0.0170 | 0.000 | 0.000 | 0.000 | 0.000 | 0.000 | 0.000 | 0.000 |
| 128.1 | A | 0.0072 0.0094 -0.0070 | 0.000 | 0.000 | 0.000 | 0.000 | 0.000 | 0.000 | 0.000 |
| 138.2 | A | 0.0018 0.0015 0.0032 | 0.000 | 0.000 | 0.000 | 0.000 | 0.000 | 0.000 | 0.000 |
| 138.7 | A | 0.0002 0.0003 0.0058 | 0.000 | 0.000 | 0.000 | 0.000 | 0.000 | 0.000 | 0.000 |
| 147.9 | A | 0.0024 -0.0001 0.0000 | 0.000 | 0.000 | 0.000 | 0.000 | 0.000 | 0.000 | 0.000 |
| 148.3 | A | 0.0001 0.0046 0.0081 | 0.000 | 0.000 | 0.000 | 0.000 | 0.000 | 0.000 | 0.000 |
| 150.8 | A | -0.0098 -0.0048 -0.0098 | 0.000 | 0.000 | 0.000 | 0.000 | 0.000 | 0.000 | 0.000 |
| 151.5 | A | -0.0022 -0.0102 -0.0130 | 0.000 | 0.000 | 0.000 | 0.000 | 0.000 | 0.000 | 0.000 |
| 152.0 | A | -0.0023 -0.0073 -0.0430 | 0.000 | 0.000 | 0.002 | 0.000 | 0.000 | 0.000 | 0.001 |
| 152.3 | A | -0.0052 -0.0119 -0.0459 | 0.000 | 0.000 | 0.002 | 0.001 | 0.000 | 0.000 | 0.001 |
| 153.0 | A | 0.0070 -0.0146 -0.0369 | 0.000 | 0.000 | 0.002 | 0.001 | 0.000 | 0.000 | 0.001 |
| 153.6 | A | 0.0039 0.0248 0.0843 | 0.000 | 0.001 | 0.008 | 0.002 | 0.000 | 0.000 | 0.003 |
| 154.2 | A | 0.0021 0.0057 0.0760 | 0.000 | 0.000 | 0.007 | 0.000 | 0.000 | 0.000 | 0.002 |
| 154.6 | A | 0.0015 0.0134 0.0414 | 0.000 | 0.000 | 0.002 | 0.001 | 0.000 | 0.000 | 0.001 |
| 154.9 | A | 0.0006 -0.0415 -0.1517 | 0.000 | 0.002 | 0.026 | 0.007 | 0.000 | 0.000 | 0.009 |
| 155.5 | A | 0.0081 0.0106 0.0450 | 0.000 | 0.000 | 0.002 | 0.001 | 0.000 | 0.000 | 0.001 |
| 156.0 | A | 0.0125 0.0398 0.2131 | 0.000 | 0.002 | 0.050 | 0.009 | 0.003 | 0.001 | 0.017 |
| 156.3 | A | -0.0042 0.1250 0.3340 | 0.000 | 0.017 | 0.122 | 0.046 | -0.002 | -0.001 | 0.047 |
| 156.9 | A | -0.0030 -0.0209 -0.0490 | 0.000 | 0.000 | 0.003 | 0.001 | 0.000 | 0.000 | 0.001 |
| 157.3 | A | 0.0112 -0.1113 -0.2213 | 0.000 | 0.013 | 0.053 | 0.027 | -0.003 | -0.001 | 0.022 |
| 159.1 | A | 0.0084 0.0179 0.0069 | 0.000 | 0.000 | 0.000 | 0.000 | 0.000 | 0.000 | 0.000 |
| 159.4 | A | 0.0061 0.0238 0.0537 | 0.000 | 0.001 | 0.003 | 0.001 | 0.000 | 0.000 | 0.001 |
| 168.5 | A | 0.0105 -0.0076 -0.0007 | 0.000 | 0.000 | 0.000 | 0.000 | 0.000 | 0.000 | 0.000 |
| 169.9 | A | 0.0028 -0.0084 0.0007 | 0.000 | 0.000 | 0.000 | 0.000 | 0.000 | 0.000 | 0.000 |
| 170.9 | A | -0.0003 -0.0029 -0.0008 | 0.000 | 0.000 | 0.000 | 0.000 | 0.000 | 0.000 | 0.000 |
| 172.3 | A | -0.0055 0.0059 -0.0006 | 0.000 | 0.000 | 0.000 | 0.000 | 0.000 | 0.000 | 0.000 |
| 175.5 | A | -0.0007 0.0034 0.0019 | 0.000 | 0.000 | 0.000 | 0.000 | 0.000 | 0.000 | 0.000 |
| 179.7 | A | -0.0010 -0.0102 0.0009 | 0.000 | 0.000 | 0.000 | 0.000 | 0.000 | 0.000 | 0.000 |
| 226.0 | A | -0.3575 0.6450 0.0422 | 0.067 | 0.218 | 0.001 | 0.014 | -0.008 | -0.121 | 0.096 |
| 227.7 | A | 0.1932 -0.3942 0.0065 | 0.019 | 0.080 | 0.000 | -0.001 | 0.001 | -0.039 | 0.033 |
| 229.2 | A | 0.0337 -0.0903 0.0124 | 0.001 | 0.004 | 0.000 | -0.001 | 0.000 | -0.002 | 0.002 |
| 231.6 | A | -0.0195 0.0082 0.0202 | 0.000 | 0.000 | 0.000 | 0.000 | 0.000 | 0.000 | 0.000 |
| 237.6 | A | 0.0217 -0.0261 -0.0068 | 0.000 | 0.000 | 0.000 | 0.000 | 0.000 | 0.000 | 0.000 |
| 240.9 | A | 0.0538 -0.1697 0.0369 | 0.001 | 0.013 | 0.001 | -0.003 | 0.001 | -0.004 | 0.005 |
| 246.1 | A | 0.0090 -0.0259 0.0091 | 0.000 | 0.000 | 0.000 | 0.000 | 0.000 | 0.000 | 0.000 |
| 246.7 | A | -0.0407 0.0274 0.0153 | 0.001 | 0.000 | 0.000 | 0.000 | 0.000 | 0.000 | 0.000 |
| 249.8 | A | -0.0127 -0.0503 0.0513 | 0.000 | 0.001 | 0.001 | -0.001 | 0.000 | 0.000 | 0.001 |
| 250.3 | A | 0.0531 0.0153 -0.0703 | 0.001 | 0.000 | 0.002 | 0.000 | -0.002 | 0.000 | 0.001 |
| 251.8 | A | 0.0102 0.0856 -0.0668 | 0.000 | 0.003 | 0.002 | -0.002 | 0.000 | 0.000 | 0.002 |
| 253.7 | A | -0.1392 -0.1488 0.2794 | 0.008 | 0.009 | 0.033 | -0.017 | -0.016 | 0.009 | 0.017 |
| 276.2 | A | -0.0123 -0.0001 0.0031 | 0.000 | 0.000 | 0.000 | 0.000 | 0.000 | 0.000 | 0.000 |
| 277.5 | A | -0.0140 0.0009 0.0027 | 0.000 | 0.000 | 0.000 | 0.000 | 0.000 | 0.000 | 0.000 |
| 277.5 | A | 0.0015 0.0007 0.0063 | 0.000 | 0.000 | 0.000 | 0.000 | 0.000 | 0.000 | 0.000 |
| 277.6 | A | 0.0130 0.0068 -0.0090 | 0.000 | 0.000 | 0.000 | 0.000 | 0.000 | 0.000 | 0.000 |
| 278.1 | A | 0.0021 -0.0020 -0.0082 | 0.000 | 0.000 | 0.000 | 0.000 | 0.000 | 0.000 | 0.000 |
| 278.1 | A | -0.0123 0.0048 -0.0105 | 0.000 | 0.000 | 0.000 | 0.000 | 0.000 | 0.000 | 0.000 |
| 363.5 | A | 0.1662 0.0043 -0.0042 | 0.006 | 0.000 | 0.000 | 0.000 | 0.000 | 0.000 | 0.002 |
| 364.1 | A | -0.1582 0.0157 -0.0025 | 0.005 | 0.000 | 0.000 | 0.000 | 0.000 | -0.001 | 0.002 |
| 364.7 | A | -0.0533 0.0002 -0.0026 | 0.001 | 0.000 | 0.000 | 0.000 | 0.000 | 0.000 | 0.000 |
| 364.8 | A | 0.0282 -0.0112 -0.0006 | 0.000 | 0.000 | 0.000 | 0.000 | 0.000 | 0.000 | 0.000 |
| 365.5 | A | -0.0474 -0.0196 0.0174 | 0.000 | 0.000 | 0.000 | 0.000 | 0.000 | 0.000 | 0.000 |
| 367.4 | A | 0.0416 0.0053 -0.0045 | 0.000 | 0.000 | 0.000 | 0.000 | 0.000 | 0.000 | 0.000 |
| 780.4 | A | 0.1192 0.4845 -0.7797 | 0.001 | 0.010 | 0.027 | -0.017 | -0.004 | 0.003 | 0.013 |
| 783.2 | A | -0.5276 0.0909 -0.1354 | 0.012 | 0.000 | 0.001 | -0.001 | 0.003 | -0.002 | 0.004 |
| 784.6 | A | -0.4822 0.4821 -0.8273 | 0.010 | 0.010 | 0.030 | -0.017 | 0.017 | -0.010 | 0.017 |
| 786.3 | A | -0.4324 -0.6116 0.9111 | 0.008 | 0.016 | 0.036 | -0.024 | -0.017 | 0.011 | 0.020 |
| 787.5 | A | -0.0401 -0.2191 0.4602 | 0.000 | 0.002 | 0.009 | -0.004 | -0.001 | 0.000 | 0.004 |
| 794.0 | A | -0.1653 -0.0022 -0.0627 | 0.001 | 0.000 | 0.000 | 0.000 | 0.000 | 0.000 | 0.000 |
| 818.3 | A | 0.1148 -1.2652 -1.1499 | 0.001 | 0.064 | 0.053 | 0.058 | -0.005 | -0.006 | 0.039 |
| 826.8 | A | 0.0250 0.1128 0.1314 | 0.000 | 0.000 | 0.001 | 0.001 | 0.000 | 0.000 | 0.000 |
| 827.7 | A | -0.2050 -0.0409 -0.0064 | 0.002 | 0.000 | 0.000 | 0.000 | 0.000 | 0.000 | 0.001 |
| 829.2 | A | 0.0214 -0.1482 -0.0274 | 0.000 | 0.001 | 0.000 | 0.000 | 0.000 | 0.000 | 0.000 |
| 830.5 | A | 0.2581 0.1202 -0.0155 | 0.003 | 0.001 | 0.000 | 0.000 | 0.000 | 0.001 | 0.001 |
| 832.4 | A | -0.0784 -0.0929 -0.0534 | 0.000 | 0.000 | 0.000 | 0.000 | 0.000 | 0.000 | 0.000 |

With ε∞, the static permittivity is:

```
 9.329  -0.296  -0.027
-0.296   6.754  -0.471
-0.027  -0.471   4.801
```

Its principal values are 4.69, 6.83 and 9.36, with a mean of 6.96, of which the lattice gives 46%. It is the value at fixed cell shape, harmonic and at 0 K.

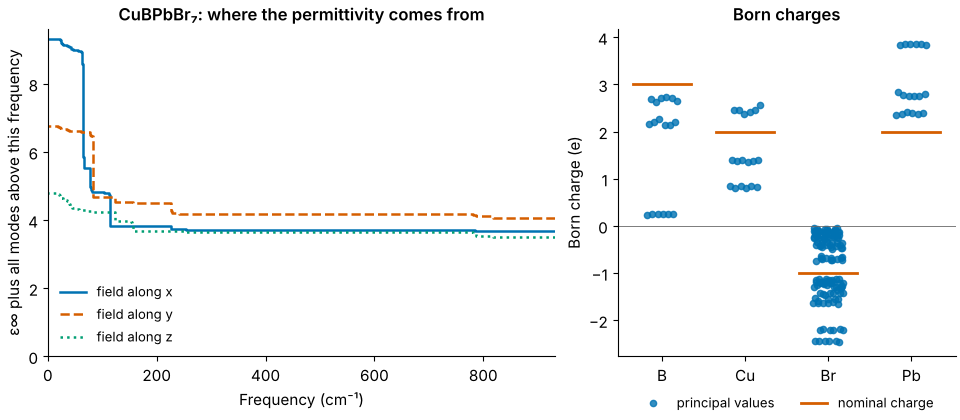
Left: the diagonal entries of the permittivity of polymorph S4 of CuBPbBr7, as ε∞ plus what each real polar mode adds, summed from the highest mode down, so that they reach the static values at zero frequency. Right: the three principal values of the Born charge of each site, by element.

### Longitudinal modes

A long longitudinal wave of polarisation carries its own field, which stiffens it. For a wave along the unit vector q, the dynamical matrix gains 4π(e²/4πε₀) (q·p)(q·p)′/(V q·ε∞·q) between any two polar modes. The table has the polar modes' frequencies in cm⁻¹, in order, without that field and for waves along each axis. A row needn't be one mode throughout, since the field mixes them.

| No field | q along x | q along y | q along z |
| --- | --- | --- | --- |
| 5.9 | 5.9 | 5.9 | 5.9 |
| 9.9 | 9.9 | 9.9 | 9.9 |
| 12.9 | 12.9 | 12.9 | 12.9 |
| 13.5 | 13.5 | 13.5 | 13.5 |
| 14.9 | 14.9 | 14.9 | 15.0 |
| 16.2 | 16.2 | 16.2 | 16.2 |
| 16.9 | 16.9 | 16.9 | 16.9 |
| 17.9 | 17.9 | 17.9 | 17.9 |
| 18.6 | 18.6 | 18.6 | 18.6 |
| 19.9 | 19.9 | 19.9 | 19.9 |
| 20.2 | 20.2 | 20.2 | 20.2 |
| 20.7 | 20.7 | 20.7 | 20.7 |
| 22.2 | 22.2 | 22.3 | 22.4 |
| 23.5 | 23.5 | 23.5 | 23.5 |
| 24.5 | 24.5 | 24.5 | 24.5 |
| 24.6 | 24.7 | 24.6 | 24.6 |
| 26.0 | 26.0 | 26.0 | 26.0 |
| 26.6 | 26.6 | 26.6 | 26.6 |
| 27.2 | 27.2 | 27.2 | 27.4 |
| 27.7 | 27.7 | 27.7 | 27.7 |
| 28.5 | 28.5 | 28.5 | 28.5 |
| 29.2 | 29.2 | 29.2 | 29.2 |
| 30.0 | 30.0 | 30.0 | 30.0 |
| 30.4 | 30.4 | 30.4 | 30.4 |
| 31.4 | 31.4 | 31.4 | 31.4 |
| 32.0 | 32.0 | 32.0 | 32.0 |
| 32.7 | 32.7 | 32.7 | 32.7 |
| 33.6 | 33.6 | 33.6 | 33.6 |
| 34.0 | 34.0 | 34.0 | 34.0 |
| 34.7 | 34.7 | 34.7 | 34.7 |
| 35.2 | 35.2 | 35.2 | 35.2 |
| 36.1 | 36.1 | 36.1 | 36.1 |
| 36.6 | 36.6 | 36.6 | 36.7 |
| 37.7 | 37.7 | 37.7 | 37.7 |
| 38.3 | 38.4 | 38.3 | 38.3 |
| 38.7 | 38.7 | 38.7 | 38.7 |
| 39.3 | 39.3 | 39.4 | 39.6 |
| 39.9 | 39.9 | 39.9 | 40.0 |
| 40.4 | 40.4 | 40.4 | 40.6 |
| 41.5 | 41.5 | 41.5 | 41.6 |
| 42.7 | 42.8 | 42.7 | 42.7 |
| 43.7 | 43.7 | 43.7 | 43.8 |
| 44.1 | 44.1 | 44.1 | 44.1 |
| 45.4 | 45.4 | 45.4 | 45.5 |
| 46.5 | 46.6 | 46.5 | 46.6 |
| 47.4 | 47.4 | 47.4 | 47.4 |
| 47.5 | 47.5 | 47.5 | 47.5 |
| 48.0 | 48.0 | 48.0 | 48.0 |
| 48.8 | 48.8 | 48.8 | 48.8 |
| 49.1 | 49.1 | 49.1 | 49.1 |
| 49.6 | 49.6 | 49.6 | 49.6 |
| 50.0 | 50.0 | 50.0 | 50.0 |
| 50.5 | 50.5 | 50.5 | 50.5 |
| 51.8 | 51.8 | 51.8 | 51.8 |
| 52.3 | 52.3 | 52.3 | 52.3 |
| 52.6 | 52.6 | 52.6 | 52.6 |
| 53.4 | 53.4 | 53.4 | 53.5 |
| 54.0 | 54.0 | 54.0 | 54.0 |
| 55.2 | 55.2 | 55.2 | 55.2 |
| 56.5 | 56.5 | 56.5 | 56.5 |
| 57.0 | 57.0 | 57.0 | 57.0 |
| 58.2 | 58.2 | 58.2 | 58.2 |
| 59.1 | 59.1 | 59.1 | 59.1 |
| 60.0 | 60.0 | 60.0 | 60.0 |
| 61.7 | 61.7 | 61.7 | 61.7 |
| 61.8 | 61.8 | 61.8 | 61.8 |
| 62.5 | 62.5 | 62.5 | 62.5 |
| 63.4 | 63.4 | 63.4 | 63.4 |
| 63.4 | 63.5 | 63.4 | 63.4 |
| 64.1 | 64.5 | 64.1 | 64.1 |
| 64.9 | 65.3 | 64.9 | 64.9 |
| 65.3 | 66.2 | 65.3 | 65.3 |
| 66.4 | 67.0 | 66.4 | 66.4 |
| 67.0 | 67.8 | 67.0 | 67.0 |
| 67.8 | 69.1 | 67.8 | 67.8 |
| 69.1 | 69.9 | 69.1 | 69.2 |
| 70.0 | 70.1 | 70.0 | 70.0 |
| 70.1 | 71.2 | 70.1 | 70.1 |
| 71.2 | 73.3 | 71.2 | 71.2 |
| 73.5 | 73.5 | 73.5 | 73.5 |
| 73.8 | 73.8 | 73.8 | 73.8 |
| 74.1 | 74.1 | 74.1 | 74.1 |
| 74.1 | 74.1 | 74.1 | 74.1 |
| 74.6 | 74.6 | 74.6 | 74.6 |
| 77.2 | 77.3 | 77.3 | 77.2 |
| 77.7 | 78.8 | 77.8 | 77.8 |
| 79.0 | 79.5 | 79.0 | 79.0 |
| 79.5 | 80.3 | 79.5 | 79.5 |
| 80.5 | 83.2 | 80.6 | 80.6 |
| 83.2 | 88.9 | 97.3 | 83.3 |
| 97.6 | 97.6 | 97.7 | 97.6 |
| 97.7 | 97.7 | 97.9 | 97.7 |
| 100.0 | 100.0 | 100.0 | 100.0 |
| 102.7 | 102.7 | 102.7 | 102.7 |
| 102.9 | 102.9 | 102.9 | 102.9 |
| 106.4 | 106.4 | 106.4 | 106.4 |
| 108.7 | 108.7 | 108.7 | 108.7 |
| 109.6 | 109.6 | 109.6 | 109.6 |
| 112.7 | 112.8 | 112.7 | 112.7 |
| 113.1 | 113.2 | 113.1 | 113.1 |
| 113.7 | 113.8 | 113.7 | 113.7 |
| 113.8 | 113.9 | 113.8 | 113.8 |
| 114.1 | 114.3 | 114.1 | 114.1 |
| 114.3 | 114.3 | 114.3 | 114.3 |
| 114.5 | 114.6 | 114.5 | 114.5 |
| 114.6 | 115.0 | 114.6 | 114.6 |
| 115.2 | 115.3 | 115.2 | 115.2 |
| 115.3 | 118.4 | 115.3 | 115.3 |
| 118.4 | 120.2 | 118.4 | 118.4 |
| 120.2 | 123.6 | 120.2 | 120.2 |
| 123.7 | 126.2 | 126.1 | 126.2 |
| 126.2 | 127.2 | 126.5 | 127.2 |
| 127.2 | 127.7 | 127.2 | 127.4 |
| 127.7 | 128.1 | 127.7 | 127.8 |
| 128.1 | 135.3 | 128.1 | 128.1 |
| 138.2 | 138.2 | 138.2 | 138.2 |
| 138.7 | 138.7 | 138.7 | 138.7 |
| 147.9 | 147.9 | 147.9 | 147.9 |
| 148.3 | 148.3 | 148.3 | 148.3 |
| 150.8 | 150.8 | 150.8 | 150.8 |
| 151.5 | 151.5 | 151.5 | 151.5 |
| 152.0 | 152.0 | 152.0 | 152.0 |
| 152.3 | 152.3 | 152.3 | 152.3 |
| 153.0 | 153.0 | 153.0 | 153.0 |
| 153.6 | 153.6 | 153.6 | 153.6 |
| 154.2 | 154.2 | 154.2 | 154.2 |
| 154.6 | 154.6 | 154.6 | 154.6 |
| 154.9 | 154.9 | 154.9 | 155.0 |
| 155.5 | 155.5 | 155.5 | 155.5 |
| 156.0 | 156.0 | 156.0 | 156.1 |
| 156.3 | 156.3 | 156.6 | 156.9 |
| 156.9 | 156.9 | 156.9 | 157.0 |
| 157.3 | 157.3 | 157.7 | 159.1 |
| 159.1 | 159.1 | 159.2 | 159.4 |
| 159.4 | 159.4 | 159.5 | 162.8 |
| 168.5 | 168.5 | 168.5 | 168.5 |
| 169.9 | 169.9 | 169.9 | 169.9 |
| 170.9 | 170.9 | 170.9 | 170.9 |
| 172.3 | 172.3 | 172.3 | 172.3 |
| 175.5 | 175.5 | 175.5 | 175.5 |
| 179.7 | 179.7 | 179.7 | 179.7 |
| 226.0 | 227.1 | 227.2 | 226.1 |
| 227.7 | 229.1 | 229.1 | 227.7 |
| 229.2 | 229.8 | 231.6 | 229.2 |
| 231.6 | 231.6 | 234.7 | 231.6 |
| 237.6 | 237.7 | 237.7 | 237.6 |
| 240.9 | 240.9 | 241.7 | 240.9 |
| 246.1 | 246.1 | 246.1 | 246.1 |
| 246.7 | 246.7 | 246.7 | 246.7 |
| 249.8 | 249.8 | 249.8 | 249.8 |
| 250.3 | 250.4 | 250.3 | 250.4 |
| 251.8 | 251.8 | 252.0 | 251.9 |
| 253.7 | 254.0 | 254.1 | 254.9 |
| 276.2 | 276.2 | 276.2 | 276.2 |
| 277.5 | 277.5 | 277.5 | 277.5 |
| 277.5 | 277.5 | 277.5 | 277.5 |
| 277.6 | 277.6 | 277.6 | 277.6 |
| 278.1 | 278.1 | 278.1 | 278.1 |
| 278.1 | 278.1 | 278.1 | 278.1 |
| 363.5 | 363.7 | 363.5 | 363.5 |
| 364.1 | 364.4 | 364.1 | 364.1 |
| 364.7 | 364.8 | 364.7 | 364.7 |
| 364.8 | 364.9 | 364.8 | 364.8 |
| 365.5 | 365.6 | 365.5 | 365.5 |
| 367.4 | 367.4 | 367.4 | 367.4 |
| 780.4 | 780.4 | 780.9 | 781.3 |
| 783.2 | 783.7 | 783.2 | 783.3 |
| 784.6 | 785.4 | 785.0 | 785.3 |
| 786.3 | 787.4 | 787.3 | 787.3 |
| 787.5 | 788.3 | 788.6 | 793.7 |
| 794.0 | 794.2 | 794.0 | 794.4 |
| 818.3 | 818.3 | 825.0 | 825.9 |
| 826.8 | 826.8 | 827.0 | 827.7 |
| 827.7 | 827.9 | 827.8 | 827.8 |
| 829.2 | 829.2 | 829.4 | 829.2 |
| 830.5 | 830.8 | 830.6 | 830.5 |
| 832.4 | 832.4 | 832.5 | 832.4 |

The Lyddane–Sachs–Teller relation checks the bookkeeping: the product of the squared frequencies with the field, over that without it, has to equal ε(0)/ε∞ along q. Along x the product is 2.539, and 9.329/3.674 = 2.539. Along y the product is 1.662, and 6.754/4.062 = 1.662. Along z the product is 1.374, and 4.801/3.493 = 1.374.

Over all directions the highest polar vibration reaches 833 cm⁻¹, against 832 without the field.

### Error bars

The response was calculated again on the same structure on a mesh of 5×1×1, to see how much rests on the k-points. That run printed:

```
  ε∞ (high-frequency dielectric tensor):
        3.663980    -0.265836    -0.111046
       -0.265835     4.001838    -0.052679
       -0.111045    -0.052679     3.485618
  Born effective charges Z* (e; rows j = field, columns β = displacement):
    site 0:
         0.82583   -0.56038    0.63109
        -0.72062    1.91296    0.12765
         0.91416    0.24410    2.36182
    site 1:
         0.84962   -0.69783    0.47594
        -0.78800    1.87099    0.12801
         0.81281    0.23476    2.38031
    site 2:
         0.92146    0.64380   -0.68813
         0.75614    1.96976    0.16356
        -0.90845    0.26179    2.32223
    site 3:
         0.82616    0.37878   -0.83819
         0.53404    2.05002    0.06832
        -0.99086    0.13896    2.26287
    site 4:
         0.93275    0.56039   -0.78013
         0.70246    1.93665    0.07020
        -0.97480    0.22483    2.23236
    site 5:
         0.89170   -0.59804    0.63099
        -0.72081    1.92896    0.15001
         0.94066    0.27123    2.29317
    site 6:
         1.62266   -0.43539    0.03760
        -0.45788    2.22779    0.00016
        -0.20145   -0.09237    0.86161
    site 7:
         1.61099   -0.44687    0.05685
        -0.48400    2.20538    0.00431
        -0.20768   -0.12708    0.83120
    site 8:
         1.61055   -0.42884    0.05483
        -0.42303    2.16803   -0.01130
        -0.21540   -0.12189    0.86961
    site 9:
         1.52857   -0.44303    0.00841
        -0.40297    2.21952    0.00701
        -0.24556   -0.13857    0.83346
    site 10:
         1.58792   -0.43281    0.01466
        -0.44606    2.24038   -0.00459
        -0.20511   -0.09776    0.87362
    site 11:
         1.60330   -0.45770    0.00607
        -0.48311    2.31494    0.01247
        -0.20139   -0.12913    0.85286
    site 12:
        -0.16643    0.01850   -0.21246
        -0.00112   -0.26453   -0.02556
        -0.35944   -0.20085   -1.56509
    site 13:
        -0.19276    0.33836    0.05949
         0.39235   -1.03746   -0.34241
         0.05234   -0.35572   -0.33711
    site 14:
        -0.50756    0.38283   -0.37343
         0.42813   -0.66295    0.46543
        -0.51638    0.54847   -0.66068
    site 15:
        -2.44313   -0.00857    0.03771
        -0.00620   -0.48368   -0.17652
        -0.02068   -0.25838   -1.06123
    site 16:
        -0.84011    0.20828   -0.03663
         0.21037   -1.07852    0.03679
         0.13170    0.08065   -0.35537
    site 17:
        -0.14106   -0.17311   -0.00525
        -0.22473   -1.03438   -0.39731
        -0.01406   -0.41777   -0.33809
    site 18:
        -0.19472   -0.01129   -0.30316
        -0.01434   -0.25733   -0.07411
        -0.41587   -0.24586   -1.51427
    site 19:
        -0.51458   -0.41963    0.43149
        -0.46732   -0.71809    0.48700
         0.51678    0.55194   -0.63712
    site 20:
        -2.43311   -0.02414    0.01286
        -0.00608   -0.49935   -0.17355
        -0.01952   -0.24307   -1.04909
    site 21:
        -1.40919    0.01233    0.02219
         0.04536   -2.18228    0.10306
         0.00513    0.24373   -1.24265
    site 22:
        -0.77728    0.19059   -0.00792
         0.23117   -1.07481   -0.01486
         0.11259    0.06369   -0.42191
    site 23:
        -0.74651    0.21633   -0.04969
         0.23688   -1.07674   -0.00504
         0.06924    0.03685   -0.44685
    site 24:
        -0.80542    0.21369   -0.06837
         0.21759   -1.07642    0.04259
         0.08969    0.07875   -0.34129
    site 25:
        -1.42878    0.02032    0.02569
         0.03583   -2.14628    0.11710
         0.00984    0.23284   -1.24719
    site 26:
        -0.27340    0.05133    0.44546
         0.06752   -0.28789   -0.06238
         0.46785   -0.22180   -1.44787
    site 27:
        -0.10515   -0.09255    0.02983
        -0.16581   -1.09824   -0.30679
         0.01782   -0.31724   -0.35066
    site 28:
        -0.47262    0.36514   -0.32470
         0.40689   -0.66552    0.43204
        -0.49798    0.52973   -0.66951
    site 29:
        -2.44106    0.06164    0.03503
         0.00617   -0.46954   -0.16915
         0.00994   -0.23733   -1.07069
    site 30:
        -0.78121    0.21668   -0.00256
         0.21549   -1.04832   -0.02267
         0.11704    0.05184   -0.34074
    site 31:
        -0.14689    0.20964    0.03104
         0.27824   -1.05723   -0.34531
         0.03322   -0.35991   -0.34599
    site 32:
        -0.21818    0.01115    0.34399
         0.02712   -0.27286   -0.08178
         0.40839   -0.23605   -1.49922
    site 33:
        -0.47778    0.37439   -0.37468
         0.43587   -0.64919    0.48509
        -0.52793    0.56604   -0.71781
    site 34:
        -2.44326    0.03876    0.01599
         0.01244   -0.46856   -0.16335
         0.00381   -0.24164   -1.07557
    site 35:
        -1.42308    0.06403    0.04860
         0.04126   -2.18165    0.11481
         0.00474    0.23064   -1.23857
    site 36:
        -0.77094    0.22606   -0.02368
         0.22195   -1.08707   -0.00701
         0.11813    0.05729   -0.45799
    site 37:
        -0.80029    0.21104   -0.01076
         0.20417   -1.11381    0.00239
         0.11232    0.09022   -0.51229
    site 38:
        -0.79798    0.18531   -0.03664
         0.17000   -1.06954    0.00327
         0.08383    0.04442   -0.36951
    site 39:
        -1.41574    0.08280    0.06041
         0.04928   -2.17470    0.13356
         0.01055    0.23970   -1.23498
    site 40:
        -0.22349   -0.01159   -0.30739
        -0.02173   -0.24599   -0.06698
        -0.46923   -0.23516   -1.49244
    site 41:
        -0.15609    0.23280    0.05110
         0.28722   -1.06450   -0.38537
         0.04354   -0.40512   -0.34801
    site 42:
        -0.45732   -0.36101    0.36689
        -0.39694   -0.70116    0.50253
         0.47555    0.60511   -0.67435
    site 43:
        -2.43675   -0.03353    0.02467
        -0.00861   -0.48338   -0.16923
        -0.01417   -0.24686   -1.06041
    site 44:
        -0.83724    0.24378   -0.04071
         0.24587   -1.14314    0.02477
         0.09306    0.06267   -0.35925
    site 45:
        -0.15067   -0.27998   -0.04331
        -0.34159   -1.12117   -0.37236
        -0.04637   -0.39411   -0.35936
    site 46:
        -0.27111    0.01290    0.41300
         0.03338   -0.24836    0.05910
         0.48008   -0.14465   -1.49591
    site 47:
        -0.55640   -0.40514    0.41177
        -0.42894   -0.65226    0.44026
         0.53768    0.54231   -0.65501
    site 48:
        -2.44820    0.05466    0.02550
         0.01774   -0.46224   -0.17410
        -0.00062   -0.23409   -1.07012
    site 49:
        -1.42106    0.05142    0.05446
         0.03637   -2.13580    0.13515
         0.01276    0.24389   -1.25048
    site 50:
        -0.76319    0.22785    0.01554
         0.25957   -1.19378    0.01523
         0.09888    0.08028   -0.48709
    site 51:
        -0.75451    0.23863    0.03151
         0.26451   -1.15589   -0.02275
         0.10893    0.03906   -0.48793
    site 52:
        -0.85648    0.23973   -0.00760
         0.23601   -1.13476   -0.00870
         0.09318    0.05212   -0.37431
    site 53:
        -1.41148    0.03544    0.02407
         0.04119   -2.18036    0.10794
        -0.00073    0.24699   -1.23803
    site 54:
         3.83110    0.00801   -0.07473
        -0.05426    2.69667   -0.18410
         0.01628   -0.24311    2.49476
    site 55:
         3.85849   -0.03293   -0.12588
        -0.06710    2.69283   -0.12584
         0.01380   -0.18170    2.46578
    site 56:
         3.86460   -0.06530   -0.00092
        -0.04653    2.68708   -0.12690
         0.01657   -0.17251    2.49961
    site 57:
         3.85934   -0.10911   -0.05596
        -0.05259    2.68115   -0.13049
         0.00647   -0.18186    2.48180
    site 58:
         3.84881   -0.07115   -0.11120
        -0.06984    2.67713   -0.13120
         0.00475   -0.19431    2.46996
    site 59:
         3.83837   -0.02745   -0.03065
        -0.04835    2.67949   -0.15806
         0.00958   -0.21901    2.51502
  Z* charge neutrality: 3.609e-4 e pre-enforcement
```

Its mean ε∞ is 3.7171, and its Born charges differ from the first run's by at most 0.023 e. Our DFT code warns that this run's mesh is coarse for a field.

The mean of ε∞ is 3.74 ± 0.03. Worked out again, it changes by 0.026 with the field's response from the other k-mesh.

The mean static permittivity is 6.96 ± 0.03. Worked out again, it changes by 0.014 with every frequency raised by 0.13%, as the tests moved the first frozen mode, with its noise added in quadrature; by 0.024 with the field's response from the other k-mesh. In quadrature those give 0.027.

The error bars are numerical, and rounded up. They leave out the functional's own error, which is usually the larger, and all effects of temperature.

```
Our DFT code, HSE06 with spin, ε∞ and the Born charges: 60 atoms (P1 at rest), 5×1×1 k-points, 500 eV, 5.7 min (median of 2 runs) on one NVIDIA GB200 GPU
Our DFT code, HSE06 with spin, ε∞ and the Born charges on the finer mesh: 60 atoms (P1 at rest), 7×2×2 k-points, 500 eV, 33.3 min (median of 2 runs) on one NVIDIA GB200 GPU
```

### Limits

The static value is harmonic, at 0 K and fixed cell shape, and leaves out any conduction by ions or electrons.

## Infrared spectrum and reflectivity: polymorph S4 of CuBPbBr7

### The lines

A vibration absorbs infrared light if it moves charge. Its dipole p is the sum over the atoms of the Born charge times the mass-weighted eigenvector over the root of the mass. The modes are from r²SCAN+rVV10 with a Hubbard U of 3.57 eV on Cu and the Born charges from HSE06, both in our DFT code. A line's strength, averaged over directions, is 974.88 |p|² in km/mol of cells, with p in e/√amu. For the strongest, at 818 cm⁻¹ (A), that is 974.88 × 2.93627 = 2862.5 km/mol, or 477.1 for each of the cell's 6 formula units.

The log of the vibrations tells of the spins and the U.

| cm⁻¹ | µm | Symmetry | Strength (km/mol per formula unit) | Share of all (%) | Share along x, y, z (%) | Kinetic energy and motion |
| --- | --- | --- | --- | --- | --- | --- |
| 5.9 | 1698.9 | A | 0.0008 | 0.0 | 37 34 29 | Br 69%, Cu 19% |
| 9.9 | 1010.1 | A | 0.0089 | 0.0 | 1 6 93 | Br 67%, Cu 17%, Pb 16% |
| 12.9 | 778.0 | A | 0.0004 | 0.0 | 23 2 76 | Br 74%, Pb 23% |
| 13.5 | 739.7 | A | 0.0025 | 0.0 | 0 76 24 | Br 73%, Pb 23% |
| 14.9 | 669.1 | A | 0.0069 | 0.0 | 5 0 94 | Br 72%, Pb 24% |
| 16.2 | 618.6 | A | 0.0022 | 0.0 | 44 33 23 | Br 78%, Pb 18%; shifts BBr₃ groups |
| 16.9 | 592.6 | A | 0.0041 | 0.0 | 0 20 80 | Br 67%, Pb 30% |
| 17.9 | 559.2 | A | 0.0059 | 0.0 | 35 41 24 | Br 62%, Pb 35% |
| 18.6 | 538.8 | A | 0.0271 | 0.0 | 52 11 36 | Br 64%, Pb 33% |
| 19.9 | 503.3 | A | 0.0611 | 0.0 | 36 9 55 | Br 77% |
| 20.2 | 494.4 | A | 0.0390 | 0.0 | 2 32 66 | Br 69%, Pb 24% |
| 20.7 | 483.2 | A | 0.0191 | 0.0 | 84 0 15 | Br 75%, Pb 17% |
| 22.2 | 450.1 | A | 0.353 | 0.0 | 3 32 66 | Br 68%, Pb 22% |
| 23.5 | 425.8 | A | 0.0022 | 0.0 | 14 50 35 | Br 81% |
| 24.5 | 407.9 | A | 0.179 | 0.0 | 89 1 10 | Br 82%; shifts BBr₃ groups |
| 24.6 | 407.2 | A | 0.353 | 0.0 | 68 14 18 | Br 78%, Pb 17% |
| 26.0 | 384.9 | A | 0.0414 | 0.0 | 56 21 23 | Br 83% |
| 26.6 | 376.3 | A | 0.0729 | 0.0 | 99 1 0 | Br 75% |
| 27.2 | 367.3 | A | 0.271 | 0.0 | 5 16 79 | Br 77%, Pb 17% |
| 27.7 | 361.2 | A | 0.0755 | 0.0 | 86 8 6 | Br 76% |
| 28.5 | 351.3 | A | 0.0056 | 0.0 | 6 78 16 | Br 75%, Pb 21% |
| 29.2 | 342.3 | A | 0.0261 | 0.0 | 2 34 63 | Br 71%, Pb 20% |
| 30.0 | 332.9 | A | 0.0282 | 0.0 | 26 36 38 | Br 61%, Pb 34% |
| 30.4 | 328.7 | A | 0.0415 | 0.0 | 36 24 40 | Br 64%, Pb 29% |
| 31.4 | 318.6 | A | 0.0195 | 0.0 | 86 3 12 | Br 55%, Pb 42% |
| 32.0 | 312.7 | A | 0.0410 | 0.0 | 9 27 65 | Br 56%, Pb 42% |
| 32.7 | 306.0 | A | 0.0391 | 0.0 | 12 51 37 | Br 54%, Pb 44% |
| 33.6 | 297.5 | A | 0.0258 | 0.0 | 89 0 11 | Br 56%, Pb 43% |
| 34.0 | 294.3 | A | 0.0050 | 0.0 | 61 36 3 | Br 81%, Pb 15%; shifts BBr₃ groups |
| 34.7 | 288.0 | A | 0.0660 | 0.0 | 10 33 57 | Br 68%, Pb 30% |
| 35.2 | 284.1 | A | 0.0382 | 0.0 | 45 0 55 | Br 70%, Pb 27% |
| 36.1 | 276.9 | A | 0.0814 | 0.0 | 89 0 11 | Br 70%, Pb 26% |
| 36.6 | 272.9 | A | 0.0165 | 0.0 | 44 2 54 | Br 83% |
| 37.7 | 265.2 | A | 0.0011 | 0.0 | 2 29 69 | Br 78%, Pb 18% |
| 38.3 | 260.8 | A | 0.238 | 0.0 | 80 7 13 | Br 86% |
| 38.7 | 258.3 | A | 0.174 | 0.0 | 22 26 52 | Br 84% |
| 39.3 | 254.5 | A | 1.10 | 0.1 | 8 20 72 | Br 79%, Pb 16% |
| 39.9 | 250.5 | A | 0.295 | 0.0 | 16 7 77 | Br 87% |
| 40.4 | 247.7 | A | 0.378 | 0.0 | 9 20 71 | Br 88% |
| 41.5 | 240.8 | A | 0.139 | 0.0 | 10 17 73 | Br 79%, Pb 17% |
| 42.7 | 234.5 | A | 0.752 | 0.0 | 84 0 16 | Br 92%; turns BBr₃ groups |
| 43.7 | 229.1 | A | 0.407 | 0.0 | 6 9 84 | Br 89% |
| 44.1 | 227.0 | A | 0.0749 | 0.0 | 81 1 19 | Br 94% |
| 45.4 | 220.1 | A | 0.127 | 0.0 | 28 0 72 | Br 89% |
| 46.5 | 214.8 | A | 0.212 | 0.0 | 44 0 55 | Br 89%; turns BBr₃ groups |
| 47.4 | 210.9 | A | 0.0553 | 0.0 | 86 5 9 | Br 89% |
| 47.5 | 210.4 | A | 0.0904 | 0.0 | 43 0 56 | Br 87% |
| 48.0 | 208.4 | A | 0.0096 | 0.0 | 30 1 69 | Br 71%, Pb 23% |
| 48.8 | 205.1 | A | 0.0007 | 0.0 | 15 80 5 | Br 83% |
| 49.1 | 203.9 | A | 0.0188 | 0.0 | 26 54 20 | Br 84% |
| 49.6 | 201.6 | A | 0.119 | 0.0 | 53 5 42 | Br 87% |
| 50.0 | 200.1 | A | 0.132 | 0.0 | 1 19 80 | Br 85% |
| 50.5 | 197.9 | A | 0.0435 | 0.0 | 70 7 23 | Br 83% |
| 51.8 | 193.0 | A | 0.159 | 0.0 | 76 2 22 | Br 71%, Cu 25% |
| 52.3 | 191.3 | A | 0.225 | 0.0 | 2 17 81 | Br 84% |
| 52.6 | 190.1 | A | 0.0463 | 0.0 | 0 21 79 | Br 89%; turns BBr₃ groups |
| 53.4 | 187.1 | A | 0.0974 | 0.0 | 24 1 75 | Br 55%, Pb 42% |
| 54.0 | 185.3 | A | 0.0292 | 0.0 | 5 71 24 | Br 77%, Pb 15% |
| 55.2 | 181.2 | A | 0.113 | 0.0 | 89 9 2 | Br 79%, Cu 18% |
| 56.5 | 177.0 | A | 0.353 | 0.0 | 48 0 52 | Br 88% |
| 57.0 | 175.5 | A | 0.212 | 0.0 | 72 8 20 | Br 93%; turns BBr₃ groups |
| 58.2 | 171.8 | A | 0.0271 | 0.0 | 1 23 76 | Br 90% |
| 59.1 | 169.3 | A | 0.113 | 0.0 | 51 17 31 | Br 80%, Cu 17% |
| 60.0 | 166.6 | A | 0.0202 | 0.0 | 42 3 55 | Br 91% |
| 61.7 | 162.1 | A | 0.0251 | 0.0 | 13 72 14 | Br 63%, Pb 34% |
| 61.8 | 161.8 | A | 0.366 | 0.0 | 88 7 5 | Br 53%, Pb 45% |
| 62.5 | 160.0 | A | 0.0161 | 0.0 | 83 10 7 | Br 80%, Pb 16% |
| 63.4 | 157.8 | A | 0.0164 | 0.0 | 61 37 2 | Br 55%, Pb 44% |
| 63.4 | 157.7 | A | 8.54 | 0.5 | 100 0 0 | Br 82%, Pb 17% |
| 64.1 | 156.1 | A | 33.4 | 2.0 | 100 0 0 | Br 77%, Pb 22% |
| 64.9 | 154.1 | A | 35.4 | 2.1 | 100 0 0 | Br 74%, Pb 26% |
| 65.3 | 153.1 | A | 0.170 | 0.0 | 95 5 0 | Br 71%, Pb 29% |
| 66.4 | 150.7 | A | 8.68 | 0.5 | 100 0 0 | Br 93% |
| 67.0 | 149.3 | A | 0.0033 | 0.0 | 0 4 96 | Br 92% |
| 67.8 | 147.5 | A | 0.0255 | 0.0 | 89 0 11 | Br 93% |
| 69.1 | 144.6 | A | 0.0415 | 0.0 | 3 9 88 | Br 69%, Cu 31% |
| 70.0 | 143.0 | A | 0.371 | 0.0 | 8 2 90 | Br 79%, Cu 20% |
| 70.1 | 142.7 | A | 0.0262 | 0.0 | 10 28 62 | Cu 60%, Br 40% |
| 71.2 | 140.5 | A | 0.207 | 0.0 | 7 4 89 | Br 80%, Cu 19% |
| 73.5 | 136.1 | A | 0.0130 | 0.0 | 85 6 9 | Br 66%, Cu 34% |
| 73.8 | 135.5 | A | 0.0032 | 0.0 | 0 96 3 | Br 94% |
| 74.1 | 135.0 | A | 0.147 | 0.0 | 82 17 1 | Br 69%, Cu 31% |
| 74.1 | 135.0 | A | 0.0031 | 0.0 | 57 29 14 | Br 92% |
| 74.6 | 134.1 | A | 0.0589 | 0.0 | 57 42 1 | Br 94% |
| 77.2 | 129.5 | A | 5.59 | 0.3 | 84 14 2 | Br 51%, Cu 49% |
| 77.7 | 128.8 | A | 18.1 | 1.1 | 83 14 2 | Cu 59%, Br 41% |
| 79.0 | 126.6 | A | 4.27 | 0.3 | 81 16 3 | Br 52%, Cu 48% |
| 79.5 | 125.8 | A | 0.0651 | 0.0 | 87 6 8 | Cu 53%, Br 47% |
| 80.5 | 124.2 | A | 3.88 | 0.2 | 81 17 2 | Cu 53%, Br 47% |
| 83.2 | 120.2 | A | 74.9 | 4.4 | 0 100 0 | Br 75%, Pb 25% |
| 97.6 | 102.5 | A | 0.0241 | 0.0 | 1 98 1 | Br 94% |
| 97.7 | 102.3 | A | 0.0503 | 0.0 | 78 22 0 | Br 94% |
| 100.0 | 100.0 | A | 0.0287 | 0.0 | 94 6 0 | Br 96% |
| 102.7 | 97.4 | A | 0.149 | 0.0 | 99 0 1 | Br 85% |
| 102.9 | 97.2 | A | 0.0801 | 0.0 | 41 49 10 | Br 86% |
| 106.4 | 94.0 | A | 0.0076 | 0.0 | 1 4 96 | Br 61%, Cu 39% |
| 108.7 | 92.0 | A | 0.0365 | 0.0 | 87 10 2 | Br 84%, Pb 16% |
| 109.6 | 91.2 | A | 0.0056 | 0.0 | 0 5 95 | Br 99% |
| 112.7 | 88.7 | A | 2.98 | 0.2 | 100 0 0 | Br 87% |
| 113.1 | 88.4 | A | 1.73 | 0.1 | 100 0 0 | Br 86% |
| 113.7 | 87.9 | A | 19.5 | 1.2 | 100 0 0 | Br 88% |
| 113.8 | 87.9 | A | 2.00 | 0.1 | 99 0 1 | Br 88% |
| 114.1 | 87.6 | A | 9.41 | 0.6 | 100 0 0 | Br 89% |
| 114.3 | 87.5 | A | 0.0288 | 0.0 | 83 12 5 | Br 72%, Cu 28% |
| 114.5 | 87.3 | A | 22.9 | 1.4 | 100 0 0 | Br 90% |
| 114.6 | 87.2 | A | 1.34 | 0.1 | 100 0 0 | Br 89% |
| 115.2 | 86.8 | A | 17.8 | 1.1 | 100 0 0 | Br 90% |
| 115.3 | 86.7 | A | 0.0858 | 0.0 | 93 7 0 | Br 72%, Cu 28% |
| 118.4 | 84.5 | A | 0.440 | 0.0 | 14 2 84 | Br 100% |
| 120.2 | 83.2 | A | 0.0108 | 0.0 | 18 74 8 | Br 73%, Cu 27% |
| 123.7 | 80.8 | A | 39.2 | 2.3 | 1 35 64 | Br 85% |
| 126.2 | 79.3 | A | 0.0363 | 0.0 | 5 70 24 | Br 99% |
| 127.2 | 78.6 | A | 0.0087 | 0.0 | 31 28 41 | Br 97% |
| 127.7 | 78.3 | A | 0.0655 | 0.0 | 1 27 72 | Br 82%, Pb 18% |
| 128.1 | 78.1 | A | 0.0306 | 0.0 | 27 47 26 | Br 80%, Pb 20% |
| 138.2 | 72.3 | A | 0.0025 | 0.0 | 21 14 65 | Br 95% |
| 138.7 | 72.1 | A | 0.0055 | 0.0 | 0 0 100 | Br 95% |
| 147.9 | 67.6 | A | 0.0009 | 0.0 | 100 0 0 | Br 83%, Pb 16% |
| 148.3 | 67.4 | A | 0.0142 | 0.0 | 0 24 76 | Br 82%, Pb 17% |
| 150.8 | 66.3 | A | 0.0350 | 0.0 | 44 11 45 | Br 97%; bends BBr₃ groups |
| 151.5 | 66.0 | A | 0.0453 | 0.0 | 2 37 61 | Br 96%; bends BBr₃ groups |
| 152.0 | 65.8 | A | 0.310 | 0.0 | 0 3 97 | Br 94%; bends BBr₃ groups |
| 152.3 | 65.7 | A | 0.370 | 0.0 | 1 6 93 | Br 97%; bends BBr₃ groups |
| 153.0 | 65.4 | A | 0.264 | 0.0 | 3 13 84 | Br 95%; bends BBr₃ groups |
| 153.6 | 65.1 | A | 1.26 | 0.1 | 0 8 92 | Br 95%; bends BBr₃ groups |
| 154.2 | 64.9 | A | 0.945 | 0.1 | 0 1 99 | Br 96%; bends BBr₃ groups |
| 154.6 | 64.7 | A | 0.308 | 0.0 | 0 9 90 | Br 95%; bends BBr₃ groups |
| 154.9 | 64.6 | A | 4.02 | 0.2 | 0 7 93 | Br 94%; bends BBr₃ groups |
| 155.5 | 64.3 | A | 0.358 | 0.0 | 3 5 92 | Br 97%; bends BBr₃ groups |
| 156.0 | 64.1 | A | 7.66 | 0.5 | 0 3 96 | Br 92%; bends BBr₃ groups |
| 156.3 | 64.0 | A | 20.7 | 1.2 | 0 12 88 | Br 84% |
| 156.9 | 63.7 | A | 0.462 | 0.0 | 0 15 84 | Br 76%, Pb 23% |
| 157.3 | 63.6 | A | 9.99 | 0.6 | 0 20 80 | Br 87%; bends BBr₃ groups |
| 159.1 | 62.8 | A | 0.0711 | 0.0 | 16 73 11 | Br 75%, Pb 25% |
| 159.4 | 62.7 | A | 0.566 | 0.0 | 1 16 83 | Br 75%, Pb 25% |
| 168.5 | 59.4 | A | 0.0274 | 0.0 | 66 34 0 | Br 99% |
| 169.9 | 58.9 | A | 0.0127 | 0.0 | 10 89 1 | Br 100% |
| 170.9 | 58.5 | A | 0.0015 | 0.0 | 1 92 8 | Br 99% |
| 172.3 | 58.0 | A | 0.0107 | 0.0 | 46 53 1 | Br 99% |
| 175.5 | 57.0 | A | 0.0025 | 0.0 | 3 74 24 | Br 100% |
| 179.7 | 55.7 | A | 0.0171 | 0.0 | 1 98 1 | Br 100% |
| 226.0 | 44.2 | A | 88.6 | 5.3 | 23 76 0 | Cu 70%, Br 30%; stretches Cu–Br |
| 227.7 | 43.9 | A | 31.3 | 1.9 | 19 81 0 | Cu 68%, Br 32%; stretches Cu–Br |
| 229.2 | 43.6 | A | 1.53 | 0.1 | 12 86 2 | Cu 65%, Br 35%; stretches Cu–Br |
| 231.6 | 43.2 | A | 0.139 | 0.0 | 45 8 48 | Cu 63%, Br 37%; stretches Cu–Br |
| 237.6 | 42.1 | A | 0.195 | 0.0 | 39 57 4 | Cu 70%, Br 30%; stretches Cu–Br |
| 240.9 | 41.5 | A | 5.37 | 0.3 | 9 87 4 | Cu 70%, Br 30%; stretches Cu–Br |
| 246.1 | 40.6 | A | 0.136 | 0.0 | 10 80 10 | Cu 71%, Br 29%; stretches Cu–Br |
| 246.7 | 40.5 | A | 0.429 | 0.0 | 63 29 9 | Cu 70%, Br 30%; stretches Cu–Br |
| 249.8 | 40.0 | A | 0.866 | 0.1 | 3 47 49 | Cu 71%, Br 29%; stretches Cu–Br |
| 250.3 | 39.9 | A | 1.30 | 0.1 | 35 3 62 | Cu 71%, Br 29%; stretches Cu–Br |
| 251.8 | 39.7 | A | 1.93 | 0.1 | 1 62 38 | Cu 73%, Br 27%; stretches Cu–Br |
| 253.7 | 39.4 | A | 19.4 | 1.2 | 16 19 65 | Cu 71%, Br 29%; stretches Cu–Br |
| 276.2 | 36.2 | A | 0.0263 | 0.0 | 94 0 6 | Br 100%; stretches B–Br symmetrically |
| 277.5 | 36.0 | A | 0.0331 | 0.0 | 96 0 4 | Br 100%; stretches B–Br symmetrically |
| 277.5 | 36.0 | A | 0.0068 | 0.0 | 5 1 93 | Br 100%; stretches B–Br symmetrically |
| 277.6 | 36.0 | A | 0.0482 | 0.0 | 57 16 27 | Br 100%; stretches B–Br symmetrically |
| 278.1 | 36.0 | A | 0.0122 | 0.0 | 6 5 89 | Br 100%; stretches B–Br symmetrically |
| 278.1 | 36.0 | A | 0.0462 | 0.0 | 53 8 39 | Br 100%; stretches B–Br symmetrically |
| 363.5 | 27.5 | A | 4.49 | 0.3 | 100 0 0 | B 96%; bends BBr₃ groups |
| 364.1 | 27.5 | A | 4.11 | 0.2 | 99 1 0 | B 96%; bends BBr₃ groups |
| 364.7 | 27.4 | A | 0.462 | 0.0 | 100 0 0 | B 96%; bends BBr₃ groups |
| 364.8 | 27.4 | A | 0.149 | 0.0 | 86 14 0 | B 96%; bends BBr₃ groups |
| 365.5 | 27.4 | A | 0.477 | 0.0 | 77 13 10 | B 96%; bends BBr₃ groups |
| 367.4 | 27.2 | A | 0.289 | 0.0 | 97 2 1 | B 96%; bends BBr₃ groups |
| 780.4 | 12.8 | A | 139 | 8.3 | 2 27 71 | B 93%; stretches B–Br out of phase |
| 783.2 | 12.8 | A | 49.5 | 2.9 | 91 3 6 | B 93%; stretches B–Br out of phase |
| 784.6 | 12.7 | A | 187 | 11.1 | 20 20 60 | B 93%; stretches B–Br out of phase |
| 786.3 | 12.7 | A | 226 | 13.4 | 13 27 60 | B 93%; stretches B–Br out of phase |
| 787.5 | 12.7 | A | 42.5 | 2.5 | 1 18 81 | B 93%; stretches B–Br out of phase |
| 794.0 | 12.6 | A | 5.08 | 0.3 | 87 0 13 | B 93%; stretches B–Br out of phase |
| 818.3 | 12.2 | A | 477 | 28.3 | 0 55 45 | B 93%; stretches B–Br out of phase |
| 826.8 | 12.1 | A | 4.97 | 0.3 | 2 42 56 | B 93%; stretches B–Br out of phase |
| 827.7 | 12.1 | A | 7.11 | 0.4 | 96 4 0 | B 93%; stretches B–Br out of phase |
| 829.2 | 12.1 | A | 3.77 | 0.2 | 2 95 3 | B 93%; stretches B–Br out of phase |
| 830.5 | 12.0 | A | 13.2 | 0.8 | 82 18 0 | B 93%; stretches B–Br out of phase |
| 832.4 | 12.0 | A | 2.86 | 0.2 | 35 49 16 | B 93%; stretches B–Br out of phase |

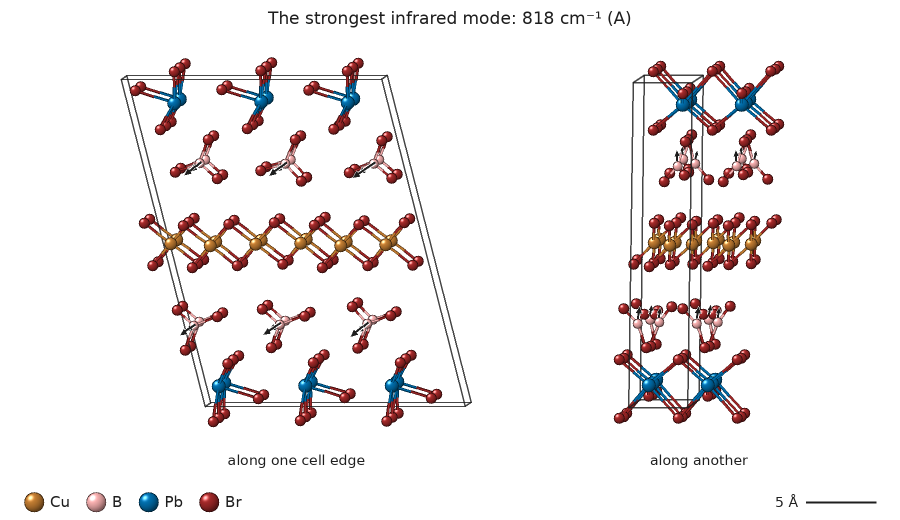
The strongest infrared mode of polymorph S4 of CuBPbBr7, at 818 cm⁻¹ (A). Its kinetic energy and motion: B 93%; stretches B–Br out of phase. The arrows give the atoms' displacements, much enlarged and seen along two edges of the cell. Those under 15% of the largest are left out.

### The spectrum

A line's oscillator tensor is S(αβ) = 4π(e²/4πε₀) p(α) p(β)/V, with e²/4πε₀ = 14.400 eV Å and V = 1834.16 Å³, times 521.47² to put it in cm⁻². With ε∞, from the permittivity's run, in the last row:

| cm⁻¹ | S xx | yy | zz | yz | xz | xy |
| --- | --- | --- | --- | --- | --- | --- |
| 5.9 | 0 | 0 | 0 | 0 | 0 | 0 |
| 9.9 | 0 | 0 | 1 | 0 | 0 | 0 |
| 12.9 | 0 | 0 | 0 | 0 | 0 | 0 |
| 13.5 | 0 | 0 | 0 | 0 | 0 | 0 |
| 14.9 | 0 | 0 | 1 | 0 | 0 | 0 |
| 16.2 | 0 | 0 | 0 | 0 | 0 | 0 |
| 16.9 | 0 | 0 | 1 | 0 | 0 | 0 |
| 17.9 | 0 | 0 | 0 | 0 | 0 | 0 |
| 18.6 | 2 | 0 | 2 | -1 | 2 | -1 |
| 19.9 | 4 | 1 | 6 | -2 | 4 | -2 |
| 20.2 | 0 | 2 | 4 | -3 | -1 | 0 |
| 20.7 | 3 | 0 | 0 | 0 | -1 | 0 |
| 22.2 | 2 | 18 | 38 | -27 | -8 | 6 |
| 23.5 | 0 | 0 | 0 | 0 | 0 | 0 |
| 24.5 | 26 | 0 | 3 | -1 | -9 | 2 |
| 24.6 | 39 | 8 | 11 | -9 | 21 | -18 |
| 26.0 | 4 | 1 | 2 | -2 | 2 | -2 |
| 26.6 | 12 | 0 | 0 | 0 | 0 | -1 |
| 27.2 | 2 | 7 | 35 | -16 | -9 | 4 |
| 27.7 | 11 | 1 | 1 | -1 | -3 | 3 |
| 28.5 | 0 | 1 | 0 | 0 | 0 | 0 |
| 29.2 | 0 | 1 | 3 | -2 | 1 | 0 |
| 30.0 | 1 | 2 | 2 | -2 | -1 | 1 |
| 30.4 | 2 | 2 | 3 | -2 | -3 | 2 |
| 31.4 | 3 | 0 | 0 | 0 | -1 | 0 |
| 32.0 | 1 | 2 | 4 | -3 | 2 | -1 |
| 32.7 | 1 | 3 | 2 | -3 | 1 | -2 |
| 33.6 | 4 | 0 | 0 | 0 | -1 | 0 |
| 34.0 | 1 | 0 | 0 | 0 | 0 | 0 |
| 34.7 | 1 | 4 | 6 | -5 | -3 | 2 |
| 35.2 | 3 | 0 | 3 | 0 | -3 | 0 |
| 36.1 | 12 | 0 | 1 | 0 | -4 | 1 |
| 36.6 | 1 | 0 | 1 | 0 | -1 | 0 |
| 37.7 | 0 | 0 | 0 | 0 | 0 | 0 |
| 38.3 | 31 | 3 | 5 | -4 | 13 | -9 |
| 38.7 | 6 | 8 | 15 | -11 | -10 | 7 |
| 39.3 | 14 | 36 | 132 | -69 | -43 | 23 |
| 39.9 | 8 | 3 | 38 | -11 | -17 | 5 |
| 40.4 | 6 | 12 | 44 | -23 | 16 | -8 |
| 41.5 | 2 | 4 | 17 | -8 | 6 | -3 |
| 42.7 | 104 | 0 | 20 | -1 | 46 | -1 |
| 43.7 | 4 | 6 | 57 | -19 | 16 | -5 |
| 44.1 | 10 | 0 | 2 | 0 | -5 | 1 |
| 45.4 | 6 | 0 | 15 | 0 | -9 | 0 |
| 46.5 | 16 | 0 | 19 | 1 | -17 | -1 |
| 47.4 | 8 | 0 | 1 | 1 | 3 | 2 |
| 47.5 | 6 | 0 | 8 | -1 | -7 | 0 |
| 48.0 | 0 | 0 | 1 | 0 | -1 | 0 |
| 48.8 | 0 | 0 | 0 | 0 | 0 | 0 |
| 49.1 | 1 | 2 | 1 | -1 | 1 | -1 |
| 49.6 | 10 | 1 | 8 | -3 | 9 | -3 |
| 50.0 | 0 | 4 | 18 | -9 | 2 | -1 |
| 50.5 | 5 | 0 | 2 | -1 | 3 | -2 |
| 51.8 | 20 | 1 | 6 | -2 | 11 | -4 |
| 52.3 | 1 | 6 | 30 | -14 | -5 | 2 |
| 52.6 | 0 | 2 | 6 | -3 | 0 | 0 |
| 53.4 | 4 | 0 | 12 | -1 | -7 | 1 |
| 54.0 | 0 | 3 | 1 | -2 | 1 | -1 |
| 55.2 | 17 | 2 | 0 | 1 | -2 | -5 |
| 56.5 | 28 | 0 | 30 | 2 | -29 | -2 |
| 57.0 | 25 | 3 | 7 | -4 | 13 | -8 |
| 58.2 | 0 | 1 | 3 | -2 | 0 | 0 |
| 59.1 | 10 | 3 | 6 | -4 | 7 | -6 |
| 60.0 | 1 | 0 | 2 | 0 | -2 | 0 |
| 61.7 | 1 | 3 | 1 | -1 | -1 | 1 |
| 61.8 | 53 | 5 | 3 | -4 | 13 | -15 |
| 62.5 | 2 | 0 | 0 | 0 | 1 | -1 |
| 63.4 | 2 | 1 | 0 | 0 | 0 | -1 |
| 63.4 | 1407 | 1 | 2 | -2 | 58 | -46 |
| 64.1 | 5509 | 6 | 1 | -2 | 53 | -177 |
| 64.9 | 5834 | 18 | 0 | -3 | 49 | -325 |
| 65.3 | 27 | 1 | 0 | 0 | -1 | -6 |
| 66.4 | 1428 | 4 | 2 | -3 | 47 | -78 |
| 67.0 | 0 | 0 | 1 | 0 | 0 | 0 |
| 67.8 | 4 | 0 | 0 | 0 | 1 | 0 |
| 69.1 | 0 | 1 | 6 | 2 | -1 | 0 |
| 70.0 | 5 | 1 | 55 | 8 | -16 | -2 |
| 70.1 | 0 | 1 | 3 | 2 | 1 | 1 |
| 71.2 | 2 | 1 | 30 | 6 | -8 | -2 |
| 73.5 | 2 | 0 | 0 | 0 | 1 | 0 |
| 73.8 | 0 | 1 | 0 | 0 | 0 | 0 |
| 74.1 | 20 | 4 | 0 | 1 | 2 | 9 |
| 74.1 | 0 | 0 | 0 | 0 | 0 | 0 |
| 74.6 | 5 | 4 | 0 | 1 | -1 | -5 |
| 77.2 | 776 | 129 | 18 | 48 | 119 | 316 |
| 77.7 | 2483 | 428 | 70 | 173 | 416 | 1031 |
| 79.0 | 572 | 109 | 24 | 51 | 116 | 250 |
| 79.5 | 9 | 1 | 1 | 1 | 3 | 2 |
| 80.5 | 519 | 109 | 13 | 38 | 84 | 238 |
| 83.2 | 0 | 12310 | 55 | -821 | 3 | -51 |
| 97.6 | 0 | 4 | 0 | 0 | 0 | 0 |
| 97.7 | 6 | 2 | 0 | 0 | 0 | -3 |
| 100.0 | 4 | 0 | 0 | 0 | 0 | -1 |
| 102.7 | 24 | 0 | 0 | 0 | -3 | 1 |
| 102.9 | 5 | 6 | 1 | -3 | 3 | -6 |
| 106.4 | 0 | 0 | 1 | 0 | 0 | 0 |
| 108.7 | 5 | 1 | 0 | 0 | 1 | -2 |
| 109.6 | 0 | 0 | 1 | 0 | 0 | 0 |
| 112.7 | 490 | 0 | 1 | 0 | -21 | 3 |
| 113.1 | 285 | 0 | 1 | 0 | 17 | -4 |
| 113.7 | 3213 | 0 | 3 | -1 | -93 | 35 |
| 113.8 | 327 | 0 | 3 | 0 | -34 | 4 |
| 114.1 | 1550 | 2 | 2 | -2 | -57 | 55 |
| 114.3 | 4 | 1 | 0 | 0 | -1 | -1 |
| 114.5 | 3774 | 0 | 3 | -1 | 113 | -36 |
| 114.6 | 221 | 0 | 0 | 0 | 9 | -10 |
| 115.2 | 2934 | 4 | 0 | -1 | 32 | -114 |
| 115.3 | 13 | 1 | 0 | 0 | -1 | 4 |
| 118.4 | 10 | 2 | 61 | -10 | -25 | 4 |
| 120.2 | 0 | 1 | 0 | 0 | 0 | -1 |
| 123.7 | 70 | 2243 | 4165 | -3056 | -540 | 396 |
| 126.2 | 0 | 4 | 1 | -2 | 1 | -1 |
| 127.2 | 0 | 0 | 1 | 0 | -1 | 0 |
| 127.7 | 0 | 3 | 8 | -5 | 1 | 0 |
| 128.1 | 1 | 2 | 1 | -2 | -1 | 2 |
| 138.2 | 0 | 0 | 0 | 0 | 0 | 0 |
| 138.7 | 0 | 0 | 1 | 0 | 0 | 0 |
| 147.9 | 0 | 0 | 0 | 0 | 0 | 0 |
| 148.3 | 0 | 1 | 2 | 1 | 0 | 0 |
| 150.8 | 3 | 1 | 3 | 1 | 3 | 1 |
| 151.5 | 0 | 3 | 5 | 4 | 1 | 1 |
| 152.0 | 0 | 1 | 50 | 8 | 3 | 0 |
| 152.3 | 1 | 4 | 57 | 15 | 6 | 2 |
| 153.0 | 1 | 6 | 37 | 14 | -7 | -3 |
| 153.6 | 0 | 17 | 191 | 56 | 9 | 3 |
| 154.2 | 0 | 1 | 155 | 12 | 4 | 0 |
| 154.6 | 0 | 5 | 46 | 15 | 2 | 1 |
| 154.9 | 0 | 46 | 618 | 169 | -3 | -1 |
| 155.5 | 2 | 3 | 54 | 13 | 10 | 2 |
| 156.0 | 4 | 43 | 1218 | 228 | 72 | 13 |
| 156.3 | 0 | 419 | 2992 | 1120 | -38 | -14 |
| 156.9 | 0 | 12 | 64 | 27 | 4 | 2 |
| 157.3 | 3 | 332 | 1314 | 661 | -67 | -33 |
| 159.1 | 2 | 9 | 1 | 3 | 2 | 4 |
| 159.4 | 1 | 15 | 77 | 34 | 9 | 4 |
| 168.5 | 3 | 2 | 0 | 0 | 0 | -2 |
| 169.9 | 0 | 2 | 0 | 0 | 0 | -1 |
| 170.9 | 0 | 0 | 0 | 0 | 0 | 0 |
| 172.3 | 1 | 1 | 0 | 0 | 0 | -1 |
| 175.5 | 0 | 0 | 0 | 0 | 0 | 0 |
| 179.7 | 0 | 3 | 0 | 0 | 0 | 0 |
| 226.0 | 3429 | 11161 | 48 | 730 | -404 | -6186 |
| 227.7 | 1001 | 4170 | 1 | -68 | 33 | -2043 |
| 229.2 | 30 | 219 | 4 | -30 | 11 | -82 |
| 231.6 | 10 | 2 | 11 | 4 | -11 | -4 |
| 237.6 | 13 | 18 | 1 | 5 | -4 | -15 |
| 240.9 | 78 | 773 | 37 | -168 | 53 | -245 |
| 246.1 | 2 | 18 | 2 | -6 | 2 | -6 |
| 246.7 | 44 | 20 | 6 | 11 | -17 | -30 |
| 249.8 | 4 | 68 | 71 | -69 | -18 | 17 |
| 250.3 | 76 | 6 | 133 | -29 | -100 | 22 |
| 251.8 | 3 | 196 | 120 | -153 | -18 | 23 |
| 253.7 | 520 | 594 | 2094 | -1115 | -1043 | 556 |
| 276.2 | 4 | 0 | 0 | 0 | -1 | 0 |
| 277.5 | 5 | 0 | 0 | 0 | -1 | 0 |
| 277.5 | 0 | 0 | 1 | 0 | 0 | 0 |
| 277.6 | 5 | 1 | 2 | -2 | -3 | 2 |
| 278.1 | 0 | 0 | 2 | 0 | 0 | 0 |
| 278.1 | 4 | 1 | 3 | -1 | 3 | -2 |
| 363.5 | 741 | 0 | 0 | 0 | -19 | 19 |
| 364.1 | 672 | 7 | 0 | -1 | 11 | -67 |
| 364.7 | 76 | 0 | 0 | 0 | 4 | 0 |
| 364.8 | 21 | 3 | 0 | 0 | 0 | -8 |
| 365.5 | 60 | 10 | 8 | -9 | -22 | 25 |
| 367.4 | 46 | 1 | 1 | -1 | -5 | 6 |
| 780.4 | 381 | 6298 | 16309 | -10135 | -2493 | 1549 |
| 783.2 | 7467 | 222 | 492 | -330 | 1917 | -1287 |
| 784.6 | 6239 | 6235 | 18363 | -10701 | 10703 | -6237 |
| 786.3 | 5016 | 10035 | 22270 | -14949 | -10569 | 7095 |
| 787.5 | 43 | 1288 | 5682 | -2705 | -495 | 235 |
| 794.0 | 733 | 0 | 105 | 4 | 278 | 10 |
| 818.3 | 353 | 42944 | 35476 | 39032 | -3540 | -3895 |
| 826.8 | 17 | 341 | 463 | 398 | 88 | 76 |
| 827.7 | 1128 | 45 | 1 | 7 | 35 | 225 |
| 829.2 | 12 | 589 | 20 | 109 | -16 | -85 |
| 830.5 | 1787 | 388 | 6 | -50 | -107 | 832 |
| 832.4 | 165 | 232 | 76 | 133 | 112 | 195 |
| ε∞ | 3.674 | 4.062 | 3.493 | -0.056 | -0.113 | -0.279 |

Each line is a damped oscillator, which adds S/(ω₀² − ω² − iγω) to ε∞. A harmonic calculation gives no γ, so for drawing and tabulating the curves it is set to 3 cm⁻¹ plus 2% of ω₀, which is a setting and not a result. The peaks' heights rest on that, and their areas don't. With the complex index N = √ε, the reflectivity at normal incidence is |(N − 1)/(N + 1)|² and the absorption coefficient is 4πω Im N, with ω in cm⁻¹. Where a line is strong enough for its longitudinal frequency to lie well above it compared with the damping, the real part of the permittivity along its polarisation is negative over much of the range between the two, so light of that polarisation is strongly reflected there (a reststrahlen band), with a peak reflectivity that depends on the assumed damping. The permittivity has off-diagonal entries, which mix the polarisations, so these curves from its diagonal are approximate.

| cm⁻¹ | ε xx (real, imaginary) | ε yy (real, imaginary) | ε zz (real, imaginary) | Reflectivity along x, y, z (%) | Mean absorption (cm⁻¹) |
| --- | --- | --- | --- | --- | --- |
| 10 | 9.48, 0.07 | 6.81, 0.03 | 4.85, 0.07 | 26.0 19.9 14.1 | 1.41 |
| 20 | 10.03, 0.36 | 7.01, 0.20 | 5.11, 0.44 | 27.1 20.4 15.1 | 16.1 |
| 30 | 10.15, 0.48 | 6.94, 0.19 | 4.63, 0.34 | 27.3 20.2 13.4 | 23.8 |
| 40 | 11.66, 1.07 | 7.11, 0.49 | 4.37, 1.65 | 30.0 20.7 14.3 | 107 |
| 50 | 14.48, 1.49 | 7.68, 0.25 | 4.06, 0.44 | 34.2 22.1 11.5 | 73.3 |
| 60 | 27.55, 10.34 | 8.73, 0.42 | 4.13, 0.18 | 48.1 24.5 11.6 | 272 |
| 70 | -8.10, 8.28 | 11.26, 1.18 | 4.39, 0.36 | 65.3 29.4 12.6 | 997 |
| 80 | -5.35, 8.03 | 19.59, 12.43 | 4.28, 0.32 | 56.8 44.7 12.2 | 1394 |
| 90 | 0.64, 1.05 | -4.75, 3.42 | 4.48, 0.09 | 7.1 64.4 12.8 | 1082 |
| 100 | 4.35, 1.07 | 0.93, 0.68 | 4.83, 0.12 | 13.2 2.7 14.0 | 258 |
| 110 | 11.01, 6.26 | 2.85, 0.39 | 5.45, 0.29 | 33.0 6.8 16.1 | 502 |
| 120 | -5.91, 3.96 | 4.59, 1.34 | 7.28, 2.32 | 67.9 14.4 22.5 | 1651 |
| 130 | -0.97, 0.68 | 2.28, 0.64 | 2.34, 1.09 | 53.9 5.0 6.6 | 868 |
| 140 | 0.65, 0.28 | 3.33, 0.19 | 4.10, 0.43 | 1.8 8.6 11.6 | 193 |
| 150 | 1.48, 0.17 | 3.97, 0.28 | 6.04, 1.62 | 1.1 11.1 18.8 | 293 |
| 160 | 1.98, 0.12 | 3.45, 0.51 | -0.07, 2.94 | 2.9 9.3 24.4 | 943 |
| 170 | 2.34, 0.09 | 3.95, 0.13 | 1.93, 0.36 | 4.4 10.9 3.0 | 136 |
| 180 | 2.63, 0.07 | 4.28, 0.11 | 2.62, 0.14 | 5.6 12.2 5.6 | 67.6 |
| 190 | 2.88, 0.07 | 4.61, 0.13 | 2.94, 0.07 | 6.7 13.3 6.9 | 57.5 |
| 200 | 3.13, 0.09 | 5.06, 0.21 | 3.13, 0.05 | 7.7 14.8 7.7 | 71.4 |
| 210 | 3.47, 0.16 | 5.86, 0.48 | 3.28, 0.04 | 9.1 17.3 8.3 | 136 |
| 220 | 4.15, 0.71 | 7.92, 2.38 | 3.40, 0.05 | 12.1 23.9 8.8 | 558 |
| 230 | 1.84, 1.43 | -0.29, 5.04 | 3.50, 0.08 | 7.1 32.4 9.2 | 2070 |
| 240 | 2.53, 0.28 | 1.76, 1.12 | 3.68, 0.14 | 5.3 5.3 9.9 | 531 |
| 250 | 2.86, 0.28 | 2.54, 0.59 | 3.91, 0.73 | 6.7 5.9 11.2 | 473 |
| 260 | 2.79, 0.13 | 2.69, 0.25 | 2.89, 0.33 | 6.3 6.0 6.9 | 229 |
| 270 | 2.97, 0.05 | 3.06, 0.10 | 3.18, 0.08 | 7.1 7.4 7.9 | 74.2 |
| 280 | 3.07, 0.04 | 3.27, 0.06 | 3.29, 0.04 | 7.5 8.3 8.4 | 45.1 |
| 290 | 3.15, 0.02 | 3.42, 0.04 | 3.36, 0.02 | 7.8 8.9 8.7 | 30.0 |
| 300 | 3.22, 0.02 | 3.52, 0.03 | 3.41, 0.02 | 8.1 9.3 8.8 | 23.2 |
| 310 | 3.27, 0.02 | 3.60, 0.03 | 3.44, 0.01 | 8.3 9.6 9.0 | 19.4 |
| 320 | 3.32, 0.02 | 3.67, 0.02 | 3.47, 0.01 | 8.5 9.9 9.1 | 17.4 |
| 330 | 3.37, 0.02 | 3.72, 0.02 | 3.49, 0.01 | 8.7 10.1 9.2 | 16.9 |
| 340 | 3.43, 0.03 | 3.76, 0.02 | 3.51, 0.01 | 8.9 10.2 9.2 | 19.2 |
| 350 | 3.51, 0.06 | 3.80, 0.01 | 3.53, 0.01 | 9.2 10.4 9.3 | 31.2 |
| 360 | 3.60, 0.28 | 3.84, 0.01 | 3.54, 0.01 | 9.7 10.5 9.4 | 119 |
| 370 | 3.20, 0.19 | 3.86, 0.01 | 3.55, 0.01 | 8.1 10.6 9.4 | 90.9 |
| 380 | 3.31, 0.05 | 3.89, 0.01 | 3.57, 0.01 | 8.4 10.7 9.5 | 26.9 |
| 390 | 3.37, 0.02 | 3.91, 0.01 | 3.58, 0.01 | 8.7 10.8 9.5 | 15.8 |
| 400 | 3.41, 0.01 | 3.93, 0.01 | 3.59, 0.01 | 8.8 10.9 9.6 | 12.1 |
| 410 | 3.43, 0.01 | 3.95, 0.01 | 3.60, 0.01 | 8.9 10.9 9.6 | 10.5 |
| 420 | 3.46, 0.01 | 3.97, 0.01 | 3.61, 0.01 | 9.0 11.0 9.6 | 9.57 |
| 430 | 3.47, 0.01 | 3.99, 0.01 | 3.62, 0.01 | 9.1 11.1 9.7 | 9.07 |
| 440 | 3.49, 0.01 | 4.00, 0.01 | 3.63, 0.01 | 9.2 11.1 9.7 | 8.80 |
| 450 | 3.51, 0.01 | 4.02, 0.01 | 3.64, 0.01 | 9.2 11.2 9.7 | 8.68 |
| 460 | 3.52, 0.00 | 4.03, 0.01 | 3.65, 0.01 | 9.3 11.2 9.8 | 8.68 |
| 470 | 3.53, 0.00 | 4.04, 0.01 | 3.66, 0.01 | 9.3 11.3 9.8 | 8.78 |
| 480 | 3.54, 0.00 | 4.05, 0.01 | 3.67, 0.01 | 9.4 11.3 9.9 | 8.97 |
| 490 | 3.55, 0.00 | 4.07, 0.01 | 3.68, 0.01 | 9.4 11.4 9.9 | 9.24 |
| 500 | 3.56, 0.00 | 4.08, 0.01 | 3.69, 0.01 | 9.4 11.4 9.9 | 9.59 |
| 510 | 3.57, 0.00 | 4.09, 0.01 | 3.70, 0.01 | 9.5 11.4 10.0 | 10.0 |
| 520 | 3.58, 0.00 | 4.10, 0.01 | 3.71, 0.01 | 9.5 11.5 10.0 | 10.6 |
| 530 | 3.59, 0.00 | 4.11, 0.01 | 3.72, 0.01 | 9.6 11.5 10.0 | 11.2 |
| 540 | 3.60, 0.00 | 4.12, 0.01 | 3.73, 0.01 | 9.6 11.6 10.1 | 11.9 |
| 550 | 3.61, 0.00 | 4.14, 0.01 | 3.74, 0.01 | 9.6 11.6 10.1 | 12.8 |
| 560 | 3.61, 0.00 | 4.15, 0.01 | 3.75, 0.01 | 9.6 11.6 10.2 | 13.8 |
| 570 | 3.62, 0.00 | 4.16, 0.01 | 3.77, 0.01 | 9.7 11.7 10.2 | 15.0 |
| 580 | 3.63, 0.00 | 4.17, 0.01 | 3.78, 0.01 | 9.7 11.7 10.3 | 16.4 |
| 590 | 3.64, 0.00 | 4.18, 0.01 | 3.80, 0.01 | 9.7 11.8 10.3 | 18.1 |
| 600 | 3.65, 0.00 | 4.20, 0.01 | 3.81, 0.02 | 9.8 11.8 10.4 | 20.0 |
| 610 | 3.65, 0.01 | 4.21, 0.01 | 3.83, 0.02 | 9.8 11.9 10.5 | 22.2 |
| 620 | 3.66, 0.01 | 4.23, 0.01 | 3.85, 0.02 | 9.8 11.9 10.6 | 24.9 |
| 630 | 3.67, 0.01 | 4.24, 0.01 | 3.87, 0.02 | 9.9 12.0 10.6 | 28.2 |
| 640 | 3.68, 0.01 | 4.26, 0.02 | 3.90, 0.02 | 9.9 12.1 10.7 | 32.1 |
| 650 | 3.69, 0.01 | 4.28, 0.02 | 3.93, 0.03 | 9.9 12.1 10.8 | 36.9 |
| 660 | 3.70, 0.01 | 4.30, 0.02 | 3.96, 0.03 | 10.0 12.2 11.0 | 42.9 |
| 670 | 3.72, 0.01 | 4.33, 0.02 | 4.00, 0.04 | 10.0 12.3 11.1 | 50.4 |
| 680 | 3.73, 0.01 | 4.35, 0.03 | 4.04, 0.05 | 10.1 12.4 11.3 | 60.0 |
| 690 | 3.75, 0.01 | 4.39, 0.03 | 4.10, 0.05 | 10.2 12.5 11.5 | 72.7 |
| 700 | 3.76, 0.02 | 4.42, 0.04 | 4.16, 0.07 | 10.2 12.6 11.7 | 89.7 |
| 710 | 3.79, 0.02 | 4.47, 0.05 | 4.24, 0.09 | 10.3 12.8 12.0 | 113 |
| 720 | 3.82, 0.03 | 4.53, 0.06 | 4.34, 0.11 | 10.4 13.0 12.4 | 147 |
| 730 | 3.85, 0.04 | 4.60, 0.08 | 4.47, 0.15 | 10.6 13.3 12.8 | 200 |
| 740 | 3.90, 0.06 | 4.70, 0.11 | 4.66, 0.22 | 10.8 13.6 13.5 | 286 |
| 750 | 3.98, 0.10 | 4.83, 0.17 | 4.92, 0.35 | 11.0 14.1 14.4 | 443 |
| 760 | 4.09, 0.18 | 5.03, 0.29 | 5.33, 0.63 | 11.5 14.7 15.8 | 781 |
| 770 | 4.26, 0.41 | 5.32, 0.62 | 5.91, 1.43 | 12.2 15.8 18.2 | 1695 |
| 780 | 4.16, 1.09 | 5.24, 1.48 | 5.47, 3.59 | 12.6 16.5 21.2 | 4304 |
| 790 | 3.13, 1.01 | 4.22, 1.49 | 2.46, 3.40 | 9.0 13.5 17.5 | 5204 |
| 800 | 3.09, 0.41 | 4.46, 1.05 | 2.55, 1.67 | 7.8 13.5 9.5 | 2883 |
| 810 | 3.27, 0.22 | 4.88, 1.79 | 3.24, 1.82 | 8.3 16.0 11.7 | 3219 |
| 820 | 3.38, 0.21 | 3.20, 2.78 | 2.07, 2.47 | 8.8 15.2 13.0 | 5281 |
| 830 | 3.34, 0.25 | 2.38, 1.25 | 1.55, 1.11 | 8.6 7.4 5.0 | 3074 |
| 840 | 3.30, 0.13 | 2.72, 0.54 | 1.96, 0.50 | 8.4 6.4 3.4 | 1326 |
| 850 | 3.36, 0.07 | 3.02, 0.28 | 2.27, 0.28 | 8.6 7.4 4.3 | 684 |
| 860 | 3.40, 0.04 | 3.22, 0.17 | 2.48, 0.18 | 8.8 8.1 5.1 | 420 |
| 870 | 3.43, 0.03 | 3.35, 0.12 | 2.63, 0.13 | 8.9 8.6 5.7 | 287 |
| 880 | 3.46, 0.02 | 3.45, 0.08 | 2.74, 0.10 | 9.0 9.0 6.1 | 210 |
| 890 | 3.48, 0.02 | 3.52, 0.06 | 2.83, 0.07 | 9.1 9.3 6.5 | 162 |
| 900 | 3.50, 0.01 | 3.58, 0.05 | 2.90, 0.06 | 9.2 9.5 6.8 | 129 |
| 910 | 3.51, 0.01 | 3.63, 0.04 | 2.95, 0.05 | 9.2 9.7 7.0 | 106 |
| 920 | 3.52, 0.01 | 3.67, 0.03 | 3.00, 0.04 | 9.3 9.9 7.2 | 88.3 |
| 930 | 3.53, 0.01 | 3.70, 0.03 | 3.04, 0.03 | 9.3 10.0 7.3 | 75.1 |
| 940 | 3.54, 0.01 | 3.73, 0.02 | 3.07, 0.03 | 9.3 10.1 7.5 | 64.8 |
| 950 | 3.54, 0.01 | 3.75, 0.02 | 3.10, 0.03 | 9.4 10.2 7.6 | 56.5 |
| 960 | 3.55, 0.01 | 3.77, 0.02 | 3.13, 0.02 | 9.4 10.2 7.7 | 49.9 |

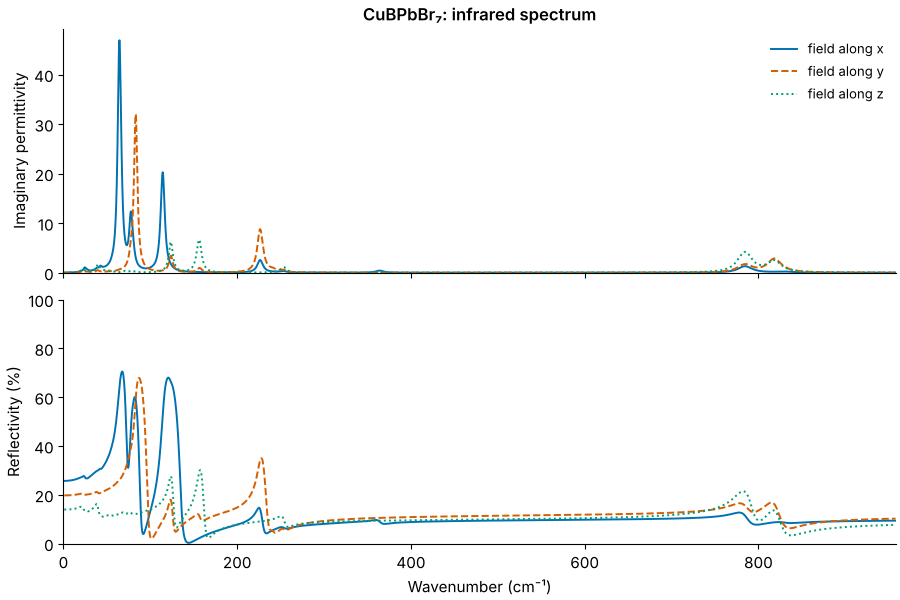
The imaginary permittivity (top) and the reflectivity at normal incidence (bottom) of polymorph S4 of CuBPbBr7, for light polarised along each Cartesian axis. Each line has an assumed width of 3 cm⁻¹ plus 2% of its frequency.

Without damping, the widest bands of negative permittivity are 114–135 cm⁻¹ along x; 83–98 cm⁻¹ along y; 819–826 cm⁻¹ along z.

### Error bars

The whole strength is 1687 ± 1 km/mol per formula unit. Worked out again, it changes by 0.8 with the field's response from the other k-mesh.

The error bars are numerical, and rounded up. They leave out the functional's own error, which is usually the larger, and all effects of temperature.

### Limits

Widths are assumed. Overtones, combinations, free carriers and the shifts that a powder's grains cause are left out.

## Raman spectrum: polymorph S4 of CuBPbBr7

### The Raman tensors

A vibration scatters light if it changes the polarisability. The modes are from r²SCAN+rVV10 with a Hubbard U of 3.57 eV on Cu. Each allowed mode was frozen in, by 0.03 Å for the atom that moves most and in both senses, and ε∞ was calculated for both in HSE06, in our DFT code, on a mesh of 5×1×1 k-points. The slope of the polarisability is V/4π times that of ε∞, and was averaged over the symmetry. This took the place of third-order perturbation theory, which was used only without spin.

The log of the vibrations tells of the spins and the U.

Our DFT code returned these values of ε∞, as xx, yy, zz, yz, xz and xy, with the normal coordinate Q in Å √amu:

| cm⁻¹ | Symmetry | Q | At +Q | At −Q |
| --- | --- | --- | --- | --- |
| 5.9 | A | 1.1584 | 3.663920 4.001842 3.485398 -0.053008 -0.111206 -0.265623 | 3.664058 4.001860 3.485865 -0.052351 -0.110890 -0.266060 |
| 9.9 | A | 1.1727 | 3.663793 4.001489 3.485155 -0.053236 -0.110850 -0.265824 | 3.664202 4.002212 3.486122 -0.052106 -0.111269 -0.265858 |
| 12.9 | A | 1.0087 | 3.663835 4.003347 3.485430 -0.052517 -0.110927 -0.266262 | 3.664190 4.000315 3.485841 -0.052837 -0.111177 -0.265423 |
| 13.5 | A | 0.6996 | 3.664097 4.001509 3.486058 -0.052552 -0.111200 -0.266123 | 3.663893 4.002176 3.485211 -0.052806 -0.110900 -0.265555 |
| 14.9 | A | 0.7966 | 3.663964 4.003563 3.485897 -0.052178 -0.111146 -0.265951 | 3.664022 4.000120 3.485373 -0.053180 -0.110953 -0.265729 |
| 16.2 | A | 1.0779 | 3.663941 4.001432 3.485665 -0.052320 -0.111045 -0.266271 | 3.664068 4.002255 3.485608 -0.053061 -0.111030 -0.265422 |
| 16.9 | A | 1.0214 | 3.663973 4.001574 3.485138 -0.052818 -0.110900 -0.265619 | 3.664028 4.002077 3.486181 -0.052540 -0.111198 -0.266067 |
| 17.9 | A | 1.2321 | 3.664721 4.004072 3.486130 -0.052602 -0.111413 -0.266372 | 3.663295 3.999650 3.485208 -0.052767 -0.110705 -0.265306 |
| 18.6 | A | 1.0780 | 3.664125 4.002722 3.485391 -0.052741 -0.110818 -0.265864 | 3.663881 4.000967 3.485923 -0.052638 -0.111288 -0.265817 |
| 19.9 | A | 1.1235 | 3.664276 4.002602 3.485097 -0.052655 -0.110784 -0.266020 | 3.663723 4.001212 3.486213 -0.052758 -0.111301 -0.265620 |
| 20.2 | A | 1.1003 | 3.663372 3.998904 3.486597 -0.052668 -0.110799 -0.265259 | 3.664640 4.004878 3.484786 -0.052691 -0.111301 -0.266430 |
| 20.7 | A | 1.0140 | 3.663772 4.000273 3.485759 -0.053050 -0.111143 -0.266104 | 3.664243 4.003533 3.485526 -0.052334 -0.110953 -0.265539 |
| 22.2 | A | 0.9246 | 3.663761 4.002073 3.486104 -0.052796 -0.111274 -0.266362 | 3.664234 4.001652 3.485155 -0.052570 -0.110832 -0.265325 |
| 23.5 | A | 0.6221 | 3.664395 4.002445 3.485684 -0.052468 -0.111035 -0.265294 | 3.663597 4.001269 3.485588 -0.052884 -0.111060 -0.266385 |
| 24.5 | A | 0.8582 | 3.664189 4.001436 3.485917 -0.052357 -0.110789 -0.265359 | 3.663800 4.002301 3.485380 -0.052986 -0.111327 -0.266329 |
| 24.6 | A | 0.7739 | 3.664473 4.002695 3.485024 -0.052344 -0.111242 -0.266143 | 3.663502 4.001029 3.486251 -0.053015 -0.110854 -0.265530 |
| 26.0 | A | 0.5921 | 3.663994 4.001279 3.485655 -0.052563 -0.111302 -0.265885 | 3.663991 4.002435 3.485624 -0.052794 -0.110791 -0.265785 |
| 26.6 | A | 1.0714 | 3.663581 4.001948 3.484322 -0.052711 -0.110853 -0.266378 | 3.664479 4.001919 3.486994 -0.052618 -0.111249 -0.265304 |
| 27.2 | A | 1.0631 | 3.664300 4.003226 3.485220 -0.052765 -0.110521 -0.265795 | 3.663740 4.000581 3.486156 -0.052591 -0.111573 -0.265903 |
| 27.7 | A | 1.0320 | 3.664764 4.003668 3.484516 -0.052673 -0.111672 -0.265903 | 3.663260 4.000176 3.486809 -0.052665 -0.110428 -0.265757 |
| 28.5 | A | 0.8697 | 3.663307 4.000314 3.487027 -0.053231 -0.111145 -0.266002 | 3.664712 4.003490 3.484298 -0.052088 -0.110938 -0.265699 |
| 29.2 | A | 1.2360 | 3.663979 4.001890 3.484590 -0.052527 -0.110422 -0.265540 | 3.664071 4.001917 3.486789 -0.052811 -0.111621 -0.266154 |
| 30.0 | A | 0.9112 | 3.664340 4.003560 3.484822 -0.052221 -0.111494 -0.266857 | 3.663679 4.000190 3.486572 -0.053138 -0.110620 -0.264802 |
| 30.4 | A | 1.0431 | 3.664829 4.001925 3.485531 -0.052432 -0.110384 -0.264306 | 3.663231 4.001882 3.485893 -0.052880 -0.111721 -0.267410 |
| 31.4 | A | 0.9999 | 3.663979 4.000349 3.486124 -0.052923 -0.110789 -0.264999 | 3.663990 4.003354 3.485213 -0.052412 -0.111288 -0.266667 |
| 32.0 | A | 0.6856 | 3.664279 4.000844 3.486802 -0.052521 -0.111184 -0.265538 | 3.663705 4.002837 3.484489 -0.052828 -0.110894 -0.266167 |
| 32.7 | A | 0.8888 | 3.663522 4.001706 3.484835 -0.052744 -0.111416 -0.266178 | 3.664424 4.001980 3.486446 -0.052587 -0.110666 -0.265497 |
| 33.6 | A | 0.8829 | 3.663763 4.001182 3.486960 -0.053071 -0.111907 -0.265717 | 3.664203 4.002501 3.484391 -0.052298 -0.110189 -0.265982 |
| 34.0 | A | 1.0171 | 3.664215 4.000538 3.490427 -0.053167 -0.111755 -0.265787 | 3.663787 4.003257 3.480854 -0.052232 -0.110359 -0.265904 |
| 34.7 | A | 0.6777 | 3.663146 4.003073 3.485283 -0.052934 -0.111171 -0.266563 | 3.664828 4.000608 3.486018 -0.052408 -0.110909 -0.265121 |
| 35.2 | A | 1.0575 | 3.663990 4.002635 3.485269 -0.052886 -0.111088 -0.266562 | 3.664098 4.001148 3.486086 -0.052525 -0.110968 -0.265113 |
| 36.1 | A | 0.7648 | 3.664171 4.001667 3.485063 -0.052341 -0.111015 -0.266840 | 3.663815 4.002036 3.486246 -0.053022 -0.111092 -0.264855 |
| 36.6 | A | 0.8100 | 3.664410 4.001582 3.486024 -0.052632 -0.111777 -0.266839 | 3.663626 4.002143 3.485347 -0.052707 -0.110315 -0.264824 |
| 37.7 | A | 0.9781 | 3.664067 4.002358 3.484955 -0.052648 -0.111098 -0.266272 | 3.664009 4.001365 3.486453 -0.052733 -0.110982 -0.265423 |
| 38.3 | A | 0.7231 | 3.663698 4.002013 3.485095 -0.052475 -0.110741 -0.265924 | 3.664365 4.001798 3.486256 -0.052872 -0.111365 -0.265751 |
| 38.7 | A | 0.6420 | 3.664181 4.000140 3.487201 -0.052858 -0.111017 -0.265618 | 3.663853 4.003576 3.484099 -0.052511 -0.111075 -0.266068 |
| 39.3 | A | 0.7651 | 3.663877 4.001734 3.485098 -0.052499 -0.110933 -0.265795 | 3.664152 4.002024 3.486180 -0.052894 -0.111176 -0.265890 |
| 39.9 | A | 0.8144 | 3.664023 4.001580 3.487252 -0.053067 -0.111404 -0.266618 | 3.664097 4.002242 3.484096 -0.052324 -0.110723 -0.265036 |
| 40.4 | A | 0.6161 | 3.664122 4.001700 3.485654 -0.052290 -0.111691 -0.266718 | 3.663899 4.002053 3.485722 -0.053074 -0.110404 -0.264969 |
| 41.5 | A | 0.5938 | 3.663454 4.002538 3.485771 -0.052919 -0.110804 -0.264881 | 3.664567 4.001165 3.485535 -0.052448 -0.111310 -0.266772 |
| 42.7 | A | 0.6597 | 3.664372 4.002600 3.484561 -0.052417 -0.110740 -0.264999 | 3.663731 4.001250 3.486748 -0.052932 -0.111346 -0.266639 |
| 43.7 | A | 0.6666 | 3.664333 4.001782 3.485656 -0.052578 -0.111156 -0.265828 | 3.663757 4.002077 3.485744 -0.052787 -0.110899 -0.265743 |
| 44.1 | A | 0.5721 | 3.663365 4.002602 3.484902 -0.052289 -0.110727 -0.266185 | 3.664735 4.001233 3.486448 -0.053052 -0.111331 -0.265437 |
| 45.4 | A | 0.6948 | 3.665581 4.001113 3.484205 -0.052270 -0.111710 -0.266620 | 3.662565 4.002778 3.487213 -0.053066 -0.110366 -0.265014 |
| 46.5 | A | 0.7263 | 3.662850 4.003002 3.486173 -0.053588 -0.110474 -0.265735 | 3.665273 4.000816 3.485250 -0.051775 -0.111634 -0.265946 |
| 47.4 | A | 0.8227 | 3.664964 4.001674 3.484619 -0.052789 -0.111723 -0.266837 | 3.663163 4.002099 3.486885 -0.052593 -0.110399 -0.264845 |
| 47.5 | A | 0.8946 | 3.665077 4.002788 3.485244 -0.051329 -0.111206 -0.265875 | 3.663110 4.001147 3.486328 -0.054033 -0.110896 -0.265716 |
| 48.0 | A | 0.9802 | 3.661576 4.000234 3.485223 -0.054202 -0.111181 -0.264859 | 3.666654 4.003693 3.486473 -0.051185 -0.110920 -0.266824 |
| 48.8 | A | 0.6250 | 3.663440 4.001599 3.483827 -0.052821 -0.111068 -0.265553 | 3.664616 4.002162 3.487566 -0.052556 -0.111029 -0.266124 |
| 49.1 | A | 0.7612 | 3.665962 4.000495 3.483740 -0.051923 -0.111371 -0.265942 | 3.662198 4.003322 3.487735 -0.053446 -0.110753 -0.265710 |
| 49.6 | A | 0.8476 | 3.665043 4.001577 3.484410 -0.052609 -0.110473 -0.265991 | 3.663274 4.002355 3.487139 -0.052728 -0.111570 -0.265467 |
| 50.0 | A | 0.6729 | 3.663474 4.002083 3.486901 -0.052925 -0.110970 -0.266383 | 3.664684 4.001756 3.484530 -0.052437 -0.111111 -0.265207 |
| 50.5 | A | 0.8925 | 3.665017 4.002871 3.483233 -0.052226 -0.110423 -0.265475 | 3.663280 4.001110 3.488393 -0.053080 -0.111680 -0.266133 |
| 51.8 | A | 0.6738 | 3.663944 4.002333 3.485404 -0.051860 -0.111068 -0.265868 | 3.664305 4.001623 3.486016 -0.053473 -0.110993 -0.265746 |
| 52.3 | A | 0.6228 | 3.664189 4.002687 3.485631 -0.052767 -0.110694 -0.265353 | 3.663871 4.001094 3.485789 -0.052585 -0.111377 -0.266327 |
| 52.6 | A | 0.5979 | 3.662111 4.003432 3.488034 -0.053443 -0.111585 -0.265759 | 3.665957 4.000359 3.483334 -0.051932 -0.110503 -0.265891 |
| 53.4 | A | 1.3685 | 3.664331 4.005234 3.480775 -0.049384 -0.110926 -0.266641 | 3.664104 3.999433 3.490979 -0.055956 -0.111200 -0.264966 |
| 54.0 | A | 0.8624 | 3.662762 4.002161 3.488866 -0.053899 -0.110920 -0.264851 | 3.665451 4.001837 3.482631 -0.051467 -0.111182 -0.266818 |
| 55.2 | A | 0.7138 | 3.662372 4.003344 3.487819 -0.052027 -0.110743 -0.266773 | 3.665982 4.000760 3.483714 -0.053277 -0.111312 -0.264855 |
| 56.5 | A | 0.5857 | 3.663603 4.000204 3.487417 -0.053714 -0.110692 -0.266625 | 3.664458 4.003628 3.483936 -0.051663 -0.111403 -0.265043 |
| 57.0 | A | 0.4389 | 3.663836 4.002882 3.485571 -0.053142 -0.110930 -0.265623 | 3.664174 4.000874 3.485711 -0.052225 -0.111136 -0.266060 |
| 58.2 | A | 0.6359 | 3.666684 4.001427 3.482392 -0.053450 -0.111294 -0.264404 | 3.661495 4.002564 3.489043 -0.051866 -0.110773 -0.267165 |
| 59.1 | A | 0.5848 | 3.662340 4.002047 3.487253 -0.052353 -0.110554 -0.266653 | 3.665864 4.001957 3.484185 -0.052960 -0.111508 -0.264983 |
| 60.0 | A | 0.4570 | 3.666014 4.001535 3.483306 -0.052584 -0.111055 -0.265202 | 3.662045 4.002257 3.488030 -0.052781 -0.111064 -0.266463 |
| 61.7 | A | 0.7806 | 3.667921 4.002049 3.481880 -0.052003 -0.111447 -0.263958 | 3.660265 4.001978 3.489571 -0.053305 -0.110610 -0.267697 |
| 61.8 | A | 1.0700 | 3.668134 4.002224 3.481735 -0.051833 -0.111435 -0.263702 | 3.660210 4.002163 3.489926 -0.053398 -0.110645 -0.267913 |
| 62.5 | A | 0.7286 | 3.660790 4.001364 3.489121 -0.052806 -0.109794 -0.267676 | 3.667431 4.002609 3.482341 -0.052523 -0.112259 -0.263941 |
| 63.4 | A | 0.7968 | 3.664083 4.002054 3.485471 -0.052795 -0.110891 -0.266125 | 3.663858 4.001900 3.485888 -0.052548 -0.111200 -0.265593 |
| 63.4 | A | 0.5154 | 3.662870 4.002061 3.486698 -0.052888 -0.110535 -0.266198 | 3.665029 4.001637 3.484605 -0.052462 -0.111559 -0.265445 |
| 64.1 | A | 0.6486 | 3.664198 4.001905 3.485032 -0.052949 -0.111375 -0.265480 | 3.663380 4.001622 3.486284 -0.052390 -0.110719 -0.266144 |
| 64.9 | A | 0.6674 | 3.663870 4.001484 3.485396 -0.052418 -0.110856 -0.265840 | 3.663474 4.001913 3.485926 -0.052913 -0.111249 -0.265773 |
| 65.3 | A | 0.5885 | 3.663443 4.001745 3.485780 -0.052751 -0.110915 -0.265818 | 3.663931 4.001713 3.485509 -0.052597 -0.111198 -0.265816 |
| 66.4 | A | 0.5723 | 3.663590 4.002503 3.485991 -0.053870 -0.111389 -0.265682 | 3.664453 4.001238 3.485363 -0.051474 -0.110696 -0.265982 |
| 67.0 | A | 0.6113 | 3.662257 4.003052 3.487012 -0.055383 -0.111135 -0.265835 | 3.665760 4.000709 3.484375 -0.049941 -0.110926 -0.265835 |
| 67.8 | A | 0.5544 | 3.666616 4.000197 3.483595 -0.049338 -0.110762 -0.265627 | 3.661429 4.003577 3.487761 -0.055998 -0.111321 -0.266028 |
| 69.1 | A | 0.8293 | 3.663995 4.002037 3.486320 -0.052780 -0.111113 -0.265662 | 3.664459 4.002717 3.485399 -0.052692 -0.111064 -0.266251 |
| 70.0 | A | 0.8929 | 3.663503 4.002057 3.487227 -0.052255 -0.110441 -0.266359 | 3.665023 4.002392 3.484509 -0.053086 -0.111665 -0.265371 |
| 70.1 | A | 0.6217 | 3.664415 4.002911 3.484572 -0.053743 -0.111168 -0.265098 | 3.664046 4.001604 3.486949 -0.051654 -0.110894 -0.266654 |
| 71.2 | A | 0.9293 | 3.665048 4.001983 3.484582 -0.052769 -0.110900 -0.265575 | 3.663427 4.002633 3.487251 -0.052640 -0.111268 -0.266271 |
| 73.5 | A | 0.7750 | 3.664878 4.002322 3.485277 -0.052553 -0.111713 -0.265907 | 3.663537 4.002574 3.486173 -0.052851 -0.110432 -0.266223 |
| 73.8 | A | 0.4368 | 3.663639 4.001450 3.485752 -0.053238 -0.113702 -0.265269 | 3.664013 4.002135 3.485511 -0.052099 -0.108388 -0.266401 |
| 74.1 | A | 0.8260 | 3.664350 4.003551 3.485802 -0.052551 -0.110645 -0.266682 | 3.664012 4.001301 3.485677 -0.052853 -0.111498 -0.265419 |
| 74.1 | A | 0.4350 | 3.663747 4.002039 3.485642 -0.052492 -0.110208 -0.265907 | 3.663972 4.001553 3.485626 -0.052839 -0.111886 -0.265759 |
| 74.6 | A | 0.3961 | 3.663807 4.001996 3.485579 -0.052447 -0.109914 -0.266052 | 3.663922 4.001590 3.485678 -0.052888 -0.112178 -0.265607 |
| 77.2 | A | 0.4947 | 3.664490 4.002117 3.485340 -0.052469 -0.111121 -0.265913 | 3.663865 4.002188 3.486157 -0.052889 -0.110981 -0.265892 |
| 77.7 | A | 0.4825 | 3.664088 4.002206 3.486252 -0.052827 -0.111298 -0.265892 | 3.664392 4.002233 3.485243 -0.052515 -0.110784 -0.265934 |
| 79.0 | A | 0.4874 | 3.664289 4.001980 3.485890 -0.052547 -0.111008 -0.265783 | 3.664073 4.002321 3.485625 -0.052814 -0.111095 -0.266000 |
| 79.5 | A | 0.5210 | 3.664638 4.002692 3.486059 -0.052676 -0.111279 -0.265863 | 3.663874 4.001815 3.485456 -0.052672 -0.110793 -0.265919 |
| 80.5 | A | 0.4431 | 3.664035 4.001766 3.485402 -0.052448 -0.111038 -0.265609 | 3.664340 4.002502 3.486041 -0.052922 -0.111021 -0.266146 |
| 83.2 | A | 0.7630 | 3.663761 4.002132 3.485593 -0.052332 -0.111088 -0.265893 | 3.663774 4.001984 3.485602 -0.052416 -0.111019 -0.265947 |
| 97.6 | A | 0.5234 | 3.663399 4.000350 3.485327 -0.053165 -0.110900 -0.265779 | 3.664650 4.003048 3.485854 -0.052146 -0.111196 -0.265887 |
| 97.7 | A | 0.5910 | 3.663267 4.002965 3.485677 -0.052641 -0.110961 -0.265913 | 3.664810 4.000374 3.485498 -0.052666 -0.111131 -0.265751 |
| 100.0 | A | 0.6054 | 3.669199 3.999639 3.485763 -0.051135 -0.111447 -0.265779 | 3.658851 4.003538 3.485356 -0.054108 -0.110646 -0.265855 |
| 102.7 | A | 0.5073 | 3.664414 4.001232 3.485574 -0.052661 -0.111053 -0.265530 | 3.663648 4.002490 3.485791 -0.052669 -0.111050 -0.266153 |
| 102.9 | A | 0.6208 | 3.664043 4.001920 3.485756 -0.052628 -0.111029 -0.265655 | 3.664083 4.001813 3.485662 -0.052681 -0.111068 -0.266033 |
| 106.4 | A | 0.9158 | 3.663644 4.002719 3.486681 -0.053478 -0.110682 -0.265884 | 3.665403 4.004731 3.484983 -0.052159 -0.111511 -0.267489 |
| 108.7 | A | 0.6652 | 3.664418 3.978968 3.481185 -0.059195 -0.110620 -0.264888 | 3.663387 4.024850 3.490043 -0.045820 -0.111495 -0.266833 |
| 109.6 | A | 0.8138 | 3.668824 3.998668 3.486111 -0.042936 -0.115666 -0.269683 | 3.660028 4.007006 3.485489 -0.062456 -0.106540 -0.262724 |
| 112.7 | A | 0.3706 | 3.663734 4.000932 3.485472 -0.052937 -0.110921 -0.265737 | 3.663905 4.002763 3.485733 -0.052413 -0.111149 -0.265927 |
| 113.1 | A | 0.5879 | 3.663861 4.003322 3.485919 -0.052336 -0.111103 -0.265961 | 3.663726 4.000547 3.485291 -0.052948 -0.110949 -0.265690 |
| 113.7 | A | 0.5940 | 3.663919 4.002935 3.485676 -0.052146 -0.110986 -0.265828 | 3.663560 4.000933 3.485538 -0.053165 -0.111106 -0.265869 |
| 113.8 | A | 0.4836 | 3.663933 4.001278 3.485485 -0.052825 -0.111093 -0.265853 | 3.663447 4.002426 3.485698 -0.052513 -0.111027 -0.265855 |
| 114.1 | A | 0.3609 | 3.663657 4.001721 3.485656 -0.052805 -0.110995 -0.265801 | 3.664001 4.001973 3.485555 -0.052547 -0.111099 -0.265883 |
| 114.3 | A | 0.7435 | 3.663672 4.001371 3.485633 -0.053170 -0.110772 -0.265355 | 3.664989 4.004602 3.486231 -0.052345 -0.111548 -0.267316 |
| 114.5 | A | 0.4678 | 3.663914 4.000866 3.485438 -0.052843 -0.111053 -0.265785 | 3.663504 4.002816 3.485760 -0.052520 -0.111047 -0.265906 |
| 114.6 | A | 0.4210 | 3.663937 4.003147 3.485730 -0.052311 -0.111059 -0.265992 | 3.663549 4.000533 3.485463 -0.053040 -0.111042 -0.265694 |
| 115.2 | A | 0.3720 | 3.663927 4.001490 3.485530 -0.052649 -0.111059 -0.265754 | 3.663667 4.002183 3.485685 -0.052720 -0.111033 -0.265926 |
| 115.3 | A | 0.8336 | 3.664448 4.004202 3.486359 -0.054087 -0.110623 -0.266697 | 3.664367 4.002431 3.485618 -0.051437 -0.111775 -0.266263 |
| 118.4 | A | 0.8783 | 3.665078 4.002807 3.487300 -0.053561 -0.111769 -0.266126 | 3.663940 4.003428 3.486141 -0.052210 -0.110870 -0.266443 |
| 120.2 | A | 0.9410 | 3.663829 4.004386 3.486938 -0.054929 -0.110927 -0.266139 | 3.665494 4.003232 3.485580 -0.050507 -0.111702 -0.267315 |
| 123.7 | A | 0.7004 | 3.664167 4.002122 3.485889 -0.052482 -0.111095 -0.265974 | 3.664311 4.001723 3.485989 -0.052759 -0.111025 -0.265738 |
| 126.2 | A | 0.7265 | 3.664720 4.003973 3.485545 -0.053276 -0.110794 -0.266718 | 3.664468 4.003429 3.486014 -0.052149 -0.111400 -0.266662 |
| 127.2 | A | 0.7509 | 3.664725 4.003847 3.485082 -0.052529 -0.111019 -0.266891 | 3.664372 4.003157 3.486429 -0.052891 -0.111153 -0.266243 |
| 127.7 | A | 0.5997 | 3.663909 4.001984 3.486015 -0.052739 -0.111001 -0.265899 | 3.664274 4.002288 3.485381 -0.052688 -0.111128 -0.265877 |
| 128.1 | A | 0.5745 | 3.663910 4.001534 3.485690 -0.052825 -0.110875 -0.266023 | 3.664189 4.002466 3.485675 -0.052599 -0.111240 -0.265622 |
| 138.2 | A | 0.8279 | 3.664714 4.004120 3.486012 -0.052778 -0.111147 -0.267027 | 3.664974 4.004924 3.486206 -0.052792 -0.111270 -0.267073 |
| 138.7 | A | 0.8414 | 3.665054 4.005176 3.486315 -0.053144 -0.111476 -0.267475 | 3.664577 4.003638 3.485981 -0.052443 -0.110924 -0.266509 |
| 147.9 | A | 0.6358 | 3.664314 4.002391 3.485456 -0.052455 -0.110762 -0.266330 | 3.664049 4.001571 3.486011 -0.052888 -0.111341 -0.265349 |
| 148.3 | A | 0.6340 | 3.664202 4.002242 3.485877 -0.052474 -0.111238 -0.265767 | 3.664173 4.001724 3.485623 -0.052877 -0.110854 -0.265910 |
| 150.8 | A | 0.6157 | 3.664386 4.002752 3.484097 -0.054244 -0.110836 -0.265997 | 3.663747 4.001237 3.487377 -0.051065 -0.111267 -0.265684 |
| 151.5 | A | 0.6972 | 3.663978 4.001737 3.487303 -0.050976 -0.111215 -0.265263 | 3.664228 4.002338 3.484289 -0.054372 -0.110888 -0.266417 |
| 152.0 | A | 0.9570 | 3.664928 4.002469 3.484479 -0.055539 -0.111237 -0.268160 | 3.663615 4.001996 3.487456 -0.049786 -0.110877 -0.263536 |
| 152.3 | A | 0.6370 | 3.663638 4.000391 3.488698 -0.049657 -0.111165 -0.266945 | 3.664524 4.003626 3.482918 -0.055686 -0.110964 -0.264677 |
| 153.0 | A | 0.7318 | 3.663695 4.002726 3.485038 -0.051906 -0.110890 -0.266029 | 3.664581 4.001374 3.486780 -0.053591 -0.111280 -0.265601 |
| 153.6 | A | 0.6660 | 3.663716 4.002292 3.486834 -0.049159 -0.111920 -0.266258 | 3.664500 4.001738 3.484827 -0.056193 -0.110148 -0.265455 |
| 154.2 | A | 0.5836 | 3.663816 4.003509 3.484131 -0.051965 -0.110738 -0.265784 | 3.664310 4.000398 3.487588 -0.053469 -0.111354 -0.265903 |
| 154.6 | A | 0.6910 | 3.663004 4.000772 3.486100 -0.052401 -0.109594 -0.266276 | 3.665214 4.003254 3.485809 -0.052987 -0.112504 -0.265411 |
| 154.9 | A | 0.7998 | 3.664859 4.004758 3.485827 -0.050072 -0.110824 -0.265823 | 3.663495 3.999391 3.486379 -0.055396 -0.111361 -0.265833 |
| 155.5 | A | 0.7018 | 3.663802 3.999719 3.488457 -0.053855 -0.110878 -0.266391 | 3.664412 4.004371 3.483497 -0.051518 -0.111299 -0.265273 |
| 156.0 | A | 0.5599 | 3.665302 4.001740 3.488216 -0.053729 -0.111713 -0.265795 | 3.662887 4.002216 3.483520 -0.051691 -0.110436 -0.265876 |
| 156.3 | A | 0.8804 | 3.663423 4.005354 3.480525 -0.050116 -0.110578 -0.266166 | 3.665412 3.999005 3.491632 -0.055344 -0.111555 -0.265554 |
| 156.9 | A | 0.7381 | 3.671764 4.008672 3.495723 -0.048538 -0.110861 -0.266003 | 3.657184 3.995454 3.476168 -0.056838 -0.111243 -0.265655 |
| 157.3 | A | 0.6646 | 3.662326 4.002658 3.480575 -0.051996 -0.111452 -0.266186 | 3.666068 4.001409 3.491153 -0.053428 -0.110639 -0.265526 |
| 159.1 | A | 0.6738 | 3.664882 4.002301 3.486897 -0.052883 -0.110945 -0.265829 | 3.663807 4.002218 3.484709 -0.052474 -0.111147 -0.265832 |
| 159.4 | A | 0.5635 | 3.664469 4.002102 3.486214 -0.052789 -0.111229 -0.265360 | 3.664014 4.002157 3.485286 -0.052572 -0.110864 -0.266308 |
| 168.5 | A | 0.6294 | 3.664679 4.004351 3.485341 -0.052177 -0.110785 -0.267578 | 3.664699 4.003463 3.486828 -0.053369 -0.111603 -0.266088 |
| 169.9 | A | 0.7346 | 3.663258 4.001448 3.484453 -0.052408 -0.110749 -0.265690 | 3.666063 4.006693 3.487706 -0.053174 -0.111630 -0.268022 |
| 170.9 | A | 0.6805 | 3.664279 4.002885 3.485278 -0.053634 -0.110490 -0.266147 | 3.664605 4.003603 3.487124 -0.051923 -0.111905 -0.266704 |
| 172.3 | A | 0.6092 | 3.663453 3.999998 3.485719 -0.052162 -0.110590 -0.265168 | 3.665279 4.006151 3.486318 -0.053452 -0.111736 -0.267505 |
| 175.5 | A | 0.8581 | 3.655456 3.994336 3.457154 -0.048906 -0.105397 -0.266663 | 3.673724 4.012571 3.515858 -0.056842 -0.117293 -0.266297 |
| 179.7 | A | 0.8314 | 3.666014 4.011185 3.482544 -0.052932 -0.111139 -0.271095 | 3.664092 4.000478 3.489098 -0.052653 -0.111094 -0.264306 |
| 226.0 | A | 0.4938 | 3.664364 4.002322 3.486144 -0.052513 -0.111302 -0.266303 | 3.663812 4.002154 3.485283 -0.052917 -0.110869 -0.265712 |
| 227.7 | A | 0.4548 | 3.664267 4.002824 3.486536 -0.052800 -0.111327 -0.266319 | 3.663972 4.001757 3.484916 -0.052627 -0.110851 -0.265768 |
| 229.2 | A | 0.3986 | 3.663992 4.001699 3.486005 -0.052742 -0.111167 -0.265696 | 3.664049 4.002359 3.485354 -0.052707 -0.110953 -0.266110 |
| 231.6 | A | 0.4753 | 3.664286 4.002138 3.486058 -0.052634 -0.111318 -0.266066 | 3.663827 4.002088 3.485324 -0.052806 -0.110824 -0.265840 |
| 237.6 | A | 0.4905 | 3.664452 4.003690 3.485671 -0.052921 -0.110940 -0.266718 | 3.664386 4.002467 3.486126 -0.052472 -0.111397 -0.266180 |
| 240.9 | A | 0.4323 | 3.664036 4.001203 3.485996 -0.052665 -0.111231 -0.265520 | 3.664616 4.004356 3.485622 -0.052695 -0.111049 -0.267097 |
| 246.1 | A | 0.4693 | 3.664358 4.002668 3.486008 -0.052617 -0.111542 -0.266015 | 3.664566 4.004461 3.485833 -0.053011 -0.110714 -0.267130 |
| 246.7 | A | 0.4477 | 3.664210 4.001806 3.485686 -0.052679 -0.111312 -0.265608 | 3.664619 4.004967 3.486068 -0.052910 -0.110920 -0.267409 |
| 249.8 | A | 0.3905 | 3.664332 4.003501 3.486126 -0.052815 -0.111416 -0.266424 | 3.664304 4.002462 3.485454 -0.052617 -0.110816 -0.266300 |
| 250.3 | A | 0.3755 | 3.664420 4.002179 3.485531 -0.052113 -0.111289 -0.266185 | 3.664187 4.003501 3.486017 -0.053253 -0.110947 -0.266460 |
| 251.8 | A | 0.4307 | 3.664142 4.003362 3.486702 -0.053667 -0.111168 -0.266066 | 3.664552 4.002673 3.484966 -0.051741 -0.111107 -0.266706 |
| 253.7 | A | 0.5337 | 3.664517 4.003909 3.486066 -0.052762 -0.111237 -0.266734 | 3.664740 4.003583 3.486243 -0.052849 -0.111278 -0.266614 |
| 276.2 | A | 0.4654 | 3.662109 3.998496 3.481809 -0.053040 -0.111362 -0.265608 | 3.665974 4.005417 3.489756 -0.052282 -0.110670 -0.266107 |
| 277.5 | A | 0.4799 | 3.665524 4.005119 3.489276 -0.052495 -0.110276 -0.266075 | 3.662534 3.998838 3.482323 -0.052838 -0.111774 -0.265628 |
| 277.5 | A | 0.5347 | 3.664868 4.004375 3.488394 -0.052249 -0.110957 -0.265728 | 3.663208 3.999631 3.483357 -0.053068 -0.111230 -0.265909 |
| 277.6 | A | 0.5013 | 3.665188 4.004209 3.489066 -0.052418 -0.110085 -0.266264 | 3.662889 3.999746 3.482687 -0.052936 -0.111953 -0.265447 |
| 278.1 | A | 0.5207 | 3.668065 4.010657 3.495895 -0.052307 -0.112351 -0.265452 | 3.660030 3.993435 3.475863 -0.053032 -0.109876 -0.266169 |
| 278.1 | A | 0.5561 | 3.661572 3.996734 3.479529 -0.052855 -0.110318 -0.266102 | 3.666557 4.007401 3.492252 -0.052490 -0.111905 -0.265521 |
| 363.5 | A | 0.1435 | 3.664276 4.002018 3.485675 -0.052684 -0.110786 -0.266020 | 3.663993 4.001797 3.485756 -0.052710 -0.111312 -0.265651 |
| 364.1 | A | 0.1175 | 3.663527 4.001968 3.485890 -0.052787 -0.110846 -0.265953 | 3.664645 4.001801 3.485471 -0.052594 -0.111278 -0.265687 |
| 364.7 | A | 0.1144 | 3.663854 4.001952 3.485761 -0.052727 -0.111010 -0.265867 | 3.664314 4.001807 3.485595 -0.052654 -0.111123 -0.265768 |
| 364.8 | A | 0.1454 | 3.663864 4.001849 3.485750 -0.052713 -0.111026 -0.265850 | 3.664412 4.001964 3.485682 -0.052683 -0.111029 -0.265862 |
| 365.5 | A | 0.1421 | 3.663167 4.002062 3.486074 -0.052836 -0.111121 -0.265764 | 3.665093 4.001743 3.485347 -0.052559 -0.110963 -0.265918 |
| 367.4 | A | 0.1074 | 3.663522 4.001992 3.485829 -0.052787 -0.111058 -0.265813 | 3.664602 4.001757 3.485513 -0.052591 -0.111018 -0.265875 |
| 780.4 | A | 0.1375 | 3.664088 4.001985 3.485923 -0.052603 -0.111087 -0.265933 | 3.663981 4.001915 3.485772 -0.052818 -0.111055 -0.265750 |
| 783.2 | A | 0.1445 | 3.663853 4.001800 3.485807 -0.052476 -0.111027 -0.265819 | 3.664228 4.002132 3.485926 -0.052948 -0.111067 -0.265884 |
| 784.6 | A | 0.1248 | 3.663921 4.001889 3.485621 -0.052676 -0.111175 -0.265773 | 3.664118 4.001960 3.485995 -0.052745 -0.110865 -0.265944 |
| 786.3 | A | 0.1281 | 3.663997 4.001917 3.485856 -0.052491 -0.111044 -0.265820 | 3.664067 4.001967 3.485778 -0.052947 -0.111165 -0.265821 |
| 787.5 | A | 0.1643 | 3.664087 4.002121 3.485884 -0.052748 -0.111275 -0.265717 | 3.664033 4.001894 3.486003 -0.052719 -0.110872 -0.265973 |
| 794.0 | A | 0.1990 | 3.663400 4.002180 3.485897 -0.050379 -0.110970 -0.266063 | 3.664768 4.002033 3.486264 -0.055183 -0.111207 -0.265621 |
| 818.3 | A | 0.1939 | 3.663971 4.002193 3.486272 -0.052581 -0.110964 -0.265770 | 3.664115 4.001983 3.485691 -0.052655 -0.111176 -0.265940 |
| 826.8 | A | 0.1742 | 3.662796 4.001252 3.488144 -0.052493 -0.111398 -0.265831 | 3.665322 4.002809 3.483873 -0.052787 -0.110776 -0.265855 |
| 827.7 | A | 0.1449 | 3.663545 4.001735 3.486717 -0.052604 -0.111037 -0.265724 | 3.664514 4.002289 3.484970 -0.052740 -0.111086 -0.265972 |
| 829.2 | A | 0.1920 | 3.663985 4.002225 3.486703 -0.052762 -0.111799 -0.266030 | 3.664171 4.002135 3.485333 -0.052572 -0.110369 -0.265710 |
| 830.5 | A | 0.1568 | 3.663729 4.002282 3.486906 -0.052594 -0.110775 -0.265902 | 3.664343 4.001826 3.484896 -0.052766 -0.111359 -0.265792 |
| 832.4 | A | 0.1283 | 3.663928 4.001987 3.485348 -0.052588 -0.110607 -0.265617 | 3.664114 4.001996 3.486248 -0.052740 -0.111536 -0.266057 |

The mean of a mode's two senses misses the relaxed cell's ε∞ by up to 0.061, mostly because these runs sample the k-points differently. What the two senses share cancels in their difference.

So the Raman tensors, in Å²/√amu, are as follows, with one for each partner of a degenerate mode.

| cm⁻¹ | Symmetry | xx | yy | zz | yz | xz | xy |
| --- | --- | --- | --- | --- | --- | --- | --- |
| 5.9 | A | -0.009 | -0.001 | -0.029 | -0.041 | -0.020 | 0.028 |
| 9.9 | A | -0.025 | -0.045 | -0.060 | -0.070 | 0.026 | 0.002 |
| 12.9 | A | -0.026 | 0.219 | -0.030 | 0.023 | 0.018 | -0.061 |
| 13.5 | A | 0.021 | -0.070 | 0.088 | 0.026 | -0.031 | -0.059 |
| 14.9 | A | -0.005 | 0.315 | 0.048 | 0.092 | -0.018 | -0.020 |
| 16.2 | A | -0.009 | -0.056 | 0.004 | 0.050 | -0.001 | -0.058 |
| 16.9 | A | -0.004 | -0.036 | -0.075 | -0.020 | 0.021 | 0.032 |
| 17.9 | A | 0.084 | 0.262 | 0.055 | 0.010 | -0.042 | -0.063 |
| 18.6 | A | 0.017 | 0.119 | -0.036 | -0.007 | 0.032 | -0.003 |
| 19.9 | A | 0.036 | 0.090 | -0.072 | 0.007 | 0.034 | -0.026 |
| 20.2 | A | -0.084 | -0.396 | 0.120 | 0.002 | 0.033 | 0.078 |
| 20.7 | A | -0.034 | -0.235 | 0.017 | -0.052 | -0.014 | -0.041 |
| 22.2 | A | -0.037 | 0.033 | 0.075 | -0.018 | -0.035 | -0.082 |
| 23.5 | A | 0.094 | 0.138 | 0.011 | 0.049 | 0.003 | 0.128 |
| 24.5 | A | 0.033 | -0.074 | 0.046 | 0.053 | 0.046 | 0.082 |
| 24.6 | A | 0.092 | 0.157 | -0.116 | 0.063 | -0.037 | -0.058 |
| 26.0 | A | 0.000 | -0.142 | 0.004 | 0.028 | -0.063 | -0.012 |
| 26.6 | A | -0.061 | 0.002 | -0.182 | -0.006 | 0.027 | -0.073 |
| 27.2 | A | 0.038 | 0.182 | -0.064 | -0.012 | 0.072 | 0.007 |
| 27.7 | A | 0.106 | 0.247 | -0.162 | -0.001 | -0.088 | -0.010 |
| 28.5 | A | -0.118 | -0.267 | 0.229 | -0.096 | -0.017 | -0.025 |
| 29.2 | A | -0.005 | -0.002 | -0.130 | 0.017 | 0.071 | 0.036 |
| 30.0 | A | 0.053 | 0.270 | -0.140 | 0.073 | -0.070 | -0.165 |
| 30.4 | A | 0.112 | 0.003 | -0.025 | 0.031 | 0.094 | 0.217 |
| 31.4 | A | -0.001 | -0.219 | 0.066 | -0.037 | 0.036 | 0.122 |
| 32.0 | A | 0.061 | -0.212 | 0.246 | 0.033 | -0.031 | 0.067 |
| 32.7 | A | -0.074 | -0.022 | -0.132 | -0.013 | -0.062 | -0.056 |
| 33.6 | A | -0.036 | -0.109 | 0.212 | -0.064 | -0.142 | 0.022 |
| 34.0 | A | 0.031 | -0.195 | 0.687 | -0.067 | -0.100 | 0.008 |
| 34.7 | A | -0.181 | 0.265 | -0.079 | -0.057 | -0.028 | -0.155 |
| 35.2 | A | -0.007 | 0.103 | -0.056 | -0.025 | -0.008 | -0.100 |
| 36.1 | A | 0.034 | -0.035 | -0.113 | 0.065 | 0.007 | -0.189 |
| 36.6 | A | 0.071 | -0.051 | 0.061 | 0.007 | -0.132 | -0.182 |
| 37.7 | A | 0.004 | 0.074 | -0.112 | 0.006 | -0.009 | -0.063 |
| 38.3 | A | -0.067 | 0.022 | -0.117 | 0.040 | 0.063 | -0.017 |
| 38.7 | A | 0.037 | -0.391 | 0.353 | -0.039 | 0.007 | 0.051 |
| 39.3 | A | -0.026 | -0.028 | -0.103 | 0.038 | 0.023 | 0.009 |
| 39.9 | A | -0.007 | -0.059 | 0.283 | -0.067 | -0.061 | -0.142 |
| 40.4 | A | 0.026 | -0.042 | -0.008 | 0.093 | -0.152 | -0.207 |
| 41.5 | A | -0.137 | 0.169 | 0.029 | -0.058 | 0.062 | 0.232 |
| 42.7 | A | 0.071 | 0.149 | -0.242 | 0.057 | 0.067 | 0.181 |
| 43.7 | A | 0.063 | -0.032 | -0.010 | 0.023 | -0.028 | -0.009 |
| 44.1 | A | -0.175 | 0.175 | -0.197 | 0.097 | 0.077 | -0.095 |
| 45.4 | A | 0.317 | -0.175 | -0.316 | 0.084 | -0.141 | -0.169 |
| 46.5 | A | -0.243 | 0.220 | 0.093 | -0.182 | 0.117 | 0.021 |
| 47.4 | A | 0.160 | -0.038 | -0.201 | -0.017 | -0.117 | -0.177 |
| 47.5 | A | 0.160 | 0.134 | -0.088 | 0.221 | -0.025 | -0.013 |
| 48.0 | A | -0.378 | -0.258 | -0.093 | -0.225 | -0.019 | 0.146 |
| 48.8 | A | -0.137 | -0.066 | -0.437 | -0.031 | -0.004 | 0.067 |
| 49.1 | A | 0.361 | -0.271 | -0.383 | 0.146 | -0.059 | -0.022 |
| 49.6 | A | 0.152 | -0.067 | -0.235 | 0.010 | 0.094 | -0.045 |
| 50.0 | A | -0.131 | 0.035 | 0.257 | -0.053 | 0.015 | -0.128 |
| 50.5 | A | 0.142 | 0.144 | -0.422 | 0.070 | 0.103 | 0.054 |
| 51.8 | A | -0.039 | 0.077 | -0.066 | 0.175 | -0.008 | -0.013 |
| 52.3 | A | 0.037 | 0.187 | -0.019 | -0.021 | 0.080 | 0.114 |
| 52.6 | A | -0.469 | 0.375 | 0.574 | -0.184 | -0.132 | 0.016 |
| 53.4 | A | 0.012 | 0.309 | -0.544 | 0.350 | 0.015 | -0.089 |
| 54.0 | A | -0.228 | 0.027 | 0.528 | -0.206 | 0.022 | 0.166 |
| 55.2 | A | -0.369 | 0.264 | 0.420 | 0.128 | 0.058 | -0.196 |
| 56.5 | A | -0.107 | -0.427 | 0.434 | -0.256 | 0.089 | -0.197 |
| 57.0 | A | -0.056 | 0.334 | -0.023 | -0.152 | 0.034 | 0.073 |
| 58.2 | A | 0.595 | -0.130 | -0.763 | -0.182 | -0.060 | 0.317 |
| 59.1 | A | -0.440 | 0.011 | 0.383 | 0.076 | 0.119 | -0.208 |
| 60.0 | A | 0.634 | -0.115 | -0.754 | 0.031 | 0.002 | 0.201 |
| 61.7 | A | 0.716 | 0.007 | -0.719 | 0.122 | -0.078 | 0.350 |
| 61.8 | A | 0.540 | 0.004 | -0.559 | 0.107 | -0.054 | 0.287 |
| 62.5 | A | -0.665 | -0.125 | 0.679 | -0.028 | 0.247 | -0.374 |
| 63.4 | A | 0.021 | 0.014 | -0.038 | -0.023 | 0.028 | -0.049 |
| 63.4 | A | -0.306 | 0.060 | 0.296 | -0.060 | 0.145 | -0.107 |
| 64.1 | A | 0.092 | 0.032 | -0.141 | -0.063 | -0.074 | 0.075 |
| 64.9 | A | 0.043 | -0.047 | -0.058 | 0.054 | 0.043 | -0.007 |
| 65.3 | A | -0.061 | 0.004 | 0.034 | -0.019 | 0.035 | 0.000 |
| 66.4 | A | -0.110 | 0.161 | 0.080 | -0.306 | -0.088 | 0.038 |
| 67.0 | A | -0.418 | 0.280 | 0.315 | -0.650 | -0.025 | 0.000 |
| 67.8 | A | 0.683 | -0.445 | -0.548 | 0.877 | 0.074 | 0.053 |
| 69.1 | A | -0.041 | -0.060 | 0.081 | -0.008 | -0.004 | 0.052 |
| 70.0 | A | -0.124 | -0.027 | 0.222 | 0.068 | 0.100 | -0.081 |
| 70.1 | A | 0.043 | 0.153 | -0.279 | -0.245 | -0.032 | 0.183 |
| 71.2 | A | 0.127 | -0.051 | -0.210 | -0.010 | 0.029 | 0.055 |
| 73.5 | A | 0.126 | -0.024 | -0.084 | 0.028 | -0.121 | 0.030 |
| 73.8 | A | -0.062 | -0.114 | 0.040 | -0.190 | -0.888 | 0.189 |
| 74.1 | A | 0.030 | 0.199 | 0.011 | 0.027 | 0.075 | -0.112 |
| 74.1 | A | -0.038 | 0.082 | 0.003 | 0.058 | 0.281 | -0.025 |
| 74.6 | A | -0.021 | 0.075 | -0.018 | 0.081 | 0.417 | -0.082 |
| 77.2 | A | 0.092 | -0.010 | -0.121 | 0.062 | -0.021 | -0.003 |
| 77.7 | A | -0.046 | -0.004 | 0.153 | -0.047 | -0.078 | 0.006 |
| 79.0 | A | 0.032 | -0.051 | 0.040 | 0.040 | 0.013 | 0.032 |
| 79.5 | A | 0.107 | 0.123 | 0.084 | -0.001 | -0.068 | 0.008 |
| 80.5 | A | -0.050 | -0.121 | -0.105 | 0.078 | -0.003 | 0.088 |
| 83.2 | A | -0.001 | 0.014 | -0.001 | 0.008 | -0.007 | 0.005 |
| 97.6 | A | -0.174 | -0.376 | -0.073 | -0.142 | 0.041 | 0.015 |
| 97.7 | A | -0.191 | 0.320 | 0.022 | 0.003 | 0.021 | -0.020 |
| 100.0 | A | 1.247 | -0.470 | 0.049 | 0.358 | -0.097 | 0.009 |
| 102.7 | A | 0.110 | -0.181 | -0.031 | 0.001 | 0.000 | 0.090 |
| 102.9 | A | -0.005 | 0.013 | 0.011 | 0.006 | 0.005 | 0.044 |
| 106.4 | A | -0.140 | -0.160 | 0.135 | -0.105 | 0.066 | 0.128 |
| 108.7 | A | 0.113 | -5.034 | -0.972 | -1.467 | 0.096 | 0.213 |
| 109.6 | A | 0.789 | -0.748 | 0.056 | 1.751 | -0.818 | -0.624 |
| 112.7 | A | -0.034 | -0.361 | -0.051 | -0.103 | 0.045 | 0.037 |
| 113.1 | A | 0.017 | 0.344 | 0.078 | 0.076 | -0.019 | -0.034 |
| 113.7 | A | 0.044 | 0.246 | 0.017 | 0.125 | 0.015 | 0.005 |
| 113.8 | A | 0.073 | -0.173 | -0.032 | -0.047 | -0.010 | 0.000 |
| 114.1 | A | -0.070 | -0.051 | 0.020 | -0.052 | 0.021 | 0.017 |
| 114.3 | A | -0.129 | -0.317 | -0.059 | -0.081 | 0.076 | 0.193 |
| 114.5 | A | 0.064 | -0.304 | -0.050 | -0.050 | -0.001 | 0.019 |
| 114.6 | A | 0.067 | 0.453 | 0.046 | 0.126 | -0.003 | -0.052 |
| 115.2 | A | 0.051 | -0.136 | -0.030 | 0.014 | -0.005 | 0.034 |
| 115.3 | A | 0.007 | 0.155 | 0.065 | -0.232 | 0.101 | -0.038 |
| 118.4 | A | 0.095 | -0.052 | 0.096 | -0.112 | -0.075 | 0.026 |
| 120.2 | A | -0.129 | 0.090 | 0.105 | -0.343 | 0.060 | 0.091 |
| 123.7 | A | -0.015 | 0.042 | -0.010 | 0.029 | -0.007 | -0.025 |
| 126.2 | A | 0.025 | 0.055 | -0.047 | -0.113 | 0.061 | -0.006 |
| 127.2 | A | 0.034 | 0.067 | -0.131 | 0.035 | 0.013 | -0.063 |
| 127.7 | A | -0.044 | -0.037 | 0.077 | -0.006 | 0.015 | -0.003 |
| 128.1 | A | -0.035 | -0.118 | 0.002 | -0.029 | 0.046 | -0.051 |
| 138.2 | A | -0.023 | -0.071 | -0.017 | 0.001 | 0.011 | 0.004 |
| 138.7 | A | 0.041 | 0.133 | 0.029 | -0.061 | -0.048 | -0.084 |
| 147.9 | A | 0.030 | 0.094 | -0.064 | 0.050 | 0.067 | -0.113 |
| 148.3 | A | 0.003 | 0.060 | 0.029 | 0.046 | -0.044 | 0.016 |
| 150.8 | A | 0.076 | 0.180 | -0.389 | -0.377 | 0.051 | -0.037 |
| 151.5 | A | -0.026 | -0.063 | 0.315 | 0.356 | -0.034 | 0.121 |
| 152.0 | A | 0.100 | 0.036 | -0.227 | -0.439 | -0.027 | -0.353 |
| 152.3 | A | -0.102 | -0.371 | 0.662 | 0.691 | -0.023 | -0.260 |
| 153.0 | A | -0.088 | 0.135 | -0.174 | 0.168 | 0.039 | -0.043 |
| 153.6 | A | -0.086 | 0.061 | 0.220 | 0.771 | -0.194 | -0.088 |
| 154.2 | A | -0.062 | 0.389 | -0.432 | 0.188 | 0.077 | 0.015 |
| 154.6 | A | -0.233 | -0.262 | 0.031 | 0.062 | 0.307 | -0.091 |
| 154.9 | A | 0.124 | 0.490 | -0.050 | 0.486 | 0.049 | 0.001 |
| 155.5 | A | -0.063 | -0.484 | 0.516 | -0.243 | 0.044 | -0.116 |
| 156.0 | A | 0.315 | -0.062 | 0.612 | -0.266 | -0.166 | 0.010 |
| 156.3 | A | -0.165 | 0.526 | -0.921 | 0.433 | 0.081 | -0.051 |
| 156.9 | A | 1.442 | 1.307 | 1.933 | 0.821 | 0.038 | -0.034 |
| 157.3 | A | -0.411 | 0.137 | -1.161 | 0.157 | -0.089 | -0.072 |
| 159.1 | A | 0.116 | 0.009 | 0.237 | -0.044 | 0.022 | 0.000 |
| 159.4 | A | 0.059 | -0.007 | 0.120 | -0.028 | -0.047 | 0.123 |
| 168.5 | A | -0.002 | 0.103 | -0.172 | 0.138 | 0.095 | -0.173 |
| 169.9 | A | -0.279 | -0.521 | -0.323 | 0.076 | 0.088 | 0.232 |
| 170.9 | A | -0.035 | -0.077 | -0.198 | -0.184 | 0.152 | 0.060 |
| 172.3 | A | -0.219 | -0.737 | -0.072 | 0.155 | 0.137 | 0.280 |
| 175.5 | A | -1.554 | -1.551 | -4.993 | 0.675 | 1.012 | -0.031 |
| 179.7 | A | 0.169 | 0.940 | -0.575 | -0.024 | -0.004 | -0.596 |
| 226.0 | A | 0.082 | 0.025 | 0.127 | 0.060 | -0.064 | -0.087 |
| 227.7 | A | 0.047 | 0.171 | 0.260 | -0.028 | -0.076 | -0.088 |
| 229.2 | A | -0.010 | -0.121 | 0.119 | -0.006 | -0.039 | 0.076 |
| 231.6 | A | 0.070 | 0.008 | 0.113 | 0.026 | -0.076 | -0.035 |
| 237.6 | A | 0.010 | 0.182 | -0.068 | -0.067 | 0.068 | -0.080 |
| 240.9 | A | -0.098 | -0.532 | 0.063 | 0.005 | -0.031 | 0.266 |
| 246.1 | A | -0.032 | -0.279 | 0.027 | 0.062 | -0.129 | 0.173 |
| 246.7 | A | -0.067 | -0.515 | -0.062 | 0.038 | -0.064 | 0.294 |
| 249.8 | A | 0.005 | 0.194 | 0.126 | -0.037 | -0.112 | -0.023 |
| 250.3 | A | 0.045 | -0.257 | -0.094 | 0.221 | -0.066 | 0.053 |
| 251.8 | A | -0.069 | 0.117 | 0.294 | -0.326 | -0.010 | 0.108 |
| 253.7 | A | -0.030 | 0.045 | -0.024 | 0.012 | 0.006 | -0.016 |
| 276.2 | A | -0.606 | -1.085 | -1.246 | -0.119 | -0.108 | 0.078 |
| 277.5 | A | 0.455 | 0.955 | 1.057 | 0.052 | 0.228 | -0.068 |
| 277.5 | A | 0.227 | 0.647 | 0.687 | 0.112 | 0.037 | 0.025 |
| 277.6 | A | 0.335 | 0.650 | 0.929 | 0.075 | 0.272 | -0.119 |
| 278.1 | A | 1.126 | 2.414 | 2.808 | 0.102 | -0.347 | 0.100 |
| 278.1 | A | -0.654 | -1.400 | -1.670 | -0.048 | 0.208 | -0.076 |
| 363.5 | A | 0.144 | 0.112 | -0.041 | 0.013 | 0.267 | -0.188 |
| 364.1 | A | -0.695 | 0.104 | 0.260 | -0.120 | 0.268 | -0.165 |
| 364.7 | A | -0.294 | 0.093 | 0.106 | -0.046 | 0.072 | -0.063 |
| 364.8 | A | -0.275 | -0.058 | 0.034 | -0.015 | 0.002 | 0.006 |
| 365.5 | A | -0.989 | 0.164 | 0.373 | -0.142 | -0.081 | 0.079 |
| 367.4 | A | -0.734 | 0.160 | 0.215 | -0.133 | -0.028 | 0.042 |
| 780.4 | A | 0.057 | 0.037 | 0.080 | 0.114 | -0.017 | -0.097 |
| 783.2 | A | -0.189 | -0.168 | -0.060 | 0.238 | 0.020 | 0.033 |
| 784.6 | A | -0.115 | -0.042 | -0.219 | 0.041 | -0.181 | 0.100 |
| 786.3 | A | -0.040 | -0.028 | 0.044 | 0.260 | 0.069 | 0.000 |
| 787.5 | A | 0.024 | 0.101 | -0.053 | -0.013 | -0.179 | 0.114 |
| 794.0 | A | -0.502 | 0.054 | -0.135 | 1.761 | 0.087 | -0.162 |
| 818.3 | A | -0.054 | 0.079 | 0.219 | 0.028 | 0.080 | 0.064 |
| 826.8 | A | -1.059 | -0.652 | 1.790 | 0.123 | -0.261 | 0.010 |
| 827.7 | A | -0.488 | -0.279 | 0.880 | 0.068 | 0.025 | 0.125 |
| 829.2 | A | -0.071 | 0.034 | 0.521 | -0.072 | -0.544 | -0.122 |
| 830.5 | A | -0.286 | 0.212 | 0.936 | 0.080 | 0.272 | -0.051 |
| 832.4 | A | -0.106 | -0.005 | -0.512 | 0.087 | 0.528 | 0.250 |

### The lines of a powder

A powder sees only a tensor's mean a and its anisotropy γ, summed in squares over any partners. The activity, here for each primitive cell, is 45a² + 7γ², and the depolarisation ratio is 3γ²/(45a² + 4γ²), which is 0.75 unless the mode keeps the whole symmetry. For the strongest line, at 109 cm⁻¹ (A), a² = 3.8584 and γ² = 28.7108 Å⁴/amu, so 45a² + 7γ² = 374.60. A line's area is the activity times (ν₀ − ν)⁴ (n + 1)/ν, where ν₀ is the laser's 18,797 cm⁻¹ and n is the mode's occupation, here 1.462 at 300 K. These modes include polar ones. Light that is sent straight back makes a wave along its own path, whose field mixes those modes and moves some of their scattering to other frequencies. So the waves were found for 300 directions, and each one's scattering was shared among the modes that it is made of, with a weight of 1/(1 + (Δ/15 cm⁻¹)⁴) for its distance Δ from each. That usually lowers a polar line's activity, and mixing can raise it. The depolarisation ratios are those of the plain tensors. For this line the activity that is seen becomes 375.19. As the share of the light that is sent straight back, this line's is 330 × 10⁻⁹ per cm and steradian.

| cm⁻¹ | Symmetry | a² | γ² | Activity (Å⁴/amu) | Activity seen | Depolarisation | Area (strongest = 100) | Kinetic energy and motion |
| --- | --- | --- | --- | --- | --- | --- | --- | --- |
| 5.9 | A | 0.0002 | 0.0092 | 0.0724 | 0.0726 | 0.62 | 5.3 | Br 69%, Cu 19% |
| 9.9 | A | 0.0019 | 0.0178 | 0.210 | 0.210 | 0.34 | 5.5 | Br 67%, Cu 17%, Pb 16% |
| 12.9 | A | 0.0030 | 0.0747 | 0.657 | 0.658 | 0.52 | 10.3 | Br 74%, Pb 23% |
| 13.5 | A | 0.0002 | 0.0344 | 0.249 | 0.249 | 0.71 | 3.5 | Br 73%, Pb 23% |
| 14.9 | A | 0.0143 | 0.116 | 1.45 | 1.46 | 0.32 | 16.9 | Br 72%, Pb 24% |
| 16.2 | A | 0.0004 | 0.0205 | 0.161 | 0.162 | 0.61 | 1.6 | Br 78%, Pb 18%; shifts BBr₃ groups |
| 16.9 | A | 0.0015 | 0.0094 | 0.131 | 0.131 | 0.27 | 1.2 | Br 67%, Pb 30% |
| 17.9 | A | 0.0179 | 0.0552 | 1.19 | 1.19 | 0.16 | 9.7 | Br 62%, Pb 35% |
| 18.6 | A | 0.0011 | 0.0218 | 0.202 | 0.199 | 0.48 | 1.5 | Br 64%, Pb 33% |
| 19.9 | A | 0.0003 | 0.0261 | 0.197 | 0.221 | 0.66 | 1.5 | Br 77% |
| 20.2 | A | 0.0144 | 0.224 | 2.22 | 2.21 | 0.44 | 14.2 | Br 69%, Pb 24% |
| 20.7 | A | 0.0070 | 0.0665 | 0.782 | 0.771 | 0.34 | 4.7 | Br 75%, Pb 17% |
| 22.2 | A | 0.0006 | 0.0344 | 0.266 | 0.262 | 0.63 | 1.4 | Br 68%, Pb 22% |
| 23.5 | A | 0.0066 | 0.0688 | 0.776 | 0.776 | 0.36 | 3.7 | Br 81% |
| 24.5 | A | 0 | 0.0481 | 0.337 | 0.428 | 0.75 | 1.9 | Br 82%; shifts BBr₃ groups |
| 24.6 | A | 0.0020 | 0.0869 | 0.697 | 0.629 | 0.60 | 2.8 | Br 78%, Pb 17% |
| 26.0 | A | 0.0021 | 0.0357 | 0.345 | 0.337 | 0.45 | 1.3 | Br 83% |
| 26.6 | A | 0.0065 | 0.0446 | 0.603 | 0.611 | 0.29 | 2.3 | Br 75% |
| 27.2 | A | 0.0027 | 0.0620 | 0.555 | 0.601 | 0.50 | 2.2 | Br 77%, Pb 17% |
| 27.7 | A | 0.0041 | 0.153 | 1.25 | 1.22 | 0.58 | 4.2 | Br 76% |
| 28.5 | A | 0.0027 | 0.224 | 1.69 | 1.69 | 0.66 | 5.6 | Br 75%, Pb 21% |
| 29.2 | A | 0.0021 | 0.0358 | 0.344 | 0.338 | 0.45 | 1.1 | Br 71%, Pb 20% |
| 30.0 | A | 0.0037 | 0.238 | 1.84 | 1.88 | 0.64 | 5.6 | Br 61%, Pb 34% |
| 30.4 | A | 0.0009 | 0.186 | 1.35 | 1.30 | 0.71 | 3.8 | Br 64%, Pb 29% |
| 31.4 | A | 0.0026 | 0.120 | 0.955 | 0.949 | 0.60 | 2.6 | Br 55%, Pb 42% |
| 32.0 | A | 0.0010 | 0.179 | 1.30 | 1.31 | 0.71 | 3.4 | Br 56%, Pb 42% |
| 32.7 | A | 0.0058 | 0.0303 | 0.474 | 0.465 | 0.24 | 1.2 | Br 54%, Pb 44% |
| 33.6 | A | 0.0005 | 0.159 | 1.14 | 1.13 | 0.72 | 2.7 | Br 56%, Pb 43% |
| 34.0 | A | 0.0303 | 0.674 | 6.08 | 6.10 | 0.50 | 14.3 | Br 81%, Pb 15%; shifts BBr₃ groups |
| 34.7 | A | 0 | 0.249 | 1.74 | 1.75 | 0.75 | 3.9 | Br 68%, Pb 30% |
| 35.2 | A | 0.0002 | 0.0520 | 0.371 | 0.357 | 0.72 | 0.8 | Br 70%, Pb 27% |
| 36.1 | A | 0.0014 | 0.137 | 1.02 | 1.03 | 0.67 | 2.1 | Br 70%, Pb 26% |
| 36.6 | A | 0.0007 | 0.165 | 1.19 | 1.17 | 0.71 | 2.4 | Br 83% |
| 37.7 | A | 0.0001 | 0.0388 | 0.277 | 0.279 | 0.72 | 0.5 | Br 78%, Pb 18% |
| 38.3 | A | 0.0029 | 0.0325 | 0.360 | 0.367 | 0.37 | 0.7 | Br 86% |
| 38.7 | A | 0 | 0.430 | 3.01 | 3.01 | 0.75 | 5.5 | Br 84% |
| 39.3 | A | 0.0027 | 0.0119 | 0.207 | 0.260 | 0.21 | 0.5 | Br 79%, Pb 16% |
| 39.9 | A | 0.0052 | 0.187 | 1.54 | 1.38 | 0.57 | 2.4 | Br 87% |
| 40.4 | A | 0.0001 | 0.228 | 1.60 | 1.63 | 0.75 | 2.7 | Br 88% |
| 41.5 | A | 0.0004 | 0.254 | 1.80 | 1.98 | 0.74 | 3.2 | Br 79%, Pb 17% |
| 42.7 | A | 0.0001 | 0.250 | 1.76 | 1.62 | 0.75 | 2.5 | Br 92%; turns BBr₃ groups |
| 43.7 | A | 0 | 0.0117 | 0.0838 | 0.0994 | 0.72 | 0.1 | Br 89% |
| 44.1 | A | 0.0043 | 0.204 | 1.62 | 1.62 | 0.61 | 2.3 | Br 94% |
| 45.4 | A | 0.0034 | 0.497 | 3.63 | 3.67 | 0.70 | 4.9 | Br 89% |
| 46.5 | A | 0.0005 | 0.313 | 2.22 | 2.18 | 0.74 | 2.8 | Br 89%; turns BBr₃ groups |
| 47.4 | A | 0.0007 | 0.234 | 1.67 | 1.69 | 0.73 | 2.1 | Br 89% |
| 47.5 | A | 0.0047 | 0.204 | 1.64 | 1.60 | 0.60 | 2.0 | Br 87% |
| 48.0 | A | 0.0590 | 0.278 | 4.60 | 4.61 | 0.22 | 5.6 | Br 71%, Pb 23% |
| 48.8 | A | 0.0455 | 0.132 | 2.97 | 2.98 | 0.15 | 3.5 | Br 83% |
| 49.1 | A | 0.0096 | 0.559 | 4.34 | 4.33 | 0.63 | 5.0 | Br 84% |
| 49.6 | A | 0.0025 | 0.146 | 1.14 | 1.14 | 0.63 | 1.3 | Br 87% |
| 50.0 | A | 0.0029 | 0.172 | 1.33 | 1.39 | 0.63 | 1.6 | Br 85% |
| 50.5 | A | 0.0021 | 0.374 | 2.71 | 2.69 | 0.71 | 2.9 | Br 83% |
| 51.8 | A | 0.0001 | 0.110 | 0.772 | 0.798 | 0.74 | 0.8 | Br 71%, Cu 25% |
| 52.3 | A | 0.0047 | 0.0934 | 0.865 | 0.869 | 0.48 | 0.9 | Br 84% |
| 52.6 | A | 0.0255 | 1.08 | 8.68 | 8.64 | 0.59 | 8.8 | Br 89%; turns BBr₃ groups |
| 53.4 | A | 0.0055 | 0.956 | 6.94 | 7.00 | 0.70 | 6.9 | Br 55%, Pb 42% |
| 54.0 | A | 0.0119 | 0.654 | 5.12 | 5.12 | 0.62 | 4.9 | Br 77%, Pb 15% |
| 55.2 | A | 0.0110 | 0.698 | 5.38 | 5.41 | 0.64 | 5.0 | Br 79%, Cu 18% |
| 56.5 | A | 0.0011 | 0.903 | 6.37 | 6.28 | 0.74 | 5.6 | Br 88% |
| 57.0 | A | 0.0072 | 0.230 | 1.93 | 1.95 | 0.55 | 1.7 | Br 93%; turns BBr₃ groups |
| 58.2 | A | 0.0099 | 1.80 | 13.0 | 13.0 | 0.71 | 10.9 | Br 90% |
| 59.1 | A | 0.0002 | 0.699 | 4.90 | 4.98 | 0.75 | 4.1 | Br 80%, Cu 17% |
| 60.0 | A | 0.0062 | 1.57 | 11.3 | 11.3 | 0.72 | 8.9 | Br 91% |
| 61.7 | A | 0 | 1.97 | 13.8 | 14.0 | 0.75 | 10.5 | Br 63%, Pb 34% |
| 61.8 | A | 0 | 1.20 | 8.38 | 8.15 | 0.75 | 6.1 | Br 53%, Pb 45% |
| 62.5 | A | 0.0014 | 1.98 | 13.9 | 13.9 | 0.74 | 10.2 | Br 80%, Pb 16% |
| 63.4 | A | 0 | 0.0142 | 0.0993 | 0.102 | 0.75 | 0.1 | Br 55%, Pb 44% |
| 63.4 | A | 0.0003 | 0.384 | 2.70 | 2.82 | 0.74 | 2.0 | Br 82%, Pb 17% |
| 64.1 | A | 0 | 0.0888 | 0.623 | 0.591 | 0.75 | 0.4 | Br 77%, Pb 22% |
| 64.9 | A | 0.0004 | 0.0237 | 0.185 | 0.698 | 0.63 | 0.5 | Br 74%, Pb 26% |
| 65.3 | A | 0.0001 | 0.0117 | 0.0848 | 0.0944 | 0.71 | 0.1 | Br 71%, Pb 29% |
| 66.4 | A | 0.0019 | 0.366 | 2.65 | 2.39 | 0.71 | 1.6 | Br 93% |
| 67.0 | A | 0.0035 | 1.78 | 12.6 | 12.6 | 0.73 | 8.1 | Br 92% |
| 67.8 | A | 0.0107 | 3.73 | 26.6 | 26.4 | 0.73 | 16.7 | Br 93% |
| 69.1 | A | 0 | 0.0258 | 0.183 | 0.181 | 0.74 | 0.1 | Br 69%, Cu 31% |
| 70.0 | A | 0.0006 | 0.159 | 1.14 | 1.28 | 0.72 | 0.8 | Br 79%, Cu 20% |
| 70.1 | A | 0.0008 | 0.435 | 3.08 | 2.91 | 0.74 | 1.7 | Cu 60%, Br 40% |
| 71.2 | A | 0.0020 | 0.0970 | 0.768 | 0.744 | 0.61 | 0.4 | Br 80%, Cu 19% |
| 73.5 | A | 0 | 0.0839 | 0.589 | 0.587 | 0.75 | 0.3 | Br 66%, Cu 34% |
| 73.8 | A | 0.0021 | 2.60 | 18.3 | 18.2 | 0.74 | 9.8 | Br 94% |
| 74.1 | A | 0.0064 | 0.0887 | 0.908 | 0.943 | 0.41 | 0.5 | Br 69%, Cu 31% |
| 74.1 | A | 0.0002 | 0.261 | 1.84 | 1.82 | 0.74 | 1.0 | Br 92% |
| 74.6 | A | 0.0001 | 0.571 | 4.00 | 3.97 | 0.75 | 2.1 | Br 94% |
| 77.2 | A | 0.0002 | 0.0468 | 0.335 | 0.451 | 0.72 | 0.2 | Br 51%, Cu 49% |
| 77.7 | A | 0.0012 | 0.0578 | 0.457 | 0.345 | 0.61 | 0.2 | Cu 59%, Br 41% |
| 79.0 | A | 0 | 0.0161 | 0.115 | 0.196 | 0.73 | 0.1 | Br 52%, Cu 48% |
| 79.5 | A | 0.0110 | 0.0152 | 0.600 | 0.600 | 0.08 | 0.3 | Cu 53%, Br 47% |
| 80.5 | A | 0.0085 | 0.0459 | 0.704 | 0.567 | 0.24 | 0.3 | Cu 53%, Br 47% |
| 83.2 | A | 0 | 0.0006 | 0.0052 | 0.0885 | 0.58 | 0.0 | Br 75%, Pb 25% |
| 97.6 | A | 0.0433 | 0.138 | 2.91 | 2.91 | 0.17 | 0.9 | Br 94% |
| 97.7 | A | 0.0026 | 0.200 | 1.51 | 1.52 | 0.66 | 0.5 | Br 94% |
| 100.0 | A | 0.0759 | 2.74 | 22.6 | 22.6 | 0.57 | 7.0 | Br 96% |
| 102.7 | A | 0.0012 | 0.0877 | 0.666 | 0.673 | 0.65 | 0.2 | Br 85% |
| 102.9 | A | 0 | 0.0064 | 0.0464 | 0.0494 | 0.70 | 0.0 | Br 86% |
| 106.4 | A | 0.0030 | 0.177 | 1.38 | 1.37 | 0.63 | 0.4 | Br 61%, Cu 39% |
| 108.7 | A | 3.86 | 28.7 | 375 | 375 | 0.30 | 100.0 | Br 84%, Pb 16% |
| 109.6 | A | 0.0010 | 14.1 | 99.0 | 99.0 | 0.75 | 26.0 | Br 99% |
| 112.7 | A | 0.0221 | 0.144 | 2.00 | 1.78 | 0.27 | 0.4 | Br 87% |
| 113.1 | A | 0.0214 | 0.113 | 1.75 | 2.09 | 0.24 | 0.5 | Br 86% |
| 113.7 | A | 0.0105 | 0.0947 | 1.13 | 0.514 | 0.33 | 0.1 | Br 88% |
| 113.8 | A | 0.0019 | 0.0529 | 0.457 | 0.813 | 0.53 | 0.2 | Br 88% |
| 114.1 | A | 0.0011 | 0.0171 | 0.169 | 0.464 | 0.43 | 0.1 | Br 89% |
| 114.3 | A | 0.0283 | 0.202 | 2.69 | 2.58 | 0.29 | 0.6 | Br 72%, Cu 28% |
| 114.5 | A | 0.0094 | 0.115 | 1.23 | 0.876 | 0.39 | 0.2 | Br 90% |
| 114.6 | A | 0.0357 | 0.213 | 3.10 | 3.41 | 0.26 | 0.8 | Br 89% |
| 115.2 | A | 0.0015 | 0.0304 | 0.280 | 0.325 | 0.49 | 0.1 | Br 90% |
| 115.3 | A | 0.0057 | 0.213 | 1.75 | 1.75 | 0.58 | 0.4 | Br 72%, Cu 28% |
| 118.4 | A | 0.0022 | 0.0783 | 0.645 | 0.632 | 0.57 | 0.1 | Br 100% |
| 120.2 | A | 0.0005 | 0.440 | 3.10 | 3.08 | 0.74 | 0.7 | Br 73%, Cu 27% |
| 123.7 | A | 0 | 0.0074 | 0.0533 | 0.0713 | 0.72 | 0.0 | Br 85% |
| 126.2 | A | 0.0001 | 0.0579 | 0.411 | 0.408 | 0.73 | 0.1 | Br 99% |
| 127.2 | A | 0.0001 | 0.0499 | 0.353 | 0.347 | 0.73 | 0.1 | Br 97% |
| 127.7 | A | 0 | 0.0148 | 0.104 | 0.105 | 0.75 | 0.0 | Br 82%, Pb 18% |
| 128.1 | A | 0.0026 | 0.0281 | 0.312 | 0.309 | 0.37 | 0.1 | Br 80%, Pb 20% |
| 138.2 | A | 0.0014 | 0.0030 | 0.0826 | 0.0828 | 0.12 | 0.0 | Br 95% |
| 138.7 | A | 0.0046 | 0.0488 | 0.549 | 0.549 | 0.36 | 0.1 | Br 95% |
| 147.9 | A | 0.0004 | 0.0776 | 0.562 | 0.562 | 0.71 | 0.1 | Br 83%, Pb 16% |
| 148.3 | A | 0.0009 | 0.0155 | 0.151 | 0.151 | 0.45 | 0.0 | Br 82%, Pb 17% |
| 150.8 | A | 0.0020 | 0.712 | 5.08 | 5.11 | 0.73 | 0.8 | Br 97%; bends BBr₃ groups |
| 151.5 | A | 0.0057 | 0.557 | 4.16 | 4.16 | 0.67 | 0.6 | Br 96%; bends BBr₃ groups |
| 152.0 | A | 0.0009 | 1.04 | 7.34 | 7.56 | 0.74 | 1.1 | Br 94%; bends BBr₃ groups |
| 152.3 | A | 0.0040 | 2.50 | 17.7 | 17.5 | 0.74 | 2.6 | Br 97%; bends BBr₃ groups |
| 153.0 | A | 0.0018 | 0.171 | 1.28 | 1.41 | 0.67 | 0.2 | Br 95%; bends BBr₃ groups |
| 153.6 | A | 0.0042 | 1.99 | 14.1 | 14.0 | 0.73 | 2.0 | Br 95%; bends BBr₃ groups |
| 154.2 | A | 0.0012 | 0.632 | 4.48 | 5.22 | 0.73 | 0.8 | Br 96%; bends BBr₃ groups |
| 154.6 | A | 0.0240 | 0.398 | 3.87 | 3.76 | 0.45 | 0.5 | Br 95%; bends BBr₃ groups |
| 154.9 | A | 0.0353 | 0.943 | 8.19 | 7.50 | 0.53 | 1.1 | Br 94%; bends BBr₃ groups |
| 155.5 | A | 0.0001 | 0.979 | 6.86 | 7.24 | 0.75 | 1.0 | Br 97%; bends BBr₃ groups |
| 156.0 | A | 0.0831 | 0.638 | 8.20 | 14.5 | 0.30 | 2.1 | Br 92%; bends BBr₃ groups |
| 156.3 | A | 0.0348 | 2.16 | 16.7 | 21.5 | 0.64 | 3.0 | Br 84% |
| 156.9 | A | 2.44 | 2.35 | 126 | 108 | 0.06 | 15.2 | Br 76%, Pb 23% |
| 157.3 | A | 0.229 | 1.39 | 20.0 | 26.0 | 0.26 | 3.6 | Br 87%; bends BBr₃ groups |
| 159.1 | A | 0.0146 | 0.0464 | 0.981 | 0.944 | 0.17 | 0.1 | Br 75%, Pb 25% |
| 159.4 | A | 0.0033 | 0.0664 | 0.613 | 0.639 | 0.48 | 0.1 | Br 75%, Pb 25% |
| 168.5 | A | 0.0006 | 0.232 | 1.65 | 1.65 | 0.73 | 0.2 | Br 99% |
| 169.9 | A | 0.140 | 0.251 | 8.06 | 8.07 | 0.10 | 1.0 | Br 100% |
| 170.9 | A | 0.0107 | 0.202 | 1.90 | 1.90 | 0.47 | 0.2 | Br 99% |
| 172.3 | A | 0.117 | 0.730 | 10.4 | 10.4 | 0.27 | 1.2 | Br 99% |
| 175.5 | A | 7.29 | 16.3 | 442 | 442 | 0.12 | 51.3 | Br 100% |
| 179.7 | A | 0.0316 | 2.79 | 20.9 | 20.9 | 0.67 | 2.3 | Br 100% |
| 226.0 | A | 0.0061 | 0.0537 | 0.649 | 1.04 | 0.33 | 0.1 | Cu 70%, Br 30%; stretches Cu–Br |
| 227.7 | A | 0.0254 | 0.0774 | 1.69 | 1.32 | 0.16 | 0.1 | Cu 68%, Br 32%; stretches Cu–Br |
| 229.2 | A | 0 | 0.0652 | 0.457 | 0.428 | 0.75 | 0.0 | Cu 65%, Br 35%; stretches Cu–Br |
| 231.6 | A | 0.0040 | 0.0313 | 0.401 | 0.412 | 0.31 | 0.0 | Cu 63%, Br 37%; stretches Cu–Br |
| 237.6 | A | 0.0017 | 0.0955 | 0.745 | 0.768 | 0.62 | 0.1 | Cu 70%, Br 30%; stretches Cu–Br |
| 240.9 | A | 0.0357 | 0.500 | 5.11 | 5.09 | 0.42 | 0.4 | Cu 70%, Br 30%; stretches Cu–Br |
| 246.1 | A | 0.0090 | 0.230 | 2.01 | 2.05 | 0.52 | 0.1 | Cu 71%, Br 29%; stretches Cu–Br |
| 246.7 | A | 0.0461 | 0.478 | 5.42 | 5.42 | 0.36 | 0.4 | Cu 70%, Br 30%; stretches Cu–Br |
| 249.8 | A | 0.0117 | 0.0709 | 1.02 | 0.986 | 0.26 | 0.1 | Cu 71%, Br 29%; stretches Cu–Br |
| 250.3 | A | 0.0104 | 0.238 | 2.13 | 2.15 | 0.50 | 0.1 | Cu 71%, Br 29%; stretches Cu–Br |
| 251.8 | A | 0.0130 | 0.454 | 3.76 | 3.67 | 0.57 | 0.2 | Cu 73%, Br 27%; stretches Cu–Br |
| 253.7 | A | 0 | 0.0065 | 0.0462 | 0.0853 | 0.74 | 0.0 | Cu 71%, Br 29%; stretches Cu–Br |
| 276.2 | A | 0.959 | 0.429 | 46.2 | 46.1 | 0.03 | 2.6 | Br 100%; stretches B–Br symmetrically |
| 277.5 | A | 0.676 | 0.490 | 33.9 | 34.6 | 0.05 | 1.9 | Br 100%; stretches B–Br symmetrically |
| 277.5 | A | 0.271 | 0.239 | 13.9 | 13.8 | 0.05 | 0.8 | Br 100%; stretches B–Br symmetrically |
| 277.6 | A | 0.407 | 0.546 | 22.1 | 21.5 | 0.08 | 1.2 | Br 100%; stretches B–Br symmetrically |
| 278.1 | A | 4.48 | 2.74 | 221 | 223 | 0.04 | 12.3 | Br 100%; stretches B–Br symmetrically |
| 278.1 | A | 1.54 | 0.984 | 76.2 | 74.5 | 0.04 | 4.1 | Br 100%; stretches B–Br symmetrically |
| 363.5 | A | 0.0051 | 0.350 | 2.68 | 3.05 | 0.64 | 0.1 | B 96%; bends BBr₃ groups |
| 364.1 | A | 0.0121 | 1.13 | 8.44 | 7.73 | 0.67 | 0.3 | B 96%; bends BBr₃ groups |
| 364.7 | A | 0.0010 | 0.188 | 1.36 | 1.60 | 0.71 | 0.1 | B 96%; bends BBr₃ groups |
| 364.8 | A | 0.0099 | 0.0764 | 0.981 | 0.917 | 0.31 | 0.0 | B 96%; bends BBr₃ groups |
| 365.5 | A | 0.0227 | 1.71 | 13.0 | 13.3 | 0.65 | 0.5 | B 96%; bends BBr₃ groups |
| 367.4 | A | 0.0143 | 0.911 | 7.02 | 6.91 | 0.64 | 0.3 | B 96%; bends BBr₃ groups |
| 780.4 | A | 0.0034 | 0.0697 | 0.639 | 1.05 | 0.49 | 0.0 | B 93%; stretches B–Br out of phase |
| 783.2 | A | 0.0193 | 0.189 | 2.20 | 1.95 | 0.35 | 0.0 | B 93%; stretches B–Br out of phase |
| 784.6 | A | 0.0157 | 0.157 | 1.80 | 2.96 | 0.35 | 0.0 | B 93%; stretches B–Br out of phase |
| 786.3 | A | 0.0001 | 0.223 | 1.56 | 2.67 | 0.75 | 0.0 | B 93%; stretches B–Br out of phase |
| 787.5 | A | 0.0006 | 0.153 | 1.10 | 1.62 | 0.72 | 0.0 | B 93%; stretches B–Br out of phase |
| 794.0 | A | 0.0377 | 9.65 | 69.2 | 65.7 | 0.72 | 0.9 | B 93%; stretches B–Br out of phase |
| 818.3 | A | 0.0066 | 0.0896 | 0.924 | 4.99 | 0.41 | 0.1 | B 93%; stretches B–Br out of phase |
| 826.8 | A | 0.0007 | 7.37 | 51.6 | 47.0 | 0.75 | 0.6 | B 93%; stretches B–Br out of phase |
| 827.7 | A | 0.0014 | 1.69 | 11.9 | 13.1 | 0.74 | 0.2 | B 93%; stretches B–Br out of phase |
| 829.2 | A | 0.0261 | 1.25 | 9.89 | 9.96 | 0.61 | 0.1 | B 93%; stretches B–Br out of phase |
| 830.5 | A | 0.0826 | 1.38 | 13.4 | 12.0 | 0.45 | 0.1 | B 93%; stretches B–Br out of phase |
| 832.4 | A | 0.0431 | 1.26 | 10.8 | 10.7 | 0.54 | 0.1 | B 93%; stretches B–Br out of phase |

The Raman tensors are static ones, which hold for a laser well below the crystal's electronic transitions. On its k-mesh, r²SCAN+rVV10+U gives a gap of 0.67 eV and a smallest direct gap of 0.83 eV. The HSE06 run for the field gives a gap of 1.74 eV on its own mesh. The laser's 2.33 eV is above every gap calculated here, so the crystal is likely to absorb the light and scatter it resonantly.

These gaps are only a guide to where absorption starts, since semilocal functionals tend to make gaps too small, a k-mesh can miss the band edges, and excitons are left out. The modes' frequencies and symmetries don't depend on the laser, but the strengths are those of scattering far from resonance, and a spectrum measured with this laser may have different ones.

A band gap doesn't give the energies of any transitions within the d shell of Cu, which can lie below it. One near the laser's energy could change the lines' strengths.

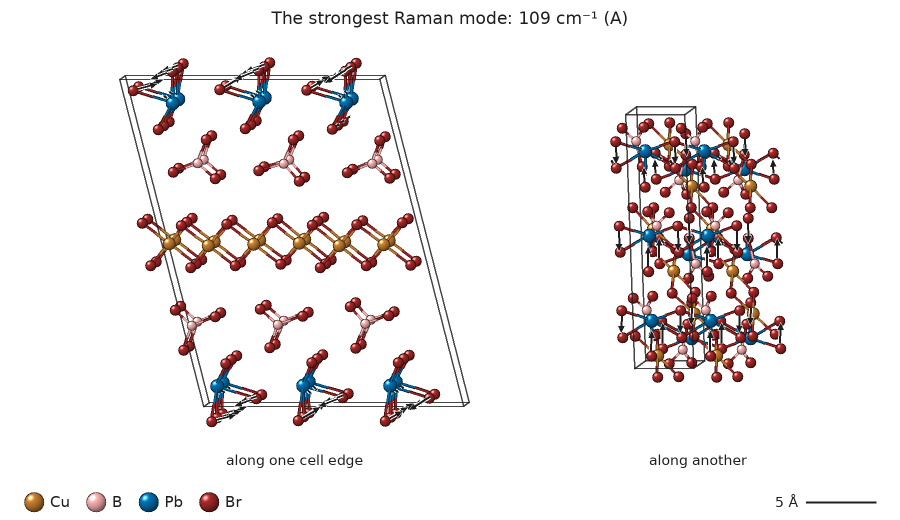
The strongest Raman mode of polymorph S4 of CuBPbBr7, at 109 cm⁻¹ (A). Its kinetic energy and motion: Br 84%, Pb 16%. The arrows give the atoms' displacements, much enlarged and seen along two edges of the cell. Those under 15% of the largest are left out.

With each line a Lorentzian of 6 cm⁻¹, an assumed width, the spectrum's peaks are as follows, in % of the tallest.

| cm⁻¹ | Height |
| --- | --- |
| 16 | 36.2 |
| 20 | 36.8 |
| 34 | 36.5 |
| 54 | 39.9 |
| 61 | 45.8 |
| 67 | 35.5 |
| 109 | 100.0 |
| 156 | 24.4 |
| 176 | 42.8 |
| 227 | 0.6 |
| 241 | 0.8 |
| 247 | 1.0 |
| 278 | 17.6 |
| 365 | 0.9 |
| 794 | 0.7 |
| 827 | 0.7 |

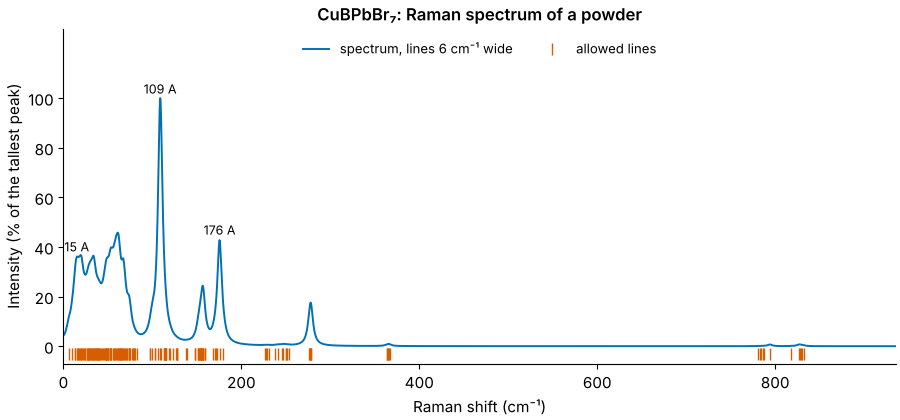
The Stokes Raman spectrum of a powder of polymorph S4 of CuBPbBr7, for a laser at 532 nm and 300 K, with resonance left out, with an assumed width of 6 cm⁻¹. The ticks mark every real line that symmetry allows.

### Error bars

Strong modes were repeated from a mesh of 7×2×2, which returned:

| cm⁻¹ | Symmetry | Q | At +Q | At −Q |
| --- | --- | --- | --- | --- |
| 108.7 | A | 0.6652 | 3.674008 4.038005 3.488792 -0.062913 -0.112084 -0.277498 | 3.672997 4.086914 3.497929 -0.049603 -0.113011 -0.279572 |
| 109.6 | A | 0.8138 | 3.678446 4.059031 3.493815 -0.046521 -0.117212 -0.282368 | 3.669622 4.067807 3.493287 -0.066377 -0.107977 -0.275431 |

For the mode at 109 cm⁻¹ (A), the tensor above, which is averaged over the symmetry, has a summed square of 30.72 Å⁴/amu. Times (8πQ/V)², with V = 1834.16 Å³, that is 0.002552 for the change in ε∞. The repeat gives 0.002841, which differs by 12%, rounded up. For the mode at 110 cm⁻¹ (A), the tensor above, which is averaged over the symmetry, has a summed square of 9.431 Å⁴/amu. Times (8πQ/V)², with V = 1834.16 Å³, that is 0.001173 for the change in ε∞. The repeat gives 0.00121, which differs by 4%, rounded up. So the strengths aren't converged with the k-points, and may be off by more than this. The order of the strongest lines isn't certain.

The error bars are numerical, and rounded up. They leave out the functional's own error, which is usually the larger, and all effects of temperature.

```
Our DFT code, HSE06 with spin, ε∞ of a frozen mode: 60 atoms (P1 at rest), 5×1×1 k-points, 500 eV, 5.6 min (median of 103 runs) on one NVIDIA GB200 GPU
Our DFT code, HSE06 with spin, ε∞ of a frozen mode, from a finer mesh: 60 atoms (P1 at rest), 7×2×2 k-points, 500 eV, 32.9 min (median of 4 runs) on one NVIDIA GB200 GPU
```

### Limits

The polarisability is the static one. Widths are assumed, and overtones and longitudinal lines are left out.

Further known sources of error: the mesh of k-points or wave vectors.

